# Simulated properties of Mn2Si3S9O, polymorph F2

The nominal charges in Mn2Si3S9O are Mn +4, Si +4, S -2 and O -2. A structure search gave the polymorphs and their orderings their names. “The learned potential” is the interatomic potential of that search. PET-MAD and PET-OMat are open learned potentials, and are named wherever they're used. Our DFT code, like VASP, is a plane-wave DFT code. r²SCAN+EpsX is a hybrid whose share of exact exchange is set by the crystal's calculated ε∞. These logs supplement a report on the compound, whose other calculations supply the inputs that aren't derived here.

F2-1, one ordering of polymorph F2, as relaxed in r²SCAN+rVV10 with no U, in fractional coordinates:
P1; a 6.974, b 9.308, c 11.243, α 77.6, β 87.7, γ 71.9
Mn 0.820 0.231 0.922
Mn 0.904 0.486 0.678
Mn 0.291 0.745 0.430
Mn 0.405 0.996 0.181
Si 0.504 0.584 0.880
Si 0.333 0.601 0.150
Si 0.434 0.426 0.634
Si 0.023 0.112 0.361
Si 0.832 0.124 0.614
Si 0.944 0.924 0.133
S 0.954 0.319 0.221
S 0.011 0.685 0.135
S 0.140 0.031 0.033
S 0.408 0.404 0.830
S 0.402 0.369 0.257
S 0.482 0.708 0.242
S 0.823 0.509 0.889
S 0.665 0.042 0.040
S 0.234 0.299 0.146
S 0.380 0.811 0.772
S 0.514 0.187 0.623
S 0.613 0.559 0.549
S 0.915 0.928 0.327
S 0.083 0.818 0.817
S 0.990 0.202 0.728
S 0.333 0.008 0.400
S 0.155 0.536 0.538
S 0.929 0.871 0.653
O 0.421 0.587 0.016
O 0.892 0.173 0.473
Mn has 4 or 5 S at 2.38–2.93 Å; Si has 4 S/O at 1.62–2.19 Å; S–S contacts of 2.05–2.10 Å.
By those neighbours, the Mn polyhedra share corners and edges with one another and form sheets; the Si polyhedra share corners with one another and form chains. All the bonds between cations and anions together form isolated groups and a three-dimensional network.

A calculation below may use another cell or other axes, or relax the structure again.

## Magnetism of Mn2Si3S9O, polymorph F2

These runs look for the magnetic ground state. They fix a Hubbard U, try several fillings of the open shells, and go on to compare spin orders where there are any to compare.

Starting structure, polymorph F2 (state F2-1), as r²SCAN+rVV10 relaxed it
atoms  volume (Å³ an atom)
30     22.582

Our DFT code, linear response in r²SCAN+U, polymorph F2, in a first state, with U in = Mn 4.0 eV, cell repeated 1×1×1
Crystal: 30 atoms, lattice volume = 677.469 Å³
Mn (atom 26 and its equivalents): n₀ = 5.2025, χ₀ = -0.0605 eV⁻¹, χ = -0.0509 eV⁻¹, U = 3.117 eV
Mn (atom 27 and its equivalents): n₀ = 5.2184, χ₀ = -0.0678 eV⁻¹, χ = -0.0548 eV⁻¹, U = 3.483 eV
Mn (atom 28 and its equivalents): n₀ = 5.2071, χ₀ = -0.0607 eV⁻¹, χ = -0.0510 eV⁻¹, U = 3.151 eV
Mn (atom 29 and its equivalents): n₀ = 5.2257, χ₀ = -0.0681 eV⁻¹, χ = -0.0551 eV⁻¹, U = 3.456 eV

Our DFT code, linear response in r²SCAN+U, polymorph F2, in the lowest state of the search below, with U in = Mn 3.3 eV, cell repeated 1×1×1
Crystal: 30 atoms, lattice volume = 677.469 Å³
Mn (atom 26 and its equivalents): n₀ = 5.2180, χ₀ = -0.0674 eV⁻¹, χ = -0.0554 eV⁻¹, U = 3.196 eV
Mn (atom 27 and its equivalents): n₀ = 5.2348, χ₀ = -0.0756 eV⁻¹, χ = -0.0596 eV⁻¹, U = 3.547 eV
Mn (atom 28 and its equivalents): n₀ = 5.2224, χ₀ = -0.0674 eV⁻¹, χ = -0.0554 eV⁻¹, U = 3.231 eV
Mn (atom 29 and its equivalents): n₀ = 5.2421, χ₀ = -0.0757 eV⁻¹, χ = -0.0597 eV⁻¹, U = 3.526 eV

U by element, polymorph F2. The U used comes from the state before the last search, as the mean over that element's sites, and the last column is how far it moves when recalculated in that search's lowest state
element  U used (eV)  from             change (eV)
Mn       3.3          linear response  0.08

Occupation-matrix control in r²SCAN+U, polymorph F2, Mn with 3 electrons: 12 of 12 starts converged, and the lowest 10 end within 1 meV an ion of each other
above lowest (eV an ion)  gap (eV)  moments (μB)
0.0000                    2.34      Mn |m| 4.34 to 4.45

Our DFT code, U-ramping in r²SCAN+U, polymorph F2 (some columns)
ramp step   1: up U = 0.0000 eV  F+E_penalty+E_count = -36913.85645017 eV  (n_scf = 24, accepted)
ramp step   2: up U = 0.2500 eV  F+E_penalty+E_count = -36913.67168049 eV  (n_scf = 12, accepted)
ramp step   3: up U = 0.5000 eV  F+E_penalty+E_count = -36913.49152182 eV  (n_scf = 12, accepted)
ramp step   4: up U = 1.0000 eV  F+E_penalty+E_count = -36913.14452595 eV  (n_scf = 12, accepted)
ramp step   5: up U = 1.5000 eV  F+E_penalty+E_count = -36912.81448602 eV  (n_scf = 12, accepted)
ramp step   6: up U = 2.2500 eV  F+E_penalty+E_count = -36912.34924077 eV  (n_scf = 12, accepted)
ramp step   7: up U = 3.0000 eV  F+E_penalty+E_count = -36911.91725778 eV  (n_scf = 12, accepted)
ramp step   8: up U = 3.3000 eV  F+E_penalty+E_count = -36911.75318290 eV  (n_scf = 11, accepted)

The routes to the ground state at that U, polymorph F2. Each is named for its start, which the run is free to leave. The fillings tried have the nominal charge's count of electrons, or one within an electron of it. Where none of them beat the state that the search began with, an element's lowest filling is that state's
route                          E (eV)        gap (eV)  moments (μB)
lowest of all                  -36911.84432  2.453     Mn -4.42,+4.31,-4.43,+4.36
each element's lowest filling  -36911.75318  2.342     Mn +4.44,+4.34,+4.45,+4.38
Our code's search              -36911.84432  2.453     Mn -4.42,+4.31,-4.43,+4.36
U-ramping                      -36911.75318  2.341     Mn +4.44,+4.34,+4.45,+4.38

The state that goes on, after relaxation of the cell and atoms in r²SCAN+U+D4, polymorph F2
state      atoms  volume (Å³ an atom)  space group  E (eV)        gap (eV)  moments (μB)
filling 1  30     23.14                P1           -36914.98977  2.489     Mn +4.48,+4.39,+4.49,+4.43

The primitive cell to which the supercells and wavevectors below refer, and its spins, polymorph F2
a =   7.0601  -0.0000  -0.0014  (Å; length 7.060)
b =   2.9647   8.8915  -0.0415  (Å; length 9.373)
c =   0.4369   2.3443  11.0477  (Å; length 11.302)
element  fractional position   moment (μB)
Mn       0.8175 0.2315 0.9214  +4.48
Mn       0.9065 0.4870 0.6793  +4.39
Mn       0.2886 0.7449 0.4320  +4.49
Mn       0.4079 0.9923 0.1813  +4.43

Collinear spin orders in r²SCAN+U, polymorph F2: the lowest 14 of 44, each against parallel spins in its own supercell (rows of the matrix on the primitive cell)
supercell    spins     above parallel (meV a primitive cell)  gap (eV)
100/011/002  ududdudu  -67.299                                2.66
100/010/001  udud      -66.769                                2.57
100/010/002  uduududd  -59.308                                2.57
110/020/001  ududdudu  -58.473                                2.66
101/010/002  ududdudu  -57.914                                2.56
101/011/002  uduududd  -52.601                                2.65
101/011/002  ududdudu  -52.368                                2.62
100/010/002  ududdudu  -50.792                                2.50
100/010/002  udduduud  -49.671                                2.58
101/011/002  udduduud  -49.190                                2.65
110/020/001  uduududd  -46.263                                2.62
101/010/002  uduududd  -45.648                                2.55
100/010/002  uududdud  -43.447                                2.58
100/011/002  uduududd  -43.247                                2.60

The order that is called the lowest from here on, polymorph F2
ududdudu in 100/011/002

Heisenberg fit, E = −Σ J s·s′ over pairs of unit spins within 8.25 Å, polymorph F2: 44 orders, rms energy 40.181 meV, rms miss of an order that is left out 0.630 meV
pair   distance (Å)  pairs a cell  J (meV)  error (meV)
Mn–Mn  3.43–3.43     1             -11.201  0.059
Mn–Mn  3.53–3.53     1             -3.628   0.059
Mn–Mn  4.66–4.66     1             -2.089   0.060
Mn–Mn  4.77–4.77     1             -2.606   0.059
Mn–Mn  4.83–4.83     1             -5.766   0.060
Mn–Mn  4.92–4.92     1             -6.795   0.062
Mn–Mn  6.45–6.45     1             -0.498   0.061
Mn–Mn  6.60–6.60     1             -0.745   0.062
Mn–Mn  6.80–6.80     1             -0.192   0.065
Mn–Mn  6.82–6.83     2             -0.153   0.036
Mn–Mn  6.86–6.86     1             -0.058   0.068
Mn–Mn  7.06–7.06     4             -0.336   0.015
Mn–Mn  7.68–7.68     1             -0.045   0.060
Mn–Mn  7.84–7.86     2             -0.042   0.043
Mn–Mn  7.91–7.92     3             -0.046   0.034
Mn–Mn  8.01–8.01     1             -0.068   0.058
Mn–Mn  8.03–8.03     1             -0.034   0.059
Mn–Mn  8.05–8.05     1             -0.054   0.059
Mn–Mn  8.12–8.12     1             0.002    0.057
Mn–Mn  8.15–8.15     1             -0.072   0.056

Our DFT code, HSE06, polymorph F2, the lowest order, run in supercell 100/011/002
Crystal: 60 atoms, lattice volume = 1388.404 Å³
Magnetization: 0.0000 μB (204.0000 up, 204.0000 down)
Absolute magnetization: 39.0966 μB (∫|ρ↑−ρ↓|, with the PAW one-centre terms)
E sigma→0 (E₀):  -73624.292119 eV

Our DFT code, HSE06, polymorph F2, a rival (udud in 100/010/001), run in supercell 100/011/002
Crystal: 60 atoms, lattice volume = 1388.404 Å³
Magnetization: 0.0000 μB (204.0000 up, 204.0000 down)
Absolute magnetization: 39.0988 μB (∫|ρ↑−ρ↓|, with the PAW one-centre terms)
E sigma→0 (E₀):  -73624.290602 eV

That rival above the lowest order, polymorph F2. It is the closest among the orders that fit one supercell with the lowest, kept their moments before the hybrid and differ from it in the fitted pairs' alignments. The hybrid's difference is rounded to a hundredth of a meV
functional  meV a primitive cell
r²SCAN+U    0.530
HSE06       0.760

Classical Monte Carlo on the fitted couplings, without anisotropy, polymorph F2. The order parameter m is the root of the spins' share in their strongest wavevector, and the other columns are the largest cell's. χ is from the net moment's mean square with nothing subtracted, so in a cell with a net moment it grows with the cell
T (K)  m, 384 spins  m, 1152 spins  m, 3840 spins  C (k_B a spin)  χ (μB/T a spin)  net moment / saturation  wavevector
5      0.843         0.890          0.891          1.09            0.202            0.008                    0 0 0
6.54   0.837         0.826          0.851          1.06            0.156            0.008                    0 0 0
8.68   0.750         0.750          0.801          1.05            0.108            0.007                    0 0 0
10.7   0.711         0.694          0.722          0.89            0.0793           0.007                    0 0 0
14.2   0.613         0.611          0.631          1.28            0.0583           0.007                    0 0 0
18.9   0.507         0.424          0.328          1.42            0.035            0.006                    0 0 0
23.4   0.393         0.295          0.161          1.20            0.0336           0.006                    0 0.1 0.125
31     0.264         0.175          0.107          0.98            0.0362           0.007                    0 0.1 0.125
41.2   0.222         0.141          0.085          0.77            0.0322           0.008                    0 0 0.125

Peaks in that Monte Carlo, polymorph F2
spins  peak of m's variance (K)  maximum of smoothed C (K)  its height (k_B a spin)
384    21.47                     21.8                       1.42
1152   11.08                     21.8                       1.48
3840   16.46                     20                         1.43
peak of m's variance for 8 sets of couplings drawn from the fit's errors, each cooled through half as many temperatures, 384 spins (K): 6.48, 21.15, 14.89, 9.81, 3.03, 4.17, 6.35, 10.83
their standard deviation (K): 6.05
m at the lowest temperature (1.71 K), from the smallest cell to the largest: 0.957, 0.959, 0.963
the largest cell's strongest wavevector at the 36 temperatures below the peak: 0 0 0 at 36
its highest m there: 0.963

The lowest order after its own relaxation in r²SCAN+U+D4, polymorph F2. A supercell has its own k-mesh, so this energy doesn't compare with the primitive cell's
state         atoms  volume (Å³ an atom)  space group  E (eV)        gap (eV)  moments (μB)
lowest order  60     23.048               P1           -73830.13403  2.655     Mn +4.45,-4.36,+4.46,-4.40,-4.45,+4.36,-4.46,+4.40



Our DFT code, the lowest of the runs with spin–orbit coupling, polymorph F2. Fully relativistic potentials give this energy a zero of its own
Magnetization: |M| = 0.0000 μB,  M = (-0.0000, +0.0000, +0.0000) μB
E sigma→0 (E₀):  -73801.921770 eV
--- Hubbard shell moments (per corrected site; Tr N in electrons; μ in μ_B) ---
  shell 0 (Mn): Tr N=5.2202  μ_S=(+3.8311, -1.4527, +2.3675)  μ_L=(+0.0024, -0.0004, +0.0011)  μ=(+3.8335, -1.4532, +2.3686)
  shell 1 (Mn): Tr N=5.2334  μ_S=(-3.8056, +1.4431, -2.3517)  μ_L=(-0.0020, +0.0010, -0.0015)  μ=(-3.8076, +1.4441, -2.3532)
  shell 2 (Mn): Tr N=5.2213  μ_S=(+3.8299, -1.4523, +2.3667)  μ_L=(+0.0023, -0.0004, +0.0011)  μ=(+3.8322, -1.4527, +2.3678)
  shell 3 (Mn): Tr N=5.2367  μ_S=(-3.8070, +1.4436, -2.3526)  μ_L=(-0.0021, +0.0010, -0.0013)  μ=(-3.8091, +1.4446, -2.3539)
  shell 4 (Mn): Tr N=5.2202  μ_S=(-3.8311, +1.4527, -2.3675)  μ_L=(-0.0024, +0.0004, -0.0011)  μ=(-3.8335, +1.4532, -2.3686)
  (the other shells' lines are left out)

Our DFT code, high-frequency dielectric tensor by linear response in HSE06, polymorph F2, and the hybrid's share of exact exchange
  4.006   -0.061    0.117
 -0.061    4.208   -0.221
  0.117   -0.221    3.696
3 / trace = 3 / 11.909 = 0.252
Our DFT code warned that the k-mesh looks too coarse for this response.

On the structure relaxed in r2SCAN+EpsX+D4, polymorph F2 (60 atoms, P1, 22.618 Å³ an atom). The gaps are between the points of a coarse k-mesh, and so are upper limits
method and order                E (eV)        gap (eV)  net moment (μB)  moments (μB)
r2SCAN+EpsX+D4, lowest order    -73818.59067  4.473     0.0              Mn +4.43,-4.34,+4.44,-4.39,-4.43,+4.34,-4.44,+4.39
r2SCAN+EpsX+D4, parallel spins  -73818.31365  4.169     40.0             Mn +4.46,+4.37,+4.47,+4.41,+4.46,+4.37,+4.47,+4.41
HSE06+D4, lowest order          -73639.05964  3.44      0.0              Mn +4.38,-4.28,+4.39,-4.33,-4.38,+4.28,-4.39,+4.33

The lowest order's own cell after that relaxation, and its moments over 0.3 μB, polymorph F2
a =  -6.9973  -0.0005  -0.0228  (Å; length 6.997)
b =   2.4678   6.4535 -10.9425  (Å; length 12.941)
c =  -3.4100 -11.2459 -10.9818  (Å; length 16.084)
element  fractional position   moment (μB)
Mn       0.1784 0.1562 0.9241  +4.43
Mn       0.0935 0.4013 0.9190  -4.34
Mn       0.7059 0.6572 0.9126  +4.44
Mn       0.5920 0.9046 0.9137  -4.39
Mn       0.1784 0.6562 0.4241  -4.43
Mn       0.0935 0.9013 0.4190  +4.34
Mn       0.7059 0.1572 0.4126  -4.44
Mn       0.5920 0.4046 0.4137  +4.39

### Limits

An order is the lowest only among the collinear ones that were tried, and on the one state of the open shells that they started from. Any temperature is for classical spins with fitted couplings. For an open f shell that isn't half filled, those leave out the shell's large anisotropy, and the temperature is no prediction.

## Charges and bonding of Mn2Si3S9O in polymorph F2

Values are for ordering F2-1 (P1) alone. It stands for 100% of this polymorph's weight at 300 K, which includes any orderings that have no DFT of their own.

Bader's analysis divides space at the surfaces across which the electron density has no gradient, so that each nucleus has a basin. The basins were found in the density of all electrons, rebuilt from the projector-augmented waves, with the weights of Yu and Trinkle in critic2. The smooth valence density was then added up in them, since a grid can't resolve the cusps at the nuclei.

The cell has 30 atoms, and these vectors in Å, which fix the axes x, y and z and all fractional coordinates: a₁ = (6.9742, -0.0167, 0.0100); a₂ = (2.9075, 8.8425, 0.0074); a₃ = (0.4439, 2.3866, 10.9783). The density is that of r²SCAN+rVV10 in VASP at 600 eV, on a 3×2×2 mesh of k-points, and is tabulated on a grid of 120×160×192 points. A Hubbard U − J of 1.8 eV on the d shell of Mn is added, as calculated in VASP for this composition, chosen within the range tried to match HSE06's moment, and the structure is kept as it was relaxed, without a U and with the relaxation's own spins. The spins are in the lowest collinear order that was found for a cell of 30 atoms, with opposed sublattices.

```
       N       E                     dE             d eps       ncg     rms          rms(c)
DAV:   1     0.316068213073E+04    0.31607E+04   -0.89397E+04  4712   0.169E+03
DAV:   2     0.346198628962E+03   -0.28145E+04   -0.27001E+04  7096   0.897E+02
DAV:   3    -0.241651062603E+03   -0.58785E+03   -0.54910E+03  8316   0.464E+02
DAV:   4    -0.342255994608E+03   -0.10060E+03   -0.96169E+02  8416   0.253E+02
DAV:   5    -0.356625661677E+03   -0.14370E+02   -0.13818E+02  8432   0.995E+01
DAV:   6    -0.359602380653E+03   -0.29767E+01   -0.28404E+01  8424   0.293E+01    0.429E+01
DAV:   7    -0.290234711748E+03    0.69368E+02   -0.15057E+02  7872   0.118E+02    0.236E+01
DAV:   8    -0.292631586058E+03   -0.23969E+01   -0.18186E+01  8056   0.368E+01    0.169E+01
DAV:   9    -0.293013566645E+03   -0.38198E+00   -0.81736E+00  8008   0.252E+01    0.860E+00
DAV:  10    -0.293343114198E+03   -0.32955E+00   -0.39938E+00  7736   0.181E+01    0.422E+00
DAV:  11    -0.293409605975E+03   -0.66492E-01   -0.50486E-01  7976   0.976E+00    0.194E+00
DAV:  12    -0.293383594277E+03    0.26012E-01   -0.41001E-01  8048   0.533E+00    0.833E-01
DAV:  13    -0.293389659581E+03   -0.60653E-02   -0.74752E-02  7232   0.223E+00    0.543E-01
DAV:  14    -0.293388666075E+03    0.99351E-03   -0.13508E-02  8192   0.114E+00    0.277E-01
DAV:  15    -0.293389101827E+03   -0.43575E-03   -0.14226E-02  7992   0.833E-01    0.145E-01
DAV:  16    -0.293388996508E+03    0.10532E-03   -0.15315E-03  7712   0.365E-01    0.952E-02
DAV:  17    -0.293389150851E+03   -0.15434E-03   -0.23007E-03  7416   0.314E-01    0.718E-02
DAV:  18    -0.293389067226E+03    0.83624E-04   -0.50857E-04  7112   0.201E-01    0.387E-02
DAV:  19    -0.293389077074E+03   -0.98476E-05   -0.47309E-04  7168   0.135E-01    0.205E-02
DAV:  20    -0.293389074651E+03    0.24229E-05   -0.39658E-05  5056   0.672E-02
   1 F= -.29338907E+03 E0= -.29338907E+03  d E =-.177108E-61  mag=    -0.0000
```

This is critic2's table, with the atoms in order of atomic number. Volumes are in bohr³, each of 0.14818 Å³. The last column has the valence electrons in each basin, and the columns cp, ncp and mult, which label the sites, aren't used. Nor are Pop and Lap, the sums of the whole density and its Laplacian, which the cusps spoil.

```
* Integrated atomic properties
# Integrable properties 1 to 4
# Id   cp   ncp   Name  Z   mult     Volume            Pop             Lap          electrons
  1    1    1      O    8   --   1.16525016E+02  9.67040327E+00  7.96615909E-01  7.64502528E+00
  2    2    2      O    8   --   1.23642816E+02  9.65368211E+00  2.93912309E-01  7.63290301E+00
  3    3    3      Si   14  --   3.47876433E+01  1.11043419E+01 -2.83548108E-01  1.23193723E+00
  4    4    4      Si   14  --   3.43800402E+01  1.14404311E+01 -6.42528665E-01  1.21361351E+00
  5    5    5      Si   14  --   4.08868794E+01  1.15206913E+01  4.43054222E-01  1.42041536E+00
  6    6    6      Si   14  --   3.55745829E+01  1.11802047E+01 -8.32150190E-02  1.24998127E+00
  7    7    7      Si   14  --   3.61098730E+01  1.14960927E+01 -3.95075141E-01  1.24221157E+00
  8    8    8      Si   14  --   4.00250925E+01  1.12692350E+01  3.73994315E-01  1.41458987E+00
  9    9    9      S    16  --   2.03328879E+02  1.63937922E+01  2.58950841E-01  6.62496309E+00
  10   10   10     S    16  --   2.17870100E+02  1.71994176E+01 -5.22523043E-02  7.30594437E+00
  11   11   11     S    16  --   2.00262557E+02  1.74253285E+01 -3.93759442E-02  7.27148535E+00
  12   12   12     S    16  --   2.08987759E+02  1.71717919E+01 -3.69964018E-01  7.33910729E+00
  13   13   13     S    16  --   2.04466947E+02  1.65802198E+01  1.19061771E-01  6.61584259E+00
  14   14   14     S    16  --   2.17946392E+02  1.72202658E+01  2.14187717E-01  7.28670746E+00
  15   15   15     S    16  --   2.21244190E+02  1.70774936E+01 -3.71432960E-01  7.26890068E+00
  16   16   16     S    16  --   2.31757934E+02  1.70931776E+01 -4.60588197E-02  7.27614134E+00
  17   17   17     S    16  --   1.43146001E+02  1.71888252E+01  1.50725478E-01  6.07798139E+00
  18   18   18     S    16  --   2.18460605E+02  1.65075135E+01  2.52608258E-01  6.66640000E+00
  19   19   19     S    16  --   2.32996346E+02  1.72513077E+01  7.64959772E-02  7.30981801E+00
  20   20   20     S    16  --   2.24409522E+02  1.69895313E+01 -8.99527298E-02  7.28453305E+00
  21   21   21     S    16  --   2.16818625E+02  1.72769229E+01  9.78321570E-02  7.34534110E+00
  22   22   22     S    16  --   1.59462642E+02  1.63264921E+01 -1.14339306E-01  5.96711919E+00
  23   23   23     S    16  --   2.05061836E+02  1.72756888E+01  1.43114118E-02  7.27530717E+00
  24   24   24     S    16  --   2.21122264E+02  1.78601308E+01 -1.17456086E+00  7.26602970E+00
  25   25   25     S    16  --   2.20686529E+02  1.71258249E+01 -1.17464906E-02  7.26765496E+00
  26   26   26     S    16  --   2.01350340E+02  1.63633280E+01 -4.91473472E-01  6.67988765E+00
  27   27   27     Mn   25  --   9.35070939E+01  2.36885739E+01 -2.37615064E-01  1.36957508E+01
  28   28   28     Mn   25  --   9.31058199E+01  2.32326807E+01  1.05176055E+00  1.37273302E+01
  29   29   29     Mn   25  --   8.85976424E+01  2.37433220E+01  2.81230229E-01  1.36873810E+01
  30   30   30     Mn   25  --   8.52626532E+01  2.31710849E+01 -2.16022489E-02  1.37096960E+01
------------------------------------------------------------------------------------------------
  Sum                            4.57178462E+03  4.87497796E+02 -5.67448519E-12  2.03999999E+02
```

critic2 took 22.4 s, reading the grids included, with 16 threads (AMD EPYC).

The basins hold 204.000 of the cell's 204 valence electrons, and fill 677.47 of its 677.47 Å³. An atom's charge is the valence count that the calculation gives it, less the electrons N in its basin. Its radius is that of a sphere of the basin's volume.

The moments are sums of VASP's spin density in soft-edged spheres round the atoms, as large as can be without overlapping (radii Mn 1.08 Å). They miss the spin between the spheres, so they can lie below VASP's projected moments.

| Site | Atoms | Fractional position | Valence | N | Charge (e) | Volume (Å³) | Radius (Å) | Moment in a sphere (μB) |
| --- | --- | --- | --- | --- | --- | --- | --- | --- |
| Mn1 | 1 | 0.820 0.231 0.922 | 15 | 13.696 | +1.304 | 13.86 | 1.49 | +4.33 |
| Mn2 | 1 | 0.904 0.486 0.678 | 15 | 13.727 | +1.273 | 13.80 | 1.49 | -4.27 |
| Mn3 | 1 | 0.291 0.745 0.430 | 15 | 13.687 | +1.313 | 13.13 | 1.46 | +4.33 |
| Mn4 | 1 | 0.405 0.996 0.181 | 15 | 13.710 | +1.290 | 12.63 | 1.44 | -4.28 |
| Si1 | 1 | 0.504 0.584 0.880 | 4 | 1.232 | +2.768 | 5.16 | 1.07 | 0.00 |
| Si2 | 1 | 0.333 0.601 0.150 | 4 | 1.214 | +2.786 | 5.09 | 1.07 | 0.00 |
| Si3 | 1 | 0.434 0.426 0.634 | 4 | 1.420 | +2.580 | 6.06 | 1.13 | 0.00 |
| Si4 | 1 | 0.023 0.112 0.361 | 4 | 1.250 | +2.750 | 5.27 | 1.08 | 0.00 |
| Si5 | 1 | 0.832 0.124 0.614 | 4 | 1.242 | +2.758 | 5.35 | 1.09 | 0.00 |
| Si6 | 1 | 0.944 0.924 0.133 | 4 | 1.415 | +2.585 | 5.93 | 1.12 | 0.00 |
| S1 | 1 | 0.954 0.319 0.221 | 6 | 6.625 | -0.625 | 30.13 | 1.93 | 0.00 |
| S2 | 1 | 0.011 0.685 0.135 | 6 | 7.306 | -1.306 | 32.29 | 1.98 | 0.00 |
| S3 | 1 | 0.140 0.031 0.033 | 6 | 7.271 | -1.271 | 29.68 | 1.92 | 0.00 |
| S4 | 1 | 0.408 0.404 0.830 | 6 | 7.339 | -1.339 | 30.97 | 1.95 | +0.01 |
| S5 | 1 | 0.402 0.369 0.257 | 6 | 6.616 | -0.616 | 30.30 | 1.93 | 0.00 |
| S6 | 1 | 0.482 0.708 0.242 | 6 | 7.287 | -1.287 | 32.30 | 1.98 | 0.00 |
| S7 | 1 | 0.823 0.509 0.889 | 6 | 7.269 | -1.269 | 32.78 | 1.99 | 0.00 |
| S8 | 1 | 0.665 0.042 0.040 | 6 | 7.276 | -1.276 | 34.34 | 2.02 | 0.00 |
| S9 | 1 | 0.234 0.299 0.146 | 6 | 6.078 | -0.078 | 21.21 | 1.72 | -0.02 |
| S10 | 1 | 0.380 0.811 0.772 | 6 | 6.666 | -0.666 | 32.37 | 1.98 | 0.00 |
| S11 | 1 | 0.514 0.187 0.623 | 6 | 7.310 | -1.310 | 34.53 | 2.02 | 0.00 |
| S12 | 1 | 0.613 0.559 0.549 | 6 | 7.285 | -1.285 | 33.25 | 1.99 | 0.00 |
| S13 | 1 | 0.915 0.928 0.327 | 6 | 7.345 | -1.345 | 32.13 | 1.97 | +0.01 |
| S14 | 1 | 0.083 0.818 0.817 | 6 | 5.967 | +0.033 | 23.63 | 1.78 | 0.00 |
| S15 | 1 | 0.990 0.202 0.728 | 6 | 7.275 | -1.275 | 30.39 | 1.94 | -0.01 |
| S16 | 1 | 0.333 0.008 0.400 | 6 | 7.266 | -1.266 | 32.77 | 1.99 | 0.00 |
| S17 | 1 | 0.155 0.536 0.538 | 6 | 7.268 | -1.268 | 32.70 | 1.98 | 0.00 |
| S18 | 1 | 0.929 0.871 0.653 | 6 | 6.680 | -0.680 | 29.84 | 1.92 | 0.00 |
| O1 | 1 | 0.421 0.587 0.016 | 6 | 7.645 | -1.645 | 17.27 | 1.60 | 0.00 |
| O2 | 1 | 0.892 0.173 0.473 | 6 | 7.633 | -1.633 | 18.32 | 1.64 | 0.00 |

For an error bar the charges were found again in r²SCAN+U with lighter settings: 500 eV, a 2×1×1 mesh, a grid of 96×128×160 points and no rVV10.

```
* Integrated atomic properties
# Integrable properties 1 to 4
# Id   cp   ncp   Name  Z   mult     Volume            Pop             Lap          electrons
  1    1    1      O    8   --   1.16931850E+02  9.62174907E+00  1.65672356E+00  7.64194698E+00
  2    2    2      O    8   --   1.23904535E+02  9.62259169E+00 -1.77987392E-02  7.62986433E+00
  3    3    3      Si   14  --   3.50513852E+01  1.09846487E+01  1.75728788E-01  1.24369082E+00
  4    4    4      Si   14  --   3.46482003E+01  1.26361211E+01 -4.08786741E-01  1.22349117E+00
  5    5    5      Si   14  --   4.12161302E+01  1.10636198E+01  4.52131200E-01  1.43271740E+00
  6    6    6      Si   14  --   3.58993894E+01  1.11514033E+01  8.43747533E-02  1.26252413E+00
  7    7    7      Si   14  --   3.64358448E+01  1.15318854E+01  1.01671769E+00  1.25489473E+00
  8    8    8      Si   14  --   4.04251275E+01  1.12584630E+01  2.06524350E-01  1.42780718E+00
  9    9    9      S    16  --   2.03055080E+02  1.62627520E+01  1.41238161E-01  6.61841475E+00
  10   10   10     S    16  --   2.17240167E+02  1.69930346E+01 -5.24922372E-01  7.29461211E+00
  11   11   11     S    16  --   2.00404734E+02  1.70772603E+01  1.45047799E-01  7.27124673E+00
  12   12   12     S    16  --   2.09051457E+02  1.73617453E+01 -9.80632395E-02  7.33674005E+00
  13   13   13     S    16  --   2.04283447E+02  1.64111595E+01 -3.61438197E-01  6.60878438E+00
  14   14   14     S    16  --   2.17769339E+02  1.69613036E+01 -7.34580797E-01  7.28203621E+00
  15   15   15     S    16  --   2.21089351E+02  1.84798386E+01  6.44983648E-02  7.26701370E+00
  16   16   16     S    16  --   2.31657752E+02  1.69280087E+01 -6.34056267E-02  7.27370031E+00
  17   17   17     S    16  --   1.43105283E+02  1.55938701E+01  1.48717876E-01  6.07530444E+00
  18   18   18     S    16  --   2.18312549E+02  1.61764318E+01 -3.68774313E-01  6.66450954E+00
  19   19   19     S    16  --   2.32528667E+02  1.71226713E+01 -5.66671364E-01  7.30134849E+00
  20   20   20     S    16  --   2.24398359E+02  1.71009038E+01  3.23649751E-01  7.28284487E+00
  21   21   21     S    16  --   2.17008043E+02  1.72927585E+01  4.87608229E-02  7.34388693E+00
  22   22   22     S    16  --   1.59727976E+02  1.57494325E+01  6.20796870E-02  5.96809565E+00
  23   23   23     S    16  --   2.04915400E+02  1.72686386E+01  1.62548509E-01  7.27417985E+00
  24   24   24     S    16  --   2.21185614E+02  2.03602426E+01  1.90381307E+00  7.26701890E+00
  25   25   25     S    16  --   2.20509807E+02  1.73791391E+01  3.36609078E-02  7.26486614E+00
  26   26   26     S    16  --   2.01276921E+02  1.62740244E+01 -5.60566048E-01  6.67932833E+00
  27   27   27     Mn   25  --   9.32075548E+01  2.24700039E+01 -7.02273101E-01  1.36906901E+01
  28   28   28     Mn   25  --   9.30206125E+01  2.29994529E+01  2.88690151E-01  1.37245149E+01
  29   29   29     Mn   25  --   8.83384508E+01  2.39127289E+01 -2.89484321E+00  1.36815155E+01
  30   30   30     Mn   25  --   8.51855928E+01  2.36054700E+01  3.87218310E-01  1.37124104E+01
------------------------------------------------------------------------------------------------
  Sum                            4.57178462E+03  4.87651353E+02 -2.19368967E-12  2.03999999E+02
```

critic2 took 10.3 s, reading the grids included, with 16 threads (AMD EPYC).

Then they were found with those settings in the hybrid HSE06, with no U.

```
       N       E                     dE             d eps       ncg     rms          rms(c)
DAV:   1    -0.228499701835E+03   -0.22850E+03   -0.27872E+00  1776   0.135E+01    0.195E+00
DAV:   2    -0.228539270166E+03   -0.39568E-01   -0.30265E-01  1944   0.395E+00    0.225E+00
DAV:   3    -0.228540962214E+03   -0.16920E-02   -0.29351E-02  1936   0.186E+00    0.195E+00
DAV:   4    -0.228540198396E+03    0.76382E-03   -0.20981E-03  1080   0.531E-01    0.149E+00
DAV:   5    -0.228539729709E+03    0.46869E-03   -0.21043E-03  1104   0.376E-01    0.113E+00
DAV:   6    -0.228539494435E+03    0.23527E-03   -0.64307E-04   896   0.336E-01    0.854E-01
DAV:   7    -0.228539393340E+03    0.10110E-03   -0.59759E-04   848   0.377E-01    0.647E-01
DAV:   8    -0.228539391646E+03    0.16935E-05   -0.76310E-04   816   0.338E-01    0.490E-01
DAV:   9    -0.228539420804E+03   -0.29157E-04   -0.56892E-04   800   0.386E-01    0.373E-01
DAV:  10    -0.228539467667E+03   -0.46864E-04   -0.55716E-04   752   0.319E-01    0.284E-01
DAV:  11    -0.228539516961E+03   -0.49293E-04   -0.47431E-04   728   0.365E-01    0.217E-01
DAV:  12    -0.228539565300E+03   -0.48339E-04   -0.43233E-04   728   0.283E-01    0.166E-01
DAV:  13    -0.228539607384E+03   -0.42084E-04   -0.35746E-04   704   0.322E-01    0.128E-01
DAV:  14    -0.228539643960E+03   -0.36576E-04   -0.31018E-04   704   0.241E-01
   1 F= -.22853964E+03 E0= -.22853964E+03  d E =-.203827E-56  mag=    -0.0000
```

```
* Integrated atomic properties
# Integrable properties 1 to 4
# Id   cp   ncp   Name  Z   mult     Volume            Pop             Lap          electrons
  1    1    1      O    8   --   1.16855353E+02  9.62108434E+00  1.70690760E+00  7.64170971E+00
  2    2    2      O    8   --   1.23960983E+02  9.62261624E+00 -5.60046903E-03  7.63054552E+00
  3    3    3      Si   14  --   3.54167059E+01  1.10041687E+01  1.34296170E-01  1.26272761E+00
  4    4    4      Si   14  --   3.51002191E+01  1.26586546E+01 -5.02457674E-01  1.24549276E+00
  5    5    5      Si   14  --   4.16689206E+01  1.10859608E+01  4.25382179E-01  1.45472299E+00
  6    6    6      Si   14  --   3.62059982E+01  1.11690176E+01  5.86322014E-02  1.27967718E+00
  7    7    7      Si   14  --   3.68101887E+01  1.15517263E+01  1.03462965E+00  1.27425065E+00
  8    8    8      Si   14  --   4.08893262E+01  1.12813728E+01  1.90105922E-01  1.45033573E+00
  9    9    9      S    16  --   2.02819575E+02  1.62523845E+01  1.38305372E-01  6.60822302E+00
  10   10   10     S    16  --   2.16994496E+02  1.69818879E+01 -5.93274160E-01  7.28376415E+00
  11   11   11     S    16  --   2.00119383E+02  1.70678248E+01  1.52453749E-01  7.26190606E+00
  12   12   12     S    16  --   2.08809923E+02  1.73500758E+01 -8.46458938E-02  7.32533147E+00
  13   13   13     S    16  --   2.04126517E+02  1.64008680E+01 -3.16998603E-01  6.59854103E+00
  14   14   14     S    16  --   2.17284971E+02  1.69495590E+01 -6.81501885E-01  7.27041677E+00
  15   15   15     S    16  --   2.20694960E+02  1.84682821E+01  2.20024407E-01  7.25549705E+00
  16   16   16     S    16  --   2.31509355E+02  1.69185088E+01 -6.63875503E-02  7.26456013E+00
  17   17   17     S    16  --   1.43057179E+02  1.55953436E+01  1.43180570E-01  6.07677749E+00
  18   18   18     S    16  --   2.18127218E+02  1.61677235E+01 -3.29931973E-01  6.65576554E+00
  19   19   19     S    16  --   2.32256775E+02  1.71108160E+01 -6.13577312E-01  7.29006777E+00
  20   20   20     S    16  --   2.24056369E+02  1.70896407E+01  3.51504841E-01  7.27219480E+00
  21   21   21     S    16  --   2.16840123E+02  1.72822668E+01  1.26064455E-01  7.33350887E+00
  22   22   22     S    16  --   1.59628105E+02  1.57494673E+01  8.06858362E-02  5.96802374E+00
  23   23   23     S    16  --   2.04345737E+02  1.72547299E+01  1.34139580E-01  7.26045643E+00
  24   24   24     S    16  --   2.20840031E+02  2.03484788E+01  2.09871715E+00  7.25521126E+00
  25   25   25     S    16  --   2.20206634E+02  1.73689087E+01  4.55263180E-02  7.25523196E+00
  26   26   26     S    16  --   2.01197011E+02  1.62684488E+01 -5.21397310E-01  6.67354049E+00
  27   27   27     Mn   25  --   9.36468382E+01  2.24791893E+01 -8.08368026E-01  1.36993303E+01
  28   28   28     Mn   25  --   9.36580835E+01  2.30113435E+01  2.39473203E-01  1.37358369E+01
  29   29   29     Mn   25  --   8.88304435E+01  2.39225171E+01 -3.16861886E+00  1.36911030E+01
  30   30   30     Mn   25  --   8.58271978E+01  2.36185877E+01  4.12730513E-01  1.37252486E+01
------------------------------------------------------------------------------------------------
  Sum                            4.57178462E+03  4.87651454E+02 -2.22105667E-12  2.03999999E+02
```

The error bar is the root of the sum of the squares of the two changes in each element's mean. It covers the settings and the choice between these two functionals, and not the choice of how to divide space.

| Element | First run (e) | Lighter settings (e) | HSE06 (e) | ± |
| --- | --- | --- | --- | --- |
| Mn | +1.295 | +1.298 | +1.287 | 0.011 |
| Si | +2.705 | +2.692 | +2.672 | 0.024 |
| S | -1.007 | -1.004 | -0.995 | 0.010 |
| O | -1.639 | -1.636 | -1.636 | 0.003 |

Hirshfeld's rule divides space otherwise. It shares the density at each point among the atoms in proportion to their free, neutral densities, and usually gives smaller charges. Here it was applied to the smooth valence density of the first run.

```
* Integrated atomic properties
# Integrable properties 1 to 4
# Id   cp   ncp   Name  Z   mult     Volume            Pop             Lap          electrons
  1    1    1      O    8   --   6.21234843E+01  8.30762412E+00 -3.01461708E+00  6.26071174E+00
  2    2    2      O    8   --   6.72476428E+01  8.29890099E+00 -2.95391722E+00  6.25772706E+00
  3    3    3      Si   14  --   1.40038680E+02  1.35954329E+01  2.93073523E+00  3.73962056E+00
  4    4    4      Si   14  --   1.38106685E+02  1.39505404E+01  2.97605366E+00  3.73942679E+00
  5    5    5      Si   14  --   1.31375428E+02  1.38879738E+01  1.88111346E+00  3.79683669E+00
  6    6    6      Si   14  --   1.39376696E+02  1.36478073E+01  2.89711782E+00  3.73418394E+00
  7    7    7      Si   14  --   1.43549044E+02  1.39706853E+01  2.91508647E+00  3.73181967E+00
  8    8    8      Si   14  --   1.29653017E+02  1.36490648E+01  1.88565484E+00  3.80370745E+00
  9    9    9      S    16  --   1.74033269E+02  1.57927573E+01 -5.26817439E-01  6.02301161E+00
  10   10   10     S    16  --   1.70605005E+02  1.60236829E+01 -9.29105554E-01  6.12711109E+00
  11   11   11     S    16  --   1.50730454E+02  1.63242194E+01 -9.42459134E-01  6.17610491E+00
  12   12   12     S    16  --   1.56321147E+02  1.59399206E+01 -1.08869565E+00  6.10598116E+00
  13   13   13     S    16  --   1.75283818E+02  1.59975572E+01 -5.31311076E-01  6.03228565E+00
  14   14   14     S    16  --   1.60486810E+02  1.61038540E+01 -9.56848905E-01  6.17614791E+00
  15   15   15     S    16  --   1.64834306E+02  1.59715692E+01 -8.97688670E-01  6.16923246E+00
  16   16   16     S    16  --   1.67995520E+02  1.59920955E+01 -9.40830674E-01  6.18205669E+00
  17   17   17     S    16  --   1.37584671E+02  1.70317082E+01 -2.46921966E-01  5.92367406E+00
  18   18   18     S    16  --   1.87535771E+02  1.58859189E+01 -5.18600875E-01  6.04355992E+00
  19   19   19     S    16  --   1.81440737E+02  1.60677297E+01 -9.29736809E-01  6.12301899E+00
  20   20   20     S    16  --   1.64179919E+02  1.58756660E+01 -9.59620164E-01  6.17714466E+00
  21   21   21     S    16  --   1.59853385E+02  1.60361703E+01 -1.12181441E+00  6.10403929E+00
  22   22   22     S    16  --   1.57192811E+02  1.63033290E+01 -1.38229216E-01  5.94432104E+00
  23   23   23     S    16  --   1.51032790E+02  1.61622120E+01 -9.32067867E-01  6.16844178E+00
  24   24   24     S    16  --   1.67626220E+02  1.67562046E+01 -8.97792936E-01  6.16776412E+00
  25   25   25     S    16  --   1.62985095E+02  1.60280789E+01 -9.26156247E-01  6.17733010E+00
  26   26   26     S    16  --   1.66047632E+02  1.57323123E+01 -6.33937791E-01  6.04817055E+00
  27   27   27     Mn   25  --   1.69107961E+02  2.47560981E+01  1.16996869E+00  1.47438833E+01
  28   28   28     Mn   25  --   1.72355765E+02  2.42966712E+01  1.06915960E+00  1.47698283E+01
  29   29   29     Mn   25  --   1.64681782E+02  2.48339264E+01  1.19547892E+00  1.47579463E+01
  30   30   30     Mn   25  --   1.58399074E+02  2.42780847E+01  1.16680101E+00  1.47949118E+01
------------------------------------------------------------------------------------------------
  Sum                            4.57178462E+03  4.87497796E+02 -8.88287222E-11  2.03999999E+02
```

critic2 took 21.8 s, reading the grids included, with 16 threads (AMD EPYC).

| Element | Valence | Mean N | Hirshfeld charge (e) | Bader charge (e) |
| --- | --- | --- | --- | --- |
| Mn | 15 | 14.767 | +0.233 | +1.295 |
| Si | 4 | 3.758 | +0.242 | +2.705 |
| S | 6 | 6.104 | -0.104 | -1.007 |
| O | 6 | 6.259 | -0.259 | -1.639 |

The nominal charges are oxidation states that were assumed with the composition, and not calculated, so they need not be this structure's. Against them the mean Bader charges are Mn +1.29 for +4 (32%), Si +2.70 for +4 (68%), S -1.01 for -2 (50%) and O -1.64 for -2 (82%).

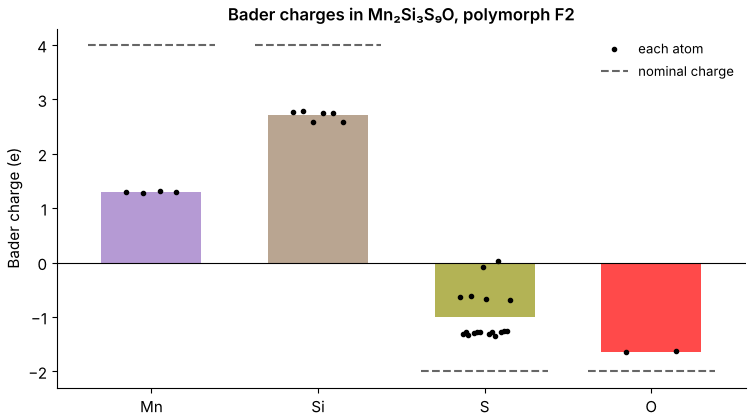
The Bader charge of each atom (dots) and each element's mean (bars), with the assumed nominal charges (dashed).

Neighbours are pairs with no third atom in the sphere that they span, and within 1.2 times either atom's nearest distance, with each distance scaled by the two covalent radii. A contact with under a fifth of the density of the densest one between the same elements is left out, as is one whose line dips twice. Along each pair's straight line the density of all electrons was interpolated, and its least value found. That lies close to the bond critical point of an unbent bond. It is low where closed shells touch, and higher where electrons are shared. Its place divides the distance into two radii.

| Pair | Distance (Å) | In the cell | Least density (e/Å³) | First radius (Å) | Second radius (Å) |
| --- | --- | --- | --- | --- | --- |
| Si1–O1 | 1.618 | 1 | 1.034 | 0.68 | 0.94 |
| Si2–O1 | 1.618 | 1 | 1.031 | 0.68 | 0.94 |
| Si4–O2 | 1.619 | 1 | 1.052 | 0.68 | 0.94 |
| Si5–O2 | 1.632 | 1 | 1.018 | 0.69 | 0.95 |
| S14–S18 | 2.050 | 1 | 1.028 | 1.02 | 1.02 |
| S1–S9 | 2.070 | 1 | 1.001 | 1.03 | 1.03 |
| S5–S9 | 2.070 | 1 | 0.998 | 1.01 | 1.06 |
| S10–S14 | 2.096 | 1 | 0.951 | 1.05 | 1.05 |
| Si2–S6 | 2.082 | 1 | 0.763 | 0.77 | 1.31 |
| Si6–S3 | 2.086 | 1 | 0.759 | 0.77 | 1.31 |
| Si3–S12 | 2.089 | 1 | 0.753 | 0.77 | 1.32 |
| Si5–S15 | 2.092 | 1 | 0.754 | 0.77 | 1.32 |
| Si4–S16 | 2.093 | 1 | 0.759 | 0.77 | 1.32 |
| Si6–S8 | 2.107 | 1 | 0.736 | 0.76 | 1.35 |
| Si1–S7 | 2.111 | 1 | 0.737 | 0.76 | 1.35 |
| Si3–S17 | 2.111 | 1 | 0.730 | 0.76 | 1.35 |
| Si5–S11 | 2.113 | 1 | 0.732 | 0.76 | 1.35 |
| Si6–S2 | 2.127 | 1 | 0.710 | 0.77 | 1.36 |
| Si1–S10 | 2.129 | 1 | 0.735 | 0.77 | 1.36 |
| Si2–S2 | 2.138 | 1 | 0.706 | 0.77 | 1.37 |
| Si3–S11 | 2.143 | 1 | 0.694 | 0.77 | 1.37 |
| Si2–S5 | 2.152 | 1 | 0.705 | 0.77 | 1.38 |
| Si4–S1 | 2.153 | 1 | 0.709 | 0.78 | 1.38 |
| Si1–S4 | 2.166 | 1 | 0.669 | 0.78 | 1.39 |
| Si3–S4 | 2.180 | 1 | 0.646 | 0.78 | 1.40 |
| Si4–S13 | 2.181 | 1 | 0.651 | 0.79 | 1.40 |
| Si5–S18 | 2.183 | 1 | 0.678 | 0.79 | 1.40 |
| Si6–S13 | 2.194 | 1 | 0.628 | 0.79 | 1.40 |
| Mn2–S12 | 2.378 | 1 | 0.447 | 1.07 | 1.31 |
| Mn2–S17 | 2.394 | 1 | 0.432 | 1.08 | 1.32 |
| Mn4–S8 | 2.429 | 1 | 0.402 | 1.09 | 1.34 |
| Mn4–S3 | 2.435 | 1 | 0.402 | 1.10 | 1.34 |
| Mn2–S7 | 2.449 | 1 | 0.398 | 1.10 | 1.35 |
| Mn1–S15 | 2.465 | 1 | 0.382 | 1.11 | 1.36 |
| Mn2–S15 | 2.465 | 1 | 0.380 | 1.11 | 1.36 |
| Mn1–S8 | 2.475 | 1 | 0.366 | 1.11 | 1.36 |
| Mn3–S17 | 2.484 | 1 | 0.363 | 1.12 | 1.37 |
| Mn3–S6 | 2.486 | 1 | 0.368 | 1.12 | 1.37 |
| Mn3–S16 | 2.500 | 1 | 0.362 | 1.12 | 1.38 |
| Mn4–S6 | 2.508 | 1 | 0.347 | 1.13 | 1.38 |
| Mn4–S16 | 2.522 | 1 | 0.346 | 1.13 | 1.39 |
| Mn1–S7 | 2.532 | 1 | 0.342 | 1.14 | 1.39 |
| Mn1–S3 | 2.578 | 1 | 0.305 | 1.16 | 1.42 |
| Mn3–S12 | 2.584 | 1 | 0.296 | 1.16 | 1.42 |
| Mn4–S9 | 2.653 | 1 | 0.268 | 1.17 | 1.49 |
| Mn3–S13 | 2.781 | 1 | 0.210 | 1.22 | 1.56 |
| Mn1–S4 | 2.926 | 1 | 0.161 | 1.29 | 1.64 |

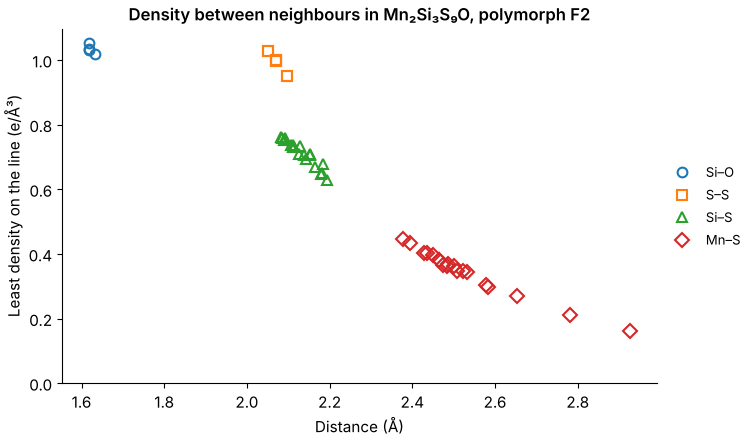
The least electron density on the straight line between each pair of neighbours, against their distance.

This is the density in e/Å³ along the densest contact of each pair of elements, against the share of the way from the first atom to the second.

| Share | Si–O, 1.62 Å | S–S, 2.05 Å | Si–S, 2.08 Å | Mn–S, 2.38 Å |
| --- | --- | --- | --- | --- |
| 0.15 | 35.5 | 15.2 | 16.7 | 17.5 |
| 0.20 | 14.7 | 3.91 | 5.04 | 8.91 |
| 0.25 | 5.82 | 1.72 | 1.73 | 3.86 |
| 0.30 | 2.48 | 1.33 | 0.918 | 1.68 |
| 0.35 | 1.35 | 1.2 | 0.767 | 0.825 |
| 0.40 | 1.06 | 1.11 | 0.778 | 0.521 |
| 0.45 | 1.09 | 1.05 | 0.832 | 0.447 |
| 0.50 | 1.28 | 1.03 | 0.912 | 0.483 |
| 0.55 | 1.58 | 1.05 | 1.02 | 0.589 |
| 0.60 | 2.03 | 1.12 | 1.14 | 0.753 |
| 0.65 | 2.66 | 1.22 | 1.28 | 0.965 |
| 0.70 | 3.52 | 1.34 | 1.43 | 1.2 |
| 0.75 | 4.63 | 1.73 | 1.76 | 1.45 |
| 0.80 | 5.94 | 3.91 | 3.69 | 2.18 |
| 0.85 | 8.16 | 15.2 | 14.2 | 7.62 |

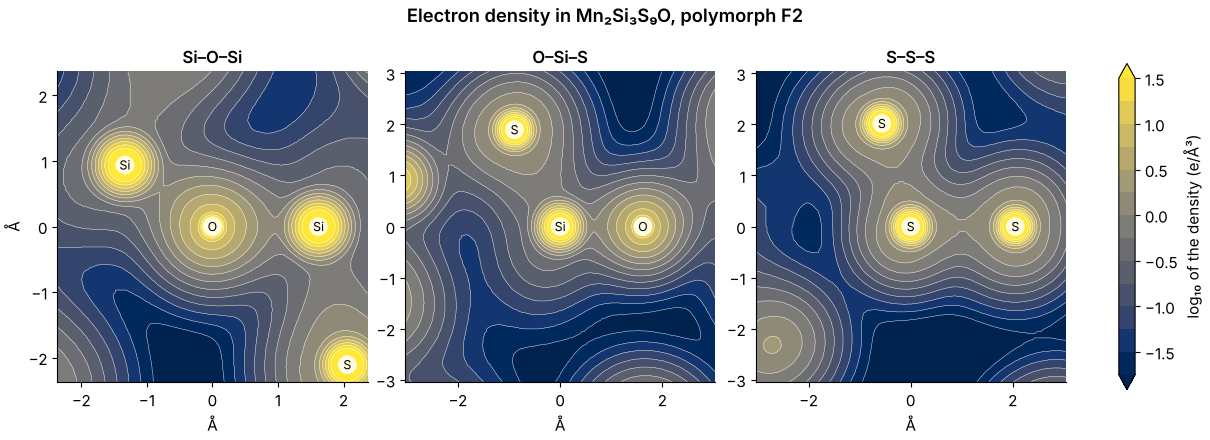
The density of all electrons in planes through Si–O–Si, O–Si–S and S–S–S, with contours a quarter of a decade apart. Atoms within 0.35 Å of a plane are labelled.

The electron localisation function, ELF, is near 1 where electrons pair, 0.5 in a uniform gas, and near 0 between closed shells. It was found from the smooth valence orbitals, as the mean of the two spins', on a grid of 42×56×70 points, so it is only qualitative near a nucleus, and means nothing inside the cores. These are its values along the same lines.

| Share | Si–O | S–S | Si–S | Mn–S |
| --- | --- | --- | --- | --- |
| 0.25 | 0.29 | 0.57 | 0.70 | 0.62 |
| 0.30 | 0.48 | 0.71 | 0.83 | 0.39 |
| 0.35 | 0.64 | 0.78 | 0.88 | 0.19 |
| 0.40 | 0.75 | 0.81 | 0.90 | 0.15 |
| 0.45 | 0.80 | 0.82 | 0.90 | 0.30 |
| 0.50 | 0.83 | 0.82 | 0.90 | 0.54 |
| 0.55 | 0.85 | 0.82 | 0.89 | 0.74 |
| 0.60 | 0.85 | 0.81 | 0.87 | 0.85 |
| 0.65 | 0.84 | 0.78 | 0.84 | 0.89 |
| 0.70 | 0.81 | 0.71 | 0.77 | 0.88 |
| 0.75 | 0.75 | 0.56 | 0.64 | 0.83 |

| Pair | Mean ELF where the density is least |
| --- | --- |
| Si–O | 0.77 |
| S–S | 0.82 |
| Si–S | 0.89 |
| Mn–S | 0.29 |

Only the outer shell of Si counts in this ELF, which raises it beside that element even where a bond is ionic. A high value there doesn't show covalent bonding.

Its maxima above 0.6 that lie over 0.45 Å from every nucleus mark bonding pairs, lone pairs, or the closed outer shell of an anion or a cation. One this close to a heavy atom can lie inside its core. In a void with almost no density the function is unreliable. Those over 0.5 Å beyond the nearest atom's covalent radius aren't listed. This is the highest beside each site.

| Nearest site | ELF | Fractional position | Distance (Å) | Next nearest | Its distance (Å) |
| --- | --- | --- | --- | --- | --- |
| S9 | 0.97 | 0.214 0.357 0.071 | 0.88 | S1 | 2.48 |
| S14 | 0.96 | 0.095 0.714 0.843 | 0.93 | S18 | 2.42 |
| S5 | 0.95 | 0.357 0.357 0.329 | 0.85 | S9 | 2.48 |
| S10 | 0.95 | 0.405 0.875 0.800 | 0.80 | S14 | 2.45 |
| S1 | 0.95 | 0.929 0.393 0.257 | 0.84 | S9 | 2.44 |
| S18 | 0.95 | 0.833 0.839 0.671 | 0.81 | S14 | 2.37 |
| S13 | 0.94 | 0.810 0.911 0.357 | 0.84 | Si6 | 2.65 |
| S11 | 0.94 | 0.476 0.125 0.686 | 0.90 | Si5 | 2.58 |
| S4 | 0.94 | 0.286 0.393 0.857 | 0.92 | Si3 | 2.67 |
| S2 | 0.94 | 0.952 0.643 0.200 | 0.90 | Si6 | 2.55 |
| S7 | 0.93 | 0.881 0.554 0.929 | 0.86 | Si1 | 2.62 |
| S16 | 0.93 | 0.381 0.054 0.443 | 0.85 | Si4 | 2.55 |
| S15 | 0.93 | 0.119 0.161 0.729 | 0.86 | Si5 | 2.57 |
| S6 | 0.93 | 0.595 0.643 0.271 | 0.85 | Si2 | 2.50 |
| Si4 | 0.93 | 0.000 0.196 0.300 | 0.91 | S1 | 1.25 |
| S17 | 0.92 | 0.143 0.482 0.486 | 0.87 | Si3 | 2.53 |
| Si2 | 0.92 | 0.357 0.500 0.200 | 0.95 | S5 | 1.20 |
| Si5 | 0.92 | 0.881 0.018 0.629 | 0.92 | S18 | 1.27 |
| S3 | 0.92 | 0.214 0.982 0.986 | 0.83 | Si6 | 2.56 |
| Si1 | 0.92 | 0.452 0.679 0.829 | 0.92 | S10 | 1.22 |
| S8 | 0.92 | 0.643 0.000 0.986 | 0.83 | Si6 | 2.55 |
| S12 | 0.92 | 0.667 0.518 0.486 | 0.89 | Si3 | 2.48 |
| Si3 | 0.91 | 0.476 0.321 0.629 | 0.94 | S11 | 1.21 |
| Si6 | 0.90 | 0.976 0.821 0.129 | 0.92 | S2 | 1.21 |
| O2 | 0.87 | 0.833 0.232 0.457 | 0.57 | Si5 | 1.84 |
| O1 | 0.85 | 0.452 0.589 0.957 | 0.68 | Si1 | 0.94 |
| Mn3 | 0.72 | 0.238 0.768 0.400 | 0.48 | S13 | 2.35 |
| Mn1 | 0.72 | 0.786 0.232 0.957 | 0.45 | S8 | 2.21 |
| Mn2 | 0.72 | 0.905 0.536 0.671 | 0.45 | S17 | 2.26 |
| Mn4 | 0.72 | 0.452 0.982 0.214 | 0.48 | S16 | 2.25 |

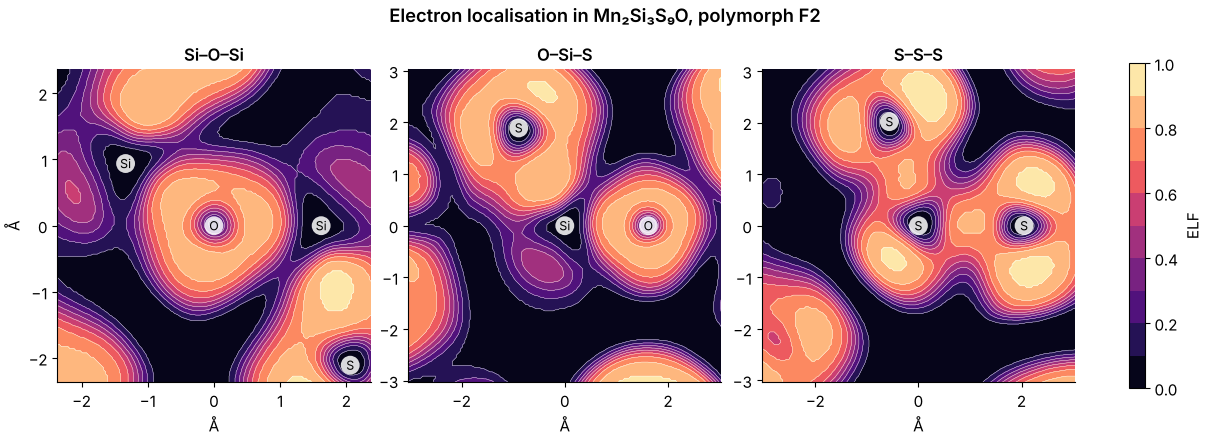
The electron localisation function of the valence electrons in planes through Si–O–Si, O–Si–S and S–S–S. Atoms within 0.35 Å of a plane are labelled, and values inside their cores mean nothing. Any specks or ragged edges where the density is low are numerical noise.

VASP averages an electron's electrostatic energy in the smooth density over a small sphere round each nucleus. Between atoms of one element, a lower energy tends to bind the core electrons more tightly. It isn't a core level, which also feels exchange and correlation, and the true shape of the atom's own shells inside its sphere. So calculated core levels can split by more or less. These are VASP's values in eV, with the atoms in order of atomic number.

```
 average (electrostatic) potential at core
       1-121.7743       2-121.7846       3 -89.8516       4 -89.7416       5 -89.7205
       6 -89.8923       7 -89.7491       8 -89.7384       9-141.6823      10-140.8044
      11-140.5148      12-141.1761      13-141.5518      14-140.5097      15-140.7271
      16-140.6467      17-142.6129      18-141.4472      19-140.7932      20-140.5184
      21-141.2810      22-142.1483      23-140.6036      24-140.6826      25-140.5861
      26-141.5947      27 -95.7367      28 -95.5987      29 -95.6289      30 -95.5446
```

| Site | Energy at the core (eV) | Below the element's mean (eV) | Madelung potential of the Bader charges (V) | Of the nominal charges (V) |
| --- | --- | --- | --- | --- |
| Mn1 | -95.737 | +0.11 | -10.56 | -25.66 |
| Mn2 | -95.599 | -0.03 | -11.69 | -25.65 |
| Mn3 | -95.629 | 0.00 | -10.84 | -23.94 |
| Mn4 | -95.545 | -0.08 | -11.06 | -28.24 |
| Si1 | -89.852 | +0.07 | -25.14 | -39.31 |
| Si2 | -89.742 | -0.04 | -26.00 | -41.81 |
| Si3 | -89.721 | -0.06 | -21.46 | -28.11 |
| Si4 | -89.892 | +0.11 | -24.61 | -36.70 |
| Si5 | -89.749 | -0.03 | -25.67 | -38.75 |
| Si6 | -89.738 | -0.04 | -21.11 | -29.87 |
| S1 | -141.682 | +0.58 | +6.43 | +8.80 |
| S2 | -140.804 | -0.30 | +14.85 | +19.06 |
| S3 | -140.515 | -0.59 | +14.50 | +26.42 |
| S4 | -141.176 | +0.07 | +16.31 | +26.75 |
| S5 | -141.552 | +0.45 | +6.22 | +8.19 |
| S6 | -140.510 | -0.59 | +14.04 | +27.59 |
| S7 | -140.727 | -0.38 | +13.52 | +24.07 |
| S8 | -140.647 | -0.46 | +13.75 | +26.76 |
| S9 | -142.613 | +1.51 | -1.04 | +3.57 |
| S10 | -141.447 | +0.34 | +6.87 | +8.15 |
| S11 | -140.793 | -0.31 | +14.53 | +22.27 |
| S12 | -140.518 | -0.59 | +14.34 | +31.26 |
| S13 | -141.281 | +0.18 | +16.76 | +29.43 |
| S14 | -142.148 | +1.04 | -2.15 | +0.09 |
| S15 | -140.604 | -0.50 | +13.77 | +26.73 |
| S16 | -140.683 | -0.42 | +13.44 | +25.31 |
| S17 | -140.586 | -0.52 | +13.29 | +28.95 |
| S18 | -141.595 | +0.49 | +6.86 | +9.76 |
| O1 | -121.774 | -0.01 | +27.14 | +30.59 |
| O2 | -121.785 | +0.01 | +26.61 | +34.56 |

The Madelung potentials are Ewald sums over point charges at the other nuclei. A higher one binds electrons more tightly, but it leaves out the atom's own charge and the shapes of its neighbours, so it need not follow small shifts. Their energy, E = ½ Σ qV, is -12.94 eV per atom with the Bader charges and -35.15 with the nominal ones.

## Vibrations at the zone centre, in DFT: polymorph F2 of Mn2Si3S9O

The state of this polymorph that was run is F2-1.

### The relaxed cell

A calculation with spin can converge on a state that isn't the lowest. With a U, here 3.3 eV on Mn, several fillings of a partly filled shell can each be self-consistent too. So a single point in r²SCAN+rVV10+U came before the relaxation, on a coarse k-mesh and with scf.lower_state_search set to standard. At that setting our DFT code can try other magnetic orders of the same cell and keep a lower one. It doesn't always try any, and no setting proves that a state is the lowest.

That run ended at an energy of -36894.4280 eV, with a net moment of 0.00 μB in its cell. It left the order that it started from, going from parallel moments on 4 Mn to opposed moments (2 Mn up, 2 Mn down). The relaxed cell has a net moment of 0.00 μB, with opposed moments (2 Mn up, 2 Mn down). The table has each atom that was given a starting moment or ended either run with at least 0.3 μB. These moments needn't add up to the cell's.

| Atom | Start (μB) | After the single point (μB) | Relaxed (μB) |
|---|---:|---:|---:|
| Mn1 | 4.28 | 4.42 | 4.45 |
| Mn2 | 4.28 | -4.31 | -4.36 |
| Mn3 | 4.28 | 4.43 | 4.46 |
| Mn4 | 4.28 | -4.36 | -4.40 |

Frequencies are curvatures of the energy at its minimum, and a low one moves a lot with a small error in the structure. So the cell and the atoms were relaxed again with the settings that give the forces: r²SCAN+rVV10 with a Hubbard U of 3.3 eV on Mn in our DFT code, with projector-augmented waves up to 500 eV and a mesh of 4×3×2 k-points through Γ. All the runs here are without spin–orbit coupling. Our DFT code's steps follow, between which the energy can also shift slightly as the basis follows the cell. The aim was forces under 0.004 eV/Å and stresses under 0.01 GPa.

| Step | Energy above the lowest (meV/atom) | Largest force component (eV/Å) | Pressure (GPa) |
| --- | --- | --- | --- |
| 1 | 2.189 | 0.2994 | 0.740 |
| 2 | 1.447 | 0.2475 | -0.259 |
| 3 | 0.471 | 0.2587 | -0.036 |
| 4 | 0.028 | 0.0383 | 0.016 |
| 5 | 0.005 | 0.0091 | 0.004 |
| 6 | 0.001 | 0.0090 | 0.004 |
| 7 | 0.000 | 0.0033 | 0.002 |

The volume went from 22.582 to 22.856 Å³ per atom. The total energy at rest is -1229.8167 eV per atom, which compares only with runs of the same build and settings and the same U. The space group is P1 and the point group 1. The gap on this mesh is 2.50 eV. The primitive cell that it returned, averaged over that symmetry, has these vectors, as rows in Å. They fix the Cartesian axes x, y and z of every tensor below:

```
 6.9984   0.0066  -0.0175
 2.9048   8.9018  -0.0230
 0.4302   2.3860  11.0045
```

| Atom | Fractional coordinates in the primitive cell | Moment (μB) |
| --- | --- | --- |
| O1 | 0.41690 0.58946 0.01452 | 0.00 |
| O2 | 0.88635 0.17168 0.47231 | 0.00 |
| Si1 | 0.50206 0.58526 0.87961 | 0.00 |
| Si2 | 0.33281 0.60216 0.14876 | 0.00 |
| Si3 | 0.43543 0.42553 0.63281 | 0.00 |
| Si4 | 0.02146 0.11360 0.36179 | 0.00 |
| Si5 | 0.83143 0.12364 0.61399 | 0.00 |
| Si6 | 0.94554 0.92552 0.13016 | 0.00 |
| S1 | 0.95390 0.32097 0.22305 | 0.00 |
| S2 | 0.01184 0.68592 0.13540 | 0.00 |
| S3 | 0.14046 0.03232 0.03284 | 0.00 |
| S4 | 0.40965 0.40497 0.82945 | 0.01 |
| S5 | 0.40295 0.37075 0.25488 | 0.00 |
| S6 | 0.48761 0.70370 0.24250 | 0.00 |
| S7 | 0.81915 0.51189 0.89206 | 0.00 |
| S8 | 0.66526 0.03924 0.03824 | 0.00 |
| S9 | 0.23258 0.30050 0.14645 | -0.01 |
| S10 | 0.37672 0.80983 0.77077 | 0.00 |
| S11 | 0.51502 0.18700 0.62583 | 0.00 |
| S12 | 0.61580 0.55512 0.54829 | 0.00 |
| S13 | 0.91514 0.93134 0.32401 | 0.01 |
| S14 | 0.08088 0.81541 0.81461 | 0.00 |
| S15 | 0.99552 0.19655 0.72720 | -0.01 |
| S16 | 0.32917 0.01109 0.40454 | 0.00 |
| S17 | 0.15643 0.53536 0.53784 | 0.00 |
| S18 | 0.92622 0.87221 0.65167 | 0.00 |
| Mn1 | 0.81834 0.23207 0.92026 | 4.45 |
| Mn2 | 0.90838 0.48194 0.68191 | -4.36 |
| Mn3 | 0.29156 0.74574 0.43126 | 4.46 |
| Mn4 | 0.40918 0.99239 0.18416 | -4.40 |

The spins are collinear and not all parallel, with 0.0 μB in the cell: opposed moments (2 Mn up, 2 Mn down), reached from a parallel start; the lowest order of the magnetic calculations needs a larger cell.

The U is the same as in the magnetic calculations, where it is calculated by linear response. A U belongs to its program's projectors, so this one is our DFT code's alone.

The tensors are averaged over the crystal's symmetry without its spins, which this order may break slightly.

### Displaced cells and force constants

Each atom that symmetry doesn't relate to an earlier one was moved by 0.015 Å, in as many directions as its site's symmetry needs, and in both senses unless symmetry turns one into the other. That takes 180 cells, where there would be 180 without symmetry. Our DFT code returned these energies in eV (at zero smearing) and forces along x, y and z in eV/Å, with the shifts in Å:

```
at rest; energy -36894.501025
O1 0.00012 -0.00329 0.00161
O2 -0.00167 0.00018 -0.00015
Si1 0.00160 0.00307 -0.00028
Si2 -0.00016 0.00041 0.00005
Si3 -0.00124 0.00023 -0.00066
Si4 0.00203 0.00048 -0.00125
Si5 0.00125 -0.00107 0.00115
Si6 -0.00042 0.00057 -0.00022
S1 -0.00118 -0.00031 0.00081
S2 -0.00002 0.00081 -0.00040
S3 0.00037 -0.00060 0.00069
S4 -0.00019 -0.00027 -0.00049
S5 -0.00001 -0.00101 -0.00137
S6 -0.00064 0.00030 0.00000
S7 -0.00013 -0.00028 -0.00062
S8 -0.00001 -0.00018 0.00053
S9 0.00176 -0.00071 0.00050
S10 -0.00056 -0.00066 0.00063
S11 -0.00014 0.00031 0.00033
S12 0.00072 0.00037 -0.00033
S13 0.00032 -0.00061 -0.00008
S14 0.00109 -0.00037 -0.00134
S15 -0.00050 0.00024 0.00039
S16 -0.00069 -0.00090 0.00059
S17 0.00089 -0.00017 0.00046
S18 -0.00093 -0.00143 -0.00047
Mn1 -0.00009 0.00126 -0.00045
Mn2 0.00000 0.00121 0.00075
Mn3 -0.00105 0.00144 -0.00009
Mn4 -0.00054 0.00095 -0.00024

O1 moved by 0.01500 0.00001 -0.00004; energy -36894.499960
O1 -0.14152 0.06022 0.24506
O2 -0.00120 -0.00101 -0.00391
Si1 0.06157 -0.02198 -0.10470
Si2 0.05706 -0.02818 -0.09700
Si3 -0.00181 0.00164 -0.00104
Si4 0.00367 0.00150 0.00082
Si5 0.00250 -0.00126 0.00500
Si6 0.00277 0.01368 -0.00263
S1 -0.00148 0.00008 -0.00011
S2 0.01480 -0.01831 -0.01389
S3 -0.00011 -0.00288 0.00228
S4 -0.00288 0.00074 0.00240
S5 -0.00044 0.00357 -0.00827
S6 -0.00474 0.00337 0.00576
S7 0.01684 -0.01392 -0.02335
S8 0.00007 -0.00266 0.00246
S9 -0.00021 -0.00063 -0.00136
S10 -0.00548 0.00187 -0.00553
S11 -0.00027 0.00041 0.00041
S12 -0.00033 0.00024 -0.00112
S13 -0.00147 -0.00253 -0.00126
S14 0.00526 0.00004 -0.00132
S15 -0.00171 -0.00176 -0.00103
S16 -0.00084 0.00026 -0.00049
S17 0.00165 0.00004 -0.00110
S18 -0.00273 -0.00240 -0.00162
Mn1 0.00145 0.00721 -0.00325
Mn2 0.00051 0.00299 0.00703
Mn3 -0.00005 -0.00008 0.00176
Mn4 -0.00089 -0.00027 0.00001

O1 moved by -0.01500 -0.00001 0.00004; energy -36894.499957
O1 0.14169 -0.06668 -0.24126
O2 -0.00215 0.00138 0.00362
Si1 -0.05965 0.02752 0.10182
Si2 -0.05597 0.02953 0.09884
Si3 -0.00067 -0.00116 -0.00033
Si4 0.00036 -0.00053 -0.00333
Si5 0.00003 -0.00089 -0.00270
Si6 -0.00365 -0.01262 0.00221
S1 -0.00085 -0.00071 0.00173
S2 -0.01523 0.02026 0.01335
S3 0.00087 0.00167 -0.00090
S4 0.00248 -0.00124 -0.00326
S5 0.00051 -0.00559 0.00544
S6 0.00349 -0.00282 -0.00586
S7 -0.01665 0.01308 0.02172
S8 -0.00009 0.00231 -0.00142
S9 0.00364 -0.00086 0.00238
S10 0.00428 -0.00322 0.00693
S11 -0.00001 0.00024 0.00028
S12 0.00175 0.00050 0.00045
S13 0.00213 0.00132 0.00112
S14 -0.00315 -0.00078 -0.00139
S15 0.00069 0.00222 0.00179
S16 -0.00052 -0.00206 0.00168
S17 0.00013 -0.00038 0.00201
S18 0.00088 -0.00044 0.00067
Mn1 -0.00160 -0.00466 0.00234
Mn2 -0.00050 -0.00056 -0.00548
Mn3 -0.00207 0.00296 -0.00192
Mn4 -0.00019 0.00221 -0.00051

O1 moved by 0.00465 0.01426 -0.00004; energy -36894.500459
O1 0.01595 -0.08157 -0.09349
O2 -0.00257 0.00118 0.00008
Si1 -0.00240 0.03729 0.03511
Si2 -0.00780 0.03874 0.04692
Si3 0.00129 0.00229 -0.01130
Si4 0.00298 -0.00234 -0.00076
Si5 0.00404 -0.00301 0.00094
Si6 0.00135 -0.00241 -0.00077
S1 -0.00081 0.00159 0.00008
S2 -0.00640 -0.00067 0.00367
S3 -0.00024 0.00127 0.00014
S4 -0.00183 0.00596 0.02349
S5 0.00518 0.00166 -0.01369
S6 -0.00226 0.00690 0.01902
S7 -0.00406 -0.00368 0.00229
S8 -0.00019 0.00115 -0.00037
S9 -0.00109 -0.00218 -0.00104
S10 -0.00237 -0.00024 -0.01474
S11 -0.00196 0.00378 0.00261
S12 0.00010 -0.00155 0.00268
S13 0.00016 0.00025 0.00014
S14 0.00428 -0.00062 -0.00011
S15 -0.00104 0.00038 0.00050
S16 -0.00103 0.00151 0.00042
S17 0.00094 -0.00136 0.00293
S18 -0.00183 -0.00071 -0.00135
Mn1 0.00230 -0.00177 0.00067
Mn2 -0.00103 0.00060 -0.00027
Mn3 0.00163 0.00112 -0.00394
Mn4 -0.00127 -0.00357 0.00015

O1 moved by -0.00465 -0.01426 0.00004; energy -36894.500549
O1 -0.01529 0.07535 0.09613
O2 -0.00078 -0.00082 -0.00037
Si1 0.00508 -0.02997 -0.03362
Si2 0.00772 -0.03927 -0.04830
Si3 -0.00379 -0.00182 0.01001
Si4 0.00109 0.00331 -0.00176
Si5 -0.00155 0.00089 0.00135
Si6 -0.00215 0.00362 0.00031
S1 -0.00153 -0.00224 0.00155
S2 0.00639 0.00216 -0.00454
S3 0.00097 -0.00246 0.00124
S4 0.00142 -0.00668 -0.02479
S5 -0.00520 -0.00366 0.01100
S6 0.00105 -0.00625 -0.01877
S7 0.00376 0.00321 -0.00342
S8 0.00018 -0.00153 0.00143
S9 0.00451 0.00070 0.00206
S10 0.00122 -0.00106 0.01592
S11 0.00169 -0.00318 -0.00194
S12 0.00135 0.00229 -0.00335
S13 0.00047 -0.00149 -0.00029
S14 -0.00210 -0.00013 -0.00255
S15 0.00004 0.00010 0.00028
S16 -0.00035 -0.00330 0.00076
S17 0.00082 0.00103 -0.00202
S18 -0.00001 -0.00216 0.00041
Mn1 -0.00249 0.00429 -0.00156
Mn2 0.00102 0.00181 0.00174
Mn3 -0.00372 0.00176 0.00377
Mn4 0.00017 0.00547 -0.00065

O1 moved by 0.00057 0.00318 0.01465; energy -36894.495142
O1 0.24393 -0.20022 -0.77062
O2 -0.00646 0.00144 0.01197
Si1 -0.09724 0.07626 0.30757
Si2 -0.10209 0.09727 0.33398
Si3 0.00155 0.00447 -0.01963
Si4 0.00438 -0.00052 -0.00919
Si5 0.00599 0.00240 -0.00725
Si6 -0.00227 -0.01445 0.00229
S1 -0.00519 -0.00131 0.00227
S2 -0.01669 0.01716 0.00700
S3 -0.00104 0.00302 -0.00335
S4 -0.00144 0.01480 0.03287
S5 -0.01116 -0.01515 0.02170
S6 -0.00019 0.02103 0.03094
S7 -0.01718 0.01085 0.01222
S8 0.00095 0.00428 -0.00454
S9 0.01035 0.00166 0.00503
S10 0.00042 -0.01248 0.02763
S11 -0.00246 0.00475 0.00532
S12 0.00097 -0.00263 0.00645
S13 0.00096 0.00134 0.00141
S14 -0.00573 0.00198 0.00154
S15 -0.00038 0.00047 0.00147
S16 -0.00248 0.00070 0.00493
S17 0.00034 -0.00239 0.00724
S18 -0.00056 -0.00455 0.00077
Mn1 0.00157 -0.00827 0.00831
Mn2 -0.00145 -0.00058 -0.00650
Mn3 0.00376 0.00250 -0.01426
Mn4 -0.00115 -0.00384 0.00247

O1 moved by -0.00057 -0.00318 -0.01465; energy -36894.495118
O1 -0.24446 0.19190 0.77381
O2 0.00312 -0.00109 -0.01229
Si1 0.11408 -0.07798 -0.34004
Si2 0.08895 -0.08669 -0.30200
Si3 -0.00406 -0.00405 0.01839
Si4 -0.00029 0.00148 0.00671
Si5 -0.00353 -0.00453 0.00954
Si6 0.00143 0.01563 -0.00271
S1 0.00278 0.00070 -0.00067
S2 0.01654 -0.01556 -0.00789
S3 0.00179 -0.00424 0.00471
S4 0.00099 -0.01585 -0.03433
S5 0.01098 0.01277 -0.02409
S6 -0.00093 -0.02001 -0.03038
S7 0.01702 -0.01140 -0.01330
S8 -0.00095 -0.00464 0.00558
S9 -0.00679 -0.00305 -0.00402
S10 -0.00143 0.01148 -0.02675
S11 0.00220 -0.00417 -0.00468
S12 0.00047 0.00338 -0.00715
S13 -0.00034 -0.00257 -0.00157
S14 0.00787 -0.00269 -0.00429
S15 -0.00061 0.00002 -0.00068
S16 0.00109 -0.00246 -0.00374
S17 0.00142 0.00206 -0.00634
S18 -0.00129 0.00169 -0.00171
Mn1 -0.00176 0.01078 -0.00926
Mn2 0.00144 0.00298 0.00797
Mn3 -0.00583 0.00039 0.01408
Mn4 0.00007 0.00571 -0.00290

O2 moved by 0.01500 0.00001 -0.00004; energy -36894.499684
O1 0.00059 -0.00440 -0.00312
O2 -0.17683 0.08499 0.25132
Si1 0.00368 0.00381 0.00265
Si2 0.00086 -0.00028 0.00362
Si3 0.00007 0.01441 -0.00138
Si4 0.10079 -0.07689 -0.12355
Si5 0.05513 0.00525 -0.08521
Si6 -0.00087 0.00137 -0.00091
S1 0.00126 -0.00095 -0.01187
S2 -0.00017 0.00117 -0.00050
S3 -0.00036 -0.00101 0.00007
S4 -0.00215 -0.00260 -0.00208
S5 0.00053 -0.00025 -0.00129
S6 -0.00193 -0.00145 -0.00108
S7 -0.00087 0.00041 -0.00173
S8 0.00063 0.00008 -0.00076
S9 -0.00078 0.00004 -0.00098
S10 -0.00084 -0.00079 0.00041
S11 0.01712 -0.01321 -0.01860
S12 0.00008 -0.00293 0.00065
S13 -0.00297 0.00148 0.00333
S14 0.00131 0.00204 -0.00305
S15 -0.00501 0.00167 0.00567
S16 0.01368 -0.01830 -0.01445
S17 0.00147 -0.00200 0.00198
S18 -0.00645 -0.00209 -0.00438
Mn1 0.00094 0.00034 0.00193
Mn2 -0.00027 0.00106 0.00116
Mn3 0.00149 0.00683 -0.00329
Mn4 -0.00015 0.00219 0.00544

O2 moved by -0.01500 -0.00001 0.00004; energy -36894.499744
O1 -0.00036 -0.00217 0.00631
O2 0.17168 -0.08141 -0.24724
Si1 -0.00049 0.00232 -0.00319
Si2 -0.00114 0.00108 -0.00351
Si3 -0.00257 -0.01401 0.00008
Si4 -0.09634 0.07452 0.11564
Si5 -0.05123 -0.00729 0.08861
Si6 0.00004 -0.00022 0.00041
S1 -0.00373 0.00038 0.01332
S2 0.00012 0.00048 -0.00029
S3 0.00109 -0.00020 0.00129
S4 0.00178 0.00209 0.00112
S5 -0.00056 -0.00177 -0.00146
S6 0.00064 0.00203 0.00106
S7 0.00062 -0.00096 0.00048
S8 -0.00063 -0.00044 0.00181
S9 0.00429 -0.00144 0.00200
S10 -0.00030 -0.00052 0.00085
S11 -0.01779 0.01404 0.01961
S12 0.00137 0.00367 -0.00131
S13 0.00356 -0.00262 -0.00332
S14 0.00090 -0.00276 0.00035
S15 0.00404 -0.00122 -0.00496
S16 -0.01464 0.01607 0.01536
S17 0.00029 0.00168 -0.00106
S18 0.00468 -0.00070 0.00333
Mn1 -0.00113 0.00219 -0.00281
Mn2 0.00026 0.00136 0.00032
Mn3 -0.00355 -0.00392 0.00310
Mn4 -0.00093 -0.00028 -0.00586

O2 moved by 0.00465 0.01426 -0.00004; energy -36894.500183
O1 -0.00087 -0.00227 0.00109
O2 0.02169 -0.12532 -0.04366
Si1 0.00290 0.00011 0.00006
Si2 0.00259 -0.00207 0.00155
Si3 0.00118 0.00092 -0.00308
Si4 -0.04173 0.08558 0.08805
Si5 0.02513 0.03067 -0.05034
Si6 0.00084 0.00209 -0.01146
S1 0.00355 -0.00320 -0.00879
S2 -0.00145 0.00439 0.00145
S3 -0.00048 -0.00227 0.00336
S4 -0.00057 -0.00010 0.00000
S5 0.00054 -0.00021 -0.00044
S6 -0.00109 0.00089 -0.00018
S7 -0.00077 0.00147 -0.00060
S8 0.00038 -0.00120 0.00255
S9 -0.00080 -0.00074 -0.00201
S10 -0.00205 -0.00002 0.00138
S11 -0.00337 -0.00472 0.00157
S12 -0.00085 0.00278 0.00054
S13 -0.00230 0.00977 0.02244
S14 0.00462 0.00339 -0.00386
S15 -0.00076 0.00250 0.01707
S16 -0.00571 -0.00278 0.00369
S17 0.00086 0.00066 0.00019
S18 -0.00232 0.00191 -0.01674
Mn1 0.00191 0.00080 -0.00338
Mn2 -0.00106 -0.00247 -0.00044
Mn3 0.00146 -0.00171 0.00161
Mn4 -0.00147 0.00113 -0.00161

O2 moved by -0.00465 -0.01426 0.00004; energy -36894.500206
O1 0.00111 -0.00431 0.00210
O2 -0.02712 0.12374 0.04653
Si1 0.00030 0.00605 -0.00061
Si2 -0.00292 0.00290 -0.00146
Si3 -0.00365 -0.00037 0.00175
Si4 0.04712 -0.08334 -0.09187
Si5 -0.02191 -0.03172 0.05087
Si6 -0.00170 -0.00098 0.01110
S1 -0.00595 0.00261 0.01041
S2 0.00143 -0.00281 -0.00227
S3 0.00124 0.00108 -0.00201
S4 0.00018 -0.00044 -0.00097
S5 -0.00056 -0.00182 -0.00231
S6 -0.00018 -0.00029 0.00018
S7 0.00052 -0.00203 -0.00064
S8 -0.00040 0.00085 -0.00152
S9 0.00434 -0.00069 0.00301
S10 0.00092 -0.00130 -0.00013
S11 0.00315 0.00529 -0.00098
S12 0.00226 -0.00202 -0.00118
S13 0.00292 -0.01131 -0.02306
S14 -0.00249 -0.00415 0.00120
S15 -0.00018 -0.00207 -0.01625
S16 0.00434 0.00107 -0.00245
S17 0.00091 -0.00101 0.00074
S18 0.00055 -0.00492 0.01611
Mn1 -0.00209 0.00172 0.00250
Mn2 0.00105 0.00489 0.00191
Mn3 -0.00358 0.00458 -0.00179
Mn4 0.00039 0.00078 0.00110

O2 moved by 0.00057 0.00318 0.01465; energy -36894.495991
O1 -0.00377 -0.00156 0.01361
O2 0.24991 -0.14913 -0.66612
Si1 0.00231 0.00306 -0.00864
Si2 0.00461 0.00329 -0.00800
Si3 -0.00174 -0.01366 -0.00090
Si4 -0.12022 0.13541 0.23826
Si5 -0.08395 -0.01415 0.32598
Si6 0.00141 0.00368 -0.01665
S1 -0.01770 0.00370 0.02121
S2 -0.00137 0.00452 0.00410
S3 0.00076 -0.00245 0.00778
S4 0.00073 0.00160 0.00146
S5 -0.00182 -0.00310 -0.00162
S6 -0.00117 -0.00031 0.00037
S7 -0.00093 0.00128 0.00286
S8 -0.00109 -0.00203 0.00611
S9 0.00600 -0.00176 0.00690
S10 0.00072 -0.00014 0.00202
S11 -0.01815 0.00984 0.01217
S12 -0.00030 0.00508 -0.00273
S13 -0.00247 0.01828 0.02393
S14 0.00029 -0.00494 -0.00078
S15 0.00035 0.01388 0.03627
S16 -0.01089 0.00907 0.00205
S17 0.00162 0.00290 -0.00350
S18 -0.00522 -0.01072 0.01182
Mn1 0.00395 0.00140 -0.01397
Mn2 -0.00028 -0.00454 0.00209
Mn3 -0.00034 -0.00631 0.00888
Mn4 -0.00126 -0.00221 -0.00497

O2 moved by -0.00057 -0.00318 -0.01465; energy -36894.496033
O1 0.00399 -0.00499 -0.01039
O2 -0.25660 0.16570 0.65488
Si1 0.00093 0.00305 0.00808
Si2 -0.00494 -0.00250 0.00808
Si3 -0.00076 0.01406 -0.00039
Si4 0.13843 -0.14786 -0.25952
Si5 0.07566 0.00945 -0.29431
Si6 -0.00225 -0.00255 0.01619
S1 0.01571 -0.00427 -0.02016
S2 0.00133 -0.00292 -0.00492
S3 -0.00001 0.00123 -0.00642
S4 -0.00112 -0.00213 -0.00245
S5 0.00180 0.00110 -0.00114
S6 -0.00009 0.00095 -0.00036
S7 0.00066 -0.00179 -0.00409
S8 0.00107 0.00166 -0.00504
S9 -0.00247 0.00039 -0.00601
S10 -0.00186 -0.00116 -0.00075
S11 0.01755 -0.00921 -0.01140
S12 0.00174 -0.00433 0.00203
S13 0.00307 -0.01997 -0.02416
S14 0.00195 0.00424 -0.00195
S15 -0.00114 -0.01311 -0.03463
S16 0.00934 -0.01072 -0.00054
S17 0.00016 -0.00322 0.00439
S18 0.00325 0.00760 -0.01282
Mn1 -0.00407 0.00113 0.01301
Mn2 0.00027 0.00690 -0.00054
Mn3 -0.00180 0.00913 -0.00905
Mn4 0.00014 0.00413 0.00439

Si1 moved by 0.01500 0.00001 -0.00004; energy -36894.498553
O1 0.06138 -0.02713 -0.10335
O2 0.00040 0.00086 0.00039
Si1 -0.33334 0.04322 0.08632
Si2 0.01235 -0.00666 -0.02538
Si3 -0.00216 -0.00318 0.02508
Si4 0.00205 -0.00099 -0.00029
Si5 -0.00984 -0.00048 -0.00317
Si6 -0.00251 -0.00130 0.00133
S1 -0.00200 0.00009 0.00093
S2 -0.00166 0.00251 0.00043
S3 -0.00050 0.00236 -0.00189
S4 0.06283 0.05674 0.00432
S5 -0.00222 -0.00299 0.00100
S6 -0.00055 0.00384 0.00476
S7 0.17813 -0.03073 0.02348
S8 0.00164 0.00026 0.00011
S9 0.00422 0.00000 0.00047
S10 0.01646 -0.00452 0.00228
S11 0.00331 -0.00630 -0.00519
S12 0.00700 0.00212 -0.00079
S13 0.00039 -0.00036 -0.00054
S14 0.01121 -0.01378 0.00445
S15 0.00435 0.00787 0.00568
S16 -0.00149 -0.00002 0.00003
S17 -0.00323 0.00085 -0.00101
S18 0.00395 0.00015 0.00214
Mn1 -0.01442 -0.01842 -0.00033
Mn2 0.00496 -0.00670 -0.02128
Mn3 -0.00048 0.00219 -0.00101
Mn4 -0.00025 0.00052 0.00108

Si1 moved by -0.01500 -0.00001 0.00004; energy -36894.498574
O1 -0.05982 0.02096 0.10838
O2 -0.00376 -0.00051 -0.00061
Si1 0.32276 -0.02932 -0.08952
Si2 -0.01241 0.00742 0.02534
Si3 -0.00038 0.00367 -0.02632
Si4 0.00204 0.00193 -0.00225
Si5 0.01227 -0.00160 0.00541
Si6 0.00167 0.00242 -0.00176
S1 -0.00038 -0.00071 0.00067
S2 0.00156 -0.00087 -0.00123
S3 0.00122 -0.00354 0.00324
S4 -0.06427 -0.06002 -0.00615
S5 0.00215 0.00092 -0.00367
S6 -0.00073 -0.00317 -0.00467
S7 -0.16563 0.02578 -0.02372
S8 -0.00164 -0.00060 0.00092
S9 -0.00066 -0.00140 0.00053
S10 -0.01697 0.00246 -0.00055
S11 -0.00352 0.00685 0.00585
S12 -0.00552 -0.00140 0.00015
S13 0.00025 -0.00085 0.00040
S14 -0.00890 0.01301 -0.00686
S15 -0.00532 -0.00736 -0.00484
S16 0.00010 -0.00176 0.00115
S17 0.00498 -0.00118 0.00194
S18 -0.00591 -0.00314 -0.00318
Mn1 0.01414 0.02084 -0.00051
Mn2 -0.00490 0.00905 0.02264
Mn3 -0.00160 0.00069 0.00080
Mn4 -0.00084 0.00137 -0.00155

Si1 moved by 0.00465 0.01426 -0.00004; energy -36894.498831
O1 -0.00394 0.02996 0.03370
O2 -0.00031 -0.00281 0.00070
Si1 -0.06169 -0.29013 0.00948
Si2 -0.00263 0.00498 0.01197
Si3 -0.00669 0.00683 0.04333
Si4 0.00138 0.00179 -0.00239
Si5 -0.00498 0.01374 0.00136
Si6 -0.00331 0.00118 0.00043
S1 -0.00104 -0.00107 0.00135
S2 0.00073 -0.00032 -0.00152
S3 0.00136 -0.00112 0.00011
S4 0.07829 0.09965 0.00000
S5 0.00090 0.00069 -0.00398
S6 -0.00069 0.00003 -0.00117
S7 0.01223 0.02438 -0.00248
S8 0.00080 -0.00314 0.00285
S9 0.00170 -0.00057 -0.00103
S10 0.00992 0.12047 -0.07524
S11 0.00451 -0.01158 -0.00520
S12 0.00442 0.00453 -0.00650
S13 0.00054 -0.00002 0.00000
S14 -0.02265 0.00035 0.00057
S15 0.00154 -0.00256 -0.00093
S16 -0.00071 -0.00093 0.00161
S17 -0.00132 0.00293 -0.00874
S18 0.00739 -0.00840 0.00876
Mn1 -0.01711 0.01289 -0.00676
Mn2 0.00216 0.00075 0.00015
Mn3 -0.00126 -0.00379 0.00000
Mn4 0.00045 0.00125 -0.00040

Si1 moved by -0.00465 -0.01426 0.00004; energy -36894.498700
O1 0.00489 -0.03773 -0.03327
O2 -0.00302 0.00317 -0.00098
Si1 0.07283 0.29983 0.00025
Si2 0.00237 -0.00432 -0.01216
Si3 0.00420 -0.00651 -0.04496
Si4 0.00269 -0.00080 -0.00013
Si5 0.00746 -0.01584 0.00086
Si6 0.00249 -0.00014 -0.00083
S1 -0.00133 0.00043 0.00026
S2 -0.00085 0.00203 0.00074
S3 -0.00062 -0.00008 0.00124
S4 -0.08463 -0.10764 -0.00359
S5 -0.00096 -0.00276 0.00130
S6 -0.00057 0.00063 0.00124
S7 -0.01374 -0.02456 0.00107
S8 -0.00083 0.00281 -0.00185
S9 0.00184 -0.00084 0.00204
S10 -0.01237 -0.11677 0.07193
S11 -0.00473 0.01215 0.00587
S12 -0.00304 -0.00381 0.00586
S13 0.00010 -0.00119 -0.00015
S14 0.02454 -0.00113 -0.00323
S15 -0.00257 0.00302 0.00171
S16 -0.00067 -0.00086 -0.00042
S17 0.00313 -0.00326 0.00974
S18 -0.00919 0.00559 -0.00960
Mn1 0.01710 -0.01049 0.00591
Mn2 -0.00220 0.00170 0.00145
Mn3 -0.00081 0.00668 -0.00022
Mn4 -0.00155 0.00066 -0.00006

Si1 moved by 0.00057 0.00318 0.01465; energy -36894.497248
O1 -0.10983 0.07786 0.34129
O2 0.00141 -0.00110 -0.00835
Si1 0.08997 -0.09224 -0.50554
Si2 -0.02770 0.02152 0.08006
Si3 0.00462 0.00992 0.01730
Si4 0.00089 0.00030 0.00487
Si5 -0.00218 -0.00232 0.00728
Si6 -0.00003 0.01116 -0.00112
S1 0.00067 0.00102 -0.00018
S2 0.00917 -0.00940 -0.00452
S3 0.00134 -0.00332 0.00316
S4 0.02868 0.03239 0.02410
S5 0.00456 0.00465 -0.00798
S6 -0.00186 -0.00864 -0.01300
S7 0.00860 0.00045 0.02695
S8 -0.00023 -0.00332 0.00438
S9 -0.00271 -0.00198 -0.00228
S10 0.00386 -0.05222 0.05469
S11 -0.00014 -0.00003 -0.00053
S12 0.00123 0.00152 -0.00656
S13 -0.00023 -0.00182 -0.00140
S14 0.00244 0.00533 -0.00408
S15 0.00079 0.00178 0.00121
S16 0.00012 -0.00090 -0.00231
S17 -0.00084 0.00079 -0.00367
S18 -0.00023 -0.00150 -0.00277
Mn1 -0.00504 0.00426 -0.00961
Mn2 -0.00502 0.00287 -0.00013
Mn3 -0.00236 -0.00045 0.00985
Mn4 0.00004 0.00340 -0.00109

Si1 moved by -0.00057 -0.00318 -0.01465; energy -36894.497404
O1 0.09669 -0.07657 -0.30608
O2 -0.00473 0.00148 0.00799
Si1 -0.07029 0.08997 0.47163
Si2 0.02681 -0.02045 -0.07900
Si3 -0.00733 -0.00969 -0.01848
Si4 0.00315 0.00066 -0.00734
Si5 0.00464 0.00014 -0.00497
Si6 -0.00081 -0.01002 0.00068
S1 -0.00302 -0.00163 0.00179
S2 -0.00922 0.01103 0.00370
S3 -0.00058 0.00209 -0.00178
S4 -0.03006 -0.03411 -0.02498
S5 -0.00455 -0.00670 0.00525
S6 0.00062 0.00919 0.01296
S7 -0.01020 -0.00062 -0.02807
S8 0.00020 0.00295 -0.00332
S9 0.00623 0.00057 0.00324
S10 -0.00521 0.05221 -0.05322
S11 -0.00009 0.00063 0.00115
S12 0.00026 -0.00070 0.00590
S13 0.00087 0.00060 0.00125
S14 -0.00020 -0.00623 0.00136
S15 -0.00179 -0.00129 -0.00045
S16 -0.00148 -0.00091 0.00348
S17 0.00264 -0.00109 0.00454
S18 -0.00162 -0.00128 0.00186
Mn1 0.00486 -0.00162 0.00866
Mn2 0.00511 -0.00051 0.00168
Mn3 0.00021 0.00336 -0.01002
Mn4 -0.00112 -0.00147 0.00060

Si2 moved by 0.01500 0.00001 -0.00004; energy -36894.498426
O1 0.05597 -0.03037 -0.09365
O2 -0.00067 0.00274 0.00414
Si1 0.01387 -0.00367 -0.02734
Si2 -0.34486 -0.00460 0.04246
Si3 -0.00375 -0.00079 -0.00130
Si4 -0.00830 -0.00172 -0.00430
Si5 0.00269 -0.00201 -0.00129
Si6 -0.01052 -0.04774 0.00064
S1 0.00136 0.00160 0.00102
S2 0.15076 -0.01444 0.00913
S3 0.00781 0.00466 0.00009
S4 -0.00027 0.00235 0.00282
S5 0.01575 -0.00512 -0.00047
S6 0.11663 0.06287 0.05786
S7 -0.00225 0.00118 0.00021
S8 -0.00532 0.00884 -0.00158
S9 0.00856 0.00665 0.00059
S10 0.00090 -0.00272 0.00396
S11 -0.00061 0.00211 0.00097
S12 0.00013 0.00211 -0.00369
S13 0.00783 0.00580 0.00507
S14 -0.00173 0.00016 0.00191
S15 -0.00052 0.00096 0.00026
S16 0.00337 -0.00830 -0.00026
S17 0.00249 0.00002 0.00011
S18 -0.00080 -0.00153 -0.00197
Mn1 -0.00053 -0.00173 0.00230
Mn2 0.00088 0.00079 0.00111
Mn3 -0.01223 0.00526 0.00859
Mn4 0.00333 0.01663 -0.00738

Si2 moved by -0.01500 -0.00001 0.00004; energy -36894.498389
O1 -0.05706 0.02351 0.09570
O2 -0.00267 -0.00241 -0.00449
Si1 -0.01089 0.00986 0.02687
Si2 0.35298 -0.00404 -0.04332
Si3 0.00126 0.00123 0.00006
Si4 0.01241 0.00277 0.00184
Si5 -0.00023 -0.00015 0.00362
Si6 0.00962 0.04917 -0.00114
S1 -0.00378 -0.00223 0.00062
S2 -0.16165 0.02034 -0.01078
S3 -0.00710 -0.00595 0.00134
S4 -0.00010 -0.00292 -0.00390
S5 -0.01566 0.00406 -0.00278
S6 -0.11411 -0.05799 -0.05425
S7 0.00206 -0.00176 -0.00146
S8 0.00531 -0.00917 0.00261
S9 -0.00493 -0.00805 0.00029
S10 -0.00203 0.00145 -0.00279
S11 0.00035 -0.00150 -0.00032
S12 0.00130 -0.00136 0.00297
S13 -0.00723 -0.00717 -0.00528
S14 0.00394 -0.00093 -0.00454
S15 -0.00047 -0.00048 0.00052
S16 -0.00477 0.00649 0.00140
S17 -0.00072 -0.00034 0.00077
S18 -0.00106 -0.00132 0.00102
Mn1 0.00033 0.00428 -0.00322
Mn2 -0.00088 0.00163 0.00041
Mn3 0.01013 -0.00237 -0.00866
Mn4 -0.00436 -0.01469 0.00691

Si2 moved by 0.00465 0.01426 -0.00004; energy -36894.498726
O1 -0.00961 0.03702 0.05274
O2 -0.00199 -0.00128 0.00451
Si1 -0.00120 0.00788 0.01052
Si2 -0.11194 -0.28659 -0.06704
Si3 -0.00424 -0.00275 0.00191
Si4 0.00001 0.01280 -0.00794
Si5 0.00072 -0.00159 -0.00152
Si6 -0.01648 0.00745 -0.00185
S1 -0.00996 -0.00755 0.00470
S2 0.01829 0.02273 0.00052
S3 0.00180 -0.00711 0.00296
S4 0.00050 -0.00032 -0.00202
S5 -0.00421 0.08954 -0.07056
S6 0.10846 0.08465 0.05669
S7 0.00121 -0.00129 -0.00246
S8 -0.00057 -0.00033 0.00028
S9 0.03047 0.01682 0.01151
S10 -0.00082 0.00106 -0.00299
S11 0.00027 0.00112 0.00061
S12 0.00073 0.00323 -0.00563
S13 0.00215 -0.00528 0.00006
S14 0.00152 -0.00115 -0.00215
S15 -0.00012 0.00102 0.00090
S16 -0.00046 -0.00958 0.00145
S17 0.00224 0.00142 -0.00119
S18 -0.00095 -0.00110 -0.00010
Mn1 -0.00218 0.00408 -0.00004
Mn2 0.00128 0.00147 0.00266
Mn3 -0.00882 0.00891 0.01548
Mn4 0.00390 0.02469 -0.00198

Si2 moved by -0.00465 -0.01426 0.00004; energy -36894.498717
O1 0.00952 -0.04217 -0.04747
O2 -0.00132 0.00166 -0.00486
Si1 0.00434 -0.00159 -0.01079
Si2 0.10510 0.28920 0.05524
Si3 0.00174 0.00320 -0.00317
Si4 0.00401 -0.01189 0.00553
Si5 0.00175 -0.00058 0.00384
Si6 0.01543 -0.00655 0.00151
S1 0.00755 0.00699 -0.00313
S2 -0.01721 -0.02136 -0.00120
S3 -0.00092 0.00588 -0.00158
S4 -0.00087 -0.00026 0.00098
S5 0.00442 -0.09778 0.07301
S6 -0.10390 -0.08072 -0.05213
S7 -0.00138 0.00066 0.00115
S8 0.00052 0.00003 0.00076
S9 -0.02721 -0.01836 -0.01072
S10 -0.00031 -0.00233 0.00416
S11 -0.00054 -0.00050 0.00004
S12 0.00069 -0.00248 0.00490
S13 -0.00147 0.00414 -0.00023
S14 0.00068 0.00037 -0.00050
S15 -0.00088 -0.00055 -0.00012
S16 -0.00091 0.00780 -0.00035
S17 -0.00045 -0.00176 0.00208
S18 -0.00091 -0.00173 -0.00085
Mn1 0.00196 -0.00148 -0.00094
Mn2 -0.00127 0.00096 -0.00112
Mn3 0.00671 -0.00601 -0.01558
Mn4 -0.00488 -0.02277 0.00158

Si2 moved by 0.00057 0.00318 0.01465; energy -36894.497089
O1 -0.09265 0.08233 0.30399
O2 0.00168 0.00017 -0.00748
Si1 -0.02377 0.02481 0.07851
Si2 0.01811 -0.13724 -0.50326
Si3 -0.00219 -0.00227 0.01088
Si4 -0.00144 0.00212 0.00427
Si5 -0.00084 -0.00477 0.00660
Si6 -0.00374 -0.00091 0.00047
S1 0.00369 -0.00194 0.00010
S2 0.00767 0.00848 0.01357
S3 0.00402 -0.00073 0.00485
S4 -0.00042 -0.00554 -0.01277
S5 0.00092 -0.05006 0.05361
S6 0.08169 0.05480 0.07029
S7 0.00958 -0.00781 -0.00928
S8 -0.00272 -0.00410 0.00485
S9 -0.00181 0.01135 -0.00691
S10 -0.00316 0.00386 -0.00956
S11 0.00067 -0.00108 -0.00192
S12 -0.00017 0.00222 -0.00539
S13 0.00237 -0.00023 0.00004
S14 0.00565 -0.00402 0.00097
S15 -0.00067 0.00003 -0.00061
S16 0.00111 -0.00507 -0.00285
S17 0.00187 0.00192 -0.00558
S18 -0.00089 0.00174 -0.00199
Mn1 -0.00084 0.00973 -0.00545
Mn2 0.00045 0.00276 0.00718
Mn3 -0.00383 0.00592 0.01788
Mn4 -0.00035 0.01354 -0.00500

Si2 moved by -0.00057 -0.00318 -0.01465; energy -36894.496925
O1 0.10553 -0.09872 -0.33289
O2 -0.00504 0.00020 0.00722
Si1 0.02746 -0.01897 -0.08002
Si2 -0.03707 0.14624 0.53497
Si3 -0.00029 0.00271 -0.01220
Si4 0.00551 -0.00115 -0.00680
Si5 0.00334 0.00264 -0.00434
Si6 0.00288 0.00193 -0.00093
S1 -0.00609 0.00130 0.00149
S2 -0.00649 -0.00728 -0.01433
S3 -0.00324 -0.00047 -0.00349
S4 0.00003 0.00503 0.01182
S5 -0.00079 0.04710 -0.05654
S6 -0.07874 -0.05115 -0.06877
S7 -0.00982 0.00726 0.00804
S8 0.00268 0.00378 -0.00382
S9 0.00526 -0.01263 0.00789
S10 0.00205 -0.00515 0.01083
S11 -0.00094 0.00171 0.00258
S12 0.00159 -0.00147 0.00469
S13 -0.00173 -0.00099 -0.00018
S14 -0.00348 0.00328 -0.00363
S15 -0.00033 0.00044 0.00138
S16 -0.00251 0.00327 0.00405
S17 -0.00010 -0.00224 0.00647
S18 -0.00098 -0.00462 0.00105
Mn1 0.00067 -0.00721 0.00457
Mn2 -0.00046 -0.00035 -0.00567
Mn3 0.00175 -0.00292 -0.01797
Mn4 -0.00069 -0.01158 0.00456

Si3 moved by 0.01500 0.00001 -0.00004; energy -36894.498633
O1 -0.00044 -0.00035 0.00398
O2 -0.00031 0.00230 -0.00118
Si1 0.00057 -0.00249 0.00703
Si2 -0.00267 -0.00196 -0.00039
Si3 -0.31767 -0.03223 0.01340
Si4 -0.00082 -0.00025 -0.00212
Si5 -0.00425 -0.01858 0.00439
Si6 -0.00128 0.00081 0.00101
S1 -0.00117 -0.00052 0.00083
S2 0.00082 0.00107 -0.00072
S3 0.00106 -0.00074 0.00065
S4 0.02248 0.00461 -0.01570
S5 -0.00046 -0.00131 -0.00248
S6 0.00242 0.00110 0.00220
S7 0.00109 0.00073 -0.00309
S8 -0.00020 -0.00077 0.00070
S9 0.00316 -0.00056 0.00090
S10 0.00133 -0.00155 -0.00010
S11 0.02889 0.02364 -0.00162
S12 0.13523 0.06348 -0.06737
S13 0.00096 0.00141 -0.00162
S14 -0.00026 -0.00052 -0.00323
S15 -0.00305 0.00213 -0.00087
S16 0.00153 -0.00209 0.00175
S17 0.12507 -0.03855 0.06148
S18 0.00195 -0.00224 0.00064
Mn1 -0.00140 0.00215 0.00163
Mn2 0.03358 0.00098 0.00088
Mn3 -0.02615 -0.00123 0.00007
Mn4 -0.00002 0.00152 -0.00102

Si3 moved by -0.01500 -0.00001 0.00004; energy -36894.498671
O1 0.00069 -0.00613 -0.00066
O2 -0.00297 -0.00193 0.00087
Si1 0.00243 0.00854 -0.00760
Si2 0.00234 0.00273 0.00041
Si3 0.31511 0.02338 -0.00428
Si4 0.00487 0.00123 -0.00038
Si5 0.00645 0.01635 -0.00217
Si6 0.00043 0.00031 -0.00145
S1 -0.00119 -0.00010 0.00079
S2 -0.00084 0.00054 -0.00009
S3 -0.00031 -0.00047 0.00072
S4 -0.02251 -0.00518 0.01391
S5 0.00043 -0.00071 -0.00024
S6 -0.00368 -0.00050 -0.00212
S7 -0.00132 -0.00131 0.00183
S8 0.00020 0.00040 0.00037
S9 0.00036 -0.00085 0.00009
S10 -0.00243 0.00026 0.00134
S11 -0.02885 -0.02210 0.00228
S12 -0.12737 -0.05792 0.06202
S13 -0.00029 -0.00265 0.00149
S14 0.00245 -0.00024 0.00054
S15 0.00210 -0.00159 0.00166
S16 -0.00290 0.00028 -0.00057
S17 -0.12999 0.04175 -0.06552
S18 -0.00377 -0.00067 -0.00157
Mn1 0.00117 0.00040 -0.00250
Mn2 -0.03360 0.00158 0.00060
Mn3 0.02405 0.00417 -0.00028
Mn4 -0.00106 0.00041 0.00053

Si3 moved by 0.00465 0.01426 -0.00004; energy -36894.498694
O1 0.00128 -0.00070 0.00613
O2 0.01215 -0.00290 -0.01360
Si1 -0.00200 0.00893 0.01002
Si2 -0.00190 -0.00299 -0.00192
Si3 -0.12846 -0.28329 0.05729
Si4 -0.00094 0.00267 0.00598
Si5 -0.05032 0.01056 0.00586
Si6 -0.00012 0.00254 0.00083
S1 -0.00088 0.00001 -0.00026
S2 0.00037 0.00047 -0.00013
S3 0.00072 -0.00124 0.00110
S4 0.00809 0.01944 -0.00284
S5 -0.00024 -0.00069 -0.00088
S6 0.00067 0.00033 0.00326
S7 0.00048 -0.00042 -0.00326
S8 -0.00068 0.00013 0.00026
S9 0.00197 -0.00046 0.00029
S10 0.00246 -0.00272 0.00032
S11 0.04050 0.14706 0.00852
S12 0.10404 0.07611 -0.06249
S13 0.00018 -0.00148 -0.00154
S14 -0.00106 -0.00134 -0.00282
S15 0.00824 0.00765 0.00320
S16 0.00029 -0.00366 -0.00034
S17 -0.00032 0.02308 -0.01099
S18 0.00377 -0.00603 0.00142
Mn1 0.00183 -0.00312 -0.00385
Mn2 0.01136 -0.00553 0.01323
Mn3 -0.01103 0.01518 -0.01299
Mn4 -0.00049 0.00237 0.00024

Si3 moved by -0.00465 -0.01426 0.00004; energy -36894.498656
O1 -0.00104 -0.00578 -0.00284
O2 -0.01564 0.00336 0.01344
Si1 0.00515 -0.00302 -0.01046
Si2 0.00158 0.00380 0.00197
Si3 0.11994 0.29476 -0.05450
Si4 0.00500 -0.00174 -0.00858
Si5 0.05311 -0.01290 -0.00358
Si6 -0.00072 -0.00142 -0.00126
S1 -0.00149 -0.00064 0.00188
S2 -0.00041 0.00115 -0.00068
S3 0.00003 0.00003 0.00027
S4 -0.00831 -0.02010 0.00112
S5 0.00021 -0.00135 -0.00186
S6 -0.00193 0.00027 -0.00323
S7 -0.00069 -0.00011 0.00201
S8 0.00067 -0.00050 0.00080
S9 0.00156 -0.00096 0.00070
S10 -0.00357 0.00144 0.00090
S11 -0.04132 -0.15852 -0.00839
S12 -0.09718 -0.07342 0.05837
S13 0.00047 0.00027 0.00141
S14 0.00322 0.00058 0.00010
S15 -0.00930 -0.00718 -0.00248
S16 -0.00165 0.00188 0.00155
S17 0.00298 -0.02406 0.01250
S18 -0.00561 0.00316 -0.00229
Mn1 -0.00208 0.00572 0.00293
Mn2 -0.01124 0.00800 -0.01173
Mn3 0.00884 -0.01229 0.01269
Mn4 -0.00060 -0.00046 -0.00073

Si3 moved by 0.00057 0.00318 0.01465; energy -36894.499119
O1 0.00003 -0.01362 -0.01409
O2 0.00068 -0.00283 -0.00288
Si1 0.02594 0.04184 0.01078
Si2 -0.00110 0.00258 0.01056
Si3 -0.01019 -0.01074 -0.25895
Si4 0.00253 0.00079 0.00246
Si5 -0.01205 0.00534 0.00335
Si6 0.00196 0.00118 0.00415
S1 -0.00138 0.00077 -0.00077
S2 -0.00054 0.00069 -0.00146
S3 -0.00021 -0.00005 -0.00078
S4 -0.02367 0.00551 0.12446
S5 -0.00067 -0.00051 -0.00202
S6 -0.00026 -0.00053 -0.00353
S7 -0.01090 -0.00397 0.00343
S8 -0.00081 0.00249 -0.00362
S9 0.00210 -0.00074 0.00147
S10 -0.00008 -0.00832 0.00285
S11 0.00651 0.03993 0.01676
S12 -0.04112 -0.02404 0.05091
S13 -0.00088 -0.00058 -0.00331
S14 -0.00220 -0.00016 -0.00247
S15 0.00023 0.00180 0.00636
S16 -0.00068 0.00014 -0.00118
S17 0.05583 -0.02330 0.06172
S18 0.00172 -0.00388 -0.00033
Mn1 0.01226 -0.00840 0.00317
Mn2 0.00054 0.00735 -0.02016
Mn3 -0.00214 -0.00938 0.01028
Mn4 -0.00147 0.00063 0.00287

Si3 moved by -0.00057 -0.00318 -0.01465; energy -36894.499199
O1 0.00023 0.00717 0.01736
O2 -0.00401 0.00319 0.00256
Si1 -0.02271 -0.03557 -0.01103
Si2 0.00080 -0.00175 -0.01050
Si3 0.00969 0.00796 0.24589
Si4 0.00154 0.00016 -0.00496
Si5 0.01441 -0.00744 -0.00103
Si6 -0.00279 -0.00004 -0.00455
S1 -0.00098 -0.00139 0.00238
S2 0.00050 0.00092 0.00066
S3 0.00096 -0.00115 0.00214
S4 0.02253 -0.00472 -0.11489
S5 0.00067 -0.00152 -0.00073
S6 -0.00101 0.00112 0.00353
S7 0.01060 0.00339 -0.00471
S8 0.00079 -0.00283 0.00464
S9 0.00140 -0.00067 -0.00048
S10 -0.00103 0.00695 -0.00160
S11 -0.00671 -0.03891 -0.01564
S12 0.04288 0.02520 -0.05098
S13 0.00152 -0.00063 0.00314
S14 0.00436 -0.00061 -0.00023
S15 -0.00121 -0.00131 -0.00554
S16 -0.00070 -0.00192 0.00235
S17 -0.05568 0.02398 -0.06098
S18 -0.00353 0.00096 -0.00056
Mn1 -0.01237 0.01087 -0.00403
Mn2 -0.00055 -0.00498 0.02156
Mn3 0.00003 0.01230 -0.01039
Mn4 0.00038 0.00128 -0.00333

Si4 moved by 0.01500 0.00001 -0.00004; energy -36894.498296
O1 0.00177 -0.00283 0.00387
O2 0.09669 -0.07763 -0.11697
Si1 0.00161 0.00239 -0.00132
Si2 -0.01054 0.00172 -0.00344
Si3 -0.00408 -0.00198 0.00043
Si4 -0.36723 0.09951 0.09579
Si5 0.01594 -0.00530 -0.03321
Si6 -0.00114 0.00193 0.02679
S1 0.02020 -0.01134 0.01443
S2 0.00302 -0.00692 -0.00519
S3 0.00508 0.00046 -0.00079
S4 0.00022 0.00018 -0.00085
S5 0.00193 0.00083 -0.00222
S6 0.00485 0.00680 0.00420
S7 -0.00014 0.00010 0.00044
S8 -0.00352 0.00043 -0.00179
S9 0.01044 0.00258 -0.01137
S10 0.00004 -0.00002 0.00037
S11 -0.00227 0.00258 0.00159
S12 -0.00002 0.00413 -0.00283
S13 0.06698 0.05070 -0.00155
S14 -0.00084 -0.00145 0.00048
S15 -0.00026 0.00370 0.00718
S16 0.17124 -0.04693 0.04801
S17 0.00229 -0.00020 0.00039
S18 0.00059 -0.00355 0.00151
Mn1 0.00030 0.00014 -0.00207
Mn2 0.00085 -0.00014 0.00141
Mn3 -0.01902 -0.01468 -0.00106
Mn4 0.00500 -0.00522 -0.02223

Si4 moved by -0.01500 -0.00001 0.00004; energy -36894.498280
O1 -0.00154 -0.00374 -0.00062
O2 -0.10045 0.08113 0.12181
Si1 0.00161 0.00376 0.00073
Si2 0.01017 -0.00088 0.00346
Si3 0.00159 0.00245 -0.00174
Si4 0.36235 -0.09259 -0.10677
Si5 -0.01324 0.00323 0.03551
Si6 0.00023 -0.00079 -0.02724
S1 -0.02261 0.01001 -0.01196
S2 -0.00301 0.00848 0.00439
S3 -0.00432 -0.00169 0.00218
S4 -0.00060 -0.00071 -0.00013
S5 -0.00188 -0.00287 -0.00047
S6 -0.00611 -0.00613 -0.00415
S7 -0.00013 -0.00064 -0.00168
S8 0.00350 -0.00079 0.00286
S9 -0.00692 -0.00406 0.01222
S10 -0.00116 -0.00128 0.00088
S11 0.00194 -0.00196 -0.00093
S12 0.00143 -0.00337 0.00215
S13 -0.06791 -0.05485 0.00077
S14 0.00301 0.00069 -0.00315
S15 -0.00073 -0.00319 -0.00631
S16 -0.16179 0.03976 -0.04362
S17 -0.00050 -0.00012 0.00051
S18 -0.00244 0.00066 -0.00243
Mn1 -0.00045 0.00239 0.00114
Mn2 -0.00086 0.00255 0.00009
Mn3 0.01684 0.01747 0.00093
Mn4 -0.00605 0.00706 0.02159

Si4 moved by 0.00465 0.01426 -0.00004; energy -36894.498845
O1 0.00160 -0.00629 0.00199
O2 -0.04323 0.08291 0.07988
Si1 0.00021 0.00462 -0.00111
Si2 -0.00552 0.01387 -0.00222
Si3 -0.00282 0.00192 -0.00051
Si4 -0.01574 -0.30069 -0.02962
Si5 -0.00507 -0.00202 0.01923
Si6 -0.00494 0.01190 0.04454
S1 -0.00882 0.09441 -0.06191
S2 0.00387 -0.00913 -0.00453
S3 0.00410 0.00385 -0.00673
S4 -0.00003 0.00005 -0.00031
S5 -0.00578 -0.00555 -0.00527
S6 0.00084 -0.00475 -0.00110
S7 0.00072 -0.00099 0.00081
S8 -0.00311 0.00306 -0.00940
S9 0.02338 -0.00310 -0.00154
S10 0.00029 -0.00174 0.00071
S11 0.00324 -0.00151 -0.00219
S12 0.00164 -0.00044 -0.00001
S13 0.07494 0.08415 -0.00666
S14 0.00002 0.00172 -0.00152
S15 -0.00054 -0.00142 -0.00364
S16 -0.00388 0.02546 -0.00435
S17 0.00060 -0.00281 0.00276
S18 0.00007 -0.00008 -0.00323
Mn1 -0.00194 -0.00351 0.00066
Mn2 0.00079 0.00190 0.00026
Mn3 -0.01585 0.01645 -0.00932
Mn4 0.00094 -0.00229 0.00436

Si4 moved by -0.00465 -0.01426 0.00004; energy -36894.498777
O1 -0.00136 -0.00029 0.00124
O2 0.03868 -0.08369 -0.07929
Si1 0.00300 0.00154 0.00054
Si2 0.00519 -0.01303 0.00226
Si3 0.00036 -0.00155 -0.00079
Si4 0.02825 0.30631 0.03282
Si5 0.00762 -0.00018 -0.01721
Si6 0.00403 -0.01098 -0.04514
S1 0.00601 -0.09197 0.05938
S2 -0.00386 0.01068 0.00369
S3 -0.00338 -0.00503 0.00814
S4 -0.00035 -0.00058 -0.00066
S5 0.00576 0.00349 0.00249
S6 -0.00214 0.00531 0.00109
S7 -0.00098 0.00044 -0.00204
S8 0.00312 -0.00340 0.01052
S9 -0.01964 0.00173 0.00251
S10 -0.00140 0.00043 0.00055
S11 -0.00360 0.00220 0.00292
S12 -0.00021 0.00119 -0.00066
S13 -0.08027 -0.09232 0.00460
S14 0.00217 -0.00249 -0.00116
S15 -0.00045 0.00193 0.00450
S16 0.00139 -0.02659 0.00513
S17 0.00115 0.00249 -0.00189
S18 -0.00194 -0.00280 0.00231
Mn1 0.00178 0.00605 -0.00162
Mn2 -0.00081 0.00051 0.00126
Mn3 0.01390 -0.01369 0.00924
Mn4 -0.00206 0.00424 -0.00470

Si4 moved by 0.00057 0.00318 0.01465; energy -36894.497574
O1 0.00241 -0.00413 -0.00640
O2 -0.13737 0.15916 0.25572
Si1 0.00226 0.00196 0.00597
Si2 -0.00403 -0.00256 0.00660
Si3 -0.00236 0.00844 0.00140
Si4 0.11453 -0.14353 -0.44691
Si5 -0.02609 0.00847 0.07435
Si6 0.00621 0.00988 0.01073
S1 0.00961 -0.05531 0.05941
S2 0.00003 0.00208 -0.00109
S3 0.00036 -0.00085 -0.00538
S4 -0.00098 -0.00146 -0.00252
S5 0.00593 0.00527 -0.00273
S6 0.00201 0.00431 0.00226
S7 -0.00016 -0.00006 -0.00345
S8 -0.00057 -0.00005 -0.00273
S9 -0.01666 -0.00612 0.01238
S10 -0.00240 -0.00035 -0.00018
S11 0.00710 -0.00596 -0.00457
S12 0.00153 -0.00237 -0.00006
S13 0.02355 0.02196 0.02645
S14 0.00387 0.00261 -0.00024
S15 -0.00166 -0.00631 -0.01138
S16 0.02779 -0.00597 0.03925
S17 0.00093 -0.00243 0.00314
S18 -0.00129 0.00115 -0.00849
Mn1 -0.00032 -0.00022 0.00975
Mn2 0.00045 0.00428 0.00175
Mn3 -0.00728 0.00163 -0.00878
Mn4 -0.00745 0.00648 -0.00427

Si4 moved by -0.00057 -0.00318 -0.01465; energy -36894.497705
O1 -0.00216 -0.00244 0.00957
O2 0.12014 -0.14528 -0.23742
Si1 0.00093 0.00416 -0.00650
Si2 0.00368 0.00339 -0.00651
Si3 -0.00012 -0.00801 -0.00272
Si4 -0.09462 0.12828 0.42684
Si5 0.02794 -0.01022 -0.07149
Si6 -0.00724 -0.00891 -0.01100
S1 -0.01199 0.05740 -0.05921
S2 -0.00003 -0.00052 0.00024
S3 0.00044 -0.00031 0.00674
S4 0.00061 0.00093 0.00154
S5 -0.00598 -0.00734 -0.00001
S6 -0.00328 -0.00370 -0.00227
S7 -0.00009 -0.00049 0.00220
S8 0.00058 -0.00029 0.00373
S9 0.02032 0.00475 -0.01146
S10 0.00126 -0.00095 0.00143
S11 -0.00745 0.00660 0.00530
S12 -0.00008 0.00309 -0.00059
S13 -0.02353 -0.02378 -0.02645
S14 -0.00166 -0.00335 -0.00241
S15 0.00070 0.00675 0.01214
S16 -0.02998 0.00445 -0.03834
S17 0.00083 0.00210 -0.00222
S18 -0.00054 -0.00399 0.00746
Mn1 0.00011 0.00277 -0.01066
Mn2 -0.00047 -0.00184 -0.00025
Mn3 0.00518 0.00134 0.00856
Mn4 0.00647 -0.00461 0.00379

Si5 moved by 0.01500 0.00001 -0.00004; energy -36894.498335
O1 0.00135 -0.00075 0.00587
O2 0.05084 0.00758 -0.08651
Si1 -0.00941 0.00018 -0.00271
Si2 0.00129 -0.00061 -0.00193
Si3 -0.00662 -0.05226 -0.00260
Si4 0.01649 -0.01102 -0.02712
Si5 -0.35805 -0.02140 0.04213
Si6 -0.00271 -0.00026 -0.00031
S1 -0.00303 -0.00003 0.00127
S2 -0.00030 0.00232 0.00006
S3 -0.00027 0.00110 -0.00275
S4 0.00726 0.00812 0.00579
S5 -0.00086 -0.00146 -0.00084
S6 -0.00064 0.00117 -0.00034
S7 0.00523 -0.00681 -0.00201
S8 0.00156 0.00008 -0.00002
S9 0.00322 -0.00032 0.00072
S10 0.00074 -0.00352 0.00230
S11 0.17038 -0.01350 -0.00711
S12 0.00798 0.00665 -0.00060
S13 -0.00023 0.00236 0.00195
S14 0.00407 -0.00492 0.00109
S15 0.11109 0.04537 0.06762
S16 -0.00397 0.00197 0.00164
S17 -0.00624 0.00765 -0.00088
S18 0.01999 0.01441 -0.00044
Mn1 -0.01046 0.00444 0.00885
Mn2 0.00309 0.01397 -0.00613
Mn3 -0.00177 -0.00132 0.00292
Mn4 -0.00001 0.00078 0.00011

Si5 moved by -0.01500 -0.00001 0.00004; energy -36894.498244
O1 -0.00111 -0.00585 -0.00272
O2 -0.05552 -0.00708 0.08549
Si1 0.01269 0.00604 0.00217
Si2 -0.00164 0.00143 0.00205
Si3 0.00404 0.05307 0.00124
Si4 -0.01275 0.01210 0.02468
Si5 0.37121 0.01060 -0.04411
Si6 0.00188 0.00136 -0.00006
S1 0.00072 -0.00061 0.00031
S2 0.00027 -0.00072 -0.00087
S3 0.00101 -0.00230 0.00408
S4 -0.00767 -0.00882 -0.00684
S5 0.00085 -0.00056 -0.00190
S6 -0.00063 -0.00057 0.00034
S7 -0.00551 0.00623 0.00076
S8 -0.00157 -0.00043 0.00104
S9 0.00029 -0.00110 0.00025
S10 -0.00184 0.00220 -0.00106
S11 -0.18334 0.01827 0.00879
S12 -0.00656 -0.00598 -0.00003
S13 0.00088 -0.00362 -0.00217
S14 -0.00202 0.00414 -0.00370
S15 -0.10862 -0.04164 -0.06266
S16 0.00268 -0.00379 -0.00044
S17 0.00804 -0.00800 0.00177
S18 -0.02163 -0.01636 -0.00068
Mn1 0.01031 -0.00190 -0.00964
Mn2 -0.00304 -0.01150 0.00764
Mn3 -0.00036 0.00421 -0.00311
Mn4 -0.00107 0.00113 -0.00060

Si5 moved by 0.00465 0.01426 -0.00004; energy -36894.498850
O1 0.00034 -0.00437 0.00671
O2 0.02041 0.03123 -0.04422
Si1 -0.00133 0.01670 -0.00540
Si2 -0.00059 -0.00014 -0.00408
Si3 -0.01961 0.00095 0.00191
Si4 0.00254 -0.00265 -0.00011
Si5 -0.12907 -0.26098 -0.01427
Si6 -0.00226 -0.00102 0.00086
S1 -0.00116 -0.00010 0.00021
S2 0.00024 0.00197 0.00114
S3 0.00080 0.00188 -0.00311
S4 0.00218 -0.00181 -0.00064
S5 -0.00028 -0.00152 -0.00112
S6 -0.00016 0.00110 0.00057
S7 0.00208 -0.00893 -0.00048
S8 0.00087 0.00095 -0.00100
S9 0.00217 -0.00046 0.00039
S10 0.00912 -0.00819 0.00268
S11 0.02685 0.02388 0.00022
S12 0.00427 -0.00456 0.00044
S13 0.00096 0.00116 0.00048
S14 -0.01372 -0.00423 -0.01747
S15 0.08631 0.05505 0.05819
S16 -0.00131 0.00089 0.00042
S17 -0.00035 -0.00056 -0.00043
S18 0.01603 0.12839 0.00053
Mn1 -0.00629 0.00746 0.01290
Mn2 0.00659 0.02133 0.00179
Mn3 -0.00569 0.00509 0.00256
Mn4 0.00002 0.00149 0.00038

Si5 moved by -0.00465 -0.01426 0.00004; energy -36894.498830
O1 -0.00008 -0.00218 -0.00355
O2 -0.02464 -0.03184 0.04618
Si1 0.00449 -0.01069 0.00490
Si2 0.00028 0.00093 0.00422
Si3 0.01693 -0.00067 -0.00319
Si4 0.00141 0.00379 -0.00212
Si5 0.12734 0.26844 0.00845
Si6 0.00141 0.00216 -0.00125
S1 -0.00118 -0.00053 0.00137
S2 -0.00028 -0.00037 -0.00198
S3 -0.00007 -0.00309 0.00444
S4 -0.00253 0.00134 -0.00033
S5 0.00026 -0.00049 -0.00163
S6 -0.00112 -0.00050 -0.00057
S7 -0.00234 0.00842 -0.00078
S8 -0.00087 -0.00131 0.00204
S9 0.00134 -0.00095 0.00059
S10 -0.01038 0.00696 -0.00144
S11 -0.02585 -0.02360 0.00040
S12 -0.00274 0.00524 -0.00110
S13 -0.00032 -0.00243 -0.00068
S14 0.01628 0.00356 0.01525
S15 -0.08351 -0.05332 -0.05369
S16 0.00001 -0.00277 0.00073
S17 0.00214 0.00023 0.00133
S18 -0.01809 -0.14090 0.00009
Mn1 0.00612 -0.00493 -0.01377
Mn2 -0.00648 -0.01878 -0.00022
Mn3 0.00355 -0.00216 -0.00280
Mn4 -0.00110 0.00043 -0.00084

Si5 moved by 0.00057 0.00318 0.01465; energy -36894.497294
O1 0.00386 -0.00506 -0.00559
O2 -0.07729 -0.01555 0.29628
Si1 -0.00287 0.00785 0.00457
Si2 -0.00267 -0.00164 0.00516
Si3 -0.00196 0.00579 0.00118
Si4 -0.03147 0.02995 0.06710
Si5 0.01615 -0.08909 -0.48749
Si6 -0.00086 -0.00173 0.01184
S1 0.00165 -0.00026 -0.00455
S2 0.00041 -0.00058 -0.00254
S3 -0.00026 0.00109 -0.00480
S4 0.00121 -0.00119 -0.00112
S5 0.00149 -0.00027 -0.00147
S6 -0.00067 0.00026 -0.00051
S7 0.00238 -0.00504 -0.00388
S8 0.00133 0.00191 -0.00549
S9 -0.00076 -0.00010 -0.00060
S10 0.00094 -0.00149 -0.00097
S11 -0.01047 0.01066 0.01374
S12 0.00200 -0.00242 0.00374
S13 0.00050 -0.00773 -0.01214
S14 0.00246 -0.01523 0.00943
S15 0.08884 0.04758 0.08646
S16 0.00891 -0.01028 -0.00492
S17 -0.00211 -0.00437 0.00508
S18 0.00319 0.02223 0.01693
Mn1 -0.00286 0.00483 0.01922
Mn2 -0.00081 0.01690 -0.00367
Mn3 -0.00008 0.00975 -0.00670
Mn4 -0.00019 0.00319 0.00575

Si5 moved by -0.00057 -0.00318 -0.01465; energy -36894.497139
O1 -0.00364 -0.00151 0.00884
O2 0.08454 0.01849 -0.32636
Si1 0.00609 -0.00169 -0.00515
Si2 0.00237 0.00245 -0.00509
Si3 -0.00055 -0.00544 -0.00255
Si4 0.03605 -0.02895 -0.07055
Si5 -0.03144 0.08035 0.51788
Si6 0.00003 0.00284 -0.01234
S1 -0.00399 -0.00039 0.00612
S2 -0.00046 0.00220 0.00174
S3 0.00098 -0.00230 0.00615
S4 -0.00159 0.00067 0.00016
S5 -0.00151 -0.00176 -0.00126
S6 -0.00061 0.00035 0.00050
S7 -0.00265 0.00447 0.00265
S8 -0.00133 -0.00227 0.00653
S9 0.00429 -0.00132 0.00154
S10 -0.00203 0.00016 0.00226
S11 0.01145 -0.01036 -0.01337
S12 -0.00055 0.00317 -0.00442
S13 0.00011 0.00656 0.01209
S14 -0.00017 0.01447 -0.01211
S15 -0.08445 -0.04382 -0.08248
S16 -0.01032 0.00851 0.00615
S17 0.00385 0.00407 -0.00419
S18 -0.00515 -0.02418 -0.01818
Mn1 0.00274 -0.00220 -0.02005
Mn2 0.00084 -0.01441 0.00519
Mn3 -0.00201 -0.00690 0.00658
Mn4 -0.00090 -0.00128 -0.00624

Si6 moved by 0.01500 0.00001 -0.00004; energy -36894.498598
O1 0.00336 -0.00250 -0.00061
O2 -0.00211 0.00175 0.00151
Si1 -0.00049 0.00071 0.00072
Si2 -0.01040 -0.01312 -0.00006
Si3 -0.00210 0.00083 0.00166
Si4 0.00120 -0.00413 0.00663
Si5 -0.00106 -0.00227 0.00096
Si6 -0.32321 -0.02133 0.02286
S1 -0.00290 -0.00038 -0.00092
S2 0.03208 0.02872 -0.00077
S3 0.14176 0.04579 -0.07997
S4 -0.00012 0.00156 -0.00332
S5 0.00104 -0.00683 -0.00059
S6 -0.00273 0.00173 -0.00126
S7 0.00173 -0.00110 -0.00055
S8 0.12766 -0.04211 0.06108
S9 0.00550 0.00272 0.00232
S10 0.00014 0.00020 0.00046
S11 0.00070 0.00030 -0.00015
S12 0.00134 0.00047 -0.00076
S13 0.02098 0.00281 -0.01342
S14 0.00036 -0.00130 -0.00171
S15 0.00235 0.00091 0.00213
S16 0.00155 -0.00017 -0.00102
S17 0.00051 -0.00030 -0.00001
S18 -0.00072 -0.00056 0.00043
Mn1 -0.02565 0.00079 0.00134
Mn2 0.00046 0.00178 0.00064
Mn3 -0.00203 0.00247 0.00208
Mn4 0.03081 0.00258 0.00033

Si6 moved by -0.01500 -0.00001 0.00004; energy -36894.498614
O1 -0.00308 -0.00406 0.00381
O2 -0.00121 -0.00129 -0.00170
Si1 0.00369 0.00544 -0.00129
Si2 0.00981 0.01384 0.00010
Si3 -0.00040 -0.00037 -0.00299
Si4 0.00264 0.00500 -0.00914
Si5 0.00353 0.00009 0.00125
Si6 0.32184 0.01394 -0.01188
S1 0.00054 -0.00023 0.00251
S2 -0.03171 -0.02620 -0.00012
S3 -0.13406 -0.04314 0.07560
S4 -0.00022 -0.00211 0.00237
S5 -0.00101 0.00479 -0.00212
S6 0.00150 -0.00105 0.00124
S7 -0.00198 0.00053 -0.00068
S8 -0.13448 0.04557 -0.06491
S9 -0.00198 -0.00422 -0.00136
S10 -0.00125 -0.00152 0.00079
S11 -0.00096 0.00033 0.00083
S12 0.00010 0.00027 0.00009
S13 -0.02002 -0.00416 0.01249
S14 0.00180 0.00057 -0.00092
S15 -0.00334 -0.00043 -0.00128
S16 -0.00290 -0.00165 0.00219
S17 0.00127 -0.00004 0.00094
S18 -0.00112 -0.00230 -0.00137
Mn1 0.02547 0.00178 -0.00227
Mn2 -0.00046 0.00066 0.00086
Mn3 -0.00015 0.00044 -0.00222
Mn4 -0.03188 -0.00052 -0.00080

Si6 moved by 0.00465 0.01426 -0.00004; energy -36894.498776
O1 0.01353 -0.01012 -0.01260
O2 -0.00104 0.00201 0.00313
Si1 -0.00079 0.00359 0.01008
Si2 -0.04922 0.01814 -0.00432
Si3 -0.00127 0.00231 0.00023
Si4 0.00301 0.00992 0.00798
Si5 -0.00024 -0.00278 -0.00085
Si6 -0.11863 -0.27499 0.05830
S1 -0.00400 -0.00168 0.00100
S2 0.04588 0.15720 0.00055
S3 0.08970 0.05192 -0.06052
S4 -0.00027 -0.00050 -0.00246
S5 0.00345 -0.01277 0.00044
S6 0.00708 0.00704 0.00329
S7 0.00113 -0.00293 -0.00169
S8 -0.00361 0.02532 -0.01195
S9 0.00743 0.00078 0.00333
S10 0.00040 0.00068 -0.00066
S11 0.00039 -0.00045 0.00055
S12 0.00079 -0.00019 -0.00010
S13 0.00581 0.01921 0.00748
S14 -0.00006 -0.00249 0.00170
S15 0.00043 0.00041 0.00280
S16 -0.00187 -0.00188 -0.00010
S17 0.00069 -0.00008 0.00006
S18 -0.00133 0.00059 -0.00186
Mn1 -0.00787 0.01380 -0.01334
Mn2 0.00003 0.00251 0.00111
Mn3 0.00245 -0.00378 -0.00239
Mn4 0.00797 -0.00081 0.01086

Si6 moved by -0.00465 -0.01426 0.00004; energy -36894.498705
O1 -0.01342 0.00364 0.01594
O2 -0.00229 -0.00155 -0.00337
Si1 0.00400 0.00254 -0.01076
Si2 0.04922 -0.01757 0.00445
Si3 -0.00121 -0.00187 -0.00154
Si4 0.00096 -0.00918 -0.01031
Si5 0.00273 0.00064 0.00309
Si6 0.11427 0.28965 -0.05676
S1 0.00163 0.00114 0.00059
S2 -0.04704 -0.16853 -0.00098
S3 -0.08532 -0.05272 0.05924
S4 -0.00009 -0.00001 0.00149
S5 -0.00351 0.01075 -0.00318
S6 -0.00842 -0.00647 -0.00337
S7 -0.00139 0.00239 0.00049
S8 0.00444 -0.02637 0.01355
S9 -0.00391 -0.00226 -0.00236
S10 -0.00151 -0.00199 0.00194
S11 -0.00066 0.00108 0.00012
S12 0.00065 0.00093 -0.00056
S13 -0.00509 -0.02061 -0.00793
S14 0.00223 0.00177 -0.00433
S15 -0.00143 0.00008 -0.00200
S16 0.00055 0.00010 0.00128
S17 0.00108 -0.00025 0.00087
S18 -0.00053 -0.00346 0.00092
Mn1 0.00762 -0.01129 0.01229
Mn2 -0.00004 -0.00010 0.00038
Mn3 -0.00460 0.00674 0.00220
Mn4 -0.00896 0.00277 -0.01136

Si6 moved by 0.00057 0.00318 0.01465; energy -36894.499140
O1 0.00068 -0.00463 0.00101
O2 -0.00218 -0.01083 -0.01339
Si1 0.00264 0.00341 0.00103
Si2 -0.01001 0.00282 0.00016
Si3 -0.00001 0.00137 0.00364
Si4 0.02866 0.04031 0.00239
Si5 0.00089 -0.00027 0.01255
Si6 0.00011 -0.01129 -0.25690
S1 -0.00580 -0.00323 0.00686
S2 0.00807 0.03370 0.01081
S3 -0.05559 -0.02298 0.06433
S4 -0.00144 -0.00082 -0.00358
S5 0.00196 -0.00286 -0.00039
S6 -0.00125 0.00243 0.00545
S7 -0.00011 0.00090 -0.00207
S8 0.05375 -0.02311 0.05916
S9 0.00414 -0.00272 0.00076
S10 -0.00148 -0.00088 0.00027
S11 -0.00023 -0.00036 -0.00073
S12 0.00031 0.00103 -0.00200
S13 -0.02195 0.01414 0.11858
S14 0.00252 0.00133 0.00112
S15 -0.00066 -0.00079 -0.00353
S16 -0.01168 -0.00384 0.00205
S17 0.00056 0.00197 -0.00325
S18 -0.00186 -0.00064 -0.00310
Mn1 -0.00046 -0.00972 0.01141
Mn2 -0.00064 0.00104 0.00372
Mn3 0.01065 -0.00956 0.00635
Mn4 0.00041 0.00407 -0.02268

Si6 moved by -0.00057 -0.00318 -0.01465; energy -36894.499201
O1 -0.00041 -0.00196 0.00214
O2 -0.00114 0.01129 0.01311
Si1 0.00057 0.00272 -0.00155
Si2 0.00954 -0.00195 -0.00011
Si3 -0.00247 -0.00090 -0.00492
Si4 -0.02457 -0.03919 -0.00463
Si5 0.00160 -0.00187 -0.01029
Si6 -0.00049 0.00714 0.24561
S1 0.00341 0.00259 -0.00523
S2 -0.00794 -0.03125 -0.01123
S3 0.05770 0.02267 -0.06286
S4 0.00106 0.00029 0.00258
S5 -0.00196 0.00080 -0.00230
S6 -0.00001 -0.00179 -0.00542
S7 -0.00015 -0.00144 0.00082
S8 -0.05515 0.02371 -0.05810
S9 -0.00062 0.00121 0.00018
S10 0.00035 -0.00040 0.00099
S11 -0.00004 0.00098 0.00140
S12 0.00113 -0.00028 0.00133
S13 0.02205 -0.01290 -0.10861
S14 -0.00035 -0.00211 -0.00378
S15 -0.00034 0.00125 0.00432
S16 0.01025 0.00201 -0.00089
S17 0.00120 -0.00228 0.00414
S18 0.00002 -0.00224 0.00216
Mn1 0.00028 0.01232 -0.01228
Mn2 0.00063 0.00139 -0.00221
Mn3 -0.01268 0.01239 -0.00647
Mn4 -0.00150 -0.00221 0.02214

S1 moved by 0.01500 0.00001 -0.00004; energy -36894.499628
O1 -0.00022 -0.00281 -0.00256
O2 0.00086 0.00435 -0.01823
Si1 0.00081 0.00349 0.00155
Si2 0.00248 -0.00962 0.00712
Si3 -0.00122 0.00055 -0.00093
Si4 0.02329 -0.01373 0.01157
Si5 -0.00061 -0.00043 0.00398
Si6 -0.00215 -0.00183 -0.00433
S1 -0.18670 0.04089 0.05695
S2 -0.00036 0.00449 -0.00106
S3 -0.00062 0.00045 0.00219
S4 -0.00002 -0.00031 -0.00073
S5 0.03534 0.01357 0.00655
S6 -0.00034 0.00229 0.00031
S7 0.00019 -0.00093 -0.00013
S8 0.00191 -0.00029 0.00095
S9 0.12357 -0.04003 -0.05988
S10 -0.00057 -0.00051 0.00031
S11 0.00032 -0.00006 0.00023
S12 0.00092 0.00007 0.00005
S13 -0.00045 0.00746 -0.00324
S14 0.00132 -0.00026 -0.00146
S15 -0.00048 -0.00014 -0.00019
S16 0.00146 -0.00762 0.00239
S17 0.00060 0.00014 0.00087
S18 -0.00091 -0.00099 -0.00096
Mn1 -0.00089 0.00080 -0.00159
Mn2 0.00006 0.00139 0.00064
Mn3 0.00128 0.00153 -0.00038
Mn4 0.00112 -0.00193 0.00005

S1 moved by -0.01500 -0.00001 0.00004; energy -36894.499716
O1 0.00043 -0.00377 0.00579
O2 -0.00409 -0.00398 0.01808
Si1 0.00242 0.00265 -0.00212
Si2 -0.00271 0.01049 -0.00705
Si3 -0.00124 -0.00009 -0.00038
Si4 -0.01953 0.01525 -0.01474
Si5 0.00313 -0.00170 -0.00169
Si6 0.00130 0.00298 0.00396
S1 0.17394 -0.03973 -0.05014
S2 0.00032 -0.00288 0.00026
S3 0.00141 -0.00159 -0.00078
S4 -0.00036 -0.00022 -0.00025
S5 -0.03454 -0.01563 -0.00936
S6 -0.00096 -0.00163 -0.00031
S7 -0.00044 0.00038 -0.00111
S8 -0.00194 -0.00011 0.00010
S9 -0.11054 0.03645 0.05612
S10 -0.00055 -0.00080 0.00095
S11 -0.00059 0.00068 0.00044
S12 0.00050 0.00066 -0.00071
S13 0.00109 -0.00882 0.00310
S14 0.00086 -0.00048 -0.00122
S15 -0.00052 0.00062 0.00098
S16 -0.00273 0.00573 -0.00118
S17 0.00117 -0.00048 0.00004
S18 -0.00094 -0.00188 0.00003
Mn1 0.00072 0.00175 0.00071
Mn2 -0.00008 0.00103 0.00087
Mn3 -0.00337 0.00135 0.00019
Mn4 -0.00216 0.00374 -0.00056

S1 moved by 0.00465 0.01426 -0.00004; energy -36894.500056
O1 0.00038 -0.00134 -0.00106
O2 -0.00150 -0.00124 -0.00121
Si1 0.00174 0.00233 0.00175
Si2 0.00248 -0.01058 0.00227
Si3 -0.00143 0.00072 0.00024
Si4 -0.00171 0.09121 -0.07051
Si5 0.00095 -0.00075 0.00203
Si6 -0.00102 -0.00157 -0.00402
S1 -0.01857 -0.12846 0.08691
S2 0.00078 0.00644 -0.00153
S3 -0.00116 0.00378 0.00447
S4 -0.00024 -0.00060 -0.00145
S5 0.01697 0.00355 -0.00162
S6 0.00005 0.00403 0.00087
S7 -0.00032 -0.00017 -0.00232
S8 -0.00097 0.00025 0.00177
S9 0.00502 0.01698 -0.00749
S10 -0.00086 -0.00014 0.00028
S11 0.00006 0.00002 0.00029
S12 0.00089 0.00069 -0.00114
S13 0.00326 0.00840 -0.00491
S14 0.00128 -0.00062 -0.00131
S15 -0.00054 0.00006 0.00028
S16 -0.00361 0.00291 -0.00321
S17 0.00086 0.00036 0.00012
S18 -0.00093 -0.00116 -0.00058
Mn1 -0.00002 0.00323 -0.00021
Mn2 0.00005 0.00156 0.00136
Mn3 -0.00031 -0.00075 0.00033
Mn4 -0.00159 0.00085 -0.00038

S1 moved by -0.00465 -0.01426 0.00004; energy -36894.500065
O1 -0.00016 -0.00521 0.00430
O2 -0.00184 0.00154 0.00116
Si1 0.00148 0.00381 -0.00232
Si2 -0.00278 0.01139 -0.00225
Si3 -0.00105 -0.00027 -0.00155
Si4 0.00591 -0.09277 0.07225
Si5 0.00156 -0.00140 0.00020
Si6 0.00019 0.00271 0.00363
S1 0.01622 0.13028 -0.08997
S2 -0.00075 -0.00468 0.00066
S3 0.00194 -0.00507 -0.00320
S4 -0.00014 0.00007 0.00047
S5 -0.01696 -0.00584 -0.00130
S6 -0.00132 -0.00346 -0.00087
S7 0.00005 -0.00039 0.00108
S8 0.00094 -0.00061 -0.00072
S9 -0.00172 -0.01778 0.00887
S10 -0.00027 -0.00117 0.00098
S11 -0.00034 0.00061 0.00038
S12 0.00054 0.00005 0.00047
S13 -0.00280 -0.00988 0.00485
S14 0.00090 -0.00013 -0.00137
S15 -0.00046 0.00043 0.00052
S16 0.00234 -0.00471 0.00445
S17 0.00092 -0.00069 0.00079
S18 -0.00092 -0.00171 -0.00034
Mn1 -0.00016 -0.00070 -0.00075
Mn2 -0.00006 0.00086 0.00014
Mn3 -0.00180 0.00364 -0.00049
Mn4 0.00050 0.00107 -0.00007

S1 moved by 0.00057 0.00318 0.01465; energy -36894.500200
O1 -0.00070 -0.00333 0.00274
O2 -0.01409 -0.00614 0.02282
Si1 0.00177 0.00342 -0.00098
Si2 0.00054 0.00225 -0.00123
Si3 -0.00127 -0.00078 -0.00178
Si4 0.01347 -0.04625 0.05627
Si5 0.00168 -0.00177 -0.00389
Si6 -0.00214 0.00092 0.00501
S1 0.05199 0.04475 -0.12511
S2 -0.00006 -0.00004 -0.00164
S3 -0.00048 0.00595 0.00235
S4 -0.00013 0.00001 0.00051
S5 0.00025 -0.01221 -0.01421
S6 -0.00150 -0.00165 -0.00094
S7 -0.00018 -0.00119 0.00214
S8 -0.00086 0.00024 -0.00042
S9 -0.04990 0.02480 0.05209
S10 -0.00024 -0.00085 0.00080
S11 -0.00082 0.00107 0.00078
S12 0.00077 -0.00015 0.00026
S13 0.00062 -0.00186 -0.00241
S14 0.00075 -0.00078 -0.00153
S15 -0.00033 0.00076 0.00149
S16 0.00165 -0.01261 0.00388
S17 0.00106 -0.00041 0.00057
S18 -0.00085 -0.00169 0.00053
Mn1 -0.00051 0.00153 -0.00260
Mn2 -0.00006 0.00081 0.00020
Mn3 0.00012 0.00421 0.00040
Mn4 -0.00056 0.00098 0.00394

S1 moved by -0.00057 -0.00318 -0.01465; energy -36894.500183
O1 0.00095 -0.00324 0.00046
O2 0.01048 0.00636 -0.02265
Si1 0.00142 0.00274 0.00043
Si2 -0.00085 -0.00139 0.00131
Si3 -0.00122 0.00124 0.00048
Si4 -0.00978 0.04468 -0.05757
Si5 0.00078 -0.00035 0.00625
Si6 0.00135 0.00019 -0.00544
S1 -0.05507 -0.04232 0.12554
S2 0.00001 0.00163 0.00085
S3 0.00124 -0.00733 -0.00103
S4 -0.00024 -0.00054 -0.00149
S5 -0.00050 0.01028 0.01140
S6 0.00023 0.00226 0.00093
S7 -0.00008 0.00068 -0.00346
S8 0.00086 -0.00059 0.00146
S9 0.05493 -0.02645 -0.05138
S10 -0.00089 -0.00047 0.00046
S11 0.00054 -0.00044 -0.00011
S12 0.00068 0.00088 -0.00093
S13 0.00002 0.00057 0.00225
S14 0.00143 0.00005 -0.00115
S15 -0.00067 -0.00029 -0.00071
S16 -0.00299 0.01073 -0.00271
S17 0.00072 0.00008 0.00036
S18 -0.00100 -0.00118 -0.00148
Mn1 0.00034 0.00096 0.00167
Mn2 0.00006 0.00161 0.00130
Mn3 -0.00222 -0.00132 -0.00061
Mn4 -0.00053 0.00097 -0.00442

S2 moved by 0.01500 0.00001 -0.00004; energy -36894.499325
O1 0.01532 -0.01512 -0.01364
O2 -0.00183 -0.00132 -0.00124
Si1 0.00001 0.00444 0.00894
Si2 0.16130 -0.03401 0.00859
Si3 -0.00041 0.00038 -0.00125
Si4 0.00511 0.00361 -0.00201
Si5 0.00096 -0.00070 0.00155
Si6 0.03114 0.03891 -0.00160
S1 -0.00151 0.00060 0.00059
S2 -0.22851 0.02261 -0.00779
S3 -0.00055 0.00917 -0.00221
S4 -0.00012 -0.00107 -0.00012
S5 0.00245 -0.00491 -0.00020
S6 0.01568 0.00333 0.00671
S7 0.00137 -0.00022 -0.00099
S8 0.00447 -0.01876 0.00580
S9 0.00211 -0.00186 0.00032
S10 -0.00137 -0.00023 0.00019
S11 -0.00005 -0.00008 0.00039
S12 0.00050 -0.00013 0.00067
S13 -0.00571 -0.00364 -0.00085
S14 0.00184 -0.00047 -0.00248
S15 -0.00077 -0.00004 0.00044
S16 -0.00209 -0.00018 0.00098
S17 0.00059 -0.00022 0.00080
S18 -0.00095 -0.00143 -0.00019
Mn1 0.00414 0.00240 -0.00152
Mn2 -0.00015 0.00138 0.00072
Mn3 0.00150 -0.00002 -0.00254
Mn4 -0.00450 -0.00244 0.00196

S2 moved by -0.01500 -0.00001 0.00004; energy -36894.499379
O1 -0.01468 0.00823 0.01651
O2 -0.00153 0.00163 0.00089
Si1 0.00319 0.00169 -0.00942
Si2 -0.15112 0.03056 -0.00765
Si3 -0.00207 0.00010 -0.00006
Si4 -0.00091 -0.00255 -0.00050
Si5 0.00152 -0.00143 0.00078
Si6 -0.03261 -0.03832 0.00124
S1 -0.00084 -0.00124 0.00102
S2 0.21785 -0.01560 0.00632
S3 0.00122 -0.01037 0.00355
S4 -0.00026 0.00053 -0.00087
S5 -0.00250 0.00273 -0.00255
S6 -0.01662 -0.00263 -0.00650
S7 -0.00162 -0.00036 -0.00028
S8 -0.00442 0.01850 -0.00484
S9 0.00145 0.00040 0.00072
S10 0.00023 -0.00107 0.00106
S11 -0.00021 0.00069 0.00028
S12 0.00093 0.00085 -0.00133
S13 0.00624 0.00219 0.00058
S14 0.00035 -0.00028 -0.00020
S15 -0.00024 0.00050 0.00033
S16 0.00069 -0.00161 0.00021
S17 0.00117 -0.00011 0.00011
S18 -0.00091 -0.00144 -0.00073
Mn1 -0.00432 0.00016 0.00060
Mn2 0.00013 0.00105 0.00079
Mn3 -0.00354 0.00287 0.00235
Mn4 0.00343 0.00432 -0.00240

S2 moved by 0.00465 0.01426 -0.00004; energy -36894.499182
O1 -0.01359 -0.00222 0.01266
O2 -0.00138 0.00325 0.00239
Si1 0.00271 0.00178 -0.00715
Si2 0.03141 0.01782 0.00488
Si3 -0.00073 -0.00015 -0.00087
Si4 -0.00438 -0.00612 0.00170
Si5 0.00261 -0.00025 -0.00031
Si6 0.03593 0.17321 -0.00373
S1 0.00219 0.00431 -0.00113
S2 -0.05099 -0.24493 -0.00278
S3 0.00663 0.01465 -0.00343
S4 -0.00004 0.00037 -0.00010
S5 -0.01055 0.01850 -0.00621
S6 0.00499 -0.00282 0.00199
S7 -0.00052 0.00178 0.00107
S8 -0.00435 0.00510 0.00007
S9 -0.00443 -0.00055 -0.00478
S10 -0.00067 -0.00125 0.00150
S11 -0.00054 0.00064 0.00035
S12 0.00058 0.00036 -0.00002
S13 0.00604 0.01629 0.00832
S14 0.00117 0.00099 -0.00238
S15 -0.00072 0.00033 0.00018
S16 0.00074 0.00053 0.00011
S17 0.00062 -0.00019 0.00052
S18 -0.00084 -0.00240 -0.00027
Mn1 0.00196 -0.00158 0.00147
Mn2 -0.00017 0.00064 0.00036
Mn3 -0.00155 0.00281 -0.00152
Mn4 -0.00211 -0.00089 -0.00287

S2 moved by -0.00465 -0.01426 0.00004; energy -36894.499222
O1 0.01364 -0.00414 -0.00925
O2 -0.00196 -0.00283 -0.00263
Si1 0.00053 0.00435 0.00642
Si2 -0.03241 -0.01705 -0.00483
Si3 -0.00175 0.00061 -0.00044
Si4 0.00834 0.00698 -0.00419
Si5 -0.00009 -0.00187 0.00256
Si6 -0.03575 -0.15943 0.00288
S1 -0.00459 -0.00508 0.00281
S2 0.05073 0.23339 0.00206
S3 -0.00566 -0.01548 0.00467
S4 -0.00034 -0.00089 -0.00087
S5 0.01060 -0.02058 0.00353
S6 -0.00633 0.00332 -0.00203
S7 0.00022 -0.00233 -0.00231
S8 0.00422 -0.00529 0.00092
S9 0.00798 -0.00109 0.00582
S10 -0.00045 -0.00007 -0.00022
S11 0.00027 -0.00001 0.00032
S12 0.00085 0.00038 -0.00065
S13 -0.00534 -0.01716 -0.00820
S14 0.00100 -0.00172 -0.00030
S15 -0.00028 0.00014 0.00060
S16 -0.00208 -0.00233 0.00108
S17 0.00115 -0.00014 0.00040
S18 -0.00101 -0.00048 -0.00065
Mn1 -0.00211 0.00406 -0.00235
Mn2 0.00016 0.00177 0.00113
Mn3 -0.00057 0.00012 0.00137
Mn4 0.00103 0.00284 0.00235

S2 moved by 0.00057 0.00318 0.01465; energy -36894.500677
O1 -0.01659 0.00582 0.01061
O2 -0.00169 0.00287 0.00455
Si1 0.00269 0.00132 -0.00592
Si2 0.01128 0.00310 0.01482
Si3 -0.00147 0.00052 -0.00182
Si4 -0.00417 -0.00376 -0.00047
Si5 0.00200 0.00053 -0.00166
Si6 0.00610 0.03697 0.00970
S1 -0.00104 -0.00019 -0.00066
S2 -0.01073 -0.05322 -0.03516
S3 -0.00245 -0.00577 -0.00109
S4 0.00013 0.00014 0.00054
S5 0.00165 -0.00252 -0.00350
S6 0.00733 0.00072 -0.00025
S7 -0.00064 0.00119 0.00123
S8 0.00216 -0.00329 -0.00106
S9 0.00133 -0.00107 -0.00021
S10 -0.00169 -0.00070 0.00136
S11 -0.00018 0.00025 0.00060
S12 0.00092 0.00016 0.00013
S13 0.00693 0.01669 0.00614
S14 0.00103 0.00008 -0.00081
S15 -0.00048 0.00029 0.00096
S16 0.00027 -0.00026 0.00054
S17 0.00098 -0.00066 0.00133
S18 -0.00046 -0.00277 0.00201
Mn1 -0.00030 0.00111 -0.00074
Mn2 0.00004 0.00096 -0.00023
Mn3 -0.00243 0.00184 -0.00281
Mn4 -0.00056 -0.00035 0.00190

S2 moved by -0.00057 -0.00318 -0.01465; energy -36894.500679
O1 0.01701 -0.01248 -0.00743
O2 -0.00164 -0.00247 -0.00482
Si1 0.00051 0.00485 0.00533
Si2 -0.01280 -0.00213 -0.01498
Si3 -0.00102 -0.00006 0.00051
Si4 0.00821 0.00474 -0.00203
Si5 0.00049 -0.00270 0.00394
Si6 -0.00731 -0.03649 -0.01060
S1 -0.00128 -0.00040 0.00225
S2 0.01207 0.05505 0.03520
S3 0.00319 0.00447 0.00250
S4 -0.00050 -0.00067 -0.00152
S5 -0.00175 0.00052 0.00076
S6 -0.00857 -0.00011 0.00021
S7 0.00038 -0.00177 -0.00249
S8 -0.00217 0.00300 0.00205
S9 0.00218 -0.00036 0.00121
S10 0.00062 -0.00062 -0.00011
S11 -0.00009 0.00038 0.00007
S12 0.00052 0.00057 -0.00080
S13 -0.00626 -0.01762 -0.00616
S14 0.00116 -0.00082 -0.00195
S15 -0.00052 0.00019 -0.00017
S16 -0.00165 -0.00154 0.00064
S17 0.00080 0.00033 -0.00040
S18 -0.00142 -0.00006 -0.00303
Mn1 0.00009 0.00142 -0.00016
Mn2 -0.00005 0.00146 0.00173
Mn3 0.00032 0.00105 0.00264
Mn4 -0.00050 0.00227 -0.00238

S3 moved by 0.01500 0.00001 -0.00004; energy -36894.499289
O1 -0.00038 -0.00376 0.00027
O2 -0.00240 -0.00049 0.00042
Si1 0.00073 0.00440 0.00045
Si2 0.00734 -0.00062 0.00372
Si3 -0.00056 0.00038 -0.00131
Si4 0.00675 0.00290 -0.00197
Si5 0.00059 -0.00041 0.00039
Si6 0.13399 0.04574 -0.07118
S1 -0.00222 -0.00164 0.00022
S2 -0.00088 0.00758 -0.00472
S3 -0.23061 -0.04770 0.03868
S4 0.00000 -0.00077 0.00016
S5 -0.00014 0.00467 -0.00179
S6 0.00012 -0.00436 0.00398
S7 -0.00016 -0.00105 -0.00009
S8 0.04320 0.00280 -0.00810
S9 0.00556 0.00208 0.00227
S10 -0.00079 -0.00139 -0.00010
S11 -0.00026 0.00006 0.00059
S12 0.00082 0.00009 0.00025
S13 0.00015 -0.00056 -0.00686
S14 0.00268 0.00019 0.00016
S15 -0.00134 -0.00048 0.00351
S16 -0.00205 -0.00082 0.00186
S17 0.00053 -0.00022 0.00082
S18 -0.00114 -0.00085 -0.00002
Mn1 0.01815 -0.00842 0.00635
Mn2 -0.00010 0.00135 0.00037
Mn3 0.00113 0.00093 -0.00121
Mn4 0.02128 0.00037 0.03288

S3 moved by -0.01500 -0.00001 0.00004; energy -36894.499243
O1 0.00062 -0.00282 0.00290
O2 -0.00095 0.00087 -0.00068
Si1 0.00244 0.00175 -0.00100
Si2 -0.00760 0.00140 -0.00354
Si3 -0.00192 0.00009 0.00000
Si4 -0.00265 -0.00195 -0.00051
Si5 0.00185 -0.00175 0.00188
Si6 -0.14185 -0.04847 0.07651
S1 -0.00018 0.00097 0.00133
S2 0.00089 -0.00596 0.00391
S3 0.23825 0.04976 -0.04451
S4 -0.00036 0.00023 -0.00113
S5 0.00015 -0.00661 -0.00093
S6 -0.00142 0.00492 -0.00394
S7 -0.00008 0.00045 -0.00113
S8 -0.04403 -0.00316 0.00927
S9 -0.00201 -0.00348 -0.00129
S10 -0.00032 0.00007 0.00135
S11 0.00000 0.00056 0.00008
S12 0.00063 0.00064 -0.00090
S13 0.00056 -0.00066 0.00673
S14 -0.00048 -0.00096 -0.00284
S15 0.00039 0.00096 -0.00263
S16 0.00065 -0.00097 -0.00067
S17 0.00123 -0.00012 0.00011
S18 -0.00071 -0.00200 -0.00091
Mn1 -0.01910 0.01168 -0.00787
Mn2 0.00009 0.00108 0.00112
Mn3 -0.00321 0.00195 0.00101
Mn4 -0.02090 0.00151 -0.03169

S3 moved by 0.00465 0.01426 -0.00004; energy -36894.500119
O1 -0.00219 -0.00085 0.00424
O2 -0.00228 -0.00159 -0.00142
Si1 0.00415 0.00204 -0.00248
Si2 0.00718 -0.00807 0.00264
Si3 -0.00116 -0.00031 -0.00019
Si4 0.00451 0.00539 -0.00267
Si5 0.00267 0.00111 0.00208
Si6 0.08275 0.05348 -0.05412
S1 -0.00054 0.00345 0.00623
S2 0.00884 0.01476 -0.00959
S3 -0.11647 -0.08804 0.05783
S4 -0.00074 -0.00008 -0.00056
S5 -0.00016 0.00512 -0.00176
S6 -0.00351 0.00519 -0.00477
S7 -0.00198 0.00261 -0.00178
S8 0.01006 -0.00478 -0.00104
S9 0.00560 0.00355 0.00408
S10 -0.00092 -0.00022 0.00136
S11 -0.00053 0.00027 0.00026
S12 0.00049 0.00081 -0.00101
S13 0.00088 -0.00364 -0.00360
S14 0.00232 0.00037 0.00001
S15 -0.00244 -0.00084 -0.00232
S16 -0.00112 -0.00162 0.00087
S17 0.00098 0.00020 -0.00004
S18 -0.00105 -0.00089 0.00043
Mn1 -0.00279 0.00868 -0.00404
Mn2 -0.00022 0.00070 0.00175
Mn3 -0.00051 0.00153 0.00167
Mn4 0.00818 0.00169 0.00797

S3 moved by -0.00465 -0.01426 0.00004; energy -36894.500124
O1 0.00244 -0.00572 -0.00107
O2 -0.00106 0.00194 0.00114
Si1 -0.00093 0.00410 0.00193
Si2 -0.00756 0.00884 -0.00248
Si3 -0.00132 0.00078 -0.00113
Si4 -0.00044 -0.00434 0.00015
Si5 -0.00019 -0.00324 0.00020
Si6 -0.08729 -0.05281 0.05635
S1 -0.00186 -0.00397 -0.00448
S2 -0.00914 -0.01348 0.00899
S3 0.12130 0.08742 -0.05938
S4 0.00037 -0.00045 -0.00041
S5 0.00019 -0.00701 -0.00096
S6 0.00231 -0.00456 0.00481
S7 0.00171 -0.00313 0.00053
S8 -0.01006 0.00450 0.00211
S9 -0.00197 -0.00491 -0.00299
S10 -0.00020 -0.00108 -0.00011
S11 0.00026 0.00035 0.00041
S12 0.00095 -0.00008 0.00035
S13 -0.00019 0.00246 0.00340
S14 -0.00018 -0.00115 -0.00275
S15 0.00143 0.00129 0.00316
S16 -0.00026 -0.00019 0.00030
S17 0.00079 -0.00054 0.00097
S18 -0.00081 -0.00198 -0.00137
Mn1 0.00243 -0.00617 0.00300
Mn2 0.00021 0.00173 -0.00025
Mn3 -0.00158 0.00133 -0.00185
Mn4 -0.00937 0.00006 -0.00853

S3 moved by 0.00057 0.00318 0.01465; energy -36894.500166
O1 0.00116 -0.00381 -0.00161
O2 -0.00237 0.00277 0.00602
Si1 -0.00030 0.00305 0.00170
Si2 0.00066 0.00110 0.00414
Si3 -0.00128 0.00054 -0.00208
Si4 0.00097 -0.00571 -0.00598
Si5 -0.00175 -0.00341 -0.00337
Si6 -0.06219 -0.02618 0.06429
S1 0.00045 0.00408 0.00291
S2 -0.00079 0.00050 -0.00335
S3 0.02133 0.02860 -0.12494
S4 0.00048 -0.00031 0.00026
S5 -0.00049 -0.00016 -0.00321
S6 0.00116 -0.00432 0.00193
S7 0.00090 -0.00199 -0.00003
S8 0.00737 -0.00017 -0.00848
S9 0.00412 0.00615 0.00463
S10 0.00053 0.00021 0.00106
S11 0.00064 0.00032 0.00067
S12 0.00110 -0.00029 0.00080
S13 -0.00791 -0.00170 0.01087
S14 0.00122 -0.00001 0.00161
S15 0.00331 0.00014 0.01167
S16 0.00040 -0.00048 0.00217
S17 0.00061 -0.00085 0.00178
S18 -0.00028 -0.00047 0.00118
Mn1 0.00162 -0.00187 0.00260
Mn2 0.00021 0.00234 -0.00065
Mn3 -0.00191 0.00368 -0.00305
Mn4 0.03100 -0.00177 0.03646

S3 moved by -0.00057 -0.00318 -0.01465; energy -36894.500152
O1 -0.00093 -0.00276 0.00484
O2 -0.00098 -0.00241 -0.00634
Si1 0.00351 0.00310 -0.00230
Si2 -0.00095 -0.00028 -0.00407
Si3 -0.00121 -0.00007 0.00077
Si4 0.00306 0.00662 0.00350
Si5 0.00426 0.00126 0.00565
Si6 0.05992 0.02630 -0.06473
S1 -0.00281 -0.00460 -0.00128
S2 0.00077 0.00113 0.00249
S3 -0.02062 -0.02880 0.12551
S4 -0.00084 -0.00022 -0.00123
S5 0.00047 -0.00190 0.00047
S6 -0.00241 0.00487 -0.00194
S7 -0.00115 0.00143 -0.00120
S8 -0.00723 -0.00017 0.00954
S9 -0.00058 -0.00745 -0.00366
S10 -0.00165 -0.00157 0.00016
S11 -0.00091 0.00031 0.00000
S12 0.00033 0.00103 -0.00146
S13 0.00834 0.00045 -0.01075
S14 0.00092 -0.00078 -0.00437
S15 -0.00436 0.00040 -0.01114
S16 -0.00175 -0.00131 -0.00098
S17 0.00116 0.00052 -0.00086
S18 -0.00158 -0.00243 -0.00215
Mn1 -0.00192 0.00454 -0.00355
Mn2 -0.00022 0.00008 0.00214
Mn3 -0.00021 -0.00078 0.00288
Mn4 -0.03045 0.00348 -0.03593

S4 moved by 0.01500 0.00001 -0.00004; energy -36894.500207
O1 -0.00258 -0.00414 0.00057
O2 -0.00363 0.00043 0.00082
Si1 0.06562 0.06951 0.01375
Si2 -0.00025 0.00115 -0.00032
Si3 0.02089 0.00146 -0.02542
Si4 0.00244 0.00052 -0.00209
Si5 0.00871 -0.00103 0.00227
Si6 -0.00036 0.00045 -0.00147
S1 -0.00101 -0.00042 0.00088
S2 0.00005 0.00094 -0.00011
S3 0.00055 -0.00124 0.00149
S4 -0.10898 -0.08093 -0.00548
S5 0.00009 -0.00096 -0.00119
S6 -0.00122 0.00009 0.00004
S7 0.02255 0.00941 0.00339
S8 -0.00116 -0.00213 0.00301
S9 0.00141 -0.00096 0.00004
S10 0.00115 0.00092 0.00042
S11 -0.00715 0.00687 0.00553
S12 0.00070 0.00193 -0.00923
S13 0.00042 -0.00079 0.00070
S14 0.00012 -0.00320 -0.00025
S15 0.00028 -0.00170 -0.00179
S16 -0.00078 -0.00099 0.00099
S17 0.00309 -0.00285 0.01442
S18 -0.00192 -0.00118 -0.00141
Mn1 0.00529 0.00335 -0.00155
Mn2 -0.00619 0.00207 0.00391
Mn3 0.00228 0.00276 -0.00107
Mn4 -0.00044 0.00064 -0.00083

S4 moved by -0.01500 -0.00001 0.00004; energy -36894.500219
O1 0.00280 -0.00236 0.00260
O2 0.00029 -0.00007 -0.00111
Si1 -0.06151 -0.06053 -0.01318
Si2 -0.00008 -0.00035 0.00040
Si3 -0.02406 -0.00103 0.02475
Si4 0.00162 0.00045 -0.00043
Si5 -0.00620 -0.00113 0.00000
Si6 -0.00047 0.00067 0.00103
S1 -0.00135 -0.00021 0.00074
S2 -0.00008 0.00068 -0.00070
S3 0.00019 0.00004 -0.00012
S4 0.10738 0.07748 0.00250
S5 -0.00012 -0.00107 -0.00156
S6 -0.00005 0.00052 -0.00004
S7 -0.02239 -0.00972 -0.00445
S8 0.00115 0.00178 -0.00197
S9 0.00211 -0.00046 0.00094
S10 -0.00236 -0.00236 0.00083
S11 0.00702 -0.00616 -0.00476
S12 0.00069 -0.00118 0.00854
S13 0.00022 -0.00043 -0.00084
S14 0.00203 0.00252 -0.00243
S15 -0.00127 0.00213 0.00254
S16 -0.00059 -0.00081 0.00019
S17 -0.00129 0.00257 -0.01368
S18 0.00008 -0.00169 0.00049
Mn1 -0.00502 -0.00108 0.00086
Mn2 0.00630 0.00035 -0.00234
Mn3 -0.00441 0.00012 0.00088
Mn4 -0.00065 0.00128 0.00033

S4 moved by 0.00465 0.01426 -0.00004; energy -36894.499537
O1 0.00030 0.00259 0.01499
O2 -0.00450 0.00117 0.00185
Si1 0.07965 0.11235 0.01700
Si2 0.00230 -0.00023 -0.00514
Si3 0.01034 0.01889 -0.00759
Si4 0.00257 0.00067 -0.00273
Si5 0.01162 -0.00530 0.00118
Si6 0.00136 -0.00029 -0.00103
S1 -0.00117 -0.00067 0.00117
S2 -0.00076 0.00173 -0.00008
S3 -0.00005 -0.00047 0.00084
S4 -0.11214 -0.17356 -0.03835
S5 -0.00024 -0.00127 -0.00104
S6 -0.00075 0.00118 0.00092
S7 0.01296 0.00172 0.00121
S8 -0.00161 0.00297 -0.00319
S9 0.00177 -0.00070 0.00035
S10 0.00340 0.01529 -0.00036
S11 -0.00697 0.01986 0.01763
S12 0.00200 -0.00182 -0.00606
S13 0.00021 -0.00079 0.00021
S14 0.00494 -0.00022 -0.00121
S15 -0.00306 0.00107 0.00099
S16 -0.00068 -0.00080 0.00101
S17 0.00048 -0.00471 0.00453
S18 -0.00202 0.00011 -0.00218
Mn1 0.00388 0.00452 0.00308
Mn2 -0.00346 0.00393 0.00236
Mn3 0.00069 0.00186 -0.00001
Mn4 -0.00108 0.00089 -0.00034

S4 moved by -0.00465 -0.01426 0.00004; energy -36894.499592
O1 0.00003 -0.00885 -0.01142
O2 0.00116 -0.00078 -0.00215
Si1 -0.07074 -0.09909 -0.01465
Si2 -0.00261 0.00100 0.00514
Si3 -0.01292 -0.01838 0.00674
Si4 0.00148 0.00031 0.00022
Si5 -0.00909 0.00307 0.00109
Si6 -0.00218 0.00141 0.00060
S1 -0.00119 0.00003 0.00045
S2 0.00072 -0.00011 -0.00072
S3 0.00079 -0.00074 0.00053
S4 0.10553 0.16532 0.03376
S5 0.00021 -0.00075 -0.00170
S6 -0.00052 -0.00057 -0.00089
S7 -0.01295 -0.00231 -0.00243
S8 0.00162 -0.00335 0.00427
S9 0.00175 -0.00071 0.00063
S10 -0.00446 -0.01613 0.00153
S11 0.00673 -0.01945 -0.01719
S12 -0.00058 0.00249 0.00541
S13 0.00044 -0.00043 -0.00035
S14 -0.00273 -0.00044 -0.00149
S15 0.00202 -0.00059 -0.00023
S16 -0.00070 -0.00100 0.00017
S17 0.00136 0.00436 -0.00347
S18 0.00016 -0.00294 0.00125
Mn1 -0.00402 -0.00198 -0.00394
Mn2 0.00346 -0.00151 -0.00078
Mn3 -0.00279 0.00106 -0.00020
Mn4 -0.00001 0.00103 -0.00015

S4 moved by 0.00057 0.00318 0.01465; energy -36894.499405
O1 0.00311 0.02228 0.03312
O2 -0.00379 0.00140 0.00206
Si1 0.02204 0.02543 0.02710
Si2 0.00365 -0.00237 -0.01293
Si3 -0.01312 0.00667 0.11312
Si4 0.00178 0.00081 -0.00363
Si5 0.00946 -0.00417 0.00070
Si6 -0.00281 -0.00075 -0.00307
S1 -0.00142 -0.00130 0.00210
S2 0.00018 0.00129 0.00061
S3 0.00090 -0.00083 0.00147
S4 -0.02633 -0.07183 -0.20241
S5 0.00001 -0.00183 -0.00041
S6 0.00007 0.00226 0.00475
S7 0.01403 0.00439 -0.00674
S8 0.00135 -0.00443 0.00512
S9 0.00138 -0.00006 0.00161
S10 -0.00161 -0.00048 -0.00226
S11 -0.00282 0.01505 0.01095
S12 -0.00608 -0.00336 0.00946
S13 0.00110 -0.00073 0.00181
S14 0.00172 0.00002 -0.00080
S15 -0.00175 0.00030 -0.00151
S16 -0.00039 -0.00141 0.00195
S17 0.00636 -0.00309 0.01384
S18 -0.00149 -0.00014 -0.00115
Mn1 -0.00429 0.00813 0.00205
Mn2 -0.00077 0.00213 0.00950
Mn3 -0.00074 0.00567 -0.00433
Mn4 0.00025 0.00092 -0.00205

S4 moved by -0.00057 -0.00318 -0.01465; energy -36894.499370
O1 -0.00273 -0.02826 -0.02944
O2 0.00047 -0.00104 -0.00236
Si1 -0.01784 -0.01799 -0.02772
Si2 -0.00396 0.00322 0.01306
Si3 0.01146 -0.00738 -0.12456
Si4 0.00228 0.00016 0.00113
Si5 -0.00704 0.00205 0.00158
Si6 0.00198 0.00187 0.00267
S1 -0.00095 0.00066 -0.00047
S2 -0.00022 0.00032 -0.00142
S3 -0.00016 -0.00037 -0.00011
S4 0.02411 0.07099 0.21200
S5 -0.00003 -0.00020 -0.00235
S6 -0.00134 -0.00166 -0.00474
S7 -0.01431 -0.00498 0.00539
S8 -0.00136 0.00403 -0.00409
S9 0.00211 -0.00134 -0.00055
S10 0.00045 -0.00089 0.00352
S11 0.00257 -0.01484 -0.01058
S12 0.00766 0.00418 -0.01031
S13 -0.00047 -0.00049 -0.00199
S14 0.00044 -0.00078 -0.00189
S15 0.00073 0.00017 0.00232
S16 -0.00099 -0.00038 -0.00078
S17 -0.00475 0.00285 -0.01330
S18 -0.00035 -0.00273 0.00022
Mn1 0.00417 -0.00563 -0.00289
Mn2 0.00079 0.00028 -0.00809
Mn3 -0.00138 -0.00284 0.00419
Mn4 -0.00134 0.00099 0.00158

S5 moved by 0.01500 0.00001 -0.00004; energy -36894.500036
O1 -0.00043 0.00233 -0.01098
O2 -0.00112 0.00057 -0.00212
Si1 -0.00058 0.00477 0.00410
Si2 0.01557 -0.00938 0.00243
Si3 -0.00167 0.00012 -0.00131
Si4 0.00395 -0.00621 0.00622
Si5 0.00038 -0.00106 0.00271
Si6 0.00059 0.00389 0.00103
S1 0.03341 0.00606 -0.00172
S2 0.00245 -0.01103 0.00380
S3 0.00022 -0.00076 0.00023
S4 -0.00008 -0.00054 -0.00042
S5 -0.13127 -0.04561 -0.06623
S6 0.00416 0.01487 -0.00022
S7 0.00020 -0.00071 -0.00050
S8 0.00153 -0.00221 0.00033
S9 0.07486 0.04069 0.06445
S10 -0.00066 -0.00023 -0.00027
S11 0.00038 -0.00007 0.00051
S12 0.00092 0.00023 -0.00026
S13 -0.00005 0.00096 -0.00107
S14 0.00151 -0.00056 -0.00159
S15 -0.00043 0.00015 0.00036
S16 -0.00277 0.00081 0.00082
S17 0.00045 -0.00026 0.00063
S18 -0.00096 -0.00124 -0.00046
Mn1 -0.00047 0.00162 -0.00156
Mn2 0.00027 0.00138 0.00057
Mn3 -0.00012 0.00056 -0.00057
Mn4 -0.00028 0.00082 0.00111

S5 moved by -0.01500 -0.00001 0.00004; energy -36894.500012
O1 0.00055 -0.00892 0.01424
O2 -0.00219 -0.00021 0.00180
Si1 0.00379 0.00136 -0.00470
Si2 -0.01584 0.00936 -0.00178
Si3 -0.00079 0.00031 -0.00002
Si4 0.00008 0.00714 -0.00875
Si5 0.00209 -0.00106 -0.00043
Si6 -0.00144 -0.00273 -0.00146
S1 -0.03644 -0.00685 0.00301
S2 -0.00252 0.01277 -0.00465
S3 0.00051 -0.00049 0.00114
S4 -0.00029 0.00001 -0.00056
S5 0.13597 0.04774 0.06740
S6 -0.00540 -0.01413 0.00022
S7 -0.00046 0.00016 -0.00074
S8 -0.00157 0.00186 0.00072
S9 -0.07529 -0.04544 -0.06753
S10 -0.00046 -0.00108 0.00154
S11 -0.00065 0.00069 0.00018
S12 0.00052 0.00051 -0.00039
S13 0.00069 -0.00221 0.00091
S14 0.00067 -0.00018 -0.00109
S15 -0.00057 0.00032 0.00042
S16 0.00138 -0.00262 0.00035
S17 0.00132 -0.00008 0.00027
S18 -0.00089 -0.00162 -0.00048
Mn1 0.00029 0.00090 0.00066
Mn2 -0.00029 0.00104 0.00093
Mn3 -0.00197 0.00232 0.00040
Mn4 -0.00081 0.00113 -0.00160

S5 moved by 0.00465 0.01426 -0.00004; energy -36894.499493
O1 0.00427 -0.00032 -0.01644
O2 -0.00079 0.00086 -0.00293
Si1 -0.00093 0.00595 0.00618
Si2 0.00019 0.09554 -0.06950
Si3 -0.00166 0.00063 -0.00044
Si4 0.00439 -0.00661 0.00819
Si5 0.00056 -0.00145 0.00245
Si6 -0.00562 -0.00840 0.00077
S1 0.02336 0.00183 -0.01140
S2 -0.00299 0.01789 -0.00499
S3 0.00570 0.00364 0.00025
S4 -0.00010 -0.00063 -0.00120
S5 -0.08339 -0.18710 0.02850
S6 0.00584 0.01324 0.00154
S7 0.00032 -0.00105 -0.00076
S8 -0.00039 0.00390 -0.00024
S9 0.05078 0.05526 0.06013
S10 -0.00063 -0.00009 -0.00072
S11 0.00011 0.00008 0.00019
S12 0.00080 0.00028 -0.00039
S13 0.00083 0.00287 -0.00092
S14 0.00152 -0.00073 -0.00102
S15 -0.00047 0.00013 0.00036
S16 -0.00180 0.00173 -0.00007
S17 0.00031 0.00038 0.00168
S18 -0.00100 -0.00097 -0.00071
Mn1 -0.00107 0.00222 -0.00220
Mn2 0.00026 0.00155 0.00091
Mn3 -0.00044 0.00086 -0.00044
Mn4 0.00203 -0.00149 0.00325

S5 moved by -0.00465 -0.01426 0.00004; energy -36894.499537
O1 -0.00408 -0.00627 0.01950
O2 -0.00256 -0.00050 0.00267
Si1 0.00413 0.00019 -0.00675
Si2 -0.00030 -0.08884 0.06490
Si3 -0.00082 -0.00015 -0.00087
Si4 -0.00037 0.00767 -0.01079
Si5 0.00194 -0.00070 -0.00017
Si6 0.00478 0.00946 -0.00119
S1 -0.02597 -0.00246 0.01305
S2 0.00280 -0.01617 0.00404
S3 -0.00493 -0.00490 0.00112
S4 -0.00027 0.00010 0.00022
S5 0.08741 0.18067 -0.02301
S6 -0.00690 -0.01233 -0.00149
S7 -0.00057 0.00049 -0.00048
S8 0.00035 -0.00428 0.00129
S9 -0.05117 -0.05844 -0.06238
S10 -0.00049 -0.00122 0.00198
S11 -0.00038 0.00054 0.00047
S12 0.00063 0.00046 -0.00028
S13 -0.00018 -0.00409 0.00076
S14 0.00066 -0.00001 -0.00165
S15 -0.00053 0.00034 0.00043
S16 0.00040 -0.00365 0.00127
S17 0.00145 -0.00072 -0.00075
S18 -0.00085 -0.00189 -0.00023
Mn1 0.00090 0.00032 0.00128
Mn2 -0.00027 0.00088 0.00060
Mn3 -0.00167 0.00203 0.00027
Mn4 -0.00315 0.00347 -0.00379

S5 moved by 0.00057 0.00318 0.01465; energy -36894.499829
O1 -0.00547 -0.01313 0.02326
O2 -0.00140 0.00124 -0.00111
Si1 0.00340 0.00020 -0.00497
Si2 0.00076 -0.05206 0.05616
Si3 -0.00243 0.00119 -0.00137
Si4 0.00162 -0.00455 0.00009
Si5 0.00165 -0.00106 0.00121
Si6 -0.00084 0.00013 0.00057
S1 0.01086 -0.00276 -0.01424
S2 0.00042 -0.00047 -0.00252
S3 0.00113 0.00006 -0.00116
S4 0.00001 -0.00006 0.00026
S5 -0.07827 0.00733 -0.15969
S6 0.00431 0.01180 -0.00228
S7 -0.00045 0.00011 -0.00040
S8 0.00085 0.00063 -0.00043
S9 0.06613 0.05007 0.10119
S10 -0.00028 -0.00134 0.00213
S11 -0.00015 0.00020 0.00053
S12 0.00073 -0.00011 -0.00019
S13 0.00072 -0.00043 0.00009
S14 0.00054 -0.00012 -0.00145
S15 -0.00055 0.00021 0.00032
S16 -0.00215 -0.00052 0.00190
S17 0.00055 0.00077 0.00338
S18 -0.00092 -0.00152 -0.00046
Mn1 -0.00042 0.00031 -0.00031
Mn2 0.00051 0.00120 0.00015
Mn3 -0.00120 0.00141 -0.00170
Mn4 0.00032 0.00124 0.00104

S5 moved by -0.00057 -0.00318 -0.01465; energy -36894.499861
O1 0.00589 0.00681 -0.02037
O2 -0.00193 -0.00091 0.00092
Si1 -0.00015 0.00596 0.00433
Si2 -0.00114 0.05429 -0.05597
Si3 -0.00006 -0.00072 0.00007
Si4 0.00239 0.00564 -0.00264
Si5 0.00088 -0.00108 0.00102
Si6 0.00003 0.00108 -0.00095
S1 -0.01345 0.00213 0.01611
S2 -0.00044 0.00196 0.00177
S3 -0.00039 -0.00128 0.00253
S4 -0.00039 -0.00047 -0.00122
S5 0.08300 -0.00851 0.15965
S6 -0.00556 -0.01120 0.00221
S7 0.00018 -0.00066 -0.00083
S8 -0.00085 -0.00103 0.00148
S9 -0.06729 -0.05404 -0.10304
S10 -0.00084 0.00003 -0.00088
S11 -0.00014 0.00043 0.00016
S12 0.00070 0.00084 -0.00047
S13 -0.00008 -0.00081 -0.00028
S14 0.00163 -0.00062 -0.00123
S15 -0.00045 0.00026 0.00047
S16 0.00076 -0.00131 -0.00073
S17 0.00120 -0.00106 -0.00238
S18 -0.00094 -0.00135 -0.00046
Mn1 0.00027 0.00222 -0.00060
Mn2 -0.00051 0.00122 0.00135
Mn3 -0.00091 0.00149 0.00153
Mn4 -0.00142 0.00068 -0.00151

S6 moved by 0.01500 0.00001 -0.00004; energy -36894.499870
O1 -0.00399 -0.00370 0.00222
O2 -0.00296 0.00013 -0.00063
Si1 0.00170 0.00299 -0.00152
Si2 0.11340 0.07229 0.05952
Si3 0.00181 0.00059 -0.00045
Si4 0.00749 0.00027 0.00128
Si5 0.00124 -0.00057 0.00100
Si6 -0.00258 0.00936 -0.00271
S1 -0.00087 0.00030 -0.00022
S2 0.01597 0.00147 0.00686
S3 0.00117 -0.00390 0.00320
S4 -0.00077 -0.00019 0.00023
S5 0.00477 0.00407 0.00238
S6 -0.15281 -0.07554 -0.05348
S7 0.00007 -0.00002 -0.00011
S8 0.00438 0.00216 -0.00258
S9 0.00045 0.00257 0.00027
S10 -0.00070 -0.00066 0.00085
S11 -0.00039 0.00012 0.00036
S12 -0.00058 -0.00145 0.00382
S13 0.00140 -0.00368 -0.00046
S14 0.00132 -0.00026 -0.00185
S15 -0.00018 0.00020 0.00050
S16 -0.00532 0.00357 0.00222
S17 0.00119 0.00026 -0.00131
S18 -0.00099 -0.00159 -0.00017
Mn1 -0.00130 0.00052 -0.00021
Mn2 -0.00109 0.00114 0.00050
Mn3 0.01805 -0.00458 -0.02178
Mn4 0.00009 -0.00588 0.00228

S6 moved by -0.01500 -0.00001 0.00004; energy -36894.499869
O1 0.00426 -0.00282 0.00107
O2 -0.00039 0.00024 0.00035
Si1 0.00154 0.00316 0.00094
Si2 -0.11735 -0.07598 -0.06335
Si3 -0.00428 -0.00014 -0.00084
Si4 -0.00347 0.00071 -0.00379
Si5 0.00125 -0.00158 0.00128
Si6 0.00166 -0.00831 0.00226
S1 -0.00148 -0.00093 0.00183
S2 -0.01633 0.00007 -0.00787
S3 -0.00037 0.00267 -0.00180
S4 0.00039 -0.00033 -0.00121
S5 -0.00483 -0.00624 -0.00515
S6 0.15548 0.08092 0.05684
S7 -0.00033 -0.00054 -0.00114
S8 -0.00435 -0.00247 0.00358
S9 0.00308 -0.00404 0.00073
S10 -0.00042 -0.00065 0.00041
S11 0.00012 0.00051 0.00031
S12 0.00193 0.00220 -0.00456
S13 -0.00076 0.00250 0.00033
S14 0.00086 -0.00048 -0.00082
S15 -0.00082 0.00027 0.00027
S16 0.00390 -0.00548 -0.00109
S17 0.00059 -0.00058 0.00222
S18 -0.00086 -0.00127 -0.00077
Mn1 0.00110 0.00201 -0.00069
Mn2 0.00108 0.00128 0.00101
Mn3 -0.02014 0.00773 0.02231
Mn4 -0.00108 0.00754 -0.00266

S6 moved by 0.00465 0.01426 -0.00004; energy -36894.499543
O1 0.00177 0.00218 0.02025
O2 -0.00374 0.00129 -0.00107
Si1 0.00492 0.00166 -0.00914
Si2 0.09016 0.08559 0.05214
Si3 0.00044 0.00010 -0.00136
Si4 0.00991 -0.00659 0.00470
Si5 0.00207 -0.00039 0.00091
Si6 0.00021 0.00965 -0.00038
S1 0.00075 0.00299 -0.00216
S2 0.00784 -0.00293 0.00305
S3 -0.00383 0.00467 -0.00421
S4 -0.00057 0.00070 0.00143
S5 0.01510 0.00870 0.00858
S6 -0.11979 -0.16868 -0.06824
S7 -0.00069 0.00075 0.00017
S8 0.00388 0.00256 -0.00302
S9 -0.00144 0.00753 -0.00145
S10 -0.00030 -0.00130 0.00170
S11 -0.00056 0.00067 0.00046
S12 -0.00078 -0.00169 -0.00020
S13 -0.00135 0.00072 -0.00079
S14 0.00079 0.00011 -0.00196
S15 -0.00048 0.00029 0.00005
S16 -0.00588 0.01429 0.00733
S17 0.00107 -0.00017 -0.00022
S18 -0.00105 -0.00185 0.00003
Mn1 0.00029 -0.00215 0.00067
Mn2 -0.00051 0.00054 0.00005
Mn3 -0.00007 0.00733 0.00321
Mn4 0.00177 0.03342 -0.01052

S6 moved by -0.00465 -0.01426 0.00004; energy -36894.499528
O1 -0.00161 -0.00878 -0.01727
O2 0.00037 -0.00093 0.00081
Si1 -0.00173 0.00451 0.00859
Si2 -0.09617 -0.08829 -0.05667
Si3 -0.00296 0.00032 0.00008
Si4 -0.00581 0.00760 -0.00723
Si5 0.00042 -0.00176 0.00136
Si6 -0.00111 -0.00847 -0.00009
S1 -0.00315 -0.00365 0.00378
S2 -0.00784 0.00462 -0.00383
S3 0.00456 -0.00592 0.00558
S4 0.00019 -0.00123 -0.00243
S5 -0.01547 -0.01109 -0.01146
S6 0.12438 0.17000 0.07423
S7 0.00044 -0.00130 -0.00143
S8 -0.00384 -0.00288 0.00402
S9 0.00492 -0.00917 0.00248
S10 -0.00082 -0.00001 -0.00045
S11 0.00029 -0.00003 0.00020
S12 0.00217 0.00246 -0.00060
S13 0.00203 -0.00197 0.00066
S14 0.00139 -0.00085 -0.00072
S15 -0.00052 0.00019 0.00072
S16 0.00447 -0.01592 -0.00601
S17 0.00072 -0.00015 0.00111
S18 -0.00080 -0.00102 -0.00096
Mn1 -0.00048 0.00465 -0.00156
Mn2 0.00051 0.00188 0.00147
Mn3 -0.00194 -0.00446 -0.00346
Mn4 -0.00264 -0.02837 0.00910

S6 moved by 0.00057 0.00318 0.01465; energy -36894.499779
O1 0.00621 0.01532 0.03207
O2 -0.00314 0.00059 0.00003
Si1 0.00689 0.00000 -0.01475
Si2 0.06984 0.05410 0.06869
Si3 0.00114 0.00284 -0.00500
Si4 0.00771 -0.00354 0.00265
Si5 0.00109 -0.00024 0.00046
Si6 -0.00142 0.00613 0.00450
S1 -0.00046 0.00120 -0.00095
S2 0.00765 -0.00008 -0.00031
S3 0.00330 -0.00550 0.00266
S4 -0.00021 0.00087 0.00445
S5 0.00302 0.00265 -0.00183
S6 -0.07424 -0.08952 -0.14788
S7 -0.00107 0.00042 0.00158
S8 0.00011 -0.00138 -0.00021
S9 0.00039 -0.00002 -0.00060
S10 -0.00001 -0.00136 0.00206
S11 -0.00023 0.00014 0.00099
S12 0.00420 -0.00413 0.01395
S13 -0.00222 0.00115 -0.00265
S14 0.00032 0.00002 -0.00236
S15 -0.00030 -0.00005 0.00157
S16 -0.00413 0.01159 0.00377
S17 -0.00067 -0.00133 0.00375
S18 -0.00095 -0.00187 0.00041
Mn1 -0.00081 0.00135 -0.00250
Mn2 -0.00080 0.00098 -0.00201
Mn3 -0.02188 0.01479 0.03154
Mn4 0.00063 -0.00514 0.00596

S6 moved by -0.00057 -0.00318 -0.01465; energy -36894.499778
O1 -0.00625 -0.02240 -0.02951
O2 -0.00021 -0.00023 -0.00032
Si1 -0.00374 0.00615 0.01426
Si2 -0.07427 -0.05635 -0.07003
Si3 -0.00362 -0.00237 0.00371
Si4 -0.00363 0.00451 -0.00513
Si5 0.00139 -0.00190 0.00184
Si6 0.00058 -0.00502 -0.00490
S1 -0.00190 -0.00182 0.00255
S2 -0.00775 0.00173 -0.00044
S3 -0.00255 0.00430 -0.00126
S4 -0.00017 -0.00142 -0.00544
S5 -0.00305 -0.00468 -0.00089
S6 0.07892 0.09283 0.14707
S7 0.00083 -0.00097 -0.00282
S8 -0.00017 0.00099 0.00130
S9 0.00313 -0.00140 0.00161
S10 -0.00112 0.00006 -0.00081
S11 -0.00004 0.00047 -0.00032
S12 -0.00269 0.00478 -0.01434
S13 0.00287 -0.00237 0.00248
S14 0.00186 -0.00077 -0.00032
S15 -0.00070 0.00052 -0.00078
S16 0.00273 -0.01324 -0.00257
S17 0.00244 0.00100 -0.00282
S18 -0.00090 -0.00099 -0.00135
Mn1 0.00063 0.00121 0.00157
Mn2 0.00079 0.00144 0.00352
Mn3 0.01828 -0.01094 -0.02962
Mn4 -0.00172 0.00685 -0.00621

S7 moved by 0.01500 0.00001 -0.00004; energy -36894.499284
O1 0.01664 -0.01279 -0.01433
O2 -0.00241 -0.00025 -0.00084
Si1 0.16722 -0.03706 0.01131
Si2 -0.00229 0.00249 0.00959
Si3 -0.00009 0.00044 -0.01170
Si4 0.00202 0.00136 -0.00148
Si5 0.00657 -0.00052 0.00338
Si6 0.00144 0.00127 -0.00041
S1 -0.00087 -0.00060 0.00078
S2 0.00147 -0.00006 -0.00079
S3 0.00032 -0.00251 0.00214
S4 0.02204 0.00592 0.01167
S5 0.00031 -0.00066 -0.00178
S6 -0.00044 -0.00036 -0.00084
S7 -0.22990 0.03559 -0.00607
S8 -0.00044 -0.00006 0.00046
S9 0.00144 -0.00087 0.00087
S10 0.00564 -0.00164 0.00177
S11 -0.00138 0.00121 0.00118
S12 -0.00071 0.00007 0.00153
S13 0.00015 -0.00073 0.00001
S14 0.00206 -0.00035 -0.00244
S15 -0.00475 -0.00366 -0.00278
S16 -0.00049 -0.00128 0.00082
S17 0.00406 -0.00122 0.00061
S18 -0.00105 -0.00330 0.00043
Mn1 0.01319 0.01652 -0.00326
Mn2 0.00263 0.00094 0.00036
Mn3 -0.00138 0.00095 0.00020
Mn4 -0.00100 0.00117 -0.00039

S7 moved by -0.01500 -0.00001 0.00004; energy -36894.499220
O1 -0.01688 0.00648 0.01787
O2 -0.00092 0.00062 0.00055
Si1 -0.17652 0.04769 -0.01275
Si2 0.00198 -0.00168 -0.00957
Si3 -0.00246 0.00002 0.01053
Si4 0.00204 -0.00041 -0.00103
Si5 -0.00417 -0.00165 -0.00112
Si6 -0.00227 -0.00017 0.00000
S1 -0.00150 -0.00001 0.00080
S2 -0.00152 0.00170 0.00000
S3 0.00040 0.00133 -0.00079
S4 -0.02295 -0.00671 -0.01290
S5 -0.00034 -0.00138 -0.00095
S6 -0.00084 0.00097 0.00085
S7 0.24316 -0.04076 0.00539
S8 0.00044 -0.00028 0.00058
S9 0.00212 -0.00054 0.00014
S10 -0.00685 0.00047 -0.00057
S11 0.00113 -0.00060 -0.00052
S12 0.00221 0.00068 -0.00218
S13 0.00049 -0.00048 -0.00017
S14 0.00018 -0.00035 -0.00027
S15 0.00376 0.00427 0.00366
S16 -0.00089 -0.00051 0.00035
S17 -0.00227 0.00090 0.00026
S18 -0.00080 0.00045 -0.00136
Mn1 -0.01330 -0.01425 0.00240
Mn2 -0.00263 0.00153 0.00127
Mn3 -0.00073 0.00193 -0.00037
Mn4 -0.00009 0.00074 -0.00008

S7 moved by 0.00465 0.01426 -0.00004; energy -36894.500394
O1 -0.00742 -0.00556 0.00772
O2 -0.00126 0.00159 0.00076
Si1 0.02856 0.02311 -0.00212
Si2 0.00056 -0.00038 -0.00402
Si3 0.00008 -0.00019 -0.00762
Si4 0.00238 -0.00006 -0.00094
Si5 -0.00326 -0.00756 -0.00109
Si6 -0.00062 -0.00161 0.00141
S1 -0.00171 -0.00009 -0.00016
S2 0.00053 0.00256 0.00048
S3 -0.00036 0.00190 -0.00117
S4 0.01581 0.00075 0.00771
S5 -0.00032 -0.00153 -0.00097
S6 -0.00033 0.00103 0.00020
S7 -0.03732 -0.07556 -0.02211
S8 0.00047 0.00128 -0.00060
S9 0.00205 -0.00034 0.00045
S10 -0.01193 -0.00126 0.00144
S11 0.00010 0.00193 0.00122
S12 -0.00041 -0.00094 0.00034
S13 0.00029 -0.00046 -0.00059
S14 0.00354 0.00120 -0.00360
S15 0.00149 0.01066 0.00852
S16 -0.00070 -0.00073 0.00027
S17 0.00175 -0.00106 0.00155
S18 -0.00110 0.00332 -0.00274
Mn1 0.01353 0.03399 -0.00352
Mn2 -0.00279 0.01124 0.01789
Mn3 -0.00104 0.00182 0.00049
Mn4 -0.00057 0.00094 0.00083

S7 moved by -0.00465 -0.01426 0.00004; energy -36894.500389
O1 0.00770 -0.00107 -0.00458
O2 -0.00210 -0.00123 -0.00106
Si1 -0.02422 -0.01709 0.00179
Si2 -0.00088 0.00120 0.00417
Si3 -0.00259 0.00064 0.00632
Si4 0.00168 0.00104 -0.00157
Si5 0.00579 0.00540 0.00338
Si6 -0.00022 0.00275 -0.00185
S1 -0.00065 -0.00054 0.00176
S2 -0.00054 -0.00095 -0.00127
S3 0.00111 -0.00312 0.00254
S4 -0.01633 -0.00127 -0.00875
S5 0.00030 -0.00049 -0.00177
S6 -0.00095 -0.00044 -0.00020
S7 0.03682 0.07802 0.02027
S8 -0.00047 -0.00164 0.00164
S9 0.00147 -0.00107 0.00054
S10 0.01082 -0.00005 -0.00018
S11 -0.00037 -0.00130 -0.00055
S12 0.00187 0.00168 -0.00097
S13 0.00035 -0.00076 0.00044
S14 -0.00133 -0.00192 0.00088
S15 -0.00246 -0.01033 -0.00783
S16 -0.00067 -0.00107 0.00091
S17 0.00003 0.00073 -0.00063
S18 -0.00076 -0.00616 0.00178
Mn1 -0.01474 -0.03443 0.00304
Mn2 0.00290 -0.00860 -0.01624
Mn3 -0.00107 0.00108 -0.00067
Mn4 -0.00051 0.00097 -0.00131

S7 moved by 0.00057 0.00318 0.01465; energy -36894.500192
O1 -0.02420 0.00669 0.01490
O2 -0.00263 0.00089 0.00352
Si1 0.02585 -0.00055 0.02765
Si2 0.00086 -0.00196 -0.00937
Si3 -0.00336 -0.00179 0.00268
Si4 0.00314 0.00146 -0.00429
Si5 -0.00128 -0.00194 -0.00277
Si6 -0.00046 -0.00109 -0.00104
S1 -0.00082 -0.00218 0.00383
S2 -0.00028 0.00310 0.00129
S3 0.00072 -0.00133 0.00109
S4 0.00657 0.00038 -0.00532
S5 0.00003 -0.00132 -0.00103
S6 -0.00007 0.00114 0.00210
S7 -0.00792 -0.03803 -0.10389
S8 -0.00034 -0.00068 0.00067
S9 0.00131 -0.00085 0.00161
S10 0.00054 -0.00003 -0.00160
S11 0.00037 0.00076 0.00013
S12 0.00483 0.00118 0.00382
S13 0.00067 -0.00044 0.00095
S14 0.00294 -0.00193 -0.00086
S15 0.00123 0.00772 0.00427
S16 -0.00051 -0.00177 0.00173
S17 0.00022 0.00005 0.00081
S18 -0.00142 -0.00106 -0.00058
Mn1 0.00168 0.01025 0.00523
Mn2 -0.00576 0.01874 0.05846
Mn3 -0.00143 0.00378 -0.00302
Mn4 -0.00050 0.00078 -0.00095

S7 moved by -0.00057 -0.00318 -0.01465; energy -36894.500195
O1 0.02420 -0.01319 -0.01169
O2 -0.00072 -0.00053 -0.00380
Si1 -0.02153 0.00647 -0.02801
Si2 -0.00119 0.00279 0.00951
Si3 0.00090 0.00224 -0.00407
Si4 0.00093 -0.00048 0.00178
Si5 0.00379 -0.00020 0.00506
Si6 -0.00037 0.00222 0.00061
S1 -0.00154 0.00151 -0.00213
S2 0.00027 -0.00146 -0.00207
S3 0.00003 0.00013 0.00028
S4 -0.00683 -0.00090 0.00448
S5 -0.00005 -0.00070 -0.00172
S6 -0.00121 -0.00055 -0.00211
S7 0.00557 0.03885 0.10603
S8 0.00033 0.00031 0.00038
S9 0.00220 -0.00057 -0.00061
S10 -0.00163 -0.00127 0.00288
S11 -0.00065 -0.00013 0.00054
S12 -0.00342 -0.00046 -0.00454
S13 -0.00002 -0.00078 -0.00110
S14 -0.00077 0.00118 -0.00181
S15 -0.00222 -0.00732 -0.00353
S16 -0.00087 -0.00003 -0.00055
S17 0.00155 -0.00039 0.00014
S18 -0.00042 -0.00181 -0.00035
Mn1 -0.00171 -0.00748 -0.00613
Mn2 0.00659 -0.01768 -0.06075
Mn3 -0.00067 -0.00091 0.00284
Mn4 -0.00058 0.00113 0.00047

S8 moved by 0.01500 0.00001 -0.00004; energy -36894.499234
O1 0.00020 -0.00351 0.00262
O2 -0.00105 0.00038 -0.00132
Si1 0.00323 0.00340 -0.00064
Si2 -0.00542 0.00158 -0.00275
Si3 -0.00144 -0.00041 -0.00133
Si4 -0.00145 -0.00161 -0.00126
Si5 0.00281 -0.00066 0.00235
Si6 0.13405 -0.04821 0.06295
S1 0.00072 -0.00193 0.00022
S2 0.00434 -0.00513 0.00294
S3 0.04442 -0.00428 0.00730
S4 -0.00132 -0.00159 0.00123
S5 0.00154 -0.00189 -0.00037
S6 0.00370 0.00291 -0.00059
S7 -0.00057 0.00035 -0.00108
S8 -0.24003 0.04439 -0.02685
S9 0.00481 -0.00240 -0.00077
S10 -0.00044 -0.00162 0.00052
S11 -0.00051 0.00032 0.00040
S12 0.00030 0.00051 -0.00051
S13 0.00293 -0.00185 0.00709
S14 0.00136 0.00016 -0.00096
S15 -0.00036 0.00027 -0.00117
S16 0.00108 -0.00095 0.00006
S17 0.00141 -0.00018 0.00055
S18 -0.00079 -0.00171 -0.00056
Mn1 0.02740 0.01996 -0.01754
Mn2 -0.00005 0.00059 0.00144
Mn3 -0.00270 0.00183 0.00092
Mn4 0.02180 0.00124 -0.03287

S8 moved by -0.01500 -0.00001 0.00004; energy -36894.499267
O1 0.00004 -0.00308 0.00055
O2 -0.00231 -0.00001 0.00106
Si1 -0.00004 0.00278 0.00009
Si2 0.00520 -0.00072 0.00289
Si3 -0.00103 0.00088 -0.00001
Si4 0.00556 0.00260 -0.00128
Si5 -0.00033 -0.00148 -0.00010
Si6 -0.12810 0.04543 -0.05836
S1 -0.00313 0.00134 0.00142
S2 -0.00452 0.00675 -0.00373
S3 -0.04290 0.00301 -0.00586
S4 0.00100 0.00101 -0.00216
S5 -0.00157 -0.00011 -0.00239
S6 -0.00504 -0.00237 0.00061
S7 0.00031 -0.00093 -0.00015
S8 0.23340 -0.04160 0.02188
S9 -0.00135 0.00098 0.00177
S10 -0.00068 0.00030 0.00073
S11 0.00024 0.00030 0.00028
S12 0.00114 0.00021 -0.00014
S13 -0.00238 0.00060 -0.00726
S14 0.00083 -0.00091 -0.00172
S15 -0.00065 0.00020 0.00199
S16 -0.00250 -0.00085 0.00113
S17 0.00035 -0.00016 0.00038
S18 -0.00107 -0.00116 -0.00038
Mn1 -0.02672 -0.01645 0.01570
Mn2 0.00004 0.00184 0.00005
Mn3 0.00062 0.00104 -0.00112
Mn4 -0.02444 0.00054 0.03415

S8 moved by 0.00465 0.01426 -0.00004; energy -36894.500530
O1 -0.00221 -0.00123 0.00591
O2 -0.00123 -0.00088 -0.00210
Si1 0.00253 0.00005 -0.00279
Si2 0.00677 -0.00223 -0.00435
Si3 -0.00185 0.00053 0.00165
Si4 0.00154 0.00292 -0.00182
Si5 0.00198 0.00012 0.00335
Si6 -0.00194 0.02580 -0.01143
S1 -0.00068 -0.00037 0.00094
S2 -0.01632 0.00988 -0.00408
S3 0.01677 -0.00732 0.00383
S4 -0.00244 0.00312 -0.00485
S5 -0.00147 0.00344 -0.00119
S6 0.00289 0.00311 -0.00184
S7 -0.00016 0.00136 -0.00157
S8 -0.03275 -0.05877 0.05098
S9 -0.00056 -0.00034 0.00088
S10 -0.00089 -0.00020 0.00089
S11 -0.00023 0.00014 -0.00009
S12 0.00059 0.00086 -0.00123
S13 -0.00060 -0.00520 0.00143
S14 0.00136 -0.00018 -0.00207
S15 -0.00027 0.00003 -0.00115
S16 -0.00060 -0.00137 0.00023
S17 0.00102 0.00024 -0.00081
S18 -0.00087 -0.00176 -0.00039
Mn1 0.02532 0.02395 -0.01838
Mn2 0.00006 0.00070 0.00186
Mn3 -0.00166 0.00135 0.00214
Mn4 0.00590 0.00225 -0.01393

S8 moved by -0.00465 -0.01426 0.00004; energy -36894.500543
O1 0.00245 -0.00533 -0.00270
O2 -0.00211 0.00122 0.00178
Si1 0.00070 0.00608 0.00223
Si2 -0.00705 0.00301 0.00446
Si3 -0.00062 -0.00007 -0.00296
Si4 0.00255 -0.00188 -0.00069
Si5 0.00051 -0.00225 -0.00102
Si6 0.00045 -0.02406 0.01055
S1 -0.00170 -0.00026 0.00069
S2 0.01641 -0.00837 0.00333
S3 -0.01602 0.00607 -0.00247
S4 0.00204 -0.00361 0.00384
S5 0.00145 -0.00545 -0.00154
S6 -0.00422 -0.00254 0.00188
S7 -0.00009 -0.00189 0.00031
S8 0.03194 0.05688 -0.04815
S9 0.00406 -0.00110 0.00013
S10 -0.00024 -0.00111 0.00036
S11 -0.00004 0.00048 0.00075
S12 0.00085 -0.00012 0.00056
S13 0.00113 0.00398 -0.00169
S14 0.00082 -0.00057 -0.00062
S15 -0.00072 0.00044 0.00192
S16 -0.00079 -0.00044 0.00094
S17 0.00075 -0.00057 0.00172
S18 -0.00099 -0.00110 -0.00055
Mn1 -0.02413 -0.02057 0.01619
Mn2 -0.00007 0.00172 -0.00034
Mn3 -0.00042 0.00150 -0.00231
Mn4 -0.00691 -0.00011 0.01340

S8 moved by 0.00057 0.00318 0.01465; energy -36894.500302
O1 0.00148 -0.00437 -0.00226
O2 -0.00284 0.00246 0.00453
Si1 0.00136 0.00494 0.00246
Si2 -0.00048 0.00022 0.00346
Si3 -0.00122 -0.00002 -0.00418
Si4 -0.00025 -0.00846 -0.00243
Si5 0.00084 -0.00223 -0.00408
Si6 0.05772 -0.02608 0.05887
S1 -0.00071 0.00086 -0.00036
S2 0.00137 0.00090 -0.00264
S3 -0.00591 -0.00083 -0.00773
S4 0.00180 -0.00407 0.00399
S5 -0.00058 -0.00072 -0.00215
S6 -0.00299 -0.00179 -0.00048
S7 -0.00018 -0.00107 -0.00042
S8 -0.02425 0.04468 -0.10806
S9 -0.00063 0.00207 0.00220
S10 -0.00039 -0.00078 0.00042
S11 0.00008 0.00034 0.00117
S12 0.00088 -0.00036 0.00103
S13 0.01512 -0.00162 0.01531
S14 0.00016 -0.00085 -0.00125
S15 -0.00170 0.00023 0.00345
S16 0.00087 0.00031 0.00071
S17 0.00089 -0.00131 0.00291
S18 -0.00063 -0.00155 0.00024
Mn1 -0.00796 -0.00580 0.00694
Mn2 0.00008 0.00199 -0.00071
Mn3 -0.00349 0.00519 -0.00322
Mn4 -0.02844 -0.00231 0.03229

S8 moved by -0.00057 -0.00318 -0.01465; energy -36894.500291
O1 -0.00125 -0.00220 0.00550
O2 -0.00051 -0.00209 -0.00484
Si1 0.00184 0.00120 -0.00307
Si2 0.00019 0.00060 -0.00340
Si3 -0.00126 0.00049 0.00288
Si4 0.00429 0.00935 -0.00002
Si5 0.00166 0.00009 0.00640
Si6 -0.05702 0.02607 -0.05933
S1 -0.00164 -0.00150 0.00196
S2 -0.00146 0.00074 0.00180
S3 0.00650 -0.00034 0.00913
S4 -0.00218 0.00358 -0.00499
S5 0.00054 -0.00130 -0.00059
S6 0.00171 0.00239 0.00045
S7 -0.00008 0.00051 -0.00081
S8 0.02377 -0.04391 0.10828
S9 0.00414 -0.00347 -0.00124
S10 -0.00072 -0.00054 0.00083
S11 -0.00035 0.00029 -0.00051
S12 0.00056 0.00110 -0.00170
S13 -0.01420 0.00035 -0.01512
S14 0.00203 0.00011 -0.00143
S15 0.00073 0.00025 -0.00271
S16 -0.00224 -0.00209 0.00045
S17 0.00089 0.00097 -0.00200
S18 -0.00122 -0.00131 -0.00117
Mn1 0.00796 0.00852 -0.00789
Mn2 -0.00009 0.00042 0.00221
Mn3 0.00136 -0.00229 0.00307
Mn4 0.02604 0.00399 -0.03213

S9 moved by 0.01500 0.00001 -0.00004; energy -36894.499437
O1 -0.00177 -0.00558 0.01094
O2 -0.00420 -0.00169 0.00480
Si1 0.00403 0.00220 -0.00476
Si2 0.00663 0.02856 -0.00981
Si3 0.00017 -0.00002 -0.00031
Si4 0.01046 0.02027 -0.02479
Si5 0.00271 -0.00111 -0.00152
Si6 0.00333 0.00530 0.00108
S1 0.11103 -0.03411 -0.04759
S2 0.00031 -0.00585 0.00059
S3 0.00415 0.00211 0.00233
S4 -0.00054 -0.00014 -0.00088
S5 0.07715 0.02974 0.05936
S6 -0.00191 -0.00249 -0.00073
S7 -0.00049 0.00014 -0.00115
S8 0.00309 -0.00364 -0.00133
S9 -0.21261 -0.02717 0.00390
S10 -0.00055 -0.00125 0.00156
S11 -0.00088 0.00077 0.00046
S12 0.00027 0.00012 -0.00034
S13 -0.00066 -0.00291 0.00053
S14 0.00083 -0.00022 -0.00151
S15 -0.00059 0.00039 0.00065
S16 0.00070 -0.00614 0.00525
S17 0.00123 -0.00079 -0.00085
S18 -0.00099 -0.00176 0.00000
Mn1 0.00212 0.00146 0.00139
Mn2 -0.00072 0.00099 0.00099
Mn3 -0.00036 0.00405 0.00040
Mn4 -0.00197 -0.00124 0.00137

S9 moved by -0.01500 -0.00001 0.00004; energy -36894.499355
O1 0.00203 -0.00098 -0.00773
O2 0.00084 0.00204 -0.00485
Si1 -0.00083 0.00395 0.00419
Si2 -0.00678 -0.02766 0.01009
Si3 -0.00263 0.00046 -0.00101
Si4 -0.00681 -0.01923 0.02240
Si5 -0.00021 -0.00102 0.00374
Si6 -0.00414 -0.00419 -0.00144
S1 -0.12312 0.03538 0.05418
S2 -0.00037 0.00738 -0.00139
S3 -0.00342 -0.00337 -0.00099
S4 0.00016 -0.00039 -0.00010
S5 -0.07299 -0.02863 -0.05833
S6 0.00071 0.00333 0.00071
S7 0.00020 -0.00069 -0.00008
S8 -0.00306 0.00324 0.00230
S9 0.22185 0.02059 -0.01195
S10 -0.00058 -0.00006 -0.00030
S11 0.00060 -0.00014 0.00022
S12 0.00116 0.00062 -0.00031
S13 0.00127 0.00158 -0.00072
S14 0.00134 -0.00053 -0.00117
S15 -0.00041 0.00009 0.00015
S16 -0.00203 0.00444 -0.00419
S17 0.00054 0.00045 0.00175
S18 -0.00086 -0.00111 -0.00093
Mn1 -0.00230 0.00106 -0.00236
Mn2 0.00070 0.00143 0.00051
Mn3 -0.00173 -0.00119 -0.00061
Mn4 0.00084 0.00312 -0.00177

S9 moved by 0.00465 0.01426 -0.00004; energy -36894.499919
O1 -0.00032 -0.00544 0.00710
O2 -0.00176 -0.00068 0.00040
Si1 0.00302 0.00271 -0.00292
Si2 0.00898 0.02448 0.00522
Si3 -0.00066 0.00037 -0.00064
Si4 0.00786 0.00336 -0.01332
Si5 0.00208 -0.00096 0.00084
Si6 0.00396 0.00240 -0.00182
S1 -0.00096 0.01791 0.00492
S2 -0.00099 -0.00047 -0.00057
S3 0.00423 0.00363 0.00686
S4 -0.00053 -0.00014 0.00001
S5 0.06618 0.05232 0.05803
S6 0.00214 0.00684 -0.00129
S7 -0.00039 0.00026 -0.00100
S8 -0.00068 -0.00031 0.00252
S9 -0.09075 -0.12593 -0.05076
S10 -0.00058 -0.00093 0.00115
S11 -0.00051 0.00054 0.00032
S12 0.00025 0.00025 -0.00015
S13 -0.00013 0.00010 0.00190
S14 0.00088 -0.00014 -0.00102
S15 -0.00070 0.00010 0.00000
S16 0.00429 0.00378 -0.00750
S17 0.00090 -0.00051 -0.00004
S18 -0.00080 -0.00173 -0.00066
Mn1 0.00135 0.00026 0.00148
Mn2 -0.00035 0.00104 0.00089
Mn3 -0.00088 0.00014 -0.00179
Mn4 -0.00514 0.01674 -0.00814

S9 moved by -0.00465 -0.01426 0.00004; energy -36894.499933
O1 0.00061 -0.00108 -0.00389
O2 -0.00161 0.00099 -0.00054
Si1 0.00019 0.00342 0.00235
Si2 -0.00915 -0.02359 -0.00478
Si3 -0.00181 0.00010 -0.00069
Si4 -0.00383 -0.00197 0.01067
Si5 0.00042 -0.00118 0.00137
Si6 -0.00494 -0.00142 0.00168
S1 -0.00114 -0.01906 -0.00338
S2 0.00095 0.00238 -0.00030
S3 -0.00342 -0.00480 -0.00572
S4 0.00016 -0.00038 -0.00097
S5 -0.06212 -0.05276 -0.05737
S6 -0.00331 -0.00601 0.00124
S7 0.00014 -0.00082 -0.00023
S8 0.00060 0.00002 -0.00147
S9 0.08942 0.12393 0.04761
S10 -0.00053 -0.00037 0.00011
S11 0.00023 0.00009 0.00035
S12 0.00119 0.00048 -0.00051
S13 0.00080 -0.00128 -0.00212
S14 0.00129 -0.00061 -0.00166
S15 -0.00030 0.00037 0.00080
S16 -0.00563 -0.00570 0.00891
S17 0.00086 0.00017 0.00096
S18 -0.00106 -0.00113 -0.00026
Mn1 -0.00155 0.00235 -0.00243
Mn2 0.00034 0.00138 0.00060
Mn3 -0.00119 0.00275 0.00161
Mn4 0.00434 -0.01628 0.00808

S9 moved by 0.00057 0.00318 0.01465; energy -36894.499590
O1 -0.00173 -0.00471 0.00733
O2 -0.00305 -0.00205 0.00685
Si1 0.00181 0.00146 -0.00314
Si2 0.00181 0.01626 -0.00840
Si3 -0.00075 -0.00008 0.00035
Si4 -0.00855 0.00222 0.00877
Si5 0.00162 -0.00122 0.00011
Si6 0.00222 0.00318 -0.00090
S1 -0.06223 0.01517 0.05520
S2 -0.00043 -0.00472 0.00000
S3 0.00285 0.00330 0.00542
S4 -0.00068 -0.00024 0.00071
S5 0.07902 0.05350 0.10166
S6 -0.00020 -0.00007 -0.00094
S7 0.00017 -0.00033 0.00043
S8 -0.00146 0.00067 0.00262
S9 -0.00563 -0.08297 -0.17887
S10 -0.00052 -0.00057 0.00107
S11 -0.00026 0.00033 0.00075
S12 0.00070 0.00074 -0.00068
S13 -0.00059 -0.00059 -0.00067
S14 0.00109 -0.00047 -0.00153
S15 -0.00049 0.00033 0.00051
S16 -0.00229 -0.00261 0.00483
S17 0.00036 0.00012 -0.00018
S18 -0.00104 -0.00163 -0.00005
Mn1 0.00095 0.00146 -0.00101
Mn2 -0.00011 0.00110 0.00097
Mn3 -0.00108 0.00095 0.00105
Mn4 -0.00150 0.00145 -0.00224

S9 moved by -0.00057 -0.00318 -0.01465; energy -36894.499598
O1 0.00199 -0.00190 -0.00416
O2 -0.00030 0.00239 -0.00699
Si1 0.00141 0.00472 0.00259
Si2 -0.00205 -0.01542 0.00850
Si3 -0.00172 0.00053 -0.00171
Si4 0.01237 -0.00115 -0.01136
Si5 0.00089 -0.00092 0.00215
Si6 -0.00311 -0.00205 0.00053
S1 0.05794 -0.01553 -0.05331
S2 0.00040 0.00628 -0.00080
S3 -0.00210 -0.00456 -0.00411
S4 0.00033 -0.00029 -0.00172
S5 -0.07424 -0.05231 -0.10143
S6 -0.00104 0.00077 0.00094
S7 -0.00046 -0.00022 -0.00169
S8 0.00150 -0.00105 -0.00157
S9 0.00643 0.07798 0.17663
S10 -0.00061 -0.00075 0.00019
S11 -0.00002 0.00029 -0.00008
S12 0.00074 -0.00001 0.00004
S13 0.00122 -0.00068 0.00050
S14 0.00109 -0.00027 -0.00115
S15 -0.00051 0.00015 0.00028
S16 0.00089 0.00067 -0.00356
S17 0.00141 -0.00046 0.00110
S18 -0.00082 -0.00124 -0.00088
Mn1 -0.00114 0.00106 0.00009
Mn2 0.00009 0.00132 0.00053
Mn3 -0.00101 0.00195 -0.00123
Mn4 0.00042 0.00068 0.00172

S10 moved by 0.01500 0.00001 -0.00004; energy -36894.499655
O1 -0.00474 -0.00350 0.00265
O2 -0.00194 -0.00132 0.00152
Si1 0.01827 0.00998 0.00172
Si2 0.00129 -0.00031 -0.00246
Si3 0.00066 0.00279 -0.00080
Si4 0.00264 0.00116 -0.00331
Si5 0.00251 0.00880 0.00052
Si6 0.00027 0.00136 -0.00136
S1 -0.00119 -0.00062 0.00121
S2 -0.00081 0.00094 -0.00160
S3 0.00014 -0.00093 0.00187
S4 0.00151 0.00326 -0.00237
S5 -0.00011 -0.00105 -0.00108
S6 -0.00078 0.00062 0.00050
S7 0.00626 -0.01440 0.00336
S8 0.00011 -0.00056 0.00078
S9 0.00177 -0.00074 0.00055
S10 -0.18002 0.00902 0.03015
S11 -0.00023 -0.00166 0.00006
S12 -0.00043 -0.00224 -0.00198
S13 0.00020 -0.00052 0.00071
S14 0.13530 -0.00956 -0.06027
S15 -0.00158 -0.00160 -0.00150
S16 -0.00128 -0.00107 0.00162
S17 0.00088 0.00014 0.00011
S18 0.02112 -0.00392 0.02816
Mn1 0.00182 0.00375 -0.00023
Mn2 -0.00115 0.00133 0.00334
Mn3 0.00033 0.00022 -0.00075
Mn4 -0.00083 0.00061 -0.00107

S10 moved by -0.01500 -0.00001 0.00004; energy -36894.499611
O1 0.00499 -0.00298 0.00043
O2 -0.00142 0.00163 -0.00178
Si1 -0.01515 -0.00324 -0.00301
Si2 -0.00160 0.00116 0.00260
Si3 -0.00310 -0.00232 -0.00050
Si4 0.00144 -0.00021 0.00078
Si5 -0.00003 -0.01086 0.00183
Si6 -0.00112 -0.00020 0.00091
S1 -0.00118 -0.00001 0.00041
S2 0.00078 0.00066 0.00076
S3 0.00060 -0.00031 -0.00052
S4 -0.00199 -0.00389 0.00141
S5 0.00009 -0.00097 -0.00167
S6 -0.00050 -0.00002 -0.00050
S7 -0.00627 0.01361 -0.00445
S8 -0.00012 0.00020 0.00029
S9 0.00174 -0.00068 0.00044
S10 0.19110 -0.01184 -0.03097
S11 -0.00005 0.00225 0.00061
S12 0.00182 0.00298 0.00131
S13 0.00044 -0.00070 -0.00085
S14 -0.14456 0.01012 0.06054
S15 0.00055 0.00207 0.00228
S16 -0.00010 -0.00073 -0.00043
S17 0.00089 -0.00047 0.00081
S18 -0.02372 0.00091 -0.02934
Mn1 -0.00198 -0.00121 -0.00069
Mn2 0.00112 0.00110 -0.00181
Mn3 -0.00241 0.00265 0.00055
Mn4 -0.00024 0.00129 0.00058

S10 moved by 0.00465 0.01426 -0.00004; energy -36894.499840
O1 0.00103 -0.00373 -0.00974
O2 -0.00189 0.00040 0.00073
Si1 0.00380 0.12237 -0.07387
Si2 -0.00169 0.00254 0.00324
Si3 -0.00154 -0.00079 -0.00766
Si4 0.00283 -0.00059 -0.00134
Si5 -0.00106 -0.00468 0.00168
Si6 0.00062 0.00189 -0.00107
S1 -0.00105 0.00007 0.00064
S2 0.00013 0.00012 -0.00067
S3 -0.00040 -0.00004 0.00182
S4 0.00185 0.01576 -0.00417
S5 0.00036 -0.00059 -0.00207
S6 -0.00069 -0.00025 -0.00040
S7 0.00080 -0.00488 0.00127
S8 -0.00088 0.00045 0.00036
S9 0.00119 -0.00081 0.00064
S10 -0.04852 -0.14858 0.10348
S11 -0.00086 0.00398 0.00129
S12 -0.00084 0.00117 0.00239
S13 0.00015 -0.00089 -0.00013
S14 0.04554 0.01032 -0.01946
S15 -0.00076 0.00141 0.00034
S16 -0.00087 -0.00063 -0.00033
S17 0.00107 -0.00072 0.00161
S18 0.00159 0.00046 -0.00095
Mn1 0.00245 0.00005 0.00109
Mn2 -0.00027 0.00210 0.00071
Mn3 -0.00132 0.00297 0.00095
Mn4 -0.00079 0.00111 -0.00038

S10 moved by -0.00465 -0.01426 0.00004; energy -36894.499843
O1 -0.00075 -0.00281 0.01300
O2 -0.00147 -0.00004 -0.00100
Si1 0.00074 -0.12113 0.07817
Si2 0.00137 -0.00171 -0.00312
Si3 -0.00095 0.00125 0.00645
Si4 0.00125 0.00154 -0.00117
Si5 0.00357 0.00261 0.00058
Si6 -0.00144 -0.00073 0.00062
S1 -0.00132 -0.00069 0.00097
S2 -0.00016 0.00149 -0.00014
S3 0.00112 -0.00116 -0.00042
S4 -0.00231 -0.01685 0.00331
S5 -0.00038 -0.00143 -0.00069
S6 -0.00059 0.00085 0.00040
S7 -0.00108 0.00436 -0.00257
S8 0.00087 -0.00082 0.00070
S9 0.00232 -0.00061 0.00035
S10 0.04599 0.15210 -0.10740
S11 0.00061 -0.00338 -0.00065
S12 0.00230 -0.00044 -0.00307
S13 0.00049 -0.00033 -0.00001
S14 -0.04330 -0.01056 0.01679
S15 -0.00026 -0.00091 0.00042
S16 -0.00052 -0.00116 0.00149
S17 0.00070 0.00040 -0.00070
S18 -0.00333 -0.00333 0.00019
Mn1 -0.00266 0.00246 -0.00200
Mn2 0.00027 0.00031 0.00079
Mn3 -0.00077 -0.00008 -0.00116
Mn4 -0.00030 0.00080 -0.00011

S10 moved by 0.00057 0.00318 0.01465; energy -36894.500381
O1 -0.00556 -0.01728 0.02969
O2 -0.00192 0.00112 0.00119
Si1 0.00319 -0.04670 0.05301
Si2 0.00274 -0.00388 -0.00845
Si3 -0.00207 -0.00016 0.00002
Si4 0.00194 0.00039 -0.00203
Si5 0.00232 -0.00063 -0.00072
Si6 -0.00037 -0.00045 -0.00044
S1 -0.00146 -0.00047 0.00099
S2 -0.00039 0.00168 0.00009
S3 -0.00051 0.00054 0.00118
S4 0.00003 0.00241 -0.00396
S5 -0.00081 -0.00202 0.00025
S6 -0.00043 0.00120 0.00109
S7 0.00103 -0.00044 -0.00267
S8 -0.00031 0.00028 0.00021
S9 0.00254 -0.00049 0.00088
S10 0.02377 0.06486 -0.10324
S11 -0.00016 -0.00100 0.00001
S12 -0.00109 0.00399 0.00239
S13 0.00041 -0.00062 -0.00003
S14 -0.03566 -0.00134 0.03631
S15 -0.00037 -0.00041 0.00027
S16 -0.00071 -0.00119 0.00182
S17 0.00101 -0.00054 0.00071
S18 0.01435 -0.00397 -0.00795
Mn1 0.00000 0.00103 0.00073
Mn2 0.00027 0.00170 0.00166
Mn3 -0.00126 0.00166 -0.00261
Mn4 -0.00053 0.00074 -0.00036

S10 moved by -0.00057 -0.00318 -0.01465; energy -36894.500365
O1 0.00574 0.01035 -0.02599
O2 -0.00141 -0.00075 -0.00151
Si1 0.00027 0.05135 -0.05376
Si2 -0.00304 0.00467 0.00856
Si3 -0.00043 0.00058 -0.00139
Si4 0.00212 0.00058 -0.00045
Si5 0.00015 -0.00155 0.00303
Si6 -0.00046 0.00159 0.00002
S1 -0.00090 -0.00015 0.00062
S2 0.00035 -0.00006 -0.00092
S3 0.00124 -0.00170 0.00023
S4 -0.00037 -0.00282 0.00296
S5 0.00078 -0.00001 -0.00298
S6 -0.00085 -0.00061 -0.00111
S7 -0.00127 -0.00016 0.00149
S8 0.00029 -0.00064 0.00084
S9 0.00098 -0.00092 0.00012
S10 -0.02545 -0.06434 0.10475
S11 -0.00012 0.00166 0.00068
S12 0.00260 -0.00331 -0.00308
S13 0.00023 -0.00060 -0.00014
S14 0.03821 0.00038 -0.03948
S15 -0.00064 0.00092 0.00053
S16 -0.00066 -0.00060 -0.00068
S17 0.00077 0.00020 0.00022
S18 -0.01629 0.00130 0.00693
Mn1 -0.00016 0.00150 -0.00165
Mn2 -0.00028 0.00072 -0.00016
Mn3 -0.00086 0.00123 0.00247
Mn4 -0.00056 0.00117 -0.00011

S11 moved by 0.01500 0.00001 -0.00004; energy -36894.499160
O1 -0.00002 -0.00519 -0.00040
O2 0.01601 -0.00909 -0.01735
Si1 0.00508 0.00687 -0.00126
Si2 -0.00065 0.00100 0.00078
Si3 0.02735 0.03366 -0.00232
Si4 -0.00007 0.00480 0.00538
Si5 0.18427 -0.03315 -0.01106
Si6 0.00042 0.00085 -0.00040
S1 -0.00072 -0.00025 0.00007
S2 0.00006 0.00035 -0.00036
S3 0.00025 -0.00098 0.00157
S4 -0.00733 -0.00531 -0.00199
S5 0.00050 -0.00092 -0.00142
S6 -0.00089 -0.00007 -0.00002
S7 -0.00139 0.00038 -0.00019
S8 -0.00038 -0.00015 0.00075
S9 0.00101 -0.00086 0.00043
S10 -0.00064 -0.00141 0.00078
S11 -0.25070 0.02400 0.01924
S12 -0.00032 0.00851 -0.00155
S13 0.00037 -0.00169 -0.00014
S14 0.00085 -0.00011 -0.00060
S15 0.01736 0.00320 0.00623
S16 0.00123 -0.00065 0.00121
S17 0.00690 -0.01899 0.00536
S18 0.00065 -0.00592 -0.00143
Mn1 0.00247 -0.00037 -0.00317
Mn2 -0.00369 -0.00273 0.00283
Mn3 0.00264 0.00311 -0.00075
Mn4 -0.00066 0.00108 -0.00020

S11 moved by -0.01500 -0.00001 0.00004; energy -36894.499228
O1 0.00024 -0.00142 0.00355
O2 -0.01890 0.00926 0.01665
Si1 -0.00175 -0.00062 0.00069
Si2 0.00031 -0.00017 -0.00066
Si3 -0.03036 -0.03382 0.00104
Si4 0.00412 -0.00381 -0.00784
Si5 -0.16945 0.02689 0.01229
Si6 -0.00124 0.00029 -0.00002
S1 -0.00163 -0.00037 0.00153
S2 -0.00010 0.00125 -0.00045
S3 0.00050 -0.00024 -0.00019
S4 0.00686 0.00453 0.00087
S5 -0.00052 -0.00110 -0.00133
S6 -0.00038 0.00065 0.00001
S7 0.00112 -0.00093 -0.00105
S8 0.00037 -0.00021 0.00030
S9 0.00249 -0.00056 0.00057
S10 -0.00046 0.00008 0.00049
S11 0.23768 -0.01823 -0.01709
S12 0.00171 -0.00777 0.00087
S13 0.00026 0.00046 -0.00003
S14 0.00128 -0.00066 -0.00216
S15 -0.01799 -0.00260 -0.00525
S16 -0.00260 -0.00119 -0.00007
S17 -0.00507 0.01878 -0.00452
S18 -0.00243 0.00289 0.00060
Mn1 -0.00259 0.00287 0.00225
Mn2 0.00370 0.00508 -0.00129
Mn3 -0.00476 -0.00019 0.00055
Mn4 -0.00043 0.00083 -0.00028

S11 moved by 0.00465 0.01426 -0.00004; energy -36894.499331
O1 0.00016 -0.00039 0.00460
O2 -0.00928 -0.00336 0.00462
Si1 -0.00359 -0.00561 0.00147
Si2 0.00141 0.00084 -0.00121
Si3 0.02951 0.16228 0.00500
Si4 0.00354 -0.00079 -0.00489
Si5 0.04057 0.01822 0.00213
Si6 -0.00017 -0.00011 -0.00076
S1 -0.00139 -0.00047 0.00137
S2 -0.00036 0.00112 -0.00054
S3 0.00009 -0.00068 0.00096
S4 0.00380 0.01597 0.00966
S5 -0.00022 -0.00110 -0.00146
S6 -0.00091 0.00060 -0.00025
S7 0.00035 0.00126 -0.00037
S8 -0.00011 -0.00035 0.00066
S9 0.00196 -0.00067 0.00046
S10 -0.00246 0.00338 -0.00147
S11 -0.05533 -0.22188 -0.01780
S12 0.00546 0.01467 -0.00265
S13 0.00071 0.00023 0.00049
S14 0.00229 0.00114 0.00073
S15 0.00420 -0.00371 0.00237
S16 0.00036 0.00125 0.00288
S17 -0.00458 0.00579 0.00049
S18 -0.01426 0.00951 -0.00382
Mn1 -0.00065 0.00295 -0.00167
Mn2 -0.00244 0.00155 -0.00205
Mn3 0.00189 -0.00206 0.00159
Mn4 -0.00059 0.00041 -0.00052

S11 moved by -0.00465 -0.01426 0.00004; energy -36894.499381
O1 0.00007 -0.00614 -0.00133
O2 0.00567 0.00387 -0.00468
Si1 0.00674 0.01169 -0.00203
Si2 -0.00171 -0.00001 0.00128
Si3 -0.03161 -0.15002 -0.00584
Si4 0.00056 0.00167 0.00227
Si5 -0.03898 -0.02050 0.00021
Si6 -0.00066 0.00123 0.00033
S1 -0.00098 -0.00016 0.00025
S2 0.00032 0.00050 -0.00027
S3 0.00065 -0.00052 0.00040
S4 -0.00418 -0.01623 -0.01037
S5 0.00019 -0.00093 -0.00128
S6 -0.00038 0.00000 0.00024
S7 -0.00058 -0.00182 -0.00086
S8 0.00010 -0.00002 0.00039
S9 0.00156 -0.00075 0.00054
S10 0.00133 -0.00472 0.00275
S11 0.05581 0.21020 0.01754
S12 -0.00385 -0.01356 0.00192
S13 -0.00008 -0.00144 -0.00064
S14 -0.00011 -0.00193 -0.00345
S15 -0.00528 0.00408 -0.00162
S16 -0.00180 -0.00304 -0.00173
S17 0.00622 -0.00595 0.00040
S18 0.01253 -0.01247 0.00298
Mn1 0.00046 -0.00039 0.00080
Mn2 0.00242 0.00092 0.00351
Mn3 -0.00396 0.00490 -0.00174
Mn4 -0.00049 0.00149 0.00003

S11 moved by 0.00057 0.00318 0.01465; energy -36894.500605
O1 0.00021 -0.00025 0.00685
O2 -0.02239 0.00707 0.01228
Si1 -0.00507 -0.00288 0.00036
Si2 0.00083 0.00056 -0.00256
Si3 0.00266 0.04312 0.01460
Si4 0.00365 -0.00296 -0.00659
Si5 -0.00369 0.00667 0.01513
Si6 -0.00088 0.00078 -0.00146
S1 -0.00135 -0.00036 0.00141
S2 -0.00004 0.00089 -0.00017
S3 0.00057 -0.00077 0.00108
S4 0.00596 0.01994 0.00894
S5 0.00008 -0.00123 -0.00118
S6 -0.00067 0.00051 0.00058
S7 0.00085 0.00068 -0.00095
S8 0.00005 -0.00067 0.00149
S9 0.00194 -0.00075 0.00091
S10 -0.00124 0.00135 -0.00041
S11 0.01329 -0.07251 -0.04255
S12 -0.00095 -0.00305 -0.00287
S13 0.00073 -0.00004 0.00101
S14 0.00148 0.00040 -0.00101
S15 0.00800 0.00127 -0.00047
S16 -0.00032 0.00158 0.00296
S17 0.00344 -0.00215 -0.00211
S18 -0.00408 0.00001 -0.00348
Mn1 -0.00175 0.00173 -0.00287
Mn2 0.00020 -0.00068 0.00251
Mn3 -0.00115 0.00105 -0.00030
Mn4 -0.00039 0.00068 -0.00109

S11 moved by -0.00057 -0.00318 -0.01465; energy -36894.500592
O1 0.00003 -0.00630 -0.00358
O2 0.01931 -0.00672 -0.01267
Si1 0.00822 0.00906 -0.00092
Si2 -0.00114 0.00025 0.00263
Si3 -0.00541 -0.04296 -0.01643
Si4 0.00041 0.00393 0.00407
Si5 0.00497 -0.00874 -0.01268
Si6 0.00004 0.00035 0.00103
S1 -0.00102 -0.00026 0.00021
S2 0.00001 0.00073 -0.00063
S3 0.00018 -0.00044 0.00029
S4 -0.00631 -0.02008 -0.00970
S5 -0.00012 -0.00079 -0.00159
S6 -0.00061 0.00010 -0.00057
S7 -0.00110 -0.00124 -0.00029
S8 -0.00006 0.00030 -0.00043
S9 0.00157 -0.00067 0.00008
S10 0.00014 -0.00266 0.00166
S11 -0.01237 0.07301 0.04343
S12 0.00239 0.00371 0.00223
S13 -0.00009 -0.00117 -0.00116
S14 0.00073 -0.00118 -0.00169
S15 -0.00900 -0.00079 0.00122
S16 -0.00109 -0.00342 -0.00182
S17 -0.00165 0.00183 0.00298
S18 0.00224 -0.00282 0.00267
Mn1 0.00157 0.00081 0.00197
Mn2 -0.00019 0.00310 -0.00099
Mn3 -0.00097 0.00183 0.00012
Mn4 -0.00069 0.00123 0.00060

S12 moved by 0.01500 0.00001 -0.00004; energy -36894.499270
O1 -0.00093 -0.00360 0.00197
O2 -0.00233 -0.00124 -0.00087
Si1 0.00790 0.00496 -0.00040
Si2 -0.00076 0.00061 -0.00088
Si3 0.12679 0.06088 -0.06031
Si4 0.00130 0.00170 -0.00066
Si5 0.00856 0.00023 0.00190
Si6 0.00021 0.00044 -0.00063
S1 -0.00097 -0.00020 0.00082
S2 -0.00023 0.00073 -0.00018
S3 0.00047 -0.00088 0.00114
S4 -0.00014 0.00108 -0.00783
S5 0.00019 -0.00099 -0.00137
S6 -0.00186 -0.00084 0.00384
S7 -0.00161 -0.00100 0.00382
S8 -0.00043 -0.00018 0.00071
S9 0.00131 -0.00106 0.00057
S10 -0.00167 -0.00196 -0.00096
S11 -0.00112 0.00557 -0.00248
S12 -0.23370 -0.04912 0.01666
S13 0.00053 -0.00110 0.00033
S14 0.00070 -0.00055 -0.00070
S15 0.00010 -0.00468 0.00290
S16 -0.00083 -0.00221 0.00128
S17 0.04702 0.00450 -0.00566
S18 -0.00158 -0.00087 -0.00052
Mn1 0.00210 0.00209 -0.00163
Mn2 0.03459 -0.00604 0.04164
Mn3 0.01700 -0.00742 0.00797
Mn4 -0.00062 0.00112 -0.00045

S12 moved by -0.01500 -0.00001 0.00004; energy -36894.499219
O1 0.00114 -0.00294 0.00127
O2 -0.00103 0.00161 0.00054
Si1 -0.00463 0.00117 -0.00012
Si2 0.00039 0.00017 0.00096
Si3 -0.13583 -0.06527 0.06371
Si4 0.00272 -0.00072 -0.00184
Si5 -0.00599 -0.00239 0.00045
Si6 -0.00104 0.00069 0.00020
S1 -0.00139 -0.00043 0.00079
S2 0.00021 0.00088 -0.00063
S3 0.00028 -0.00034 0.00024
S4 -0.00016 -0.00161 0.00687
S5 -0.00021 -0.00104 -0.00138
S6 0.00065 0.00143 -0.00372
S7 0.00130 0.00044 -0.00504
S8 0.00041 -0.00019 0.00035
S9 0.00220 -0.00036 0.00043
S10 0.00058 0.00062 0.00217
S11 0.00090 -0.00492 0.00313
S12 0.24097 0.05480 -0.02375
S13 0.00013 -0.00013 -0.00047
S14 0.00146 -0.00020 -0.00200
S15 -0.00113 0.00510 -0.00208
S16 -0.00052 0.00036 -0.00008
S17 -0.04610 -0.00495 0.00663
S18 -0.00027 -0.00200 -0.00040
Mn1 -0.00225 0.00045 0.00070
Mn2 -0.03244 0.00796 -0.03804
Mn3 -0.01992 0.01101 -0.00883
Mn4 -0.00046 0.00080 -0.00004

S12 moved by 0.00465 0.01426 -0.00004; energy -36894.500069
O1 -0.00032 -0.00528 -0.00081
O2 -0.00500 0.00316 0.00358
Si1 0.00520 0.00732 -0.00009
Si2 0.00131 0.00281 0.00099
Si3 0.09440 0.07478 -0.05662
Si4 0.00538 -0.00113 -0.00344
Si5 0.00946 -0.00754 -0.00009
Si6 -0.00012 -0.00006 0.00042
S1 -0.00140 0.00014 0.00023
S2 -0.00055 0.00092 -0.00055
S3 0.00013 -0.00015 0.00008
S4 0.00131 -0.00246 -0.00595
S5 -0.00009 -0.00105 -0.00182
S6 -0.00278 -0.00159 -0.00276
S7 -0.00087 -0.00172 0.00181
S8 0.00001 0.00026 -0.00023
S9 0.00138 -0.00086 0.00091
S10 -0.00340 0.00057 0.00345
S11 0.00715 0.01334 -0.00655
S12 -0.11894 -0.09497 0.07084
S13 -0.00015 -0.00025 -0.00021
S14 0.00242 0.00085 0.00025
S15 -0.00444 0.00305 -0.00317
S16 -0.00278 0.00260 -0.00092
S17 0.01388 -0.00451 -0.00051
S18 -0.00179 -0.00030 -0.00137
Mn1 0.00082 0.00176 0.00183
Mn2 0.00271 0.00339 0.00273
Mn3 -0.00214 0.00649 -0.00290
Mn4 -0.00080 0.00041 0.00088

S12 moved by -0.00465 -0.01426 0.00004; energy -36894.500032
O1 0.00057 -0.00130 0.00402
O2 0.00167 -0.00281 -0.00391
Si1 -0.00202 -0.00113 -0.00047
Si2 -0.00164 -0.00199 -0.00091
Si3 -0.10232 -0.07624 0.05875
Si4 -0.00130 0.00208 0.00094
Si5 -0.00705 0.00537 0.00241
Si6 -0.00071 0.00119 -0.00085
S1 -0.00097 -0.00075 0.00138
S2 0.00052 0.00069 -0.00026
S3 0.00061 -0.00106 0.00130
S4 -0.00166 0.00199 0.00496
S5 0.00006 -0.00098 -0.00093
S6 0.00150 0.00215 0.00283
S7 0.00061 0.00115 -0.00307
S8 -0.00002 -0.00062 0.00129
S9 0.00214 -0.00056 0.00009
S10 0.00224 -0.00186 -0.00216
S11 -0.00765 -0.01307 0.00738
S12 0.12662 0.09794 -0.07489
S13 0.00080 -0.00097 0.00006
S14 -0.00024 -0.00159 -0.00291
S15 0.00352 -0.00260 0.00399
S16 0.00138 -0.00436 0.00207
S17 -0.01218 0.00425 0.00146
S18 -0.00005 -0.00255 0.00043
Mn1 -0.00099 0.00074 -0.00275
Mn2 -0.00307 -0.00097 -0.00151
Mn3 -0.00007 -0.00366 0.00265
Mn4 -0.00028 0.00151 -0.00136

S12 moved by 0.00057 0.00318 0.01465; energy -36894.500319
O1 -0.00071 -0.00036 0.00715
O2 -0.00145 0.00145 -0.00181
Si1 0.00174 -0.00227 -0.00508
Si2 -0.00306 -0.00342 -0.00369
Si3 -0.04657 -0.02655 0.05055
Si4 0.00037 0.00121 -0.00165
Si5 0.00261 -0.00167 0.00474
Si6 -0.00079 0.00080 -0.00179
S1 -0.00086 -0.00117 0.00147
S2 0.00084 0.00084 -0.00001
S3 0.00088 -0.00137 0.00183
S4 -0.00861 -0.00389 0.00952
S5 0.00003 -0.00110 -0.00131
S6 0.00303 -0.00114 0.01334
S7 0.00160 -0.00048 0.00392
S8 -0.00016 -0.00094 0.00191
S9 0.00167 -0.00054 0.00018
S10 -0.00278 0.00303 0.00340
S11 0.00038 0.00114 -0.00323
S12 -0.00037 0.04907 -0.10675
S13 0.00106 -0.00084 0.00097
S14 0.00214 0.00002 -0.00059
S15 0.00070 -0.00258 0.00046
S16 0.00044 -0.00305 0.00164
S17 0.01066 0.00036 -0.00807
S18 -0.00111 -0.00136 -0.00125
Mn1 -0.00102 0.00405 -0.00239
Mn2 0.03668 -0.00914 0.03543
Mn3 0.00279 -0.00245 0.00280
Mn4 -0.00015 0.00230 -0.00166

S12 moved by -0.00057 -0.00318 -0.01465; energy -36894.500326
O1 0.00094 -0.00622 -0.00396
O2 -0.00191 -0.00110 0.00155
Si1 0.00145 0.00839 0.00455
Si2 0.00277 0.00424 0.00377
Si3 0.04367 0.02645 -0.05240
Si4 0.00370 -0.00025 -0.00087
Si5 -0.00008 -0.00049 -0.00246
Si6 -0.00005 0.00033 0.00136
S1 -0.00150 0.00054 0.00015
S2 -0.00088 0.00078 -0.00079
S3 -0.00014 0.00017 -0.00046
S4 0.00804 0.00327 -0.01027
S5 -0.00005 -0.00093 -0.00143
S6 -0.00435 0.00183 -0.01365
S7 -0.00181 -0.00007 -0.00508
S8 0.00015 0.00058 -0.00086
S9 0.00184 -0.00088 0.00081
S10 0.00162 -0.00426 -0.00210
S11 -0.00061 -0.00048 0.00386
S12 0.00097 -0.04763 0.10601
S13 -0.00041 -0.00039 -0.00113
S14 0.00004 -0.00075 -0.00208
S15 -0.00169 0.00304 0.00030
S16 -0.00182 0.00125 -0.00046
S17 -0.00878 -0.00064 0.00907
S18 -0.00075 -0.00151 0.00031
Mn1 0.00083 -0.00151 0.00150
Mn2 -0.03522 0.01109 -0.03340
Mn3 -0.00505 0.00551 -0.00301
Mn4 -0.00094 -0.00040 0.00118

S13 moved by 0.01500 0.00001 -0.00004; energy -36894.500152
O1 -0.00167 -0.00287 0.00225
O2 -0.00494 -0.00153 -0.00256
Si1 0.00166 0.00329 -0.00090
Si2 0.00737 -0.00016 0.00195
Si3 -0.00061 -0.00013 -0.00182
Si4 0.07010 0.06173 0.00772
Si5 0.00068 -0.00023 0.00119
Si6 0.01970 -0.00041 -0.02326
S1 -0.00198 0.00313 0.00040
S2 -0.00591 0.00878 0.00490
S3 0.00014 0.00001 -0.00780
S4 -0.00009 -0.00042 0.00034
S5 -0.00039 -0.00036 -0.00109
S6 0.00045 -0.00185 -0.00219
S7 -0.00030 -0.00025 -0.00027
S8 0.00268 -0.00191 0.01567
S9 0.00079 -0.00088 -0.00035
S10 -0.00068 -0.00080 0.00075
S11 -0.00008 0.00072 0.00067
S12 0.00092 -0.00019 0.00053
S13 -0.11689 -0.07492 -0.00649
S14 0.00141 -0.00042 -0.00198
S15 -0.00091 0.00007 0.00046
S16 0.02425 0.00744 0.00766
S17 -0.00011 -0.00127 0.00186
S18 -0.00119 -0.00148 -0.00003
Mn1 0.00333 0.00236 -0.00165
Mn2 -0.00008 0.00092 0.00016
Mn3 0.00872 0.00040 0.00099
Mn4 -0.00638 0.00118 0.00288

S13 moved by -0.01500 -0.00001 0.00004; energy -36894.500151
O1 0.00192 -0.00371 0.00097
O2 0.00161 0.00194 0.00220
Si1 0.00153 0.00287 0.00032
Si2 -0.00768 0.00096 -0.00189
Si3 -0.00187 0.00058 0.00051
Si4 -0.06482 -0.05766 -0.00926
Si5 0.00180 -0.00195 0.00108
Si6 -0.02125 0.00161 0.02348
S1 -0.00046 -0.00378 0.00121
S2 0.00603 -0.00710 -0.00563
S3 0.00057 -0.00122 0.00915
S4 -0.00029 -0.00011 -0.00131
S5 0.00035 -0.00168 -0.00165
S6 -0.00170 0.00241 0.00217
S7 0.00005 -0.00031 -0.00097
S8 -0.00267 0.00160 -0.01483
S9 0.00274 -0.00053 0.00134
S10 -0.00044 -0.00052 0.00050
S11 -0.00019 -0.00008 0.00000
S12 0.00051 0.00094 -0.00120
S13 0.11590 0.07060 0.00434
S14 0.00075 -0.00031 -0.00069
S15 -0.00009 0.00041 0.00032
S16 -0.02519 -0.00903 -0.00621
S17 0.00189 0.00096 -0.00097
S18 -0.00063 -0.00140 -0.00091
Mn1 -0.00353 0.00016 0.00072
Mn2 0.00007 0.00151 0.00134
Mn3 -0.01034 0.00212 -0.00081
Mn4 0.00541 0.00073 -0.00330

S13 moved by 0.00465 0.01426 -0.00004; energy -36894.499659
O1 -0.00226 -0.00168 0.00346
O2 -0.00067 0.00976 0.01569
Si1 0.00185 0.00365 -0.00177
Si2 0.00835 -0.00652 0.00223
Si3 0.00089 -0.00139 -0.00074
Si4 0.07592 0.09416 0.00709
Si5 0.00390 0.00003 -0.00612
Si6 0.00928 0.01912 0.00130
S1 0.00643 0.00752 -0.00232
S2 -0.00462 0.02077 0.01408
S3 0.00034 -0.00350 -0.00232
S4 -0.00033 -0.00044 -0.00032
S5 0.00139 0.00219 -0.00181
S6 -0.00325 0.00195 0.00065
S7 -0.00030 -0.00008 -0.00038
S8 -0.00031 -0.00493 0.00532
S9 -0.00072 0.00065 0.00006
S10 -0.00051 -0.00101 0.00072
S11 -0.00115 0.00161 0.00078
S12 0.00031 0.00071 -0.00038
S13 -0.10816 -0.15740 -0.04334
S14 0.00081 -0.00002 -0.00160
S15 -0.00031 0.00119 0.00213
S16 0.01381 -0.00036 0.00430
S17 -0.00015 0.00291 -0.00306
S18 -0.00057 -0.00210 0.00092
Mn1 0.00163 0.00185 -0.00070
Mn2 -0.00068 0.00095 0.00101
Mn3 0.00247 0.00591 0.00349
Mn4 -0.00344 0.00451 0.00166

S13 moved by -0.00465 -0.01426 0.00004; energy -36894.499717
O1 0.00250 -0.00488 -0.00025
O2 -0.00258 -0.00897 -0.01554
Si1 0.00135 0.00251 0.00120
Si2 -0.00865 0.00725 -0.00213
Si3 -0.00337 0.00183 -0.00057
Si4 -0.06624 -0.08664 -0.00758
Si5 -0.00139 -0.00220 0.00829
Si6 -0.01009 -0.01790 -0.00164
S1 -0.00855 -0.00786 0.00376
S2 0.00459 -0.01944 -0.01513
S3 0.00036 0.00225 0.00375
S4 -0.00005 -0.00009 -0.00066
S5 -0.00139 -0.00420 -0.00093
S6 0.00195 -0.00134 -0.00067
S7 0.00004 -0.00048 -0.00086
S8 0.00037 0.00457 -0.00409
S9 0.00416 -0.00201 0.00093
S10 -0.00060 -0.00031 0.00054
S11 0.00086 -0.00097 -0.00010
S12 0.00111 0.00003 -0.00029
S13 0.10240 0.14920 0.04071
S14 0.00134 -0.00072 -0.00107
S15 -0.00068 -0.00070 -0.00132
S16 -0.01491 -0.00152 -0.00307
S17 0.00194 -0.00326 0.00400
S18 -0.00126 -0.00077 -0.00184
Mn1 -0.00180 0.00073 -0.00023
Mn2 0.00067 0.00148 0.00049
Mn3 -0.00448 -0.00301 -0.00360
Mn4 0.00235 -0.00259 -0.00206

S13 moved by 0.00057 0.00318 0.01465; energy -36894.499499
O1 -0.00151 -0.00235 0.00341
O2 0.00196 0.02494 0.02257
Si1 0.00119 0.00342 -0.00196
Si2 0.00654 -0.00260 0.00070
Si3 -0.00231 -0.00114 -0.00357
Si4 0.01503 0.01375 0.02775
Si5 0.00384 -0.00092 -0.01263
Si6 -0.01099 0.01585 0.10746
S1 -0.00260 -0.00272 -0.00119
S2 -0.00155 0.01360 0.00687
S3 -0.00616 -0.00265 0.01154
S4 0.00053 -0.00025 0.00138
S5 -0.00066 -0.00088 -0.00113
S6 -0.00165 0.00010 -0.00219
S7 -0.00007 -0.00079 0.00057
S8 0.00679 -0.00181 0.01599
S9 0.00185 0.00146 -0.00059
S10 0.00021 -0.00104 0.00073
S11 -0.00042 0.00119 0.00138
S12 0.00101 0.00020 0.00072
S13 -0.02585 -0.07361 -0.18948
S14 -0.00045 -0.00014 -0.00106
S15 0.00044 0.00163 0.00491
S16 0.01663 0.00366 -0.00461
S17 0.00100 -0.00273 0.00373
S18 0.00021 -0.00262 0.00413
Mn1 0.00048 0.00535 -0.00511
Mn2 0.00056 0.00113 -0.00108
Mn3 -0.00292 0.00775 0.00178
Mn4 -0.00117 0.00220 0.00900

S13 moved by -0.00057 -0.00318 -0.01465; energy -36894.499453
O1 0.00176 -0.00423 -0.00019
O2 -0.00522 -0.02407 -0.02270
Si1 0.00201 0.00273 0.00139
Si2 -0.00690 0.00344 -0.00064
Si3 -0.00017 0.00161 0.00228
Si4 -0.01032 -0.01200 -0.03032
Si5 -0.00134 -0.00120 0.01494
Si6 0.01076 -0.01703 -0.11759
S1 0.00021 0.00208 0.00282
S2 0.00152 -0.01232 -0.00789
S3 0.00706 0.00149 -0.01040
S4 -0.00091 -0.00028 -0.00237
S5 0.00063 -0.00117 -0.00160
S6 0.00035 0.00049 0.00221
S7 -0.00019 0.00024 -0.00181
S8 -0.00700 0.00152 -0.01535
S9 0.00166 -0.00288 0.00159
S10 -0.00134 -0.00027 0.00052
S11 0.00014 -0.00057 -0.00071
S12 0.00041 0.00055 -0.00139
S13 0.02521 0.07378 0.19973
S14 0.00262 -0.00058 -0.00155
S15 -0.00144 -0.00116 -0.00414
S16 -0.01800 -0.00548 0.00564
S17 0.00075 0.00239 -0.00283
S18 -0.00205 -0.00025 -0.00497
Mn1 -0.00067 -0.00287 0.00423
Mn2 -0.00057 0.00129 0.00260
Mn3 0.00090 -0.00493 -0.00192
Mn4 0.00011 -0.00032 -0.00956

S14 moved by 0.01500 0.00001 -0.00004; energy -36894.499523
O1 0.00436 -0.00129 -0.00599
O2 -0.00143 0.00388 -0.00185
Si1 0.01190 -0.02524 0.00668
Si2 -0.00299 0.00179 0.00452
Si3 -0.00261 -0.00160 -0.00355
Si4 0.00007 0.00000 0.00178
Si5 0.00429 -0.01792 0.00593
Si6 -0.00113 -0.00041 0.00151
S1 -0.00095 -0.00020 0.00042
S2 0.00073 0.00065 -0.00049
S3 0.00195 0.00019 0.00059
S4 -0.00120 0.00412 -0.00075
S5 0.00041 -0.00070 -0.00202
S6 -0.00041 -0.00009 -0.00071
S7 0.00088 0.00187 0.00082
S8 0.00025 0.00002 -0.00048
S9 0.00150 -0.00084 0.00054
S10 0.14510 -0.00026 -0.04427
S11 -0.00036 0.00165 0.00044
S12 0.00033 0.00192 0.00043
S13 0.00065 -0.00101 -0.00159
S14 -0.20330 0.03131 -0.01667
S15 0.00069 0.00452 0.00093
S16 0.00054 -0.00097 0.00026
S17 0.00165 -0.00121 0.00075
S18 0.04153 -0.00714 0.05241
Mn1 0.00043 0.00138 -0.00067
Mn2 0.00079 0.00179 0.00068
Mn3 -0.00333 0.00248 -0.00006
Mn4 -0.00035 0.00128 0.00042

S14 moved by -0.01500 -0.00001 0.00004; energy -36894.499544
O1 -0.00401 -0.00524 0.00912
O2 -0.00184 -0.00348 0.00148
Si1 -0.00826 0.03096 -0.00745
Si2 0.00267 -0.00097 -0.00443
Si3 0.00010 0.00202 0.00226
Si4 0.00393 0.00099 -0.00425
Si5 -0.00183 0.01553 -0.00369
Si6 0.00030 0.00155 -0.00191
S1 -0.00141 -0.00043 0.00119
S2 -0.00076 0.00096 -0.00037
S3 -0.00120 -0.00141 0.00077
S4 0.00073 -0.00458 -0.00025
S5 -0.00043 -0.00132 -0.00074
S6 -0.00086 0.00069 0.00071
S7 -0.00101 -0.00266 -0.00191
S8 -0.00028 -0.00037 0.00155
S9 0.00201 -0.00058 0.00046
S10 -0.13483 -0.00232 0.04305
S11 0.00008 -0.00102 0.00023
S12 0.00109 -0.00112 -0.00108
S13 0.00000 -0.00023 0.00141
S14 0.19478 -0.03035 0.01958
S15 -0.00167 -0.00406 -0.00011
S16 -0.00191 -0.00083 0.00094
S17 0.00015 0.00089 0.00016
S18 -0.04465 0.00451 -0.05629
Mn1 -0.00057 0.00118 -0.00025
Mn2 -0.00080 0.00065 0.00088
Mn3 0.00121 0.00039 -0.00016
Mn4 -0.00073 0.00063 -0.00091

S14 moved by 0.00465 0.01426 -0.00004; energy -36894.500659
O1 0.00178 -0.00306 0.00158
O2 0.00065 0.00433 -0.00584
Si1 -0.00794 -0.00069 0.00705
Si2 -0.00055 -0.00007 -0.00194
Si3 -0.00180 -0.00124 -0.00115
Si4 0.00043 0.00276 0.00209
Si5 -0.00218 -0.00877 -0.01108
Si6 -0.00155 -0.00162 0.00245
S1 -0.00101 -0.00056 0.00034
S2 0.00013 0.00214 -0.00024
S3 0.00140 0.00022 0.00086
S4 -0.00315 0.00200 -0.00026
S5 -0.00006 -0.00123 -0.00125
S6 -0.00046 0.00062 0.00005
S7 0.00015 0.00197 -0.00204
S8 0.00060 -0.00009 -0.00030
S9 0.00183 -0.00056 0.00037
S10 0.03318 0.01295 -0.01623
S11 0.00006 0.00218 0.00081
S12 0.00042 0.00212 0.00001
S13 0.00037 -0.00036 -0.00042
S14 -0.03105 -0.04122 0.00907
S15 0.00009 0.01121 -0.00287
S16 -0.00040 -0.00121 0.00023
S17 0.00115 -0.00016 -0.00009
S18 0.00912 0.01388 0.01948
Mn1 0.00025 0.00212 -0.00136
Mn2 -0.00022 0.00011 0.00030
Mn3 -0.00087 0.00126 -0.00035
Mn4 -0.00038 0.00094 0.00075

S14 moved by -0.00465 -0.01426 0.00004; energy -36894.500659
O1 -0.00161 -0.00355 0.00160
O2 -0.00402 -0.00399 0.00561
Si1 0.01128 0.00692 -0.00746
Si2 0.00019 0.00093 0.00203
Si3 -0.00071 0.00172 -0.00020
Si4 0.00366 -0.00183 -0.00458
Si5 0.00461 0.00658 0.01346
Si6 0.00066 0.00267 -0.00281
S1 -0.00136 -0.00007 0.00127
S2 -0.00015 -0.00054 -0.00048
S3 -0.00066 -0.00143 0.00046
S4 0.00290 -0.00270 -0.00066
S5 0.00004 -0.00082 -0.00149
S6 -0.00081 -0.00003 -0.00007
S7 -0.00043 -0.00256 0.00082
S8 -0.00058 -0.00027 0.00132
S9 0.00169 -0.00085 0.00063
S10 -0.03506 -0.01467 0.01776
S11 -0.00032 -0.00154 -0.00014
S12 0.00100 -0.00137 -0.00067
S13 0.00027 -0.00085 0.00023
S14 0.03355 0.04045 -0.01309
S15 -0.00103 -0.01008 0.00345
S16 -0.00098 -0.00057 0.00091
S17 0.00063 -0.00017 0.00100
S18 -0.01062 -0.01672 -0.01947
Mn1 -0.00043 0.00045 0.00042
Mn2 0.00022 0.00227 0.00116
Mn3 -0.00125 0.00162 0.00022
Mn4 -0.00068 0.00096 -0.00119

S14 moved by 0.00057 0.00318 0.01465; energy -36894.499444
O1 0.00044 -0.00206 0.00461
O2 -0.00275 -0.00105 -0.00035
Si1 0.00459 0.00336 -0.00194
Si2 0.00308 -0.00167 0.00203
Si3 -0.00317 -0.00098 -0.00151
Si4 0.00350 0.00026 0.00061
Si5 0.00263 -0.01974 0.01264
Si6 -0.00103 0.00341 0.00213
S1 -0.00127 -0.00030 0.00051
S2 -0.00114 0.00040 0.00040
S3 0.00206 0.00053 0.00351
S4 0.00023 -0.00008 0.00011
S5 -0.00029 -0.00066 -0.00151
S6 -0.00112 -0.00009 -0.00086
S7 -0.00113 -0.00182 -0.00003
S8 0.00050 -0.00105 0.00064
S9 0.00162 -0.00029 0.00020
S10 -0.05588 0.00314 0.03841
S11 0.00065 0.00264 0.00034
S12 0.00130 0.00214 0.00013
S13 -0.00031 -0.00062 0.00016
S14 -0.01556 0.00540 -0.21357
S15 0.00088 0.00636 0.00033
S16 -0.00041 -0.00072 -0.00097
S17 0.00122 -0.00109 -0.00054
S18 0.06256 -0.00201 0.15276
Mn1 0.00018 0.00235 -0.00285
Mn2 0.00105 0.00094 0.00074
Mn3 -0.00180 0.00203 0.00291
Mn4 -0.00064 0.00126 0.00099

S14 moved by -0.00057 -0.00318 -0.01465; energy -36894.499439
O1 -0.00013 -0.00454 -0.00114
O2 -0.00047 0.00144 -0.00010
Si1 -0.00155 0.00302 0.00121
Si2 -0.00325 0.00239 -0.00198
Si3 0.00067 0.00137 0.00024
Si4 0.00054 0.00074 -0.00306
Si5 -0.00046 0.01776 -0.01058
Si6 0.00019 -0.00216 -0.00247
S1 -0.00109 -0.00033 0.00109
S2 0.00106 0.00121 -0.00119
S3 -0.00125 -0.00168 -0.00204
S4 -0.00061 -0.00046 -0.00108
S5 0.00025 -0.00136 -0.00123
S6 -0.00017 0.00069 0.00085
S7 0.00091 0.00122 -0.00119
S8 -0.00050 0.00066 0.00041
S9 0.00190 -0.00112 0.00078
S10 0.05532 -0.00432 -0.03684
S11 -0.00096 -0.00191 0.00034
S12 0.00013 -0.00138 -0.00079
S13 0.00094 -0.00062 -0.00035
S14 0.02329 -0.00814 0.22036
S15 -0.00188 -0.00601 0.00050
S16 -0.00097 -0.00108 0.00215
S17 0.00053 0.00082 0.00144
S18 -0.07027 0.00058 -0.16346
Mn1 -0.00036 0.00021 0.00191
Mn2 -0.00107 0.00149 0.00077
Mn3 -0.00030 0.00084 -0.00309
Mn4 -0.00045 0.00065 -0.00145

S15 moved by 0.01500 0.00001 -0.00004; energy -36894.499931
O1 -0.00108 -0.00346 0.00181
O2 -0.00619 0.00134 0.00050
Si1 0.00641 0.00367 0.00071
Si2 -0.00018 0.00081 -0.00021
Si3 -0.00386 0.01025 -0.00202
Si4 0.00227 0.00037 -0.00242
Si5 0.10947 0.05078 0.07153
Si6 0.00243 0.00061 -0.00048
S1 -0.00116 -0.00036 0.00099
S2 -0.00029 0.00066 -0.00034
S3 -0.00053 -0.00234 0.00498
S4 0.00059 -0.00318 -0.00113
S5 0.00006 -0.00101 -0.00143
S6 -0.00032 0.00022 0.00020
S7 -0.00439 0.00312 0.00054
S8 0.00015 0.00001 -0.00078
S9 0.00167 -0.00089 0.00055
S10 -0.00162 -0.00058 0.00079
S11 0.01736 -0.00047 0.00841
S12 0.00136 -0.00401 0.00182
S13 -0.00009 -0.00028 0.00082
S14 0.00228 -0.00012 -0.00003
S15 -0.14494 -0.05440 -0.06242
S16 -0.00045 -0.00069 0.00122
S17 0.00552 0.00330 -0.00277
S18 -0.00031 0.00386 0.00080
Mn1 0.01808 -0.00517 -0.02409
Mn2 0.00128 -0.00324 0.00338
Mn3 -0.00207 0.00050 -0.00021
Mn4 -0.00147 0.00068 -0.00067

S15 moved by -0.01500 -0.00001 0.00004; energy -36894.499929
O1 0.00132 -0.00311 0.00141
O2 0.00288 -0.00094 -0.00073
Si1 -0.00326 0.00250 -0.00129
Si2 -0.00013 0.00000 0.00031
Si3 0.00131 -0.00988 0.00069
Si4 0.00183 0.00059 -0.00008
Si5 -0.11025 -0.05636 -0.07374
Si6 -0.00325 0.00052 0.00007
S1 -0.00121 -0.00026 0.00062
S2 0.00025 0.00095 -0.00046
S3 0.00120 0.00114 -0.00365
S4 -0.00096 0.00268 0.00018
S5 -0.00008 -0.00102 -0.00132
S6 -0.00096 0.00038 -0.00022
S7 0.00412 -0.00379 -0.00182
S8 -0.00015 -0.00036 0.00182
S9 0.00185 -0.00053 0.00045
S10 0.00051 -0.00075 0.00047
S11 -0.01801 0.00106 -0.00795
S12 0.00013 0.00473 -0.00246
S13 0.00072 -0.00094 -0.00097
S14 -0.00009 -0.00057 -0.00268
S15 0.14734 0.05856 0.06726
S16 -0.00093 -0.00110 -0.00005
S17 -0.00372 -0.00357 0.00365
S18 -0.00152 -0.00683 -0.00174
Mn1 -0.01811 0.00789 0.02380
Mn2 -0.00116 0.00537 -0.00179
Mn3 -0.00005 0.00238 0.00004
Mn4 0.00038 0.00123 0.00021

S15 moved by 0.00465 0.01426 -0.00004; energy -36894.499681
O1 -0.00215 -0.00258 0.00180
O2 -0.00171 0.00239 0.01263
Si1 0.01036 -0.00188 0.00235
Si2 0.00052 0.00110 -0.00039
Si3 -0.00030 0.01022 -0.00114
Si4 0.00535 -0.00229 -0.00747
Si5 0.07480 0.05558 0.05568
Si6 0.00108 0.00052 -0.00129
S1 -0.00153 -0.00040 0.00140
S2 -0.00036 0.00094 -0.00036
S3 -0.00061 -0.00197 0.00203
S4 -0.00174 0.00024 -0.00085
S5 -0.00007 -0.00110 -0.00139
S6 -0.00058 0.00034 -0.00023
S7 -0.00523 0.01259 0.00471
S8 0.00009 -0.00033 0.00014
S9 0.00188 -0.00095 0.00063
S10 -0.00263 0.00108 -0.00027
S11 0.00812 -0.00469 0.00482
S12 -0.00375 0.00336 -0.00316
S13 0.00004 0.00049 0.00133
S14 0.00549 0.00882 0.00291
S15 -0.09759 -0.15706 -0.06702
S16 -0.00130 0.00009 0.00150
S17 0.00479 0.00405 -0.00284
S18 0.00734 0.01718 -0.00020
Mn1 0.00039 0.00664 0.00432
Mn2 0.00028 0.04931 -0.00930
Mn3 0.00001 -0.00204 0.00080
Mn4 -0.00099 0.00033 -0.00111

S15 moved by -0.00465 -0.01426 0.00004; energy -36894.499681
O1 0.00237 -0.00399 0.00143
O2 -0.00168 -0.00199 -0.01298
Si1 -0.00711 0.00804 -0.00292
Si2 -0.00083 -0.00028 0.00047
Si3 -0.00222 -0.00970 -0.00020
Si4 -0.00128 0.00327 0.00498
Si5 -0.07591 -0.05902 -0.05716
Si6 -0.00194 0.00058 0.00088
S1 -0.00083 -0.00023 0.00021
S2 0.00032 0.00068 -0.00044
S3 0.00131 0.00078 -0.00077
S4 0.00141 -0.00079 -0.00011
S5 0.00004 -0.00093 -0.00135
S6 -0.00070 0.00027 0.00022
S7 0.00493 -0.01299 -0.00586
S8 -0.00008 -0.00003 0.00089
S9 0.00164 -0.00047 0.00036
S10 0.00151 -0.00242 0.00153
S11 -0.00836 0.00537 -0.00413
S12 0.00519 -0.00262 0.00250
S13 0.00061 -0.00171 -0.00150
S14 -0.00340 -0.00997 -0.00559
S15 0.10020 0.15584 0.07272
S16 -0.00007 -0.00189 -0.00033
S17 -0.00297 -0.00435 0.00370
S18 -0.00939 -0.02062 -0.00079
Mn1 -0.00042 -0.00415 -0.00538
Mn2 -0.00016 -0.04318 0.00995
Mn3 -0.00213 0.00491 -0.00095
Mn4 -0.00009 0.00158 0.00065

S15 moved by 0.00057 0.00318 0.01465; energy -36894.499602
O1 -0.00173 -0.00256 0.00265
O2 0.00356 0.01595 0.03414
Si1 0.00856 -0.00107 0.00157
Si2 -0.00014 0.00111 -0.00115
Si3 -0.00218 0.00546 0.00458
Si4 0.00929 -0.00646 -0.01322
Si5 0.07581 0.04531 0.08396
Si6 0.00149 0.00248 -0.00485
S1 -0.00182 -0.00026 0.00204
S2 -0.00003 0.00060 0.00022
S3 0.00325 -0.00467 0.01309
S4 -0.00268 0.00126 -0.00268
S5 -0.00005 -0.00106 -0.00144
S6 -0.00052 -0.00007 0.00120
S7 -0.00430 0.01197 0.00251
S8 -0.00153 -0.00129 0.00386
S9 0.00203 -0.00125 0.00073
S10 -0.00284 0.00030 0.00024
S11 0.00673 -0.00054 -0.00001
S12 0.00215 -0.00332 -0.00006
S13 0.00035 0.00137 0.00435
S14 0.00255 -0.00168 0.00019
S15 -0.07806 -0.08296 -0.17348
S16 -0.00169 0.00014 0.00248
S17 0.00049 -0.00109 -0.00030
S18 0.00457 0.00639 -0.00053
Mn1 -0.02237 0.01755 0.03723
Mn2 0.00127 -0.00244 0.00792
Mn3 -0.00124 0.00082 -0.00192
Mn4 -0.00092 0.00000 -0.00329

S15 moved by -0.00057 -0.00318 -0.01465; energy -36894.499582
O1 0.00195 -0.00401 0.00056
O2 -0.00724 -0.01593 -0.03534
Si1 -0.00533 0.00723 -0.00211
Si2 -0.00018 -0.00030 0.00124
Si3 -0.00031 -0.00501 -0.00585
Si4 -0.00532 0.00748 0.01077
Si5 -0.07858 -0.05066 -0.08474
Si6 -0.00232 -0.00134 0.00444
S1 -0.00053 -0.00037 -0.00043
S2 0.00000 0.00100 -0.00103
S3 -0.00244 0.00339 -0.01149
S4 0.00231 -0.00178 0.00168
S5 0.00003 -0.00097 -0.00131
S6 -0.00076 0.00067 -0.00119
S7 0.00401 -0.01239 -0.00373
S8 0.00151 0.00093 -0.00280
S9 0.00148 -0.00017 0.00025
S10 0.00171 -0.00160 0.00101
S11 -0.00707 0.00122 0.00074
S12 -0.00069 0.00402 -0.00057
S13 0.00029 -0.00262 -0.00451
S14 -0.00038 0.00098 -0.00288
S15 0.08435 0.08616 0.17493
S16 0.00033 -0.00194 -0.00130
S17 0.00124 0.00071 0.00127
S18 -0.00644 -0.00936 -0.00036
Mn1 0.02064 -0.01397 -0.03557
Mn2 -0.00126 0.00461 -0.00619
Mn3 -0.00086 0.00210 0.00170
Mn4 -0.00016 0.00191 0.00281

S16 moved by 0.01500 0.00001 -0.00004; energy -36894.499335
O1 -0.00003 -0.00359 -0.00016
O2 0.01232 -0.00961 -0.00883
Si1 0.00081 0.00331 0.00052
Si2 0.00386 -0.00071 0.00196
Si3 0.00098 0.00051 -0.00078
Si4 0.16317 -0.05376 0.03257
Si5 -0.00205 -0.00065 0.01099
Si6 0.00175 -0.00145 -0.01104
S1 0.00093 -0.00408 0.00389
S2 -0.00139 0.00274 0.00021
S3 -0.00097 -0.00062 0.00184
S4 -0.00029 -0.00022 -0.00019
S5 -0.00208 -0.00148 -0.00268
S6 -0.00524 -0.00357 -0.00242
S7 0.00007 -0.00035 -0.00043
S8 0.00180 -0.00066 0.00212
S9 0.00310 0.00406 -0.00220
S10 -0.00115 -0.00064 0.00062
S11 0.00178 0.00084 0.00056
S12 0.00055 -0.00174 0.00128
S13 0.02479 0.00633 0.01501
S14 0.00231 -0.00047 -0.00107
S15 -0.00026 -0.00049 -0.00050
S16 -0.22292 0.04214 -0.04067
S17 0.00033 -0.00016 0.00048
S18 -0.00035 -0.00113 -0.00248
Mn1 -0.00034 0.00129 -0.00049
Mn2 -0.00058 0.00140 0.00038
Mn3 0.01644 0.02203 -0.00251
Mn4 0.00270 0.00072 0.00404

S16 moved by -0.01500 -0.00001 0.00004; energy -36894.499298
O1 0.00028 -0.00297 0.00337
O2 -0.01602 0.01027 0.00868
Si1 0.00239 0.00283 -0.00109
Si2 -0.00428 0.00149 -0.00191
Si3 -0.00345 -0.00009 -0.00051
Si4 -0.16982 0.06026 -0.03815
Si5 0.00454 -0.00146 -0.00879
Si6 -0.00266 0.00259 0.01073
S1 -0.00326 0.00351 -0.00230
S2 0.00139 -0.00114 -0.00102
S3 0.00174 -0.00059 -0.00046
S4 -0.00009 -0.00030 -0.00079
S5 0.00207 -0.00052 -0.00007
S6 0.00398 0.00432 0.00252
S7 -0.00032 -0.00019 -0.00081
S8 -0.00180 0.00031 -0.00113
S9 0.00043 -0.00555 0.00327
S10 0.00003 -0.00067 0.00063
S11 -0.00206 -0.00018 0.00014
S12 0.00085 0.00251 -0.00197
S13 -0.02469 -0.00781 -0.01549
S14 -0.00014 -0.00028 -0.00160
S15 -0.00074 0.00097 0.00128
S16 0.23316 -0.04922 0.04486
S17 0.00146 -0.00016 0.00042
S18 -0.00150 -0.00175 0.00155
Mn1 0.00015 0.00122 -0.00042
Mn2 0.00057 0.00102 0.00113
Mn3 -0.01850 -0.01969 0.00238
Mn4 -0.00371 0.00124 -0.00442

S16 moved by 0.00465 0.01426 -0.00004; energy -36894.500255
O1 0.00117 -0.00134 0.00209
O2 -0.01357 0.00048 0.00665
Si1 0.00218 0.00285 0.00001
Si2 -0.00591 -0.00635 -0.00175
Si3 -0.00167 -0.00206 0.00087
Si4 0.01288 0.02204 -0.00218
Si5 0.00294 -0.00003 -0.00519
Si6 0.00096 -0.00129 -0.00621
S1 -0.00694 0.00438 -0.01067
S2 0.00023 0.00262 0.00012
S3 0.00003 -0.00134 0.00161
S4 -0.00031 -0.00013 -0.00093
S5 0.00098 0.00103 -0.00195
S6 0.00225 0.01269 0.00812
S7 -0.00044 -0.00002 -0.00146
S8 0.00051 -0.00078 0.00230
S9 -0.00287 0.00720 -0.00318
S10 -0.00091 -0.00034 0.00027
S11 0.00073 0.00253 0.00238
S12 -0.00056 0.00357 -0.00271
S13 0.01577 -0.00037 0.00921
S14 0.00141 -0.00070 -0.00101
S15 -0.00023 0.00094 0.00091
S16 -0.02760 -0.09726 -0.00479
S17 0.00128 0.00058 -0.00045
S18 -0.00048 -0.00189 -0.00094
Mn1 0.00035 0.00196 -0.00012
Mn2 0.00023 0.00103 0.00193
Mn3 0.01952 0.04186 -0.00355
Mn4 -0.00195 0.00810 0.01066

S16 moved by -0.00465 -0.01426 0.00004; energy -36894.500269
O1 -0.00094 -0.00523 0.00109
O2 0.01021 -0.00016 -0.00697
Si1 0.00102 0.00332 -0.00058
Si2 0.00562 0.00714 0.00182
Si3 -0.00081 0.00254 -0.00219
Si4 -0.00780 -0.02155 0.00007
Si5 -0.00045 -0.00213 0.00755
Si6 -0.00180 0.00241 0.00577
S1 0.00452 -0.00500 0.01218
S2 -0.00027 -0.00100 -0.00092
S3 0.00073 0.00014 -0.00022
S4 -0.00007 -0.00041 -0.00006
S5 -0.00099 -0.00299 -0.00085
S6 -0.00350 -0.01226 -0.00823
S7 0.00018 -0.00054 0.00022
S8 -0.00052 0.00042 -0.00124
S9 0.00640 -0.00856 0.00409
S10 -0.00021 -0.00098 0.00098
S11 -0.00097 -0.00190 -0.00168
S12 0.00200 -0.00286 0.00205
S13 -0.01524 -0.00081 -0.00941
S14 0.00078 -0.00004 -0.00167
S15 -0.00077 -0.00046 -0.00014
S16 0.02676 0.09915 0.00538
S17 0.00050 -0.00092 0.00136
S18 -0.00138 -0.00096 0.00001
Mn1 -0.00053 0.00057 -0.00079
Mn2 -0.00024 0.00139 -0.00043
Mn3 -0.02317 -0.04225 0.00386
Mn4 0.00094 -0.00606 -0.01102

S16 moved by 0.00057 0.00318 0.01465; energy -36894.500316
O1 -0.00070 -0.00266 0.00612
O2 -0.01934 0.00849 0.00174
Si1 0.00119 0.00424 -0.00339
Si2 -0.00239 0.00012 -0.00410
Si3 -0.00027 -0.00164 -0.00183
Si4 0.04435 -0.01234 0.03896
Si5 0.00272 -0.00136 -0.00601
Si6 -0.00172 0.00002 0.00033
S1 -0.00077 -0.00362 0.00237
S2 0.00045 0.00053 -0.00023
S3 0.00158 -0.00088 0.00239
S4 0.00018 0.00007 0.00069
S5 0.00050 -0.00131 0.00002
S6 0.00177 0.00948 0.00362
S7 0.00003 -0.00062 0.00041
S8 -0.00048 -0.00050 0.00108
S9 0.00532 -0.00897 0.00590
S10 0.00039 -0.00186 0.00205
S11 0.00065 0.00298 0.00270
S12 0.00110 -0.00060 0.00049
S13 0.00979 0.00080 -0.00413
S14 0.00079 -0.00068 -0.00278
S15 0.00018 0.00115 0.00224
S16 -0.04238 -0.01569 -0.09171
S17 0.00059 -0.00034 0.00042
S18 -0.00266 -0.00131 0.00197
Mn1 -0.00028 0.00251 -0.00337
Mn2 -0.00018 0.00078 -0.00014
Mn3 0.00329 0.01169 0.00415
Mn4 -0.00373 0.01149 0.04006

S16 moved by -0.00057 -0.00318 -0.01465; energy -36894.500294
O1 0.00092 -0.00391 -0.00289
O2 0.01597 -0.00810 -0.00214
Si1 0.00201 0.00193 0.00281
Si2 0.00208 0.00069 0.00417
Si3 -0.00220 0.00210 0.00051
Si4 -0.03964 0.01322 -0.04090
Si5 -0.00024 -0.00080 0.00838
Si6 0.00093 0.00110 -0.00082
S1 -0.00160 0.00306 -0.00076
S2 -0.00049 0.00109 -0.00057
S3 -0.00084 -0.00033 -0.00104
S4 -0.00056 -0.00060 -0.00167
S5 -0.00053 -0.00072 -0.00276
S6 -0.00303 -0.00898 -0.00365
S7 -0.00028 0.00007 -0.00164
S8 0.00044 0.00013 0.00001
S9 -0.00181 0.00767 -0.00498
S10 -0.00150 0.00052 -0.00076
S11 -0.00087 -0.00231 -0.00199
S12 0.00032 0.00133 -0.00115
S13 -0.00910 -0.00200 0.00413
S14 0.00140 -0.00006 0.00008
S15 -0.00118 -0.00068 -0.00146
S16 0.03956 0.01444 0.09522
S17 0.00117 0.00000 0.00050
S18 0.00078 -0.00155 -0.00289
Mn1 0.00011 0.00001 0.00245
Mn2 0.00017 0.00164 0.00164
Mn3 -0.00520 -0.00852 -0.00425
Mn4 0.00319 -0.01046 -0.04358

S17 moved by 0.01500 0.00001 -0.00004; energy -36894.499264
O1 0.00087 -0.00348 0.00106
O2 -0.00109 -0.00005 0.00062
Si1 -0.00247 0.00209 -0.00169
Si2 0.00145 0.00131 0.00080
Si3 0.12963 -0.04474 0.06322
Si4 0.00342 -0.00025 -0.00110
Si5 -0.00584 -0.00001 -0.00186
Si6 -0.00079 0.00048 -0.00051
S1 -0.00146 -0.00025 0.00097
S2 -0.00031 0.00062 -0.00026
S3 0.00002 -0.00039 0.00037
S4 0.00195 -0.00145 0.00532
S5 -0.00045 -0.00146 -0.00158
S6 -0.00034 0.00038 -0.00162
S7 0.00301 -0.00041 -0.00137
S8 0.00052 -0.00021 0.00051
S9 0.00209 -0.00080 -0.00003
S10 -0.00057 -0.00046 0.00070
S11 0.00576 -0.00732 0.00438
S12 0.04772 -0.00110 0.00821
S13 -0.00066 -0.00139 0.00027
S14 0.00184 -0.00034 -0.00101
S15 0.00409 0.00279 -0.00072
S16 -0.00126 -0.00031 0.00019
S17 -0.23680 0.03437 -0.02437
S18 -0.00049 -0.00435 0.00001
Mn1 -0.00160 0.00113 0.00089
Mn2 0.02861 0.00345 -0.03755
Mn3 0.02370 0.02177 -0.01410
Mn4 -0.00055 0.00036 0.00027

S17 moved by -0.01500 -0.00001 0.00004; energy -36894.499269
O1 -0.00065 -0.00309 0.00218
O2 -0.00226 0.00038 -0.00095
Si1 0.00574 0.00405 0.00110
Si2 -0.00177 -0.00049 -0.00074
Si3 -0.12543 0.04160 -0.05944
Si4 0.00063 0.00125 -0.00140
Si5 0.00843 -0.00204 0.00416
Si6 -0.00003 0.00064 0.00005
S1 -0.00089 -0.00038 0.00063
S2 0.00028 0.00099 -0.00054
S3 0.00073 -0.00083 0.00101
S4 -0.00240 0.00090 -0.00632
S5 0.00043 -0.00055 -0.00114
S6 -0.00094 0.00021 0.00164
S7 -0.00331 -0.00015 0.00018
S8 -0.00054 -0.00015 0.00056
S9 0.00140 -0.00062 0.00103
S10 -0.00056 -0.00085 0.00055
S11 -0.00618 0.00791 -0.00367
S12 -0.04548 0.00186 -0.00874
S13 0.00135 0.00013 -0.00037
S14 0.00035 -0.00040 -0.00165
S15 -0.00516 -0.00238 0.00153
S16 -0.00012 -0.00150 0.00099
S17 0.23235 -0.03176 0.01862
S18 -0.00136 0.00140 -0.00096
Mn1 0.00145 0.00140 -0.00182
Mn2 -0.03040 -0.00122 0.04108
Mn3 -0.02513 -0.01790 0.01320
Mn4 -0.00054 0.00155 -0.00076

S17 moved by 0.00465 0.01426 -0.00004; energy -36894.500450
O1 0.00056 -0.00463 -0.00050
O2 -0.00324 0.00153 0.00284
Si1 0.00131 0.00560 -0.00043
Si2 0.00051 0.00224 0.00199
Si3 -0.00039 0.02313 -0.01133
Si4 0.00243 -0.00240 -0.00284
Si5 0.00648 -0.00359 -0.00356
Si6 -0.00065 0.00066 0.00175
S1 -0.00097 0.00014 0.00051
S2 -0.00016 0.00074 -0.00084
S3 0.00021 -0.00015 -0.00016
S4 -0.00217 -0.00432 -0.00075
S5 -0.00023 -0.00058 -0.00068
S6 -0.00014 0.00018 -0.00163
S7 -0.00015 -0.00088 -0.00049
S8 0.00014 0.00022 -0.00069
S9 0.00128 -0.00089 0.00067
S10 -0.00027 -0.00126 0.00042
S11 -0.01620 0.00963 -0.00217
S12 0.01971 -0.00596 0.00388
S13 -0.00107 0.00260 -0.00319
S14 0.00031 -0.00003 -0.00221
S15 0.00416 0.00415 -0.00161
S16 -0.00086 0.00005 0.00013
S17 -0.04068 -0.06770 0.05143
S18 -0.00420 0.00947 0.00176
Mn1 -0.00023 0.00117 0.00180
Mn2 0.00956 0.00311 -0.01694
Mn3 0.02552 0.02746 -0.01784
Mn4 -0.00056 0.00029 0.00067

S17 moved by -0.00465 -0.01426 0.00004; energy -36894.500458
O1 -0.00032 -0.00197 0.00368
O2 -0.00011 -0.00116 -0.00314
Si1 0.00192 0.00062 -0.00012
Si2 -0.00083 -0.00140 -0.00187
Si3 -0.00282 -0.02215 0.00948
Si4 0.00164 0.00335 0.00034
Si5 -0.00396 0.00143 0.00589
Si6 -0.00017 0.00046 -0.00217
S1 -0.00139 -0.00076 0.00109
S2 0.00012 0.00088 0.00003
S3 0.00053 -0.00106 0.00153
S4 0.00169 0.00380 -0.00034
S5 0.00021 -0.00145 -0.00208
S6 -0.00113 0.00042 0.00162
S7 -0.00011 0.00033 -0.00076
S8 -0.00016 -0.00058 0.00173
S9 0.00223 -0.00053 0.00033
S10 -0.00085 -0.00007 0.00083
S11 0.01605 -0.00909 0.00287
S12 -0.01822 0.00664 -0.00456
S13 0.00170 -0.00379 0.00301
S14 0.00185 -0.00071 -0.00049
S15 -0.00523 -0.00372 0.00245
S16 -0.00051 -0.00183 0.00103
S17 0.04155 0.06534 -0.04864
S18 0.00230 -0.01219 -0.00263
Mn1 0.00008 0.00132 -0.00270
Mn2 -0.00952 -0.00041 0.01843
Mn3 -0.02607 -0.02334 0.01632
Mn4 -0.00052 0.00162 -0.00114

S17 moved by 0.00057 0.00318 0.01465; energy -36894.500280
O1 -0.00132 -0.00052 0.00734
O2 -0.00057 -0.00029 -0.00332
Si1 0.00021 -0.00541 -0.00235
Si2 -0.00039 -0.00080 -0.00521
Si3 0.05814 -0.02617 0.06113
Si4 0.00202 0.00227 0.00053
Si5 0.00136 -0.00213 0.00495
Si6 -0.00094 0.00032 -0.00338
S1 -0.00072 -0.00069 0.00093
S2 0.00030 0.00075 0.00035
S3 0.00070 -0.00114 0.00195
S4 0.01320 -0.00152 0.01255
S5 0.00014 0.00027 0.00137
S6 -0.00224 0.00016 0.00304
S7 -0.00006 0.00066 -0.00047
S8 0.00010 -0.00142 0.00299
S9 0.00039 -0.00085 -0.00002
S10 -0.00084 0.00051 0.00055
S11 0.00088 0.00112 -0.00277
S12 -0.00259 -0.00005 -0.00820
S13 0.00144 -0.00393 0.00333
S14 0.00118 -0.00095 -0.00239
S15 -0.00273 -0.00130 -0.00020
S16 -0.00068 -0.00165 0.00067
S17 -0.02251 0.04279 -0.11068
S18 -0.00129 0.00241 -0.00029
Mn1 -0.00258 0.00461 -0.00305
Mn2 -0.03455 -0.00449 0.03726
Mn3 -0.00575 -0.00415 0.00496
Mn4 -0.00033 0.00154 -0.00155

S17 moved by -0.00057 -0.00318 -0.01465; energy -36894.500270
O1 0.00155 -0.00604 -0.00414
O2 -0.00279 0.00066 0.00306
Si1 0.00297 0.01149 0.00182
Si2 0.00008 0.00161 0.00531
Si3 -0.05889 0.02546 -0.06229
Si4 0.00203 -0.00131 -0.00307
Si5 0.00116 0.00001 -0.00271
Si6 0.00010 0.00081 0.00296
S1 -0.00165 0.00007 0.00069
S2 -0.00033 0.00086 -0.00116
S3 0.00004 -0.00007 -0.00058
S4 -0.01333 0.00091 -0.01323
S5 -0.00015 -0.00235 -0.00418
S6 0.00099 0.00044 -0.00308
S7 -0.00019 -0.00121 -0.00078
S8 -0.00011 0.00105 -0.00194
S9 0.00316 -0.00057 0.00101
S10 -0.00029 -0.00181 0.00070
S11 -0.00121 -0.00046 0.00340
S12 0.00389 0.00081 0.00752
S13 -0.00080 0.00275 -0.00349
S14 0.00100 0.00021 -0.00027
S15 0.00173 0.00178 0.00095
S16 -0.00070 -0.00015 0.00052
S17 0.02395 -0.04167 0.11063
S18 -0.00058 -0.00527 -0.00066
Mn1 0.00238 -0.00207 0.00217
Mn2 0.03305 0.00658 -0.03508
Mn3 0.00368 0.00710 -0.00511
Mn4 -0.00076 0.00036 0.00106

S18 moved by 0.01500 0.00001 -0.00004; energy -36894.500327
O1 -0.00168 -0.00365 0.00212
O2 -0.00723 0.00047 -0.00435
Si1 0.00655 0.01014 -0.00127
Si2 -0.00001 0.00034 0.00011
Si3 0.00159 0.00424 0.00103
Si4 0.00353 0.00105 -0.00182
Si5 0.02195 0.00970 0.00218
Si6 -0.00022 0.00009 -0.00106
S1 -0.00117 -0.00033 0.00089
S2 -0.00004 0.00090 0.00006
S3 0.00016 -0.00067 0.00136
S4 -0.00118 -0.00107 -0.00086
S5 -0.00005 -0.00108 -0.00135
S6 -0.00071 0.00018 -0.00001
S7 -0.00026 -0.00041 -0.00110
S8 0.00013 -0.00016 0.00081
S9 0.00169 -0.00055 0.00035
S10 0.02194 -0.00533 0.01674
S11 0.00140 -0.01421 0.00021
S12 0.00007 -0.00033 -0.00033
S13 0.00004 -0.00016 0.00098
S14 0.04464 -0.00410 0.06668
S15 0.00010 0.00890 0.00417
S16 -0.00010 -0.00061 -0.00128
S17 0.00133 -0.00373 0.00085
S18 -0.09258 -0.00523 -0.08654
Mn1 0.00116 0.00168 -0.00127
Mn2 -0.00037 0.00006 0.00223
Mn3 -0.00008 0.00267 0.00037
Mn4 -0.00066 0.00117 0.00013

S18 moved by -0.01500 -0.00001 0.00004; energy -36894.500359
O1 0.00192 -0.00292 0.00109
O2 0.00390 -0.00020 0.00412
Si1 -0.00328 -0.00402 0.00075
Si2 -0.00029 0.00047 -0.00002
Si3 -0.00412 -0.00375 -0.00238
Si4 0.00053 -0.00010 -0.00074
Si5 -0.01968 -0.01290 0.00021
Si6 -0.00061 0.00106 0.00066
S1 -0.00120 -0.00030 0.00073
S2 0.00000 0.00071 -0.00088
S3 0.00058 -0.00055 -0.00001
S4 0.00081 0.00056 -0.00012
S5 0.00002 -0.00095 -0.00140
S6 -0.00057 0.00041 0.00000
S7 0.00001 -0.00016 -0.00014
S8 -0.00014 -0.00020 0.00024
S9 0.00183 -0.00087 0.00064
S10 -0.02284 0.00401 -0.01494
S11 -0.00170 0.01494 0.00047
S12 0.00138 0.00108 -0.00032
S13 0.00060 -0.00106 -0.00113
S14 -0.04161 0.00302 -0.06659
S15 -0.00111 -0.00834 -0.00333
S16 -0.00125 -0.00118 0.00243
S17 0.00047 0.00337 0.00007
S18 0.08971 0.00369 0.08217
Mn1 -0.00133 0.00086 0.00035
Mn2 0.00040 0.00238 -0.00074
Mn3 -0.00203 0.00018 -0.00056
Mn4 -0.00042 0.00074 -0.00061

S18 moved by 0.00465 0.01426 -0.00004; energy -36894.499573
O1 -0.00138 -0.00237 -0.00147
O2 -0.00413 0.00397 -0.01119
Si1 0.00470 -0.00231 0.00091
Si2 -0.00021 0.00075 0.00310
Si3 -0.00112 -0.00288 -0.00154
Si4 0.00050 0.00264 0.00070
Si5 0.02211 0.13703 -0.00563
Si6 0.00047 0.00219 -0.00009
S1 -0.00076 -0.00018 0.00054
S2 -0.00002 -0.00013 -0.00138
S3 0.00086 -0.00026 0.00174
S4 -0.00025 0.00095 0.00033
S5 0.00016 -0.00063 -0.00155
S6 -0.00082 -0.00010 -0.00035
S7 -0.00199 0.00500 -0.00146
S8 -0.00023 -0.00042 0.00056
S9 0.00143 -0.00086 0.00032
S10 0.00387 0.00058 0.00248
S11 -0.00389 0.00818 -0.00085
S12 0.00105 0.00110 -0.00048
S13 0.00019 -0.00113 -0.00077
S14 0.00866 0.01553 0.01401
S15 0.00484 0.02040 0.00533
S16 -0.00022 -0.00136 0.00024
S17 -0.00167 0.01032 0.00183
S18 -0.03272 -0.19292 -0.00214
Mn1 0.00128 -0.00025 -0.00312
Mn2 0.00035 -0.00483 0.00164
Mn3 -0.00028 0.00085 -0.00146
Mn4 -0.00081 0.00113 -0.00023

S18 moved by -0.00465 -0.01426 0.00004; energy -36894.499667
O1 0.00162 -0.00420 0.00466
O2 0.00068 -0.00352 0.01084
Si1 -0.00148 0.00834 -0.00139
Si2 -0.00011 0.00008 -0.00300
Si3 -0.00139 0.00335 0.00016
Si4 0.00358 -0.00176 -0.00328
Si5 -0.01974 -0.12971 0.00612
Si6 -0.00129 -0.00104 -0.00030
S1 -0.00161 -0.00044 0.00108
S2 -0.00002 0.00174 0.00056
S3 -0.00011 -0.00095 -0.00038
S4 -0.00013 -0.00144 -0.00131
S5 -0.00018 -0.00139 -0.00120
S6 -0.00046 0.00070 0.00035
S7 0.00167 -0.00557 0.00027
S8 0.00021 0.00006 0.00048
S9 0.00209 -0.00056 0.00069
S10 -0.00531 -0.00184 -0.00127
S11 0.00355 -0.00750 0.00148
S12 0.00037 -0.00037 -0.00017
S13 0.00044 -0.00009 0.00060
S14 -0.00678 -0.01645 -0.01733
S15 -0.00568 -0.01944 -0.00445
S16 -0.00117 -0.00042 0.00095
S17 0.00355 -0.01092 -0.00102
S18 0.03155 0.18045 0.00376
Mn1 -0.00144 0.00278 0.00219
Mn2 -0.00033 0.00732 -0.00012
Mn3 -0.00184 0.00202 0.00128
Mn4 -0.00028 0.00077 -0.00025

S18 moved by 0.00057 0.00318 0.01465; energy -36894.499661
O1 -0.00127 -0.00361 0.00231
O2 -0.00569 -0.01452 0.01332
Si1 0.00474 0.01027 -0.00427
Si2 -0.00162 0.00134 -0.00094
Si3 -0.00021 0.00098 -0.00115
Si4 0.00358 -0.00253 -0.00809
Si5 0.00537 0.02825 0.01727
Si6 0.00065 -0.00079 -0.00247
S1 -0.00157 -0.00025 0.00176
S2 0.00024 0.00071 0.00185
S3 0.00092 0.00026 0.00238
S4 -0.00110 -0.00143 -0.00063
S5 0.00003 -0.00117 -0.00136
S6 -0.00038 0.00063 0.00069
S7 0.00035 -0.00172 -0.00037
S8 -0.00014 -0.00013 0.00120
S9 0.00214 -0.00110 0.00093
S10 0.02796 -0.01011 -0.00589
S11 -0.00203 -0.00072 -0.00229
S12 0.00074 -0.00036 -0.00094
S13 0.00073 0.00055 0.00394
S14 0.05809 0.00582 0.16018
S15 0.00194 0.00434 0.00126
S16 -0.00255 -0.00084 0.00302
S17 0.00077 0.00438 0.00048
S18 -0.09151 -0.01865 -0.17927
Mn1 0.00065 0.00121 -0.00054
Mn2 -0.00020 0.00010 0.00166
Mn3 0.00027 -0.00140 -0.00206
Mn4 -0.00093 0.00048 -0.00195

S18 moved by -0.00057 -0.00318 -0.01465; energy -36894.499728
O1 0.00152 -0.00297 0.00091
O2 0.00246 0.01509 -0.01376
Si1 -0.00149 -0.00408 0.00370
Si2 0.00133 -0.00053 0.00100
Si3 -0.00225 -0.00050 -0.00014
Si4 0.00053 0.00350 0.00559
Si5 -0.00298 -0.03093 -0.01507
Si6 -0.00149 0.00191 0.00202
S1 -0.00080 -0.00038 -0.00015
S2 -0.00029 0.00091 -0.00266
S3 -0.00018 -0.00147 -0.00101
S4 0.00072 0.00091 -0.00035
S5 -0.00006 -0.00085 -0.00139
S6 -0.00090 -0.00003 -0.00071
S7 -0.00059 0.00112 -0.00085
S8 0.00013 -0.00024 -0.00017
S9 0.00138 -0.00032 0.00006
S10 -0.02886 0.00859 0.00711
S11 0.00171 0.00124 0.00292
S12 0.00067 0.00108 0.00029
S13 -0.00011 -0.00177 -0.00420
S14 -0.04978 -0.00742 -0.15359
S15 -0.00285 -0.00379 -0.00046
S16 0.00120 -0.00093 -0.00188
S17 0.00102 -0.00477 0.00045
S18 0.08307 0.01712 0.16949
Mn1 -0.00081 0.00134 -0.00037
Mn2 0.00021 0.00238 -0.00016
Mn3 -0.00237 0.00431 0.00192
Mn4 -0.00015 0.00144 0.00149

Mn1 moved by 0.01500 0.00001 -0.00004; energy -36894.500599
O1 0.00165 -0.00128 0.00277
O2 -0.00065 0.00196 0.00355
Si1 -0.01260 -0.01020 -0.00185
Si2 -0.00058 -0.00162 -0.00024
Si3 -0.00250 0.00273 0.01138
Si4 0.00242 -0.00160 -0.00106
Si5 -0.00911 -0.00423 -0.00065
Si6 -0.02598 0.00085 0.00028
S1 -0.00198 0.00002 0.00034
S2 0.00421 0.00157 -0.00094
S3 0.01934 -0.00976 0.00398
S4 0.00474 0.00229 -0.00561
S5 -0.00038 -0.00192 -0.00152
S6 -0.00185 0.00107 -0.00085
S7 0.01307 0.01038 -0.00173
S8 0.02668 0.01654 -0.01197
S9 0.00396 0.00008 0.00132
S10 0.00133 0.00140 0.00019
S11 0.00239 -0.00109 -0.00114
S12 0.00288 0.00060 -0.00140
S13 0.00375 0.00008 0.00024
S14 0.00159 -0.00017 -0.00112
S15 0.01756 -0.00539 -0.02144
S16 -0.00094 -0.00035 0.00029
S17 -0.00064 0.00016 -0.00207
S18 0.00032 -0.00040 0.00000
Mn1 -0.05658 -0.00809 0.03208
Mn2 0.00145 0.00384 -0.00307
Mn3 -0.00158 0.00099 0.00033
Mn4 0.00800 0.00154 -0.00008

Mn1 moved by -0.01500 -0.00001 0.00004; energy -36894.500599
O1 -0.00144 -0.00531 0.00042
O2 -0.00272 -0.00160 -0.00387
Si1 0.01599 0.01641 0.00134
Si2 0.00029 0.00245 0.00035
Si3 0.00002 -0.00228 -0.01282
Si4 0.00165 0.00257 -0.00144
Si5 0.01171 0.00210 0.00299
Si6 0.02514 0.00038 -0.00078
S1 -0.00038 -0.00064 0.00127
S2 -0.00425 0.00006 0.00012
S3 -0.01790 0.00785 -0.00200
S4 -0.00555 -0.00263 0.00451
S5 0.00036 -0.00010 -0.00124
S6 0.00056 -0.00051 0.00086
S7 -0.01343 -0.01077 0.00044
S8 -0.02746 -0.01788 0.01397
S9 -0.00046 -0.00151 -0.00030
S10 -0.00246 -0.00274 0.00107
S11 -0.00268 0.00173 0.00183
S12 -0.00146 0.00012 0.00076
S13 -0.00311 -0.00129 -0.00041
S14 0.00058 -0.00057 -0.00156
S15 -0.01864 0.00570 0.02174
S16 -0.00044 -0.00144 0.00089
S17 0.00243 -0.00049 0.00301
S18 -0.00218 -0.00246 -0.00094
Mn1 0.05692 0.01205 -0.03383
Mn2 -0.00151 -0.00144 0.00461
Mn3 -0.00051 0.00188 -0.00052
Mn4 -0.00908 0.00032 -0.00044

Mn1 moved by 0.00465 0.01426 -0.00004; energy -36894.500351
O1 0.00624 -0.00756 -0.00648
O2 -0.00224 0.00055 0.00120
Si1 -0.02159 0.01680 -0.00105
Si2 -0.00313 0.00352 0.00752
Si3 -0.00082 -0.00369 -0.00527
Si4 0.00108 -0.00460 -0.00165
Si5 0.00105 0.00319 0.00273
Si6 -0.00882 0.01333 -0.01346
S1 -0.00188 0.00190 0.00049
S2 0.00236 -0.00213 -0.00008
S3 -0.00338 0.00722 -0.00337
S4 0.00355 0.00308 0.00399
S5 0.00021 -0.00045 -0.00254
S6 -0.00172 -0.00264 0.00052
S7 0.01908 0.03397 0.00047
S8 0.02499 0.02133 -0.01413
S9 0.00264 -0.00158 0.00117
S10 0.00239 -0.00198 0.00060
S11 -0.00089 0.00204 -0.00008
S12 0.00219 0.00070 0.00196
S13 0.00244 -0.00017 0.00394
S14 0.00134 0.00049 -0.00040
S15 -0.00108 0.00603 0.00770
S16 -0.00073 -0.00004 0.00156
S17 0.00028 -0.00010 0.00294
S18 -0.00015 -0.00276 -0.00004
Mn1 -0.02703 -0.08729 0.03135
Mn2 0.00246 -0.00345 -0.01086
Mn3 -0.00175 0.00391 -0.00302
Mn4 0.00288 0.00036 -0.00570

Mn1 moved by -0.00465 -0.01426 0.00004; energy -36894.500327
O1 -0.00597 0.00097 0.00967
O2 -0.00111 -0.00021 -0.00155
Si1 0.02463 -0.01053 0.00045
Si2 0.00283 -0.00268 -0.00740
Si3 -0.00166 0.00415 0.00401
Si4 0.00297 0.00557 -0.00083
Si5 0.00152 -0.00524 -0.00043
Si6 0.00808 -0.01222 0.01316
S1 -0.00048 -0.00252 0.00111
S2 -0.00241 0.00374 -0.00074
S3 0.00423 -0.00840 0.00484
S4 -0.00388 -0.00358 -0.00496
S5 -0.00024 -0.00157 -0.00021
S6 0.00043 0.00321 -0.00052
S7 -0.01836 -0.03148 -0.00218
S8 -0.02638 -0.02258 0.01645
S9 0.00089 0.00014 -0.00019
S10 -0.00350 0.00070 0.00067
S11 0.00061 -0.00143 0.00075
S12 -0.00074 0.00005 -0.00262
S13 -0.00181 -0.00104 -0.00410
S14 0.00083 -0.00124 -0.00227
S15 -0.00003 -0.00537 -0.00669
S16 -0.00065 -0.00175 -0.00039
S17 0.00148 -0.00023 -0.00202
S18 -0.00171 -0.00012 -0.00089
Mn1 0.02721 0.08737 -0.03341
Mn2 -0.00245 0.00583 0.01229
Mn3 -0.00034 -0.00103 0.00284
Mn4 -0.00397 0.00150 0.00519

Mn1 moved by 0.00057 0.00318 0.01465; energy -36894.500493
O1 -0.00130 -0.00224 0.00824
O2 0.00045 -0.00359 -0.01275
Si1 -0.00299 -0.00007 -0.00813
Si2 0.00187 0.00077 -0.00332
Si3 0.00090 -0.00482 0.00238
Si4 0.00026 0.00108 0.00859
Si5 0.01063 0.01072 0.01845
Si6 0.00030 -0.01037 0.01154
S1 -0.00247 0.00082 -0.00151
S2 -0.00066 0.00242 -0.00106
S3 0.00597 -0.00454 0.00376
S4 -0.00070 0.00439 0.00228
S5 -0.00104 -0.00230 -0.00113
S6 -0.00062 0.00068 -0.00213
S7 0.00083 0.00411 0.00601
S8 -0.01141 -0.00836 0.00826
S9 0.00374 0.00048 -0.00031
S10 0.00025 0.00051 0.00149
S11 -0.00303 0.00033 -0.00193
S12 -0.00016 0.00315 -0.00228
S13 -0.00048 -0.00039 -0.00384
S14 0.00093 -0.00103 -0.00333
S15 -0.02377 0.01384 0.03595
S16 -0.00073 -0.00036 -0.00217
S17 0.00211 0.00171 -0.00199
S18 -0.00158 -0.00422 0.00009
Mn1 0.02690 0.00564 -0.07426
Mn2 -0.00226 -0.00867 0.00277
Mn3 -0.00087 -0.00095 0.00464
Mn4 -0.00110 0.00123 0.00571

Mn1 moved by -0.00057 -0.00318 -0.01465; energy -36894.500482
O1 0.00151 -0.00433 -0.00499
O2 -0.00381 0.00395 0.01238
Si1 0.00628 0.00613 0.00754
Si2 -0.00219 0.00010 0.00339
Si3 -0.00343 0.00535 -0.00364
Si4 0.00379 -0.00018 -0.01102
Si5 -0.00804 -0.01293 -0.01627
Si6 -0.00113 0.01140 -0.01200
S1 0.00005 -0.00142 0.00307
S2 0.00063 -0.00083 0.00026
S3 -0.00510 0.00319 -0.00238
S4 0.00031 -0.00493 -0.00333
S5 0.00100 0.00026 -0.00162
S6 -0.00067 -0.00011 0.00214
S7 -0.00119 -0.00490 -0.00729
S8 0.01122 0.00782 -0.00723
S9 -0.00017 -0.00191 0.00128
S10 -0.00139 -0.00181 -0.00023
S11 0.00277 0.00028 0.00261
S12 0.00161 -0.00243 0.00161
S13 0.00113 -0.00080 0.00370
S14 0.00126 0.00030 0.00065
S15 0.02426 -0.01442 -0.03775
S16 -0.00065 -0.00141 0.00334
S17 -0.00035 -0.00205 0.00289
S18 -0.00028 0.00137 -0.00103
Mn1 -0.02851 -0.00131 0.07621
Mn2 0.00230 0.01116 -0.00127
Mn3 -0.00123 0.00382 -0.00483
Mn4 0.00002 0.00064 -0.00622

Mn2 moved by 0.01500 0.00001 -0.00004; energy -36894.500215
O1 0.00058 -0.00453 0.00039
O2 -0.00195 -0.00084 -0.00022
Si1 0.00665 0.00380 -0.00573
Si2 0.00072 0.00146 0.00023
Si3 0.03235 0.00110 -0.00169
Si4 0.00288 0.00105 -0.00093
Si5 0.00440 0.00481 -0.00104
Si6 0.00005 0.00045 -0.00087
S1 -0.00111 -0.00028 0.00073
S2 -0.00016 0.00068 -0.00032
S3 0.00028 -0.00081 0.00096
S4 -0.00649 -0.00189 -0.00074
S5 0.00027 -0.00082 -0.00090
S6 -0.00172 0.00012 -0.00073
S7 0.00251 -0.00423 -0.00643
S8 -0.00006 -0.00010 0.00060
S9 0.00105 -0.00084 0.00045
S10 -0.00170 -0.00058 0.00093
S11 -0.00385 -0.00102 0.00096
S12 0.03312 -0.00718 0.03565
S13 0.00025 -0.00130 0.00066
S14 0.00188 -0.00086 -0.00019
S15 0.00069 0.00032 0.00159
S16 -0.00126 -0.00047 0.00034
S17 0.03132 0.00029 -0.03659
S18 -0.00133 -0.00097 -0.00077
Mn1 0.00144 0.00337 -0.00331
Mn2 -0.10789 0.00619 0.01736
Mn3 0.00781 0.00234 -0.00025
Mn4 -0.00076 0.00070 -0.00016

Mn2 moved by -0.01500 -0.00001 0.00004; energy -36894.500215
O1 -0.00040 -0.00205 0.00281
O2 -0.00142 0.00120 -0.00010
Si1 -0.00328 0.00249 0.00530
Si2 -0.00103 -0.00064 -0.00013
Si3 -0.03482 -0.00068 0.00009
Si4 0.00118 -0.00008 -0.00156
Si5 -0.00177 -0.00695 0.00339
Si6 -0.00087 0.00068 0.00044
S1 -0.00125 -0.00035 0.00088
S2 0.00012 0.00093 -0.00048
S3 0.00047 -0.00041 0.00042
S4 0.00601 0.00131 -0.00028
S5 -0.00029 -0.00120 -0.00185
S6 0.00045 0.00048 0.00072
S7 -0.00274 0.00357 0.00497
S8 0.00004 -0.00025 0.00045
S9 0.00247 -0.00058 0.00055
S10 0.00057 -0.00075 0.00032
S11 0.00355 0.00166 -0.00029
S12 -0.03389 0.00843 -0.03856
S13 0.00039 0.00007 -0.00081
S14 0.00029 0.00011 -0.00251
S15 -0.00173 0.00051 -0.00091
S16 -0.00011 -0.00133 0.00084
S17 -0.02772 -0.00043 0.03531
S18 -0.00054 -0.00192 -0.00017
Mn1 -0.00153 -0.00087 0.00242
Mn2 0.10807 -0.00466 -0.01099
Mn3 -0.00990 0.00047 0.00009
Mn4 -0.00033 0.00121 -0.00032

Mn2 moved by 0.00465 0.01426 -0.00004; energy -36894.500546
O1 0.00192 -0.00482 -0.00031
O2 -0.00191 -0.00378 -0.00490
Si1 -0.00425 0.00519 -0.00047
Si2 -0.00027 0.00112 0.00154
Si3 0.00890 -0.00609 0.00652
Si4 0.00104 0.00177 0.00161
Si5 0.01430 0.01686 0.01173
Si6 0.00025 0.00165 -0.00086
S1 -0.00099 -0.00001 0.00032
S2 0.00009 0.00015 -0.00049
S3 0.00047 -0.00122 0.00198
S4 -0.00132 0.00169 -0.00023
S5 0.00023 -0.00067 -0.00130
S6 -0.00104 -0.00040 -0.00031
S7 0.00038 0.00842 0.01301
S8 -0.00061 -0.00047 0.00141
S9 0.00133 -0.00085 0.00041
S10 -0.00082 0.00024 0.00100
S11 -0.00499 0.00140 -0.00149
S12 0.00457 0.00229 0.00075
S13 0.00002 -0.00099 0.00012
S14 0.00189 -0.00178 -0.00099
S15 -0.00444 0.04590 -0.01244
S16 -0.00069 -0.00100 0.00014
S17 0.01227 0.00084 -0.01646
S18 -0.00215 -0.00708 -0.00038
Mn1 0.00287 -0.00351 -0.00987
Mn2 -0.02829 -0.05842 0.01104
Mn3 0.00193 0.00266 -0.00061
Mn4 -0.00072 0.00087 -0.00044

Mn2 moved by -0.00465 -0.01426 0.00004; energy -36894.500491
O1 -0.00173 -0.00174 0.00352
O2 -0.00144 0.00414 0.00468
Si1 0.00755 0.00087 -0.00007
Si2 -0.00002 -0.00030 -0.00145
Si3 -0.01141 0.00672 -0.00791
Si4 0.00305 -0.00082 -0.00416
Si5 -0.01187 -0.01903 -0.00944
Si6 -0.00109 -0.00054 0.00043
S1 -0.00137 -0.00062 0.00129
S2 -0.00013 0.00147 -0.00032
S3 0.00027 0.00002 -0.00063
S4 0.00094 -0.00222 -0.00073
S5 -0.00026 -0.00135 -0.00145
S6 -0.00024 0.00101 0.00029
S7 -0.00073 -0.00917 -0.01434
S8 0.00061 0.00011 -0.00036
S9 0.00219 -0.00057 0.00059
S10 -0.00033 -0.00153 0.00025
S11 0.00475 -0.00082 0.00217
S12 -0.00271 -0.00158 -0.00109
S13 0.00062 -0.00022 -0.00027
S14 0.00031 0.00102 -0.00167
S15 0.00315 -0.04919 0.01398
S16 -0.00069 -0.00078 0.00104
S17 -0.01056 -0.00145 0.01735
S18 0.00029 0.00406 -0.00054
Mn1 -0.00305 0.00608 0.00903
Mn2 0.02829 0.06525 -0.01059
Mn3 -0.00401 0.00014 0.00045
Mn4 -0.00037 0.00103 -0.00004

Mn2 moved by 0.00057 0.00318 0.01465; energy -36894.500093
O1 0.00659 -0.00663 -0.00561
O2 -0.00130 -0.00200 0.00037
Si1 -0.02136 0.00989 -0.00156
Si2 0.00015 0.00238 0.00639
Si3 0.00004 0.01150 -0.02269
Si4 0.00243 0.00002 0.00051
Si5 -0.00267 0.00597 -0.00125
Si6 -0.00038 0.00123 0.00255
S1 -0.00126 0.00042 0.00001
S2 -0.00003 0.00028 -0.00132
S3 0.00003 0.00041 -0.00066
S4 0.00284 0.00086 0.00813
S5 -0.00015 -0.00072 -0.00201
S6 -0.00095 -0.00050 -0.00267
S7 -0.00091 0.02029 0.06036
S8 0.00054 0.00066 -0.00096
S9 0.00192 -0.00066 0.00067
S10 0.00195 -0.00133 0.00170
S11 0.00091 -0.00291 0.00234
S12 0.03880 -0.00920 0.03366
S13 -0.00033 -0.00022 -0.00197
S14 0.00114 -0.00108 -0.00122
S15 0.00118 0.00036 0.00663
S16 -0.00105 0.00040 -0.00067
S17 -0.03508 -0.00536 0.03638
S18 0.00026 -0.00227 0.00031
Mn1 -0.00322 -0.01058 0.00201
Mn2 0.01110 -0.00758 -0.12767
Mn3 -0.00049 -0.00428 0.00666
Mn4 -0.00072 0.00063 0.00161

Mn2 moved by -0.00057 -0.00318 -0.01465; energy -36894.500079
O1 -0.00639 0.00006 0.00881
O2 -0.00204 0.00237 -0.00069
Si1 0.02450 -0.00369 0.00106
Si2 -0.00045 -0.00156 -0.00629
Si3 -0.00254 -0.01108 0.02131
Si4 0.00164 0.00093 -0.00302
Si5 0.00518 -0.00810 0.00363
Si6 -0.00045 -0.00010 -0.00297
S1 -0.00111 -0.00104 0.00160
S2 -0.00002 0.00134 0.00051
S3 0.00072 -0.00161 0.00203
S4 -0.00319 -0.00137 -0.00908
S5 0.00012 -0.00130 -0.00073
S6 -0.00033 0.00110 0.00265
S7 -0.00032 -0.01949 -0.05767
S8 -0.00055 -0.00102 0.00201
S9 0.00160 -0.00076 0.00032
S10 -0.00305 0.00000 -0.00045
S11 -0.00119 0.00353 -0.00167
S12 -0.03877 0.01038 -0.03481
S13 0.00097 -0.00100 0.00181
S14 0.00103 0.00033 -0.00146
S15 -0.00217 0.00057 -0.00596
S16 -0.00033 -0.00219 0.00184
S17 0.03825 0.00531 -0.03610
S18 -0.00212 -0.00062 -0.00125
Mn1 0.00302 0.01303 -0.00291
Mn2 -0.01004 0.00759 0.12639
Mn3 -0.00161 0.00710 -0.00682
Mn4 -0.00037 0.00127 -0.00209

Mn3 moved by 0.01500 0.00001 -0.00004; energy -36894.500559
O1 0.00112 -0.00079 0.00596
O2 0.00085 0.00199 0.00007
Si1 0.00217 0.00265 -0.00154
Si2 -0.01132 -0.00414 -0.00140
Si3 -0.02636 -0.00193 -0.00038
Si4 -0.01584 -0.00929 -0.00476
Si5 0.00055 -0.00568 0.00319
Si6 -0.00134 0.00459 0.01082
S1 0.00114 -0.00029 0.00191
S2 0.00250 -0.00053 -0.00161
S3 0.00253 -0.00076 -0.00022
S4 0.00317 0.00048 -0.00045
S5 0.00091 -0.00066 -0.00163
S6 0.01848 -0.00510 -0.02050
S7 -0.00046 -0.00016 -0.00101
S8 -0.00167 -0.00030 -0.00185
S9 0.00245 -0.00076 0.00044
S10 0.00081 -0.00140 0.00054
S11 0.00357 0.00218 -0.00031
S12 0.01954 -0.00705 0.00481
S13 0.00960 0.00009 -0.00264
S14 -0.00117 0.00056 -0.00224
S15 -0.00152 0.00167 -0.00007
S16 0.01677 0.01609 0.00057
S17 0.02502 0.01855 -0.00913
S18 0.00004 -0.00093 0.00073
Mn1 -0.00062 0.00071 -0.00015
Mn2 0.00886 0.00143 0.00089
Mn3 -0.06100 -0.01496 0.02453
Mn4 0.00124 0.00370 -0.00453

Mn3 moved by -0.01500 -0.00001 0.00004; energy -36894.500589
O1 -0.00090 -0.00580 -0.00277
O2 -0.00421 -0.00164 -0.00038
Si1 0.00105 0.00351 0.00100
Si2 0.01108 0.00497 0.00155
Si3 0.02384 0.00248 -0.00100
Si4 0.02004 0.01024 0.00232
Si5 0.00197 0.00357 -0.00090
Si6 0.00050 -0.00348 -0.01133
S1 -0.00352 -0.00034 -0.00030
S2 -0.00255 0.00215 0.00081
S3 -0.00180 -0.00046 0.00161
S4 -0.00354 -0.00100 -0.00055
S5 -0.00094 -0.00136 -0.00111
S6 -0.01972 0.00550 0.01992
S7 0.00020 -0.00039 -0.00023
S8 0.00167 -0.00006 0.00291
S9 0.00107 -0.00065 0.00055
S10 -0.00194 0.00008 0.00072
S11 -0.00384 -0.00155 0.00097
S12 -0.01737 0.00712 -0.00483
S13 -0.00945 -0.00098 0.00223
S14 0.00337 -0.00132 -0.00046
S15 0.00050 -0.00123 0.00086
S16 -0.01819 -0.01747 0.00052
S17 -0.02384 -0.01985 0.01080
S18 -0.00191 -0.00194 -0.00168
Mn1 0.00045 0.00181 -0.00077
Mn2 -0.00886 0.00095 0.00058
Mn3 0.05919 0.01891 -0.02511
Mn4 -0.00236 -0.00181 0.00408

Mn3 moved by 0.00465 0.01426 -0.00004; energy -36894.500243
O1 -0.00102 -0.00236 0.00401
O2 0.00423 -0.00409 -0.00676
Si1 0.00249 -0.00252 -0.00138
Si2 0.00002 0.00530 0.00235
Si3 -0.01159 0.01409 -0.01411
Si4 -0.01891 0.01760 -0.00597
Si5 -0.00159 0.00199 0.00903
Si6 0.00025 -0.00377 -0.00628
S1 -0.00036 -0.00251 0.00431
S2 -0.00062 0.00218 -0.00073
S3 0.00058 -0.00039 0.00254
S4 0.00211 -0.00004 0.00362
S5 -0.00056 -0.00121 -0.00139
S6 -0.00056 0.00653 0.00483
S7 -0.00069 0.00029 0.00145
S8 -0.00015 -0.00041 0.00346
S9 0.00445 -0.00285 0.00036
S10 -0.00129 0.00101 0.00044
S11 0.00258 -0.00311 0.00055
S12 -0.00233 0.00614 -0.00408
S13 0.00249 0.00429 0.00435
S14 0.00138 -0.00058 -0.00097
S15 -0.00171 -0.00251 0.00035
S16 0.02529 0.04158 0.00168
S17 0.02653 0.02439 -0.01237
S18 0.00056 -0.00225 -0.00271
Mn1 -0.00068 0.00370 -0.00324
Mn2 0.00362 0.00222 -0.00500
Mn3 -0.03567 -0.09951 0.03240
Mn4 0.00114 -0.00323 -0.01070

Mn3 moved by -0.00465 -0.01426 0.00004; energy -36894.500222
O1 0.00124 -0.00424 -0.00085
O2 -0.00755 0.00444 0.00645
Si1 0.00071 0.00868 0.00083
Si2 -0.00026 -0.00439 -0.00227
Si3 0.00921 -0.01367 0.01294
Si4 0.02283 -0.01648 0.00341
Si5 0.00409 -0.00412 -0.00671
Si6 -0.00106 0.00490 0.00589
S1 -0.00199 0.00189 -0.00271
S2 0.00057 -0.00058 -0.00008
S3 0.00018 -0.00081 -0.00117
S4 -0.00250 -0.00049 -0.00461
S5 0.00054 -0.00081 -0.00135
S6 -0.00083 -0.00579 -0.00462
S7 0.00044 -0.00084 -0.00269
S8 0.00013 0.00005 -0.00241
S9 -0.00095 0.00141 0.00065
S10 0.00017 -0.00232 0.00082
S11 -0.00287 0.00373 0.00010
S12 0.00379 -0.00533 0.00344
S13 -0.00181 -0.00550 -0.00448
S14 0.00080 -0.00016 -0.00170
S15 0.00070 0.00296 0.00043
S16 -0.02518 -0.04003 -0.00102
S17 -0.02630 -0.02602 0.01462
S18 -0.00239 -0.00062 0.00176
Mn1 0.00051 -0.00118 0.00233
Mn2 -0.00363 0.00015 0.00648
Mn3 0.03362 0.10005 -0.03362
Mn4 -0.00221 0.00510 0.01017

Mn3 moved by 0.00057 0.00318 0.01465; energy -36894.500585
O1 0.00159 -0.00773 -0.01128
O2 -0.00355 0.00196 0.00688
Si1 0.00093 0.00221 0.00942
Si2 0.00871 0.01483 0.01528
Si3 -0.00257 -0.00987 0.00950
Si4 -0.00301 -0.00471 -0.00882
Si5 0.00356 0.00158 -0.00432
Si6 0.00185 -0.00351 0.00510
S1 -0.00135 -0.00028 0.00195
S2 -0.00261 0.00044 -0.00291
S3 -0.00074 0.00160 -0.00227
S4 -0.00074 0.00017 -0.00387
S5 -0.00064 -0.00127 -0.00291
S6 -0.02200 0.01188 0.02977
S7 0.00002 0.00036 -0.00319
S8 0.00099 0.00172 -0.00237
S9 0.00283 -0.00308 0.00200
S10 -0.00142 0.00104 -0.00224
S11 -0.00027 0.00139 -0.00019
S12 0.00777 -0.00375 0.00247
S13 0.00136 0.00383 0.00203
S14 0.00127 -0.00075 0.00186
S15 -0.00087 0.00050 -0.00161
S16 0.00194 0.00451 0.00582
S17 -0.00731 -0.00837 0.00614
S18 -0.00016 -0.00322 -0.00268
Mn1 0.00023 -0.00132 0.00431
Mn2 0.00038 0.00094 0.00630
Mn3 0.01643 0.00645 -0.06184
Mn4 -0.00265 -0.00756 0.00169

Mn3 moved by -0.00057 -0.00318 -0.01465; energy -36894.500566
O1 -0.00138 0.00115 0.01442
O2 0.00019 -0.00159 -0.00714
Si1 0.00229 0.00385 -0.00993
Si2 -0.00895 -0.01409 -0.01530
Si3 0.00007 0.01028 -0.01086
Si4 0.00714 0.00557 0.00633
Si5 -0.00107 -0.00363 0.00658
Si6 -0.00274 0.00473 -0.00548
S1 -0.00101 -0.00033 -0.00036
S2 0.00259 0.00116 0.00212
S3 0.00150 -0.00283 0.00363
S4 0.00037 -0.00068 0.00291
S5 0.00062 -0.00074 0.00017
S6 0.02211 -0.01222 -0.03189
S7 -0.00029 -0.00089 0.00196
S8 -0.00102 -0.00209 0.00339
S9 0.00068 0.00167 -0.00101
S10 0.00028 -0.00232 0.00343
S11 0.00001 -0.00081 0.00086
S12 -0.00616 0.00431 -0.00311
S13 -0.00076 -0.00504 -0.00226
S14 0.00089 0.00001 -0.00449
S15 -0.00014 -0.00006 0.00240
S16 -0.00346 -0.00659 -0.00468
S17 0.00904 0.00795 -0.00530
S18 -0.00166 0.00029 0.00172
Mn1 -0.00041 0.00384 -0.00523
Mn2 -0.00039 0.00146 -0.00484
Mn3 -0.02000 -0.00190 0.06414
Mn4 0.00161 0.00952 -0.00217

Mn4 moved by 0.01500 0.00001 -0.00004; energy -36894.500347
O1 -0.00024 -0.00394 0.00111
O2 -0.00131 -0.00092 -0.00064
Si1 0.00189 0.00404 0.00010
Si2 0.00377 0.00378 -0.00061
Si3 -0.00071 0.00012 -0.00161
Si4 0.00766 0.00029 -0.00845
Si5 0.00178 -0.00065 0.00139
Si6 0.03093 -0.00084 -0.00025
S1 0.00045 -0.00195 0.00107
S2 -0.00401 0.00048 -0.00021
S3 0.02073 0.00181 0.02984
S4 -0.00008 -0.00087 0.00046
S5 0.00024 0.00162 -0.00107
S6 -0.00006 0.00263 0.00064
S7 -0.00058 -0.00016 -0.00058
S8 0.02393 -0.00097 -0.02913
S9 0.00039 -0.00525 0.00054
S10 -0.00086 -0.00082 0.00069
S11 -0.00025 0.00029 0.00050
S12 0.00064 0.00012 0.00014
S13 -0.00563 -0.00175 -0.00029
S14 0.00128 -0.00028 -0.00146
S15 -0.00143 0.00006 0.00008
S16 0.00249 -0.00352 -0.00269
S17 0.00087 -0.00019 0.00069
S18 -0.00105 -0.00167 -0.00081
Mn1 0.00845 0.00207 -0.00155
Mn2 -0.00022 0.00109 0.00060
Mn3 0.00079 0.00261 -0.00260
Mn4 -0.08987 0.00275 0.01413

Mn4 moved by -0.01500 -0.00001 0.00004; energy -36894.500365
O1 0.00046 -0.00264 0.00207
O2 -0.00207 0.00127 0.00033
Si1 0.00131 0.00212 -0.00065
Si2 -0.00397 -0.00298 0.00076
Si3 -0.00176 0.00035 0.00029
Si4 -0.00346 0.00084 0.00609
Si5 0.00072 -0.00148 0.00091
Si6 -0.03176 0.00188 -0.00046
S1 -0.00283 0.00132 0.00054
S2 0.00394 0.00117 -0.00060
S3 -0.02144 -0.00302 -0.03021
S4 -0.00030 0.00033 -0.00144
S5 -0.00029 -0.00364 -0.00168
S6 -0.00121 -0.00175 -0.00073
S7 0.00033 -0.00039 -0.00065
S8 -0.02233 0.00072 0.02829
S9 0.00321 0.00371 0.00044
S10 -0.00027 -0.00049 0.00057
S11 -0.00003 0.00032 0.00017
S12 0.00080 0.00062 -0.00079
S13 0.00618 0.00049 0.00011
S14 0.00090 -0.00047 -0.00122
S15 0.00043 0.00041 0.00069
S16 -0.00388 0.00166 0.00369
S17 0.00089 -0.00014 0.00023
S18 -0.00081 -0.00119 -0.00013
Mn1 -0.00862 0.00040 0.00064
Mn2 0.00021 0.00132 0.00090
Mn3 -0.00281 0.00023 0.00245
Mn4 0.08846 -0.00100 -0.01061

Mn4 moved by 0.00465 0.01426 -0.00004; energy -36894.500516
O1 -0.00118 -0.00762 -0.00222
O2 -0.00041 -0.00036 -0.00338
Si1 0.00130 0.00380 0.00211
Si2 0.01592 0.02028 0.00739
Si3 -0.00056 0.00143 -0.00156
Si4 -0.00199 -0.00103 0.00243
Si5 0.00125 -0.00035 0.00326
Si6 0.01077 -0.00207 0.00330
S1 -0.00339 -0.00003 0.00081
S2 -0.00445 -0.00013 -0.00131
S3 0.00642 0.00120 0.00728
S4 -0.00046 -0.00042 -0.00022
S5 -0.00006 -0.00259 -0.00048
S6 -0.00706 0.03240 -0.01212
S7 -0.00007 -0.00032 -0.00077
S8 0.00748 0.00054 -0.01171
S9 -0.00094 0.01575 -0.00286
S10 -0.00097 -0.00045 0.00040
S11 -0.00005 -0.00027 0.00024
S12 0.00085 -0.00030 0.00124
S13 -0.00130 0.00253 0.00032
S14 0.00145 -0.00045 -0.00108
S15 -0.00105 -0.00036 -0.00051
S16 0.00004 0.00539 0.00857
S17 0.00032 -0.00065 0.00123
S18 -0.00076 -0.00139 -0.00107
Mn1 0.00314 0.00074 -0.00037
Mn2 -0.00031 0.00117 0.00040
Mn3 0.00212 -0.00318 -0.00817
Mn4 -0.02606 -0.06326 0.00885

Mn4 moved by -0.00465 -0.01426 0.00004; energy -36894.500484
O1 0.00141 0.00107 0.00550
O2 -0.00296 0.00074 0.00307
Si1 0.00192 0.00235 -0.00272
Si2 -0.01626 -0.01959 -0.00728
Si3 -0.00193 -0.00098 0.00025
Si4 0.00613 0.00189 -0.00491
Si5 0.00125 -0.00178 -0.00097
Si6 -0.01165 0.00334 -0.00382
S1 0.00099 -0.00055 0.00077
S2 0.00445 0.00170 0.00053
S3 -0.00544 -0.00228 -0.00572
S4 0.00008 -0.00011 -0.00076
S5 0.00006 0.00065 -0.00227
S6 0.00547 -0.03491 0.01295
S7 -0.00019 -0.00022 -0.00047
S8 -0.00762 -0.00109 0.01282
S9 0.00415 -0.01586 0.00364
S10 -0.00015 -0.00087 0.00087
S11 -0.00022 0.00090 0.00043
S12 0.00058 0.00105 -0.00192
S13 0.00194 -0.00374 -0.00046
S14 0.00073 -0.00029 -0.00160
S15 0.00005 0.00083 0.00127
S16 -0.00146 -0.00732 -0.00756
S17 0.00146 0.00032 -0.00032
S18 -0.00109 -0.00147 0.00013
Mn1 -0.00332 0.00172 -0.00052
Mn2 0.00031 0.00124 0.00110
Mn3 -0.00423 0.00611 0.00806
Mn4 0.02556 0.06715 -0.01005

Mn4 moved by 0.00057 0.00318 0.01465; energy -36894.500230
O1 0.00010 -0.00390 0.00335
O2 0.00411 -0.00311 -0.00506
Si1 0.00281 0.00261 -0.00052
Si2 -0.00368 0.00519 -0.00286
Si3 -0.00186 0.00126 0.00214
Si4 -0.02055 0.01186 -0.00593
Si5 0.00160 -0.00040 0.00749
Si6 0.00159 0.01117 -0.02431
S1 -0.00141 -0.00046 0.00504
S2 0.00125 -0.00276 0.00217
S3 0.03187 -0.00196 0.03608
S4 -0.00082 -0.00020 -0.00228
S5 0.00129 0.00174 -0.00066
S6 0.00040 -0.00293 0.00545
S7 -0.00026 0.00086 -0.00161
S8 -0.03106 -0.00317 0.03260
S9 0.00279 -0.00602 -0.00033
S10 -0.00145 -0.00048 0.00045
S11 -0.00008 -0.00012 -0.00048
S12 0.00055 0.00144 -0.00167
S13 0.00319 0.00107 0.00900
S14 0.00181 0.00040 -0.00025
S15 -0.00103 -0.00066 -0.00267
S16 0.00328 0.01092 0.04355
S17 0.00126 0.00049 -0.00087
S18 -0.00053 -0.00153 -0.00230
Mn1 0.00057 -0.00454 0.00679
Mn2 0.00002 0.00097 0.00258
Mn3 -0.00459 -0.00902 0.00230
Mn4 0.00882 -0.00875 -0.10717

Mn4 moved by -0.00057 -0.00318 -0.01465; energy -36894.500240
O1 0.00014 -0.00267 -0.00017
O2 -0.00746 0.00347 0.00475
Si1 0.00040 0.00353 -0.00004
Si2 0.00338 -0.00437 0.00303
Si3 -0.00063 -0.00079 -0.00345
Si4 0.02446 -0.01078 0.00341
Si5 0.00091 -0.00174 -0.00518
Si6 -0.00243 -0.01009 0.02384
S1 -0.00095 -0.00018 -0.00340
S2 -0.00130 0.00438 -0.00298
S3 -0.03273 0.00091 -0.03568
S4 0.00044 -0.00034 0.00129
S5 -0.00132 -0.00374 -0.00211
S6 -0.00166 0.00392 -0.00561
S7 0.00000 -0.00141 0.00036
S8 0.03229 0.00303 -0.03215
S9 0.00075 0.00434 0.00136
S10 0.00033 -0.00083 0.00081
S11 -0.00020 0.00074 0.00114
S12 0.00089 -0.00070 0.00101
S13 -0.00253 -0.00228 -0.00912
S14 0.00036 -0.00114 -0.00242
S15 0.00003 0.00113 0.00344
S16 -0.00528 -0.01183 -0.03931
S17 0.00052 -0.00082 0.00178
S18 -0.00132 -0.00134 0.00137
Mn1 -0.00075 0.00701 -0.00769
Mn2 -0.00003 0.00145 -0.00107
Mn3 0.00247 0.01182 -0.00248
Mn4 -0.00882 0.00927 0.10529
```

The force constants are Φ(iα, jβ) = −ΔF(jβ)/Δu(iα), with the forces at rest taken off. In the first cell the force on O1 changes by -0.14218 eV/Å along its shift, so its spring that way is 0.14218/0.015 = 9.479 eV/Å² from this one sense. The two senses are averaged, and symmetry supplies the other atoms.

An exact Φ is symmetric, and each row sums to zero over the atoms, since moving the whole crystal costs nothing. The raw one is asymmetric by 0.0013 eV/Å² in root mean square and 0.03 at most, and its sums miss zero by up to 0.00061. Both faults were taken out. That repair, weighted by the masses and applied to a mode's eigenvector, measures the mode's noise, which is taken as no less than the root-mean-square asymmetry divided by the mode's mean mass, weighted by the squared displacements. For the lowest mode its size is 7.28e-05 eV/Å²/amu, which is worth 521.47 × √7.28e-05 = 4.5 cm⁻¹. A mode whose frequency is under its own noise can't be told from zero.

Each site's own block of Φ gives the springs that hold it when all other atoms stand still, and the frequencies at which it would rattle alone:

| Site | Atoms | Principal springs (eV/Å²) | Lone frequencies (cm⁻¹) |
| --- | --- | --- | --- |
| O1 | 1 | 3.77 3.90 59.37 | 253 258 1005 |
| O2 | 1 | 3.94 8.83 53.23 | 259 387 951 |
| Si1 | 1 | 18.46 22.03 36.07 | 423 462 591 |
| Si2 | 1 | 18.27 22.91 36.68 | 421 471 596 |
| Si3 | 1 | 14.98 20.01 23.81 | 381 440 480 |
| Si4 | 1 | 17.18 21.94 37.69 | 408 461 604 |
| Si5 | 1 | 17.72 23.93 34.91 | 414 481 581 |
| Si6 | 1 | 15.00 20.29 23.60 | 381 443 478 |
| S1 | 1 | 2.73 13.88 15.13 | 152 343 358 |
| S2 | 1 | 2.36 14.32 17.77 | 141 349 388 |
| S3 | 1 | 3.15 8.88 18.02 | 164 274 391 |
| S4 | 1 | 3.05 11.82 16.10 | 161 317 370 |
| S5 | 1 | 3.24 13.77 15.21 | 166 342 359 |
| S6 | 1 | 5.01 6.09 18.46 | 206 227 396 |
| S7 | 1 | 4.65 7.78 16.41 | 199 257 373 |
| S8 | 1 | 2.12 9.53 17.31 | 134 284 383 |
| S9 | 1 | 5.56 13.60 14.94 | 217 340 356 |
| S10 | 1 | 2.49 12.63 16.64 | 145 327 376 |
| S11 | 1 | 2.35 14.51 17.66 | 141 351 387 |
| S12 | 1 | 1.83 10.21 17.72 | 125 294 388 |
| S13 | 1 | 3.28 10.76 15.54 | 167 302 363 |
| S14 | 1 | 3.05 12.78 15.99 | 161 329 368 |
| S15 | 1 | 5.71 6.80 17.95 | 220 240 390 |
| S16 | 1 | 5.47 6.92 17.10 | 215 242 381 |
| S17 | 1 | 2.55 10.04 16.78 | 147 292 377 |
| S18 | 1 | 2.56 12.58 15.97 | 147 327 368 |
| Mn1 | 1 | 2.28 4.75 8.21 | 106 153 202 |
| Mn2 | 1 | 4.33 6.88 9.23 | 146 185 214 |
| Mn3 | 1 | 2.67 4.26 8.45 | 115 145 204 |
| Mn4 | 1 | 4.52 5.65 7.76 | 150 167 196 |

### The modes

Dividing Φ by the square roots of the two masses gives the dynamical matrix, whose eigenvalues are the squared frequencies. Three are the crystal's rigid translations, which leaves 87 optical modes. The matrix was first split by the point group's representations, so that each mode has a label however close two frequencies lie. By symmetry the optical modes are 87A, allowed in both Raman and infrared spectra.

For the highest mode the eigenvalue is 4.5311 eV/Å²/amu, and 521.47 × √4.5311 = 1110.0 cm⁻¹. These are transverse frequencies, without the field of a long polar wave. The number of atoms that take part is the inverse of the sum of the squares of their shares of the kinetic energy.

| Mode | cm⁻¹ | THz | Symmetry | Allowed in | Atoms taking part | Kinetic energy and motion |
| --- | --- | --- | --- | --- | --- | --- |
| 1 | 44.9 | 1.35 | A | Raman and infrared | 17.9 | S 65%, Mn 21% |
| 2 | 51.1 | 1.53 | A | Raman and infrared | 15.3 | S 68%, Mn 18% |
| 3 | 55.5 | 1.66 | A | Raman and infrared | 13.4 | S 48%, Mn 41% |
| 4 | 58.5 | 1.75 | A | Raman and infrared | 9.6 | S 72%, Mn 22% |
| 5 | 61.1 | 1.83 | A | Raman and infrared | 10.2 | S 70%, Mn 20% |
| 6 | 66.6 | 2.00 | A | Raman and infrared | 13.5 | S 58%, Mn 28% |
| 7 | 73.0 | 2.19 | A | Raman and infrared | 17.4 | S 61%, Mn 19% |
| 8 | 79.5 | 2.38 | A | Raman and infrared | 13.9 | S 52%, Mn 37% |
| 9 | 82.4 | 2.47 | A | Raman and infrared | 10.4 | S 65%, Mn 27% |
| 10 | 86.5 | 2.59 | A | Raman and infrared | 10.5 | S 58%, Mn 34% |
| 11 | 87.5 | 2.62 | A | Raman and infrared | 13.0 | S 57%, Mn 37% |
| 12 | 94.0 | 2.82 | A | Raman and infrared | 11.3 | S 52%, Mn 40% |
| 13 | 96.7 | 2.90 | A | Raman and infrared | 15.4 | S 52%, Mn 31% |
| 14 | 97.5 | 2.92 | A | Raman and infrared | 14.6 | S 68%, Mn 26% |
| 15 | 102.4 | 3.07 | A | Raman and infrared | 13.8 | S 61%, Mn 29% |
| 16 | 107.0 | 3.21 | A | Raman and infrared | 12.0 | S 50%, Mn 42% |
| 17 | 112.3 | 3.37 | A | Raman and infrared | 15.8 | S 67%, Mn 23% |
| 18 | 115.6 | 3.47 | A | Raman and infrared | 7.3 | S 51%, Mn 41% |
| 19 | 120.4 | 3.61 | A | Raman and infrared | 13.0 | S 72%, Mn 17% |
| 20 | 121.1 | 3.63 | A | Raman and infrared | 14.1 | S 73%, Mn 16% |
| 21 | 126.7 | 3.80 | A | Raman and infrared | 16.6 | S 61%, Mn 23% |
| 22 | 136.8 | 4.10 | A | Raman and infrared | 17.6 | S 62%, Mn 24% |
| 23 | 138.1 | 4.14 | A | Raman and infrared | 16.4 | S 67%, Mn 18% |
| 24 | 144.8 | 4.34 | A | Raman and infrared | 19.1 | S 63%, Mn 20%, Si 15% |
| 25 | 148.8 | 4.46 | A | Raman and infrared | 18.8 | S 63%, Mn 21% |
| 26 | 150.6 | 4.51 | A | Raman and infrared | 17.7 | S 70%, Mn 17% |
| 27 | 154.4 | 4.63 | A | Raman and infrared | 14.2 | S 68%, Mn 18% |
| 28 | 159.0 | 4.77 | A | Raman and infrared | 21.6 | S 60%, Si 19%, Mn 15% |
| 29 | 161.3 | 4.84 | A | Raman and infrared | 15.8 | S 65%, Si 18%, Mn 15% |
| 30 | 171.9 | 5.15 | A | Raman and infrared | 22.3 | S 59%, Si 23% |
| 31 | 179.0 | 5.37 | A | Raman and infrared | 12.9 | S 56%, Mn 28% |
| 32 | 185.4 | 5.56 | A | Raman and infrared | 17.9 | S 64%, Si 15% |
| 33 | 187.3 | 5.62 | A | Raman and infrared | 21.0 | S 71%, Si 17% |
| 34 | 201.2 | 6.03 | A | Raman and infrared | 21.4 | S 62%, Si 19% |
| 35 | 204.7 | 6.14 | A | Raman and infrared | 18.0 | S 62%, Mn 20% |
| 36 | 206.9 | 6.20 | A | Raman and infrared | 10.1 | S 79% |
| 37 | 214.0 | 6.41 | A | Raman and infrared | 18.5 | S 71% |
| 38 | 217.0 | 6.50 | A | Raman and infrared | 15.3 | S 58%, Mn 18% |
| 39 | 225.4 | 6.76 | A | Raman and infrared | 13.5 | S 70% |
| 40 | 227.4 | 6.82 | A | Raman and infrared | 18.4 | S 68% |
| 41 | 230.6 | 6.91 | A | Raman and infrared | 15.6 | S 63%, Mn 22% |
| 42 | 234.9 | 7.04 | A | Raman and infrared | 15.6 | S 74% |
| 43 | 241.4 | 7.24 | A | Raman and infrared | 11.2 | S 71% |
| 44 | 244.7 | 7.34 | A | Raman and infrared | 19.5 | S 64%, Mn 16% |
| 45 | 246.7 | 7.40 | A | Raman and infrared | 18.6 | S 60%, Mn 21% |
| 46 | 252.5 | 7.57 | A | Raman and infrared | 11.5 | S 73% |
| 47 | 255.5 | 7.66 | A | Raman and infrared | 7.1 | S 74% |
| 48 | 264.6 | 7.93 | A | Raman and infrared | 17.7 | S 67%, Si 24% |
| 49 | 272.4 | 8.16 | A | Raman and infrared | 12.6 | S 73%, Mn 17% |
| 50 | 275.7 | 8.26 | A | Raman and infrared | 10.7 | S 66%, Mn 18% |
| 51 | 280.1 | 8.40 | A | Raman and infrared | 6.4 | S 73% |
| 52 | 284.5 | 8.53 | A | Raman and infrared | 9.3 | S 76% |
| 53 | 299.5 | 8.98 | A | Raman and infrared | 8.9 | S 46%, O 34% |
| 54 | 304.0 | 9.11 | A | Raman and infrared | 4.8 | S 75%, Mn 22% |
| 55 | 312.0 | 9.35 | A | Raman and infrared | 8.8 | S 47%, O 38% |
| 56 | 320.7 | 9.61 | A | Raman and infrared | 4.6 | S 50%, O 40% |
| 57 | 322.9 | 9.68 | A | Raman and infrared | 7.7 | S 58%, O 30% |
| 58 | 339.7 | 10.18 | A | Raman and infrared | 6.3 | S 79% |
| 59 | 350.6 | 10.51 | A | Raman and infrared | 6.8 | S 80% |
| 60 | 369.5 | 11.08 | A | Raman and infrared | 7.9 | S 91% |
| 61 | 379.5 | 11.38 | A | Raman and infrared | 8.7 | S 83% |
| 62 | 397.5 | 11.92 | A | Raman and infrared | 6.7 | S 88% |
| 63 | 404.0 | 12.11 | A | Raman and infrared | 11.3 | S 86% |
| 64 | 411.7 | 12.34 | A | Raman and infrared | 12.1 | S 79%, Si 18%; stretches Si–S |
| 65 | 427.5 | 12.82 | A | Raman and infrared | 13.1 | S 77%, Si 20%; stretches Si–S |
| 66 | 437.0 | 13.10 | A | Raman and infrared | 3.5 | S 90%; stretches S–S |
| 67 | 440.0 | 13.19 | A | Raman and infrared | 5.0 | S 86%; stretches S–S |
| 68 | 462.2 | 13.86 | A | Raman and infrared | 9.3 | S 56%, Si 43%; stretches Si–S |
| 69 | 469.7 | 14.08 | A | Raman and infrared | 8.3 | S 75%, Si 25%; stretches Si–S and S–S |
| 70 | 470.2 | 14.10 | A | Raman and infrared | 7.0 | S 81%, Si 19%; stretches S–S and Si–S |
| 71 | 491.3 | 14.73 | A | Raman and infrared | 3.0 | S 91%; stretches S–S |
| 72 | 501.9 | 15.05 | A | Raman and infrared | 3.7 | Si 56%, S 41%; stretches Si–S |
| 73 | 515.4 | 15.45 | A | Raman and infrared | 6.5 | Si 59%, S 38%; stretches Si–S |
| 74 | 516.8 | 15.49 | A | Raman and infrared | 4.1 | Si 53%, S 47%; stretches Si–S |
| 75 | 522.8 | 15.67 | A | Raman and infrared | 5.2 | Si 60%, S 39%; stretches Si–S |
| 76 | 540.2 | 16.20 | A | Raman and infrared | 4.8 | Si 64%, S 35%; stretches Si–S |
| 77 | 546.1 | 16.37 | A | Raman and infrared | 5.0 | Si 63%, S 36%; stretches Si–S |
| 78 | 551.3 | 16.53 | A | Raman and infrared | 11.1 | Si 62%, S 37%; stretches Si–S |
| 79 | 556.7 | 16.69 | A | Raman and infrared | 10.1 | Si 63%, S 37%; stretches Si–S |
| 80 | 566.4 | 16.98 | A | Raman and infrared | 9.8 | Si 64%, S 35%; stretches Si–S |
| 81 | 576.1 | 17.27 | A | Raman and infrared | 10.4 | Si 65%, S 34%; stretches Si–S |
| 82 | 595.7 | 17.86 | A | Raman and infrared | 5.8 | Si 68%, S 31%; stretches Si–S |
| 83 | 603.8 | 18.10 | A | Raman and infrared | 6.1 | Si 69%, S 30%; stretches Si–S |
| 84 | 659.3 | 19.77 | A | Raman and infrared | 2.4 | Si 92%; stretches Si–O symmetrically |
| 85 | 694.0 | 20.81 | A | Raman and infrared | 2.9 | Si 81%; stretches Si–O symmetrically |
| 86 | 1058.1 | 31.72 | A | Raman and infrared | 1.7 | O 79%, Si 21%; stretches Si–O out of phase |
| 87 | 1110.0 | 33.28 | A | Raman and infrared | 1.6 | O 81%, Si 19%; stretches Si–O out of phase |

The eigenvectors of the lowest and highest modes follow, weighted by mass and of unit length, with one partner of any degenerate set:

| Atom | 45 cm⁻¹ (A) | 51 cm⁻¹ (A) | 55 cm⁻¹ (A) | 1058 cm⁻¹ (A) | 1110 cm⁻¹ (A) |
| --- | --- | --- | --- | --- | --- |
| O1 | 0.081 -0.009 -0.040 | -0.154 0.021 -0.080 | 0.028 -0.183 0.094 | 0.058 -0.044 -0.164 | 0.279 -0.210 -0.811 |
| O2 | -0.100 -0.096 0.071 | 0.136 -0.028 0.064 | -0.033 0.004 -0.039 | 0.337 -0.208 -0.777 | -0.067 0.039 0.157 |
| Si1 | 0.026 -0.015 -0.084 | -0.151 0.001 -0.080 | -0.085 -0.062 0.037 | -0.023 0.014 0.053 | -0.101 0.064 0.276 |
| Si2 | 0.109 0.076 -0.078 | -0.024 -0.049 -0.031 | 0.050 -0.063 0.071 | -0.016 0.021 0.052 | -0.085 0.081 0.273 |
| Si3 | -0.071 -0.081 -0.024 | -0.028 0.088 -0.079 | -0.148 0.015 -0.007 | -0.002 -0.022 -0.004 | 0.002 0.006 -0.019 |
| Si4 | -0.011 -0.024 0.106 | 0.123 -0.045 0.064 | 0.001 -0.004 -0.019 | -0.159 0.155 0.254 | 0.030 -0.029 -0.053 |
| Si5 | -0.154 -0.109 0.088 | -0.054 0.057 0.023 | -0.010 0.016 -0.036 | -0.080 -0.007 0.277 | 0.018 0.005 -0.060 |
| Si6 | 0.071 0.083 -0.024 | 0.046 -0.027 0.072 | 0.114 -0.017 -0.050 | 0.000 -0.004 -0.017 | -0.003 -0.021 0.007 |
| S1 | 0.075 0.126 0.258 | 0.087 -0.076 0.036 | 0.038 -0.058 -0.070 | -0.012 0.004 0.014 | -0.001 -0.001 -0.001 |
| S2 | 0.120 0.076 -0.164 | -0.027 -0.019 0.222 | 0.074 -0.010 -0.049 | -0.003 0.006 0.004 | -0.007 0.015 0.006 |
| S3 | 0.069 0.205 0.042 | 0.046 -0.103 0.021 | 0.189 -0.050 0.016 | 0.000 -0.001 0.006 | 0.000 0.004 -0.006 |
| S4 | 0.011 -0.021 -0.024 | -0.085 -0.043 -0.080 | -0.179 0.038 -0.029 | 0.001 0.005 0.007 | -0.001 0.008 0.020 |
| S5 | 0.111 0.162 0.052 | 0.094 -0.095 -0.096 | -0.015 0.027 0.215 | -0.003 -0.004 0.002 | -0.006 -0.005 0.008 |
| S6 | 0.115 0.123 -0.130 | 0.112 -0.146 -0.112 | 0.030 -0.005 0.030 | -0.001 0.002 0.003 | -0.005 0.008 0.011 |
| S7 | 0.036 0.004 -0.146 | -0.133 0.084 0.024 | -0.050 -0.002 -0.088 | -0.002 0.003 0.006 | -0.007 0.009 0.011 |
| S8 | 0.043 0.092 0.029 | 0.077 0.018 0.065 | 0.155 0.055 -0.050 | -0.001 -0.001 0.005 | 0.000 0.006 -0.007 |
| S9 | 0.033 0.133 0.165 | 0.047 -0.100 -0.034 | 0.121 -0.031 0.096 | 0.009 0.000 0.002 | 0.006 0.000 0.004 |
| S10 | -0.064 -0.066 -0.133 | -0.181 -0.026 -0.116 | -0.039 0.109 0.271 | 0.002 -0.001 0.004 | 0.002 -0.002 0.010 |
| S11 | -0.157 -0.081 0.085 | -0.063 0.125 -0.321 | -0.014 -0.007 -0.008 | -0.008 0.013 0.012 | 0.000 0.000 0.001 |
| S12 | -0.052 -0.251 -0.158 | 0.029 0.089 0.003 | -0.219 0.160 0.043 | 0.001 0.006 -0.002 | 0.000 -0.004 0.007 |
| S13 | 0.045 -0.040 -0.010 | 0.104 -0.019 0.075 | -0.010 -0.001 -0.057 | -0.001 0.011 0.015 | 0.001 0.000 -0.001 |
| S14 | -0.027 -0.065 0.058 | -0.129 0.105 0.088 | -0.068 0.081 0.071 | -0.003 -0.002 -0.002 | -0.005 0.001 0.003 |
| S15 | -0.107 -0.116 0.029 | -0.109 0.083 0.071 | 0.026 0.052 -0.104 | -0.004 0.007 0.015 | 0.001 0.000 -0.001 |
| S16 | -0.016 -0.026 0.127 | 0.134 -0.094 -0.017 | -0.043 -0.050 0.042 | 0.003 0.007 0.007 | -0.002 0.000 0.002 |
| S17 | -0.034 0.001 -0.018 | -0.026 0.181 -0.019 | -0.166 -0.138 -0.135 | 0.000 0.004 -0.003 | 0.000 -0.003 0.007 |
| S18 | -0.223 -0.091 0.170 | -0.313 0.108 0.204 | 0.075 0.012 -0.029 | 0.001 -0.005 0.008 | 0.001 -0.001 0.000 |
| Mn1 | 0.001 0.087 -0.006 | 0.100 0.089 0.195 | 0.385 -0.030 0.046 | 0.002 -0.002 -0.009 | 0.000 -0.008 0.008 |
| Mn2 | -0.120 -0.221 -0.149 | 0.011 0.098 0.053 | -0.192 0.092 -0.156 | 0.000 -0.005 0.000 | 0.000 -0.001 -0.007 |
| Mn3 | 0.074 -0.131 -0.117 | 0.153 -0.113 -0.223 | -0.324 -0.017 -0.115 | 0.000 -0.008 0.005 | 0.002 0.002 -0.011 |
| Mn4 | 0.093 0.245 0.089 | 0.066 -0.144 -0.003 | 0.261 -0.005 0.074 | 0.001 -0.004 -0.006 | 0.000 -0.003 0.003 |

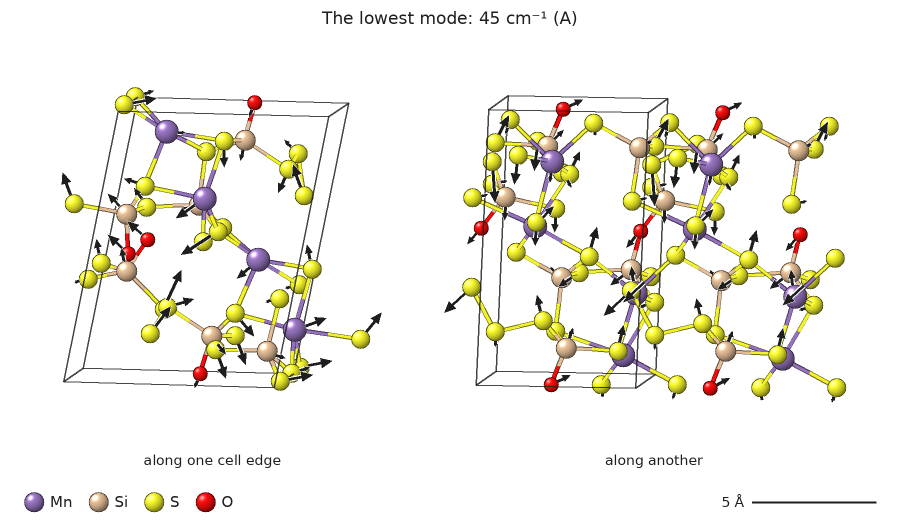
The lowest mode of polymorph F2 of Mn2Si3S9O, at 45 cm⁻¹ (A). Its kinetic energy and motion: S 65%, Mn 21%. The arrows give the atoms' displacements, much enlarged and seen along two edges of the cell. Those under 15% of the largest are left out.

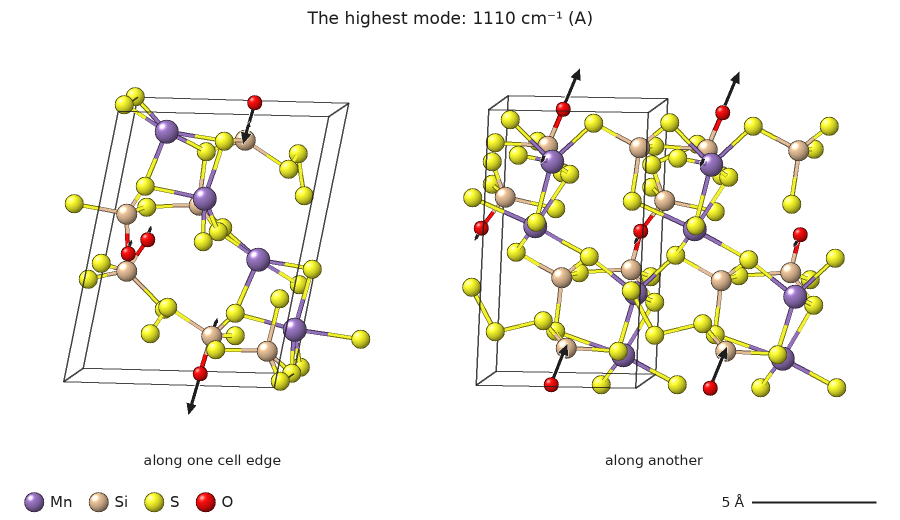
The highest mode of polymorph F2 of Mn2Si3S9O, at 1110 cm⁻¹ (A). Its kinetic energy and motion: O 81%, Si 19%; stretches Si–O out of phase. The arrows give the atoms' displacements, much enlarged and seen along two edges of the cell. Those under 15% of the largest are left out.

### Convergence and error bars

To test the settings, a mode was frozen in, by 0.03 Å for the atom that moves most, in both senses. The table has its normal coordinate Q in Å √amu, and the returned forces projected on it, in eV/(Å √amu). The frequency is 521.47 times the root of (F₋ − F₊)/2Q.

| Mode | k-mesh | Cutoff (eV) | Q | F₊ | F₋ | cm⁻¹ |
| --- | --- | --- | --- | --- | --- | --- |
| 97 cm⁻¹ (A) | 4×3×2 | 500 | 0.42888 | -0.015030 | 0.014952 | 97.49 |
| 97 cm⁻¹ (A) | 5×4×3 | 500 | 0.42888 | -0.015017 | 0.014966 | 97.50 |
| 97 cm⁻¹ (A) | 4×3×2 | 650 | 0.42888 | -0.015013 | 0.014965 | 97.49 |
| 1110 cm⁻¹ (A) | 4×3×2 | 500 | 0.13596 | -0.620863 | 0.619644 | 1113.80 |
| 1110 cm⁻¹ (A) | 5×4×3 | 500 | 0.13596 | -0.620853 | 0.619659 | 1113.81 |
| 1110 cm⁻¹ (A) | 4×3×2 | 650 | 0.13596 | -0.620951 | 0.619802 | 1113.92 |

So the mode at 97 cm⁻¹ (A) moves by 0.00 for the finer mesh, 0.00 for the higher cutoff, 0.04 for freezing the mode in place of single atoms and 0.07 for the noise in the force constants, which add in quadrature to ±0.1 cm⁻¹.

So the mode at 1110 cm⁻¹ (A) moves by 0.00 for the finer mesh, 0.11 for the higher cutoff, 3.79 for freezing the mode in place of single atoms and 0.18 for the noise in the force constants, which add in quadrature to ±3.8 cm⁻¹.

A frozen mode moves its atoms further than the force constants' step does, so in a stiff bond the change from freezing it is largely that longer step's anharmonicity, and overstates the error.

The error bars are numerical, and rounded up. They leave out the functional's own error, which is usually the larger, and all effects of temperature.

### Against the learned potential

The search for structures calculated the same modes in its learned interatomic potential, which is neither PET-MAD nor PET-OMat, and returned the frequencies in the last column.

| Place | DFT (cm⁻¹) | Potential (cm⁻¹) |
| --- | --- | --- |
| 1 | 45 | 45 |
| 2 | 51 | 52 |
| 3 | 55 | 57 |
| 4 | 58 | 59 |
| 5 | 61 | 62 |
| 6 | 67 | 68 |
| 7 | 73 | 74 |
| 8 | 80 | 81 |
| 9 | 82 | 84 |
| 10 | 87 | 88 |
| 11 | 88 | 89 |
| 12 | 94 | 95 |
| 13 | 97 | 98 |
| 14 | 97 | 99 |
| 15 | 102 | 104 |
| 16 | 107 | 109 |
| 17 | 112 | 114 |
| 18 | 116 | 118 |
| 19 | 120 | 121 |
| 20 | 121 | 123 |
| 21 | 127 | 128 |
| 22 | 137 | 138 |
| 23 | 138 | 140 |
| 24 | 145 | 146 |
| 25 | 149 | 150 |
| 26 | 151 | 151 |
| 27 | 154 | 156 |
| 28 | 159 | 162 |
| 29 | 161 | 163 |
| 30 | 172 | 174 |
| 31 | 179 | 180 |
| 32 | 185 | 188 |
| 33 | 187 | 189 |
| 34 | 201 | 203 |
| 35 | 205 | 206 |
| 36 | 207 | 208 |
| 37 | 214 | 217 |
| 38 | 217 | 221 |
| 39 | 225 | 228 |
| 40 | 227 | 230 |
| 41 | 231 | 234 |
| 42 | 235 | 238 |
| 43 | 241 | 245 |
| 44 | 245 | 248 |
| 45 | 247 | 251 |
| 46 | 252 | 255 |
| 47 | 256 | 260 |
| 48 | 265 | 269 |
| 49 | 272 | 277 |
| 50 | 276 | 279 |
| 51 | 280 | 284 |
| 52 | 285 | 290 |
| 53 | 300 | 306 |
| 54 | 304 | 308 |
| 55 | 312 | 317 |
| 56 | 321 | 324 |
| 57 | 323 | 328 |
| 58 | 340 | 345 |
| 59 | 351 | 355 |
| 60 | 370 | 376 |
| 61 | 380 | 386 |
| 62 | 398 | 403 |
| 63 | 404 | 413 |
| 64 | 412 | 421 |
| 65 | 427 | 438 |
| 66 | 437 | 465 |
| 67 | 440 | 471 |
| 68 | 462 | 480 |
| 69 | 470 | 487 |
| 70 | 470 | 488 |
| 71 | 491 | 508 |
| 72 | 502 | 517 |
| 73 | 515 | 527 |
| 74 | 517 | 531 |
| 75 | 523 | 534 |
| 76 | 540 | 551 |
| 77 | 546 | 557 |
| 78 | 551 | 563 |
| 79 | 557 | 569 |
| 80 | 566 | 579 |
| 81 | 576 | 589 |
| 82 | 596 | 606 |
| 83 | 604 | 613 |
| 84 | 659 | 667 |
| 85 | 694 | 702 |
| 86 | 1058 | 1072 |
| 87 | 1110 | 1123 |

Paired in order of frequency, the learned potential's 87 optical modes differ from DFT's by 8 cm⁻¹ in root mean square, and by 31 at most. Above 100 cm⁻¹ the potential is 1.6% higher at the median. Its lowest is 45 cm⁻¹ and its highest 1123. Each method is on its own relaxed cell.

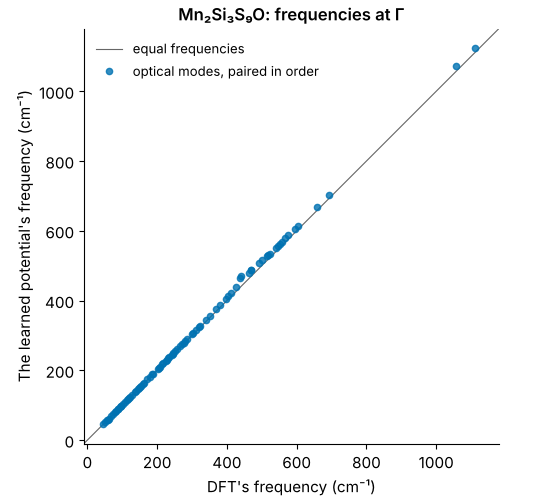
The optical frequencies at Γ of polymorph F2 of Mn2Si3S9O, in the learned potential against DFT, paired in order of frequency and not by symmetry. An imaginary frequency is drawn as negative.


```
Our DFT code, r²SCAN+rVV10+U with spin, the search for a lower electronic state: 30 atoms (P1 at rest), 3×2×2 k-points, 500 eV, 21 s on one NVIDIA H100 GPU
Our DFT code, r²SCAN+rVV10+U with spin, a relaxation of the cell and the atoms: 30 atoms (P1 at rest), 4×3×2 k-points, 500 eV, 13 s on one NVIDIA H100 GPU
Our DFT code, r²SCAN+rVV10+U with spin, the forces and stress at rest: 30 atoms (P1 at rest), 4×3×2 k-points, 500 eV, 4 s on one NVIDIA H100 GPU
Our DFT code, r²SCAN+rVV10+U with spin, the forces of a displaced cell: 30 atoms (P1 at rest), 4×3×2 k-points, 500 eV, 4 s (median of 180 runs) on one NVIDIA H100 GPU
Our DFT code, r²SCAN+rVV10+U with spin, the forces of a frozen mode: 30 atoms (P1 at rest), 4×3×2 k-points, 500 eV, 4 s (median of 4 runs) on one NVIDIA H100 GPU
Our DFT code, r²SCAN+rVV10+U with spin, the forces of a frozen mode: 30 atoms (P1 at rest), 5×4×3 k-points, 500 eV, 6 s (median of 4 runs) on one NVIDIA H100 GPU
Our DFT code, r²SCAN+rVV10+U with spin, the forces of a frozen mode: 30 atoms (P1 at rest), 4×3×2 k-points, 650 eV, 5 s (median of 4 runs) on one NVIDIA H100 GPU
```

### Limits

Only Γ was calculated, so these modes say nothing of distortions that enlarge the cell. They are harmonic, at 0 K.

## Permittivity and Born charges: polymorph F2 of Mn2Si3S9O

The state of this polymorph that was run is F2-1.

### The electrons' response

A steady field polarises the electrons while the nuclei stay where they are. Density-functional perturbation theory gives that response, local fields included, here in HSE06 in our DFT code, starting from a mesh of 3×3×2 k-points. The cell is the one that was relaxed for the vibrations, in r²SCAN+rVV10 with a Hubbard U of 3.3 eV on Mn, and the axes are its Cartesian ones. The gap in this run is 3.15 eV. Our DFT code warns that this mesh is coarse for a field, which can put ε∞ off by several percent.

It printed the following, with the sites numbered from 0 in the order O1, O2, Si1, Si2, Si3, Si4, Si5, Si6, S1, S2, S3, S4, S5, S6, S7, S8, S9, S10, S11, S12, S13, S14, S15, S16, S17, S18, Mn1, Mn2, Mn3, Mn4.

```
  ε∞ (high-frequency dielectric tensor):
        4.201357    -0.058412     0.132884
       -0.058412     4.340642    -0.214340
        0.132884    -0.214340     3.890806
  Born effective charges Z* (e; rows j = field, columns β = displacement):
    site 0:
        -1.40315    0.39384    1.03037
         0.51302   -1.69571   -0.95755
         1.00297   -0.97146   -4.27251
    site 1:
        -1.49256    0.40386    1.11171
         0.54834   -1.69972   -0.89108
         1.17164   -0.70950   -4.04906
    site 2:
         2.81270   -1.06075    0.17352
        -0.74489    3.32221    0.07558
        -0.05556    0.47617    2.97148
    site 3:
         2.50474    0.59353   -0.23496
        -0.27765    3.75964    0.28228
         0.14115    0.62045    3.22750
    site 4:
         2.14501   -0.56611    0.40971
        -0.03899    2.74635   -0.04994
         0.01642   -0.09333    2.43666
    site 5:
         2.37408    0.42109   -0.63841
        -0.23613    3.12851   -0.27632
        -0.36403    0.57510    3.10590
    site 6:
         2.69227   -0.78364   -0.15455
        -0.66517    3.34539    0.99109
         0.14905   -0.04184    3.20343
    site 7:
         2.38452   -0.25771    0.68132
         0.04823    2.92720   -0.23876
         0.04796    0.02596    2.55589
    site 8:
        -0.72384   -0.30268    0.49264
        -0.36656   -0.75553    0.49621
         0.06980    0.30107   -0.69973
    site 9:
        -1.10444    0.22140   -0.15604
         0.58164   -2.14499    0.13233
        -0.16003   -0.08564   -0.71220
    site 10:
        -1.98029   -0.08380   -0.33917
        -0.25936   -1.39595    0.44410
        -0.25613    0.43002   -1.42978
    site 11:
        -1.17503    0.04355   -0.45680
        -0.16733   -1.45546   -0.17035
        -0.48258   -0.25509   -1.72101
    site 12:
        -0.83059   -0.49406   -0.33550
        -0.22986   -1.32065   -0.01447
        -0.03199    0.14256   -0.32130
    site 13:
        -1.32481   -0.70541   -0.21372
        -0.60272   -2.22597   -0.29044
        -0.19772   -0.35930   -1.47416
    site 14:
        -1.68620    0.50552    0.05882
         0.47712   -1.64309    0.10517
         0.04809    0.08877   -1.11781
    site 15:
        -2.35373    0.20856    0.15712
         0.18101   -1.26864    0.55230
         0.21139    0.55234   -1.49946
    site 16:
         1.02110    0.25456    0.13338
         0.75824   -0.36992    0.39316
        -0.07826    0.17869    0.03118
    site 17:
        -0.79040    0.41466   -0.10079
         0.48972   -0.88738    0.24051
        -0.35325    0.24823   -0.48214
    site 18:
        -1.28974    0.75900   -0.09478
         0.66827   -2.06408   -0.15540
        -0.06430   -0.11805   -0.59405
    site 19:
        -2.11996    0.07632   -0.35147
         0.01633   -1.23096    0.46466
        -0.26981    0.56164   -1.38086
    site 20:
        -1.28461   -0.40453   -0.52320
        -0.24944   -1.52184   -0.12808
        -0.45022   -0.31534   -1.84626
    site 21:
         0.61055    0.00127    0.27982
        -0.27901   -0.18903   -0.09318
         0.34591    0.04748    0.47539
    site 22:
        -1.17078   -0.18724   -0.09368
        -0.37700   -1.86861   -0.53944
        -0.25841   -0.36588   -1.45262
    site 23:
        -1.24719    0.07586    0.06226
         0.26846   -1.61336    0.22813
         0.02630    0.19052   -1.22641
    site 24:
        -2.21207    0.19175    0.12717
         0.16105   -1.33278    0.53484
         0.18100    0.52126   -1.43457
    site 25:
        -0.57385    0.29489   -0.39167
         0.13767   -1.37486    0.26856
        -0.09715    0.31332   -0.83059
    site 26:
         1.64414   -0.33939    0.14547
        -0.25534    2.25600   -0.57314
         0.07400   -1.02838    2.51164
    site 27:
         2.64827    0.14758   -0.50361
         0.15681    1.76488   -0.08856
        -0.14544    0.03691    1.65704
    site 28:
         1.49088   -0.15108    0.12250
        -0.29200    2.44129   -0.56310
        -0.07583   -1.03114    2.64735
    site 29:
         2.43498    0.32915   -0.39747
         0.03554    2.36708   -0.17913
        -0.14499    0.06446    1.72107
  Z* charge neutrality: 3.113e-4 e pre-enforcement
```

The principal values of the electronic permittivity ε∞ are 3.780, 4.184 and 4.469, with a mean of 4.144. Their square roots, 1.944, 2.046 and 2.114, are the refractive indices well below the gap and above the vibrations.

The log of the vibrations tells of the spins and the U.

With spin, this code has no perturbation theory for an electric field in r²SCAN, so that is in the hybrid HSE06, without a U, on the same structure and in the same spin order.

### Born charges

A Born charge Z*(αβ) is the dipole along α that appears for each Å that the atom moves along β, which is also the force along β in a field along α. The charges have to sum to zero over the cell. Our DFT code's raw ones missed that by 0.00031 e, which it took off itself. The printed tensors come to the following in e, for one atom of each site:

| Site | Atoms | Mean | Principal values of the symmetric part |
| --- | --- | --- | --- |
| O1 | 1 | -2.457 | -4.94 -1.41 -1.03 |
| O2 | 1 | -2.414 | -4.76 -1.48 -1.00 |
| Si1 | 1 | 3.035 | 2.08 2.99 4.04 |
| Si2 | 1 | 3.164 | 2.47 3.00 4.03 |
| Si3 | 1 | 2.443 | 1.96 2.45 2.92 |
| Si4 | 1 | 2.869 | 2.10 3.12 3.39 |
| Si5 | 1 | 3.080 | 2.16 3.07 4.02 |
| Si6 | 1 | 2.623 | 2.10 2.73 3.04 |
| S1 | 1 | -0.726 | -1.41 -0.45 -0.32 |
| S2 | 1 | -1.321 | -2.29 -1.03 -0.65 |
| S3 | 1 | -1.602 | -2.11 -1.82 -0.88 |
| S4 | 1 | -1.451 | -2.07 -1.38 -0.90 |
| S5 | 1 | -0.824 | -1.51 -0.73 -0.23 |
| S6 | 1 | -1.675 | -2.69 -1.36 -0.98 |
| S7 | 1 | -1.482 | -2.16 -1.26 -1.03 |
| S8 | 1 | -1.707 | -2.40 -1.95 -0.77 |
| S9 | 1 | 0.227 | -0.64 0.12 1.20 |
| S10 | 1 | -0.720 | -1.41 -0.39 -0.36 |
| S11 | 1 | -1.316 | -2.49 -0.92 -0.53 |
| S12 | 1 | -1.577 | -2.29 -1.68 -0.77 |
| S13 | 1 | -1.551 | -2.30 -1.42 -0.94 |
| S14 | 1 | 0.299 | -0.21 0.23 0.88 |
| S15 | 1 | -1.497 | -2.26 -1.16 -1.07 |
| S16 | 1 | -1.362 | -1.75 -1.28 -1.06 |
| S17 | 1 | -1.660 | -2.25 -1.91 -0.81 |
| S18 | 1 | -0.926 | -1.59 -0.77 -0.42 |
| Mn1 | 1 | 2.137 | 1.43 1.74 3.24 |
| Mn2 | 1 | 2.023 | 1.56 1.74 2.77 |
| Mn3 | 1 | 2.193 | 1.41 1.81 3.36 |
| Mn4 | 1 | 2.174 | 1.63 2.24 2.65 |

The mean Born charges are -2.44 on O (nominally -2), +2.87 on Si (nominally +4), -1.16 on S (nominally -2) and +2.13 on Mn (nominally +4). A Born charge differs from the ion's own charge because electrons shift along the bonds as their lengths change. The nominal charges are only those assumed for the formula, and needn't be the ions' own.

### The lattice's part

In a slow field the ions move too, along the modes that were calculated for the vibrations at Γ. A mode with the mass-weighted eigenvector e has the dipole p(α) = Σ Z*(αβ) e(β)/√m, summed over the atoms, and adds 4π(e²/4πε₀) p(α) p(β)/(V ω²) to the permittivity, where e²/4πε₀ = 14.400 eV Å.

For the mode that adds most, at 97 cm⁻¹ (A), |p|² is 0.05319 e²/amu, ω² is 0.03493 eV/Å²/amu and V is 685.68 Å³. So it adds 4π × 14.400 × 0.05319/(685.68 × 0.03493) = 0.402 to the trace, or 0.134 to the mean. All the real modes that carry a dipole follow.

| cm⁻¹ | Symmetry | Dipole p (e/√amu) | Δε xx | yy | zz | yz | xz | xy | Mean |
| --- | --- | --- | --- | --- | --- | --- | --- | --- | --- |
| 44.9 | A | -0.0071 -0.0023 -0.0217 | 0.002 | 0.000 | 0.017 | 0.002 | 0.005 | 0.001 | 0.006 |
| 51.1 | A | 0.0424 -0.0427 -0.0033 | 0.049 | 0.050 | 0.000 | 0.004 | -0.004 | -0.050 | 0.033 |
| 55.5 | A | 0.0635 -0.0076 0.0308 | 0.094 | 0.001 | 0.022 | -0.005 | 0.046 | -0.011 | 0.039 |
| 58.5 | A | -0.0624 0.0369 -0.0745 | 0.082 | 0.029 | 0.117 | -0.058 | 0.098 | -0.048 | 0.076 |
| 61.1 | A | -0.0134 0.0208 -0.0823 | 0.003 | 0.008 | 0.130 | -0.033 | 0.021 | -0.005 | 0.047 |
| 66.6 | A | 0.0275 -0.0087 -0.0359 | 0.012 | 0.001 | 0.021 | 0.005 | -0.016 | -0.004 | 0.011 |
| 73.0 | A | -0.0599 0.0075 -0.0544 | 0.048 | 0.001 | 0.040 | -0.006 | 0.044 | -0.006 | 0.030 |
| 79.5 | A | -0.0976 -0.0078 -0.0447 | 0.108 | 0.001 | 0.023 | 0.004 | 0.050 | 0.009 | 0.044 |
| 82.4 | A | 0.1416 -0.0621 0.0462 | 0.212 | 0.041 | 0.023 | -0.030 | 0.069 | -0.093 | 0.092 |
| 86.5 | A | 0.1423 -0.0008 0.0875 | 0.194 | 0.000 | 0.073 | -0.001 | 0.119 | -0.001 | 0.089 |
| 87.5 | A | 0.0040 0.0279 0.0879 | 0.000 | 0.007 | 0.072 | 0.023 | 0.003 | 0.001 | 0.027 |
| 94.0 | A | 0.0498 -0.0261 0.1417 | 0.020 | 0.006 | 0.163 | -0.030 | 0.057 | -0.011 | 0.063 |
| 96.7 | A | -0.0215 -0.0221 -0.0417 | 0.004 | 0.004 | 0.013 | 0.007 | 0.007 | 0.004 | 0.007 |
| 97.5 | A | -0.1449 0.0317 -0.1766 | 0.159 | 0.008 | 0.236 | -0.042 | 0.193 | -0.035 | 0.134 |
| 102.4 | A | -0.0113 0.0198 -0.0271 | 0.001 | 0.003 | 0.005 | -0.004 | 0.002 | -0.002 | 0.003 |
| 107.0 | A | 0.0432 0.1481 0.0672 | 0.012 | 0.137 | 0.028 | 0.062 | 0.018 | 0.040 | 0.059 |
| 112.3 | A | 0.0303 0.0363 -0.0529 | 0.005 | 0.008 | 0.016 | -0.011 | -0.009 | 0.006 | 0.010 |
| 115.6 | A | -0.0223 -0.1548 0.0086 | 0.003 | 0.129 | 0.000 | -0.007 | -0.001 | 0.019 | 0.044 |
| 120.4 | A | 0.0356 -0.0618 -0.0225 | 0.006 | 0.019 | 0.003 | 0.007 | -0.004 | -0.011 | 0.009 |
| 121.1 | A | -0.0131 0.1150 -0.0847 | 0.001 | 0.065 | 0.035 | -0.048 | 0.005 | -0.007 | 0.034 |
| 126.7 | A | -0.0467 0.0795 -0.0782 | 0.010 | 0.028 | 0.027 | -0.028 | 0.016 | -0.017 | 0.022 |
| 136.8 | A | 0.0666 -0.0068 -0.1133 | 0.017 | 0.000 | 0.049 | 0.003 | -0.029 | -0.002 | 0.022 |
| 138.1 | A | -0.0022 -0.0281 0.1124 | 0.000 | 0.003 | 0.048 | -0.012 | -0.001 | 0.000 | 0.017 |
| 144.8 | A | 0.0128 -0.0210 -0.0527 | 0.001 | 0.002 | 0.010 | 0.004 | -0.002 | -0.001 | 0.004 |
| 148.8 | A | 0.0719 -0.0267 -0.0946 | 0.017 | 0.002 | 0.029 | 0.008 | -0.022 | -0.006 | 0.016 |
| 150.6 | A | -0.0269 -0.0995 0.0496 | 0.002 | 0.031 | 0.008 | -0.016 | -0.004 | 0.008 | 0.014 |
| 154.4 | A | -0.1181 0.0346 -0.0228 | 0.042 | 0.004 | 0.002 | -0.002 | 0.008 | -0.012 | 0.016 |
| 159.0 | A | 0.0401 -0.1142 0.0426 | 0.005 | 0.037 | 0.005 | -0.014 | 0.005 | -0.013 | 0.016 |
| 161.3 | A | 0.0323 0.0580 -0.0352 | 0.003 | 0.009 | 0.003 | -0.006 | -0.003 | 0.005 | 0.005 |
| 171.9 | A | 0.0217 -0.0687 0.0447 | 0.001 | 0.011 | 0.005 | -0.007 | 0.002 | -0.004 | 0.006 |
| 179.0 | A | -0.0099 0.2410 -0.2720 | 0.000 | 0.130 | 0.166 | -0.147 | 0.006 | -0.005 | 0.099 |
| 185.4 | A | -0.0077 -0.0297 -0.0107 | 0.000 | 0.002 | 0.000 | 0.001 | 0.000 | 0.000 | 0.001 |
| 187.3 | A | -0.0396 0.1392 -0.0579 | 0.003 | 0.040 | 0.007 | -0.016 | 0.005 | -0.011 | 0.017 |
| 201.2 | A | -0.0724 0.0337 0.0141 | 0.009 | 0.002 | 0.000 | 0.001 | -0.002 | -0.004 | 0.004 |
| 204.7 | A | 0.0241 0.1751 0.0029 | 0.001 | 0.053 | 0.000 | 0.001 | 0.000 | 0.007 | 0.018 |
| 206.9 | A | -0.0465 0.2661 -0.0719 | 0.004 | 0.119 | 0.009 | -0.032 | 0.006 | -0.021 | 0.044 |
| 214.0 | A | 0.0606 -0.0184 -0.0730 | 0.006 | 0.001 | 0.008 | 0.002 | -0.007 | -0.002 | 0.005 |
| 217.0 | A | -0.0187 -0.0102 0.1564 | 0.001 | 0.000 | 0.037 | -0.002 | -0.004 | 0.000 | 0.013 |
| 225.4 | A | -0.1227 -0.1493 -0.0934 | 0.021 | 0.031 | 0.012 | 0.020 | 0.016 | 0.026 | 0.022 |
| 227.4 | A | 0.0507 -0.0804 -0.0609 | 0.004 | 0.009 | 0.005 | 0.007 | -0.004 | -0.006 | 0.006 |
| 230.6 | A | 0.0604 -0.1882 0.0275 | 0.005 | 0.048 | 0.001 | -0.007 | 0.002 | -0.015 | 0.018 |
| 234.9 | A | -0.0415 -0.1148 -0.0374 | 0.002 | 0.017 | 0.002 | 0.006 | 0.002 | 0.006 | 0.007 |
| 241.4 | A | -0.1260 0.3456 0.0524 | 0.020 | 0.147 | 0.003 | 0.022 | -0.008 | -0.054 | 0.057 |
| 244.7 | A | -0.1194 0.2633 -0.1821 | 0.017 | 0.083 | 0.040 | -0.057 | 0.026 | -0.038 | 0.047 |
| 246.7 | A | -0.1677 -0.2068 -0.3120 | 0.033 | 0.050 | 0.115 | 0.076 | 0.062 | 0.041 | 0.066 |
| 252.5 | A | 0.0851 -0.0818 -0.1155 | 0.008 | 0.008 | 0.015 | 0.011 | -0.011 | -0.008 | 0.010 |
| 255.5 | A | 0.0005 0.0488 -0.0696 | 0.000 | 0.003 | 0.005 | -0.004 | 0.000 | 0.000 | 0.003 |
| 264.6 | A | 0.0775 0.1721 -0.2640 | 0.006 | 0.030 | 0.071 | -0.047 | -0.021 | 0.014 | 0.036 |
| 272.4 | A | 0.1426 0.1692 -0.1092 | 0.020 | 0.028 | 0.012 | -0.018 | -0.015 | 0.023 | 0.020 |
| 275.7 | A | 0.2241 -0.5629 -0.0979 | 0.047 | 0.299 | 0.009 | 0.052 | -0.021 | -0.119 | 0.119 |
| 280.1 | A | 0.0794 -0.1581 0.1789 | 0.006 | 0.023 | 0.029 | -0.026 | 0.013 | -0.011 | 0.019 |
| 284.5 | A | -0.4162 0.0460 0.0226 | 0.154 | 0.002 | 0.000 | 0.001 | -0.008 | -0.017 | 0.052 |
| 299.5 | A | 0.1593 0.3888 -0.1798 | 0.020 | 0.121 | 0.026 | -0.056 | -0.023 | 0.050 | 0.056 |
| 304.0 | A | -0.4840 -0.0694 0.1120 | 0.182 | 0.004 | 0.010 | -0.006 | -0.042 | 0.026 | 0.065 |
| 312.0 | A | -0.0891 0.2185 -0.0757 | 0.006 | 0.035 | 0.004 | -0.012 | 0.005 | -0.014 | 0.015 |
| 320.7 | A | 0.0196 -0.0724 0.0561 | 0.000 | 0.004 | 0.002 | -0.003 | 0.001 | -0.001 | 0.002 |
| 322.9 | A | 0.1193 -0.1337 0.0246 | 0.010 | 0.012 | 0.000 | -0.002 | 0.002 | -0.011 | 0.008 |
| 339.7 | A | 0.0759 -0.0463 0.2787 | 0.004 | 0.001 | 0.048 | -0.008 | 0.013 | -0.002 | 0.018 |
| 350.6 | A | 0.0152 -0.0585 0.3653 | 0.000 | 0.002 | 0.078 | -0.012 | 0.003 | -0.001 | 0.027 |
| 369.5 | A | 0.0012 -0.0956 0.0956 | 0.000 | 0.005 | 0.005 | -0.005 | 0.000 | 0.000 | 0.003 |
| 379.5 | A | 0.0600 0.0168 -0.1489 | 0.002 | 0.000 | 0.011 | -0.001 | -0.004 | 0.001 | 0.004 |
| 397.5 | A | 0.0403 -0.1078 0.1188 | 0.001 | 0.005 | 0.006 | -0.006 | 0.002 | -0.002 | 0.004 |
| 404.0 | A | -0.0100 0.0214 -0.2019 | 0.000 | 0.000 | 0.018 | -0.002 | 0.001 | 0.000 | 0.006 |
| 411.7 | A | 0.0363 0.1598 0.5151 | 0.001 | 0.011 | 0.112 | 0.035 | 0.008 | 0.002 | 0.041 |
| 427.5 | A | 0.1406 -0.0745 -0.0913 | 0.008 | 0.002 | 0.003 | 0.003 | -0.005 | -0.004 | 0.004 |
| 437.0 | A | 0.1979 -0.6222 -0.0862 | 0.015 | 0.145 | 0.003 | 0.020 | -0.006 | -0.046 | 0.054 |
| 440.0 | A | -0.4032 -0.6109 -0.0261 | 0.060 | 0.138 | 0.000 | 0.006 | 0.004 | 0.091 | 0.066 |
| 462.2 | A | 0.0506 0.5252 0.5765 | 0.001 | 0.093 | 0.112 | 0.102 | 0.010 | 0.009 | 0.068 |
| 469.7 | A | -0.0834 -0.0605 -0.0217 | 0.002 | 0.001 | 0.000 | 0.000 | 0.001 | 0.002 | 0.001 |
| 470.2 | A | 0.0474 -0.1560 -0.0176 | 0.001 | 0.008 | 0.000 | 0.001 | 0.000 | -0.002 | 0.003 |
| 491.3 | A | -0.1940 0.2780 -0.2528 | 0.011 | 0.023 | 0.019 | -0.021 | 0.015 | -0.016 | 0.018 |
| 501.9 | A | 0.3146 -0.6281 0.0446 | 0.028 | 0.112 | 0.001 | -0.008 | 0.004 | -0.056 | 0.047 |
| 515.4 | A | 0.0293 0.2324 -0.2290 | 0.000 | 0.015 | 0.014 | -0.014 | -0.002 | 0.002 | 0.010 |
| 516.8 | A | -0.4084 0.5977 -0.2420 | 0.045 | 0.096 | 0.016 | -0.039 | 0.027 | -0.066 | 0.052 |
| 522.8 | A | -0.6677 0.0639 -0.0598 | 0.117 | 0.001 | 0.001 | -0.001 | 0.010 | -0.011 | 0.040 |
| 540.2 | A | -0.4021 -0.0128 -0.2803 | 0.040 | 0.000 | 0.019 | 0.001 | 0.028 | 0.001 | 0.020 |
| 546.1 | A | 0.3505 -0.0601 0.1492 | 0.030 | 0.001 | 0.005 | -0.002 | 0.013 | -0.005 | 0.012 |
| 551.3 | A | 0.3644 -0.4698 -0.0640 | 0.031 | 0.052 | 0.001 | 0.007 | -0.006 | -0.040 | 0.028 |
| 556.7 | A | 0.0072 0.1320 -0.1804 | 0.000 | 0.004 | 0.008 | -0.006 | 0.000 | 0.000 | 0.004 |
| 566.4 | A | 0.3332 -0.4331 0.5568 | 0.025 | 0.042 | 0.069 | -0.054 | 0.042 | -0.032 | 0.045 |
| 576.1 | A | -0.0060 0.0599 0.0483 | 0.000 | 0.001 | 0.001 | 0.001 | 0.000 | 0.000 | 0.000 |
| 595.7 | A | 0.2643 0.2739 -0.0341 | 0.014 | 0.015 | 0.000 | -0.002 | -0.002 | 0.015 | 0.010 |
| 603.8 | A | -0.7787 -0.5921 0.0146 | 0.119 | 0.069 | 0.000 | -0.002 | -0.002 | 0.091 | 0.063 |
| 659.3 | A | -0.2030 -0.2152 -0.0441 | 0.007 | 0.008 | 0.000 | 0.002 | 0.001 | 0.007 | 0.005 |
| 694.0 | A | -0.1367 0.1040 -0.1742 | 0.003 | 0.002 | 0.005 | -0.003 | 0.004 | -0.002 | 0.003 |
| 1058.1 | A | -0.5824 0.5141 1.4963 | 0.022 | 0.017 | 0.144 | 0.049 | -0.056 | -0.019 | 0.061 |
| 1110.0 | A | -0.3233 0.3431 1.0431 | 0.006 | 0.007 | 0.063 | 0.021 | -0.020 | -0.006 | 0.025 |

With ε∞, the static permittivity is:

```
 6.489  -0.539   0.867
-0.539   7.160  -0.620
 0.867  -0.620   6.466
```

Its principal values are 5.61, 6.43 and 8.08, with a mean of 6.71, of which the lattice gives 38%. It is the value at fixed cell shape, harmonic and at 0 K.

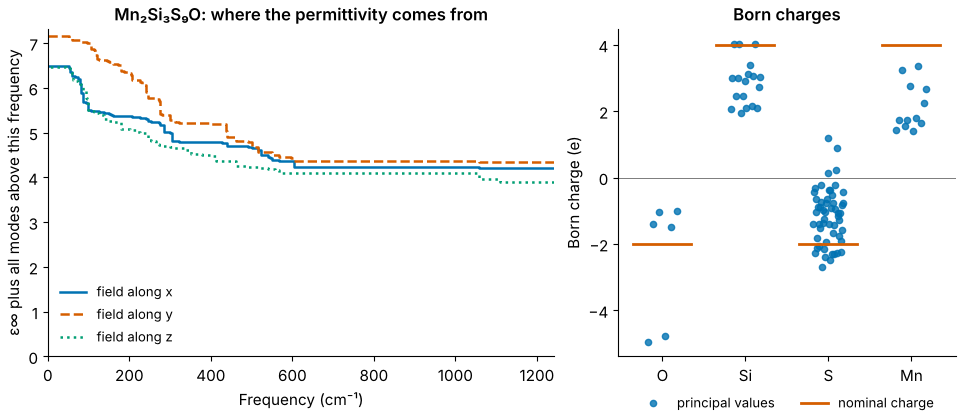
Left: the diagonal entries of the permittivity of polymorph F2 of Mn2Si3S9O, as ε∞ plus what each real polar mode adds, summed from the highest mode down, so that they reach the static values at zero frequency. Right: the three principal values of the Born charge of each site, by element.

### Longitudinal modes

A long longitudinal wave of polarisation carries its own field, which stiffens it. For a wave along the unit vector q, the dynamical matrix gains 4π(e²/4πε₀) (q·p)(q·p)′/(V q·ε∞·q) between any two polar modes. The table has the polar modes' frequencies in cm⁻¹, in order, without that field and for waves along each axis. A row needn't be one mode throughout, since the field mixes them.

| No field | q along x | q along y | q along z |
| --- | --- | --- | --- |
| 44.9 | 44.9 | 44.9 | 45.0 |
| 51.1 | 51.3 | 51.3 | 51.1 |
| 55.5 | 55.8 | 55.5 | 55.6 |
| 58.5 | 58.9 | 58.6 | 58.9 |
| 61.1 | 61.1 | 61.1 | 61.8 |
| 66.6 | 66.7 | 66.6 | 66.7 |
| 73.0 | 73.2 | 73.0 | 73.2 |
| 79.5 | 79.9 | 79.5 | 79.6 |
| 82.4 | 83.5 | 82.6 | 82.5 |
| 86.5 | 87.5 | 86.5 | 86.8 |
| 87.5 | 88.3 | 87.6 | 88.0 |
| 94.0 | 94.1 | 94.0 | 94.8 |
| 96.7 | 96.7 | 96.7 | 96.7 |
| 97.5 | 99.3 | 97.5 | 100.1 |
| 102.4 | 102.4 | 102.4 | 102.5 |
| 107.0 | 107.2 | 107.9 | 107.4 |
| 112.3 | 112.3 | 112.3 | 112.5 |
| 115.6 | 115.7 | 116.6 | 115.6 |
| 120.4 | 120.5 | 120.5 | 120.5 |
| 121.1 | 121.1 | 121.9 | 121.5 |
| 126.7 | 126.9 | 127.1 | 127.1 |
| 136.8 | 137.0 | 136.8 | 137.2 |
| 138.1 | 138.1 | 138.1 | 138.9 |
| 144.8 | 144.8 | 144.8 | 144.9 |
| 148.8 | 149.0 | 148.8 | 149.2 |
| 150.6 | 150.6 | 150.9 | 150.7 |
| 154.4 | 155.1 | 154.5 | 154.5 |
| 159.0 | 159.1 | 159.4 | 159.1 |
| 161.3 | 161.4 | 161.5 | 161.4 |
| 171.9 | 171.9 | 172.0 | 172.0 |
| 179.0 | 179.0 | 180.4 | 181.8 |
| 185.4 | 185.4 | 185.4 | 185.4 |
| 187.3 | 187.4 | 187.9 | 187.5 |
| 201.2 | 201.4 | 201.3 | 201.2 |
| 204.7 | 204.7 | 205.1 | 204.7 |
| 206.9 | 206.9 | 208.8 | 207.0 |
| 214.0 | 214.1 | 214.0 | 214.1 |
| 217.0 | 217.0 | 217.0 | 217.7 |
| 225.4 | 225.8 | 225.8 | 225.6 |
| 227.4 | 227.4 | 227.5 | 227.5 |
| 230.6 | 230.7 | 231.2 | 230.6 |
| 234.9 | 235.0 | 235.2 | 235.0 |
| 241.4 | 241.7 | 242.8 | 241.5 |
| 244.7 | 245.0 | 245.8 | 245.1 |
| 246.7 | 247.5 | 249.1 | 249.5 |
| 252.5 | 252.7 | 252.7 | 253.1 |
| 255.5 | 255.5 | 255.6 | 255.7 |
| 264.6 | 264.8 | 265.1 | 266.8 |
| 272.4 | 272.6 | 272.6 | 272.8 |
| 275.7 | 276.5 | 279.6 | 276.0 |
| 280.1 | 280.2 | 284.0 | 281.3 |
| 284.5 | 288.1 | 285.1 | 284.5 |
| 299.5 | 299.8 | 303.3 | 300.4 |
| 304.0 | 310.5 | 304.8 | 304.4 |
| 312.0 | 313.1 | 314.0 | 312.2 |
| 320.7 | 320.7 | 320.8 | 320.8 |
| 322.9 | 323.5 | 323.6 | 322.9 |
| 339.7 | 339.9 | 339.8 | 341.1 |
| 350.6 | 350.6 | 350.7 | 353.9 |
| 369.5 | 369.5 | 369.7 | 369.7 |
| 379.5 | 379.6 | 379.5 | 380.0 |
| 397.5 | 397.5 | 397.7 | 397.7 |
| 404.0 | 404.0 | 404.0 | 404.5 |
| 411.7 | 411.7 | 412.0 | 417.2 |
| 427.5 | 427.7 | 427.5 | 427.7 |
| 437.0 | 437.3 | 438.3 | 437.1 |
| 440.0 | 442.9 | 447.8 | 440.0 |
| 462.2 | 462.3 | 466.9 | 468.6 |
| 469.7 | 469.7 | 469.7 | 469.7 |
| 470.2 | 470.2 | 471.2 | 470.2 |
| 491.3 | 491.7 | 492.1 | 492.6 |
| 501.9 | 502.9 | 506.6 | 502.0 |
| 515.4 | 515.4 | 515.6 | 515.9 |
| 516.8 | 517.8 | 522.7 | 518.3 |
| 522.8 | 528.8 | 526.4 | 522.9 |
| 540.2 | 542.2 | 540.2 | 541.5 |
| 546.1 | 547.9 | 546.2 | 546.6 |
| 551.3 | 554.9 | 554.7 | 551.3 |
| 556.7 | 556.7 | 557.4 | 557.1 |
| 566.4 | 568.7 | 571.0 | 572.7 |
| 576.1 | 576.1 | 576.2 | 576.2 |
| 595.7 | 596.3 | 596.6 | 595.8 |
| 603.8 | 616.3 | 612.4 | 603.8 |
| 659.3 | 660.1 | 660.2 | 659.4 |
| 694.0 | 694.3 | 694.2 | 694.4 |
| 1058.1 | 1061.0 | 1060.3 | 1074.1 |
| 1110.0 | 1110.9 | 1111.0 | 1123.4 |

The Lyddane–Sachs–Teller relation checks the bookkeeping: the product of the squared frequencies with the field, over that without it, has to equal ε(0)/ε∞ along q. Along x the product is 1.545, and 6.489/4.201 = 1.545. Along y the product is 1.650, and 7.160/4.341 = 1.650. Along z the product is 1.662, and 6.466/3.891 = 1.662.

Over all directions the highest polar vibration reaches 1128 cm⁻¹, against 1110 without the field.

### Error bars

The response was calculated again on the same structure on a mesh of 3×2×2, to see how much rests on the k-points. That run printed:

```
  ε∞ (high-frequency dielectric tensor):
        4.193528    -0.067741     0.133336
       -0.067741     4.301335    -0.214287
        0.133336    -0.214287     3.887323
  Born effective charges Z* (e; rows j = field, columns β = displacement):
    site 0:
        -1.40323    0.39357    1.02970
         0.51187   -1.69582   -0.95737
         1.00244   -0.97129   -4.27196
    site 1:
        -1.49301    0.40388    1.11132
         0.54659   -1.69947   -0.88989
         1.17113   -0.70939   -4.04801
    site 2:
         2.81261   -1.06029    0.17353
        -0.74311    3.32269    0.07627
        -0.05522    0.47606    2.97181
    site 3:
         2.50675    0.59405   -0.23414
        -0.27569    3.76061    0.28209
         0.14180    0.62034    3.22776
    site 4:
         2.14579   -0.56611    0.40965
        -0.03678    2.74707   -0.04864
         0.01677   -0.09342    2.43711
    site 5:
         2.37602    0.42081   -0.63621
        -0.23371    3.12826   -0.27291
        -0.36356    0.57527    3.10588
    site 6:
         2.69266   -0.78366   -0.15504
        -0.66257    3.34759    0.98949
         0.14935   -0.04145    3.20299
    site 7:
         2.38311   -0.25794    0.68201
         0.04617    2.92802   -0.23639
         0.04742    0.02589    2.55697
    site 8:
        -0.72432   -0.30240    0.49244
        -0.36771   -0.75513    0.49638
         0.06995    0.30156   -0.69958
    site 9:
        -1.10506    0.22246   -0.15626
         0.58146   -2.14805    0.13194
        -0.16026   -0.08537   -0.71265
    site 10:
        -1.97942   -0.08329   -0.33981
        -0.25624   -1.39428    0.44301
        -0.25582    0.43001   -1.43020
    site 11:
        -1.17490    0.04374   -0.45650
        -0.16765   -1.45523   -0.17147
        -0.48250   -0.25549   -1.72125
    site 12:
        -0.83186   -0.49704   -0.33526
        -0.23302   -1.32411   -0.01339
        -0.03190    0.14258   -0.32075
    site 13:
        -1.32577   -0.70447   -0.21374
        -0.60243   -2.22462   -0.29045
        -0.19791   -0.35939   -1.47483
    site 14:
        -1.68665    0.50538    0.05888
         0.47541   -1.64252    0.10514
         0.04788    0.08892   -1.11803
    site 15:
        -2.35251    0.20927    0.15627
         0.18210   -1.26756    0.55114
         0.21151    0.55218   -1.49946
    site 16:
         1.02028    0.25353    0.13295
         0.75776   -0.37072    0.39171
        -0.07865    0.17800    0.03041
    site 17:
        -0.79038    0.41491   -0.10080
         0.49005   -0.88757    0.24031
        -0.35347    0.24858   -0.48220
    site 18:
        -1.29026    0.75895   -0.09475
         0.66699   -2.06393   -0.15456
        -0.06496   -0.11773   -0.59445
    site 19:
        -2.11999    0.07621   -0.35157
         0.01593   -1.23121    0.46445
        -0.26999    0.56160   -1.38084
    site 20:
        -1.28449   -0.40353   -0.52412
        -0.24875   -1.52052   -0.12987
        -0.45016   -0.31619   -1.84699
    site 21:
         0.61057    0.00100    0.27965
        -0.27920   -0.18996   -0.09263
         0.34600    0.04735    0.47543
    site 22:
        -1.17092   -0.18727   -0.09298
        -0.37731   -1.86974   -0.53912
        -0.25786   -0.36620   -1.45270
    site 23:
        -1.24844    0.07683    0.06286
         0.26656   -1.61217    0.22811
         0.02627    0.19037   -1.22660
    site 24:
        -2.21280    0.19196    0.12724
         0.15891   -1.33132    0.53418
         0.18077    0.52144   -1.43476
    site 25:
        -0.57380    0.29481   -0.39150
         0.13823   -1.37726    0.26732
        -0.09663    0.31330   -0.83065
    site 26:
         1.64402   -0.33953    0.14535
        -0.25516    2.25633   -0.57364
         0.07381   -1.02801    2.51135
    site 27:
         2.64833    0.14735   -0.50374
         0.15585    1.76432   -0.08802
        -0.14578    0.03646    1.65730
    site 28:
         1.49183   -0.15117    0.12197
        -0.29052    2.44148   -0.56419
        -0.07567   -1.03075    2.64700
    site 29:
         2.43583    0.32801   -0.39739
         0.03596    2.36482   -0.17902
        -0.14476    0.06477    1.72190
  Z* charge neutrality: 2.992e-4 e pre-enforcement
```

Its mean ε∞ is 4.1274, and its Born charges differ from the first run's by at most 0.004 e. Our DFT code warns that this run's mesh is coarse for a field.

The mean of ε∞ is 4.14 ± 0.02. Worked out again, it changes by 0.017 with the field's response from the other k-mesh.

The mean static permittivity is 6.71 ± 0.02. Worked out again, it changes by 0.007 with every frequency raised by 0.04%, as the tests moved the first frozen mode, with its noise added in quadrature; by 0.017 with the field's response from the other k-mesh. In quadrature those give 0.018.

By our DFT code's own warning the response is unsettled on its k-mesh, so the true error from the mesh may be several times these bars.

The error bars are numerical, and rounded up. They leave out the functional's own error, which is usually the larger, and all effects of temperature.


```
Our DFT code, HSE06 with spin, ε∞ and the Born charges: 30 atoms (P1 at rest), 3×2×2 k-points, 500 eV, 130 s on one NVIDIA H100 GPU
Our DFT code, HSE06 with spin, ε∞ and the Born charges on the finer mesh: 30 atoms (P1 at rest), 3×3×2 k-points, 500 eV, 3.0 min on one NVIDIA H100 GPU
```

### Limits

The static value is harmonic, at 0 K and fixed cell shape, and leaves out any conduction by ions or electrons.

## Infrared spectrum and reflectivity: polymorph F2 of Mn2Si3S9O

The state of this polymorph that was run is F2-1.

### The lines

A vibration absorbs infrared light if it moves charge. Its dipole p is the sum over the atoms of the Born charge times the mass-weighted eigenvector over the root of the mass. The modes are from r²SCAN+rVV10 with a Hubbard U of 3.3 eV on Mn and the Born charges from HSE06, both in our DFT code. A line's strength, averaged over directions, is 974.88 |p|² in km/mol of cells, with p in e/√amu. For the strongest, at 1058 cm⁻¹ (A), that is 974.88 × 2.84239 = 2771.0 km/mol, or 1385.5 for each of the cell's 2 formula units.

The log of the vibrations tells of the spins and the U.

| cm⁻¹ | µm | Symmetry | Strength (km/mol per formula unit) | Share of all (%) | Share along x, y, z (%) | Kinetic energy and motion |
| --- | --- | --- | --- | --- | --- | --- |
| 44.9 | 222.6 | A | 0.257 | 0.0 | 10 1 89 | S 65%, Mn 21% |
| 51.1 | 195.6 | A | 1.77 | 0.0 | 49 50 0 | S 68%, Mn 18% |
| 55.5 | 180.2 | A | 2.46 | 0.0 | 80 1 19 | S 48%, Mn 41% |
| 58.5 | 171.0 | A | 5.27 | 0.1 | 36 13 51 | S 72%, Mn 22% |
| 61.1 | 163.7 | A | 3.60 | 0.1 | 2 6 92 | S 70%, Mn 20% |
| 66.6 | 150.1 | A | 1.03 | 0.0 | 36 4 61 | S 58%, Mn 28% |
| 73.0 | 137.0 | A | 3.22 | 0.0 | 54 1 45 | S 61%, Mn 19% |
| 79.5 | 125.7 | A | 5.65 | 0.1 | 82 1 17 | S 52%, Mn 37% |
| 82.4 | 121.4 | A | 12.7 | 0.2 | 77 15 8 | S 65%, Mn 27% |
| 86.5 | 115.6 | A | 13.6 | 0.2 | 73 0 27 | S 58%, Mn 34% |
| 87.5 | 114.3 | A | 4.16 | 0.1 | 0 9 91 | S 57%, Mn 37% |
| 94.0 | 106.4 | A | 11.3 | 0.2 | 11 3 86 | S 52%, Mn 40% |
| 96.7 | 103.4 | A | 1.31 | 0.0 | 17 18 65 | S 52%, Mn 31% |
| 97.5 | 102.6 | A | 25.9 | 0.4 | 39 2 59 | S 68%, Mn 26% |
| 102.4 | 97.7 | A | 0.611 | 0.0 | 10 31 58 | S 61%, Mn 29% |
| 107.0 | 93.4 | A | 13.8 | 0.2 | 7 77 16 | S 50%, Mn 42% |
| 112.3 | 89.1 | A | 2.45 | 0.0 | 18 26 56 | S 67%, Mn 23% |
| 115.6 | 86.5 | A | 12.0 | 0.2 | 2 98 0 | S 51%, Mn 41% |
| 120.4 | 83.0 | A | 2.73 | 0.0 | 23 68 9 | S 72%, Mn 17% |
| 121.1 | 82.6 | A | 10.0 | 0.2 | 1 64 35 | S 73%, Mn 16% |
| 126.7 | 78.9 | A | 7.12 | 0.1 | 15 43 42 | S 61%, Mn 23% |
| 136.8 | 73.1 | A | 8.44 | 0.1 | 26 0 74 | S 62%, Mn 24% |
| 138.1 | 72.4 | A | 6.54 | 0.1 | 0 6 94 | S 67%, Mn 18% |
| 144.8 | 69.1 | A | 1.65 | 0.0 | 5 13 82 | S 63%, Mn 20%, Si 15% |
| 148.8 | 67.2 | A | 7.23 | 0.1 | 35 5 60 | S 63%, Mn 21% |
| 150.6 | 66.4 | A | 6.38 | 0.1 | 6 76 19 | S 70%, Mn 17% |
| 154.4 | 64.8 | A | 7.64 | 0.1 | 89 8 3 | S 68%, Mn 18% |
| 159.0 | 62.9 | A | 8.03 | 0.1 | 10 79 11 | S 60%, Si 19%, Mn 15% |
| 161.3 | 62.0 | A | 2.75 | 0.0 | 18 60 22 | S 65%, Si 18%, Mn 15% |
| 171.9 | 58.2 | A | 3.51 | 0.1 | 7 66 28 | S 59%, Si 23% |
| 179.0 | 55.9 | A | 64.4 | 1.0 | 0 44 56 | S 56%, Mn 28% |
| 185.4 | 53.9 | A | 0.513 | 0.0 | 6 84 11 | S 64%, Si 15% |
| 187.3 | 53.4 | A | 11.8 | 0.2 | 6 80 14 | S 71%, Si 17% |
| 201.2 | 49.7 | A | 3.21 | 0.0 | 80 17 3 | S 62%, Si 19% |
| 204.7 | 48.9 | A | 15.2 | 0.2 | 2 98 0 | S 62%, Mn 20% |
| 206.9 | 48.3 | A | 38.1 | 0.6 | 3 91 7 | S 79% |
| 214.0 | 46.7 | A | 4.55 | 0.1 | 39 4 57 | S 71% |
| 217.0 | 46.1 | A | 12.2 | 0.2 | 1 0 98 | S 58%, Mn 18% |
| 225.4 | 44.4 | A | 22.5 | 0.3 | 33 48 19 | S 70% |
| 227.4 | 44.0 | A | 6.21 | 0.1 | 20 51 29 | S 68% |
| 230.6 | 43.4 | A | 19.4 | 0.3 | 9 89 2 | S 63%, Mn 22% |
| 234.9 | 42.6 | A | 7.95 | 0.1 | 11 81 9 | S 74% |
| 241.4 | 41.4 | A | 67.3 | 1.0 | 11 87 2 | S 71% |
| 244.7 | 40.9 | A | 56.9 | 0.9 | 12 59 28 | S 64%, Mn 16% |
| 246.7 | 40.5 | A | 82.0 | 1.2 | 17 25 58 | S 60%, Mn 21% |
| 252.5 | 39.6 | A | 13.3 | 0.2 | 27 25 49 | S 73% |
| 255.5 | 39.1 | A | 3.52 | 0.1 | 0 33 67 | S 74% |
| 264.6 | 37.8 | A | 51.3 | 0.8 | 6 28 66 | S 67%, Si 24% |
| 272.4 | 36.7 | A | 29.7 | 0.4 | 33 47 20 | S 73%, Mn 17% |
| 275.7 | 36.3 | A | 184 | 2.8 | 13 84 3 | S 66%, Mn 18% |
| 280.1 | 35.7 | A | 30.9 | 0.5 | 10 39 51 | S 73% |
| 284.5 | 35.1 | A | 85.7 | 1.3 | 99 1 0 | S 76% |
| 299.5 | 33.4 | A | 102 | 1.5 | 12 72 15 | S 46%, O 34% |
| 304.0 | 32.9 | A | 123 | 1.9 | 93 2 5 | S 75%, Mn 22% |
| 312.0 | 32.0 | A | 29.9 | 0.5 | 13 78 9 | S 47%, O 38% |
| 320.7 | 31.2 | A | 4.28 | 0.1 | 4 60 36 | S 50%, O 40% |
| 322.9 | 31.0 | A | 16.0 | 0.2 | 44 55 2 | S 58%, O 30% |
| 339.7 | 29.4 | A | 41.7 | 0.6 | 7 3 91 | S 79% |
| 350.6 | 28.5 | A | 66.8 | 1.0 | 0 2 97 | S 80% |
| 369.5 | 27.1 | A | 8.91 | 0.1 | 0 50 50 | S 91% |
| 379.5 | 26.4 | A | 12.7 | 0.2 | 14 1 85 | S 83% |
| 397.5 | 25.2 | A | 13.3 | 0.2 | 6 42 52 | S 88% |
| 404.0 | 24.8 | A | 20.1 | 0.3 | 0 1 99 | S 86% |
| 411.7 | 24.3 | A | 142 | 2.2 | 0 9 91 | S 79%, Si 18%; stretches Si–S |
| 427.5 | 23.4 | A | 16.4 | 0.2 | 59 16 25 | S 77%, Si 20%; stretches Si–S |
| 437.0 | 22.9 | A | 211 | 3.2 | 9 89 2 | S 90%; stretches S–S |
| 440.0 | 22.7 | A | 262 | 4.0 | 30 70 0 | S 86%; stretches S–S |
| 462.2 | 21.6 | A | 298 | 4.5 | 0 45 54 | S 56%, Si 43%; stretches Si–S |
| 469.7 | 21.3 | A | 5.40 | 0.1 | 63 33 4 | S 75%, Si 25%; stretches Si–S and S–S |
| 470.2 | 21.3 | A | 13.1 | 0.2 | 8 91 1 | S 81%, Si 19%; stretches S–S and Si–S |
| 491.3 | 20.4 | A | 87.2 | 1.3 | 21 43 36 | S 91%; stretches S–S |
| 501.9 | 19.9 | A | 241 | 3.7 | 20 80 0 | Si 56%, S 41%; stretches Si–S |
| 515.4 | 19.4 | A | 52.3 | 0.8 | 1 50 49 | Si 59%, S 38%; stretches Si–S |
| 516.8 | 19.4 | A | 284 | 4.3 | 29 61 10 | Si 53%, S 47%; stretches Si–S |
| 522.8 | 19.1 | A | 221 | 3.3 | 98 1 1 | Si 60%, S 39%; stretches Si–S |
| 540.2 | 18.5 | A | 117 | 1.8 | 67 0 33 | Si 64%, S 35%; stretches Si–S |
| 546.1 | 18.3 | A | 72.5 | 1.1 | 83 2 15 | Si 63%, S 36%; stretches Si–S |
| 551.3 | 18.1 | A | 174 | 2.6 | 37 62 1 | Si 62%, S 37%; stretches Si–S |
| 556.7 | 18.0 | A | 24.4 | 0.4 | 0 35 65 | Si 63%, S 37%; stretches Si–S |
| 566.4 | 17.7 | A | 297 | 4.5 | 18 31 51 | Si 64%, S 35%; stretches Si–S |
| 576.1 | 17.4 | A | 2.90 | 0.0 | 1 60 39 | Si 65%, S 34%; stretches Si–S |
| 595.7 | 16.8 | A | 71.2 | 1.1 | 48 51 1 | Si 68%, S 31%; stretches Si–S |
| 603.8 | 16.6 | A | 467 | 7.1 | 63 37 0 | Si 69%, S 30%; stretches Si–S |
| 659.3 | 15.2 | A | 43.6 | 0.7 | 46 52 2 | Si 92%; stretches Si–O symmetrically |
| 694.0 | 14.4 | A | 29.2 | 0.4 | 31 18 51 | Si 81%; stretches Si–O symmetrically |
| 1058.1 | 9.5 | A | 1385 | 21.0 | 12 9 79 | O 79%, Si 21%; stretches Si–O out of phase |
| 1110.0 | 9.0 | A | 639 | 9.7 | 8 9 83 | O 81%, Si 19%; stretches Si–O out of phase |

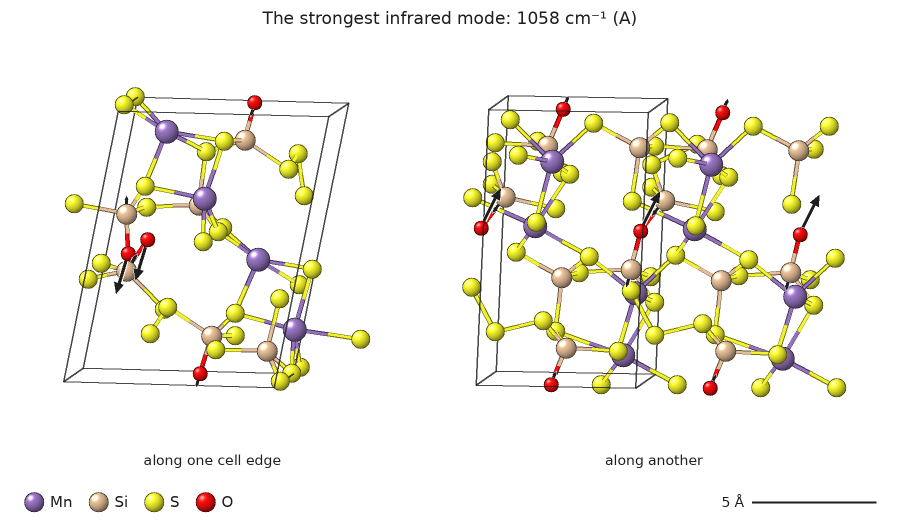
The strongest infrared mode of polymorph F2 of Mn2Si3S9O, at 1058 cm⁻¹ (A). Its kinetic energy and motion: O 79%, Si 21%; stretches Si–O out of phase. The arrows give the atoms' displacements, much enlarged and seen along two edges of the cell. Those under 15% of the largest are left out.

### The spectrum

A line's oscillator tensor is S(αβ) = 4π(e²/4πε₀) p(α) p(β)/V, with e²/4πε₀ = 14.400 eV Å and V = 685.68 Å³, times 521.47² to put it in cm⁻². With ε∞, from the permittivity's run, in the last row:

| cm⁻¹ | S xx | yy | zz | yz | xz | xy |
| --- | --- | --- | --- | --- | --- | --- |
| 44.9 | 4 | 0 | 34 | 4 | 11 | 1 |
| 51.1 | 129 | 131 | 1 | 10 | -10 | -130 |
| 55.5 | 289 | 4 | 68 | -17 | 140 | -35 |
| 58.5 | 280 | 98 | 399 | -197 | 334 | -165 |
| 61.1 | 13 | 31 | 486 | -123 | 79 | -20 |
| 66.6 | 54 | 5 | 92 | 22 | -71 | -17 |
| 73.0 | 258 | 4 | 213 | -29 | 234 | -32 |
| 79.5 | 684 | 4 | 144 | 25 | 313 | 54 |
| 82.4 | 1438 | 277 | 153 | -206 | 469 | -631 |
| 86.5 | 1453 | 0 | 549 | -5 | 893 | -8 |
| 87.5 | 1 | 56 | 555 | 176 | 25 | 8 |
| 94.0 | 178 | 49 | 1441 | -266 | 507 | -93 |
| 96.7 | 33 | 35 | 125 | 66 | 64 | 34 |
| 97.5 | 1508 | 72 | 2237 | -402 | 1837 | -330 |
| 102.4 | 9 | 28 | 53 | -39 | 22 | -16 |
| 107.0 | 134 | 1574 | 324 | 714 | 208 | 459 |
| 112.3 | 66 | 95 | 201 | -138 | -115 | 79 |
| 115.6 | 36 | 1719 | 5 | -96 | -14 | 248 |
| 120.4 | 91 | 274 | 36 | 100 | -58 | -158 |
| 121.1 | 12 | 949 | 515 | -699 | 80 | -108 |
| 126.7 | 156 | 453 | 439 | -446 | 262 | -266 |
| 136.8 | 318 | 3 | 921 | 55 | -542 | -32 |
| 138.1 | 0 | 57 | 906 | -226 | -18 | 4 |
| 144.8 | 12 | 32 | 199 | 79 | -48 | -19 |
| 148.8 | 371 | 51 | 642 | 182 | -488 | -138 |
| 150.6 | 52 | 711 | 177 | -354 | -96 | 192 |
| 154.4 | 1001 | 86 | 37 | -57 | 193 | -293 |
| 159.0 | 116 | 936 | 131 | -350 | 123 | -329 |
| 161.3 | 75 | 241 | 89 | -146 | -81 | 134 |
| 171.9 | 34 | 339 | 144 | -221 | 70 | -107 |
| 179.0 | 7 | 4167 | 5309 | -4703 | 194 | -172 |
| 185.4 | 4 | 63 | 8 | 23 | 6 | 16 |
| 187.3 | 112 | 1390 | 240 | -578 | 164 | -395 |
| 201.2 | 376 | 81 | 14 | 34 | -73 | -175 |
| 204.7 | 42 | 2201 | 1 | 36 | 5 | 303 |
| 206.9 | 155 | 5080 | 371 | -1372 | 240 | -887 |
| 214.0 | 263 | 24 | 383 | 96 | -317 | -80 |
| 217.0 | 25 | 7 | 1756 | -114 | -210 | 14 |
| 225.4 | 1081 | 1600 | 627 | 1001 | 823 | 1315 |
| 227.4 | 184 | 464 | 266 | 351 | -221 | -292 |
| 230.6 | 262 | 2542 | 54 | -371 | 119 | -816 |
| 234.9 | 124 | 946 | 100 | 308 | 111 | 342 |
| 241.4 | 1139 | 8573 | 197 | 1300 | -474 | -3124 |
| 244.7 | 1023 | 4975 | 2379 | -3440 | 1560 | -2256 |
| 246.7 | 2019 | 3068 | 6987 | 4629 | 3756 | 2489 |
| 252.5 | 520 | 480 | 958 | 678 | -705 | -499 |
| 255.5 | 0 | 171 | 347 | -244 | -2 | 2 |
| 264.6 | 431 | 2125 | 5000 | -3259 | -1468 | 957 |
| 272.4 | 1460 | 2054 | 855 | -1325 | -1117 | 1732 |
| 275.7 | 3605 | 22741 | 688 | 3954 | -1574 | -9054 |
| 280.1 | 452 | 1795 | 2297 | -2030 | 1019 | -901 |
| 284.5 | 12431 | 152 | 37 | 75 | -675 | -1375 |
| 299.5 | 1821 | 10847 | 2319 | -5016 | -2055 | 4445 |
| 304.0 | 16812 | 346 | 900 | -558 | -3889 | 2411 |
| 312.0 | 570 | 3427 | 412 | -1188 | 484 | -1398 |
| 320.7 | 28 | 376 | 226 | -292 | 79 | -102 |
| 322.9 | 1022 | 1283 | 43 | -236 | 210 | -1145 |
| 339.7 | 414 | 154 | 5573 | -926 | 1519 | -252 |
| 350.6 | 17 | 246 | 9578 | -1534 | 399 | -64 |
| 369.5 | 0 | 656 | 656 | -656 | 9 | -9 |
| 379.5 | 259 | 20 | 1592 | -179 | -642 | 72 |
| 397.5 | 117 | 834 | 1013 | -919 | 344 | -312 |
| 404.0 | 7 | 33 | 2925 | -310 | 145 | -15 |
| 411.7 | 94 | 1834 | 19040 | 5909 | 1341 | 416 |
| 427.5 | 1418 | 398 | 598 | 488 | -921 | -752 |
| 437.0 | 2809 | 27784 | 533 | 3847 | -1223 | -8835 |
| 440.0 | 11666 | 26786 | 49 | 1145 | 756 | 17677 |
| 462.2 | 184 | 19796 | 23854 | 21731 | 2095 | 1909 |
| 469.7 | 499 | 262 | 34 | 94 | 130 | 362 |
| 470.2 | 161 | 1747 | 22 | 197 | -60 | -531 |
| 491.3 | 2701 | 5544 | 4586 | -5042 | 3519 | -3870 |
| 501.9 | 7102 | 28309 | 143 | -2011 | 1008 | -14179 |
| 515.4 | 62 | 3874 | 3765 | -3819 | -482 | 489 |
| 516.8 | 11968 | 25638 | 4201 | -10378 | 7091 | -17517 |
| 522.8 | 31993 | 293 | 256 | -274 | 2863 | -3062 |
| 540.2 | 11602 | 12 | 5640 | 257 | 8089 | 369 |
| 546.1 | 8814 | 259 | 1597 | -644 | 3752 | -1512 |
| 551.3 | 9527 | 15838 | 294 | 2159 | -1674 | -12284 |
| 556.7 | 4 | 1251 | 2335 | -1709 | -93 | 68 |
| 566.4 | 7966 | 13460 | 22251 | -17306 | 13313 | -10355 |
| 576.1 | 3 | 257 | 167 | 207 | -21 | -26 |
| 595.7 | 5013 | 5385 | 84 | -671 | -647 | 5196 |
| 603.8 | 43513 | 25160 | 15 | -621 | -816 | 33088 |
| 659.3 | 2957 | 3324 | 140 | 681 | 642 | 3135 |
| 694.0 | 1342 | 776 | 2178 | -1300 | 1709 | -1020 |
| 1058.1 | 24342 | 18964 | 160671 | 55200 | -62539 | -21486 |
| 1110.0 | 7500 | 8450 | 78087 | 25687 | -24201 | -7961 |
| ε∞ | 4.201 | 4.341 | 3.891 | -0.214 | 0.133 | -0.058 |

Each line is a damped oscillator, which adds S/(ω₀² − ω² − iγω) to ε∞. A harmonic calculation gives no γ, so for drawing and tabulating the curves it is set to 3 cm⁻¹ plus 2% of ω₀, which is a setting and not a result. The peaks' heights rest on that, and their areas don't. With the complex index N = √ε, the reflectivity at normal incidence is |(N − 1)/(N + 1)|² and the absorption coefficient is 4πω Im N, with ω in cm⁻¹. Where a line is strong enough for its longitudinal frequency to lie well above it compared with the damping, the real part of the permittivity along its polarisation is negative over much of the range between the two, so light of that polarisation is strongly reflected there (a reststrahlen band), with a peak reflectivity that depends on the assumed damping. The permittivity has off-diagonal entries, which mix the polarisations, so these curves from its diagonal are approximate.

| cm⁻¹ | ε xx (real, imaginary) | ε yy (real, imaginary) | ε zz (real, imaginary) | Reflectivity along x, y, z (%) | Mean absorption (cm⁻¹) |
| --- | --- | --- | --- | --- | --- |
| 15 | 6.54, 0.02 | 7.18, 0.01 | 6.51, 0.02 | 19.2 20.8 19.1 | 0.489 |
| 30 | 6.71, 0.04 | 7.27, 0.02 | 6.68, 0.04 | 19.6 21.1 19.6 | 2.60 |
| 45 | 7.27, 0.21 | 7.53, 0.10 | 7.10, 0.32 | 21.1 21.7 20.7 | 22.0 |
| 60 | 6.05, 1.18 | 7.14, 0.44 | 6.83, 2.75 | 18.4 20.8 22.2 | 210 |
| 75 | 8.03, 1.41 | 7.68, 0.16 | 6.79, 0.80 | 23.3 22.1 20.0 | 135 |
| 90 | 3.67, 2.00 | 7.79, 0.33 | 7.19, 2.55 | 13.3 22.3 22.6 | 389 |
| 105 | 3.89, 0.65 | 9.43, 2.14 | 3.84, 1.21 | 11.1 26.6 11.8 | 359 |
| 120 | 4.89, 0.35 | 6.25, 2.70 | 5.37, 1.09 | 14.3 20.9 16.3 | 423 |
| 135 | 5.39, 0.43 | 6.53, 0.38 | 6.08, 1.65 | 15.9 19.2 18.9 | 282 |
| 150 | 5.57, 0.85 | 7.59, 1.15 | 4.65, 1.15 | 16.7 22.2 14.2 | 410 |
| 165 | 4.98, 0.22 | 7.45, 0.74 | 5.68, 0.46 | 14.6 21.6 16.8 | 193 |
| 180 | 5.48, 0.12 | 6.73, 3.70 | 3.83, 4.24 | 16.1 23.6 21.2 | 1270 |
| 195 | 5.83, 0.18 | 7.66, 0.99 | 4.61, 0.37 | 17.2 22.3 13.4 | 246 |
| 210 | 5.99, 0.33 | 5.25, 2.81 | 5.65, 0.70 | 17.7 19.0 16.8 | 709 |
| 225 | 6.39, 0.97 | 8.57, 2.40 | 5.43, 0.99 | 19.1 25.2 16.4 | 764 |
| 240 | 6.87, 1.29 | 9.17, 6.31 | 7.22, 1.81 | 20.5 31.1 21.9 | 1578 |
| 255 | 5.88, 0.83 | 5.04, 2.02 | 3.75, 1.83 | 17.6 16.8 13.0 | 1145 |
| 270 | 7.82, 1.78 | 9.34, 5.07 | 3.51, 1.64 | 23.1 29.6 11.8 | 1747 |
| 285 | 4.88, 5.83 | 1.36, 2.73 | 3.55, 0.83 | 26.5 15.4 10.1 | 2750 |
| 300 | 6.22, 4.67 | 2.90, 4.69 | 4.29, 1.27 | 24.8 22.7 13.3 | 2928 |
| 315 | 1.76, 1.33 | 2.45, 1.57 | 4.43, 0.46 | 6.5 8.8 12.8 | 1399 |
| 330 | 3.11, 0.43 | 3.38, 0.50 | 5.44, 0.64 | 7.9 9.0 16.2 | 544 |
| 345 | 3.76, 0.23 | 4.29, 0.29 | 5.03, 2.11 | 10.3 12.2 17.0 | 856 |
| 360 | 4.23, 0.13 | 4.91, 0.26 | 3.39, 0.88 | 12.0 14.3 9.6 | 492 |
| 375 | 4.59, 0.15 | 5.35, 0.31 | 4.46, 0.64 | 13.2 15.8 13.1 | 398 |
| 390 | 4.85, 0.15 | 6.10, 0.37 | 5.12, 0.64 | 14.1 18.0 15.2 | 409 |
| 405 | 5.21, 0.20 | 6.90, 0.70 | 6.01, 2.57 | 15.3 20.3 20.1 | 1166 |
| 420 | 5.79, 0.44 | 8.25, 1.34 | 2.44, 1.58 | 17.1 23.8 8.9 | 1416 |
| 435 | 6.24, 2.02 | 9.92, 8.25 | 3.87, 0.66 | 19.8 34.6 11.0 | 3255 |
| 450 | 4.14, 0.84 | 2.57, 3.17 | 5.16, 1.05 | 12.2 16.4 15.7 | 2454 |
| 465 | 5.12, 0.46 | 2.50, 3.90 | 2.29, 3.65 | 15.1 19.7 18.7 | 4162 |
| 480 | 5.86, 0.54 | 4.18, 1.45 | 3.02, 0.75 | 17.4 13.3 8.0 | 1355 |
| 495 | 6.61, 1.40 | 5.92, 3.41 | 3.27, 0.89 | 20.0 21.6 9.2 | 2467 |
| 510 | 7.22, 2.56 | 3.36, 4.24 | 4.05, 0.92 | 22.7 21.0 12.0 | 3653 |
| 525 | 3.24, 5.44 | 0.82, 2.36 | 3.47, 0.79 | 25.3 15.2 9.8 | 5211 |
| 540 | 3.77, 3.49 | 3.10, 1.32 | 3.97, 1.27 | 18.5 9.7 12.3 | 3411 |
| 555 | 2.22, 2.36 | 2.52, 2.57 | 4.16, 1.39 | 12.4 13.6 13.2 | 4151 |
| 570 | 2.76, 1.51 | 1.87, 1.95 | 1.95, 2.36 | 9.4 10.1 12.4 | 4373 |
| 585 | 4.22, 1.19 | 3.05, 1.01 | 2.37, 0.45 | 13.0 8.7 4.9 | 1760 |
| 600 | 4.43, 4.44 | 3.22, 2.88 | 2.87, 0.18 | 22.2 15.6 6.7 | 4418 |
| 615 | 0.68, 1.66 | 1.26, 1.06 | 3.14, 0.10 | 11.4 4.7 7.8 | 3137 |
| 630 | 1.91, 0.48 | 2.14, 0.35 | 3.32, 0.07 | 3.2 3.8 8.5 | 822 |
| 645 | 2.55, 0.29 | 2.65, 0.25 | 3.46, 0.06 | 5.5 5.8 9.0 | 493 |
| 660 | 2.76, 0.42 | 2.77, 0.42 | 3.56, 0.06 | 6.5 6.5 9.4 | 742 |
| 675 | 2.92, 0.17 | 2.88, 0.15 | 3.66, 0.07 | 6.9 6.7 9.8 | 320 |
| 690 | 3.13, 0.18 | 3.08, 0.14 | 3.73, 0.18 | 7.7 7.5 10.1 | 396 |
| 705 | 3.17, 0.10 | 3.16, 0.08 | 3.63, 0.10 | 7.9 7.9 9.7 | 229 |
| 720 | 3.31, 0.06 | 3.29, 0.05 | 3.72, 0.04 | 8.4 8.4 10.1 | 126 |
| 735 | 3.41, 0.04 | 3.39, 0.04 | 3.78, 0.03 | 8.8 8.8 10.3 | 95.8 |
| 750 | 3.49, 0.03 | 3.47, 0.03 | 3.84, 0.03 | 9.2 9.1 10.5 | 80.6 |
| 765 | 3.55, 0.03 | 3.54, 0.03 | 3.89, 0.03 | 9.4 9.3 10.7 | 71.4 |
| 780 | 3.61, 0.03 | 3.60, 0.03 | 3.93, 0.03 | 9.6 9.6 10.9 | 65.4 |
| 795 | 3.66, 0.02 | 3.65, 0.02 | 3.98, 0.03 | 9.8 9.8 11.0 | 61.5 |
| 810 | 3.70, 0.02 | 3.70, 0.02 | 4.02, 0.03 | 10.0 10.0 11.2 | 59.3 |
| 825 | 3.74, 0.02 | 3.74, 0.02 | 4.07, 0.03 | 10.1 10.1 11.4 | 58.4 |
| 840 | 3.78, 0.02 | 3.78, 0.02 | 4.11, 0.03 | 10.3 10.3 11.5 | 58.8 |
| 855 | 3.81, 0.02 | 3.82, 0.02 | 4.16, 0.03 | 10.4 10.4 11.7 | 60.4 |
| 870 | 3.84, 0.02 | 3.85, 0.02 | 4.21, 0.04 | 10.5 10.6 11.9 | 63.6 |
| 885 | 3.87, 0.02 | 3.88, 0.02 | 4.27, 0.04 | 10.6 10.7 12.1 | 68.4 |
| 900 | 3.90, 0.02 | 3.91, 0.02 | 4.33, 0.05 | 10.7 10.8 12.3 | 75.5 |
| 915 | 3.93, 0.02 | 3.94, 0.02 | 4.41, 0.06 | 10.8 10.9 12.6 | 85.6 |
| 930 | 3.96, 0.02 | 3.97, 0.02 | 4.49, 0.07 | 11.0 11.0 12.9 | 99.9 |
| 945 | 3.99, 0.02 | 4.00, 0.02 | 4.60, 0.09 | 11.1 11.1 13.2 | 120 |
| 960 | 4.02, 0.02 | 4.04, 0.02 | 4.72, 0.12 | 11.2 11.2 13.7 | 151 |
| 975 | 4.06, 0.03 | 4.07, 0.02 | 4.89, 0.16 | 11.3 11.4 14.2 | 199 |
| 990 | 4.10, 0.04 | 4.11, 0.03 | 5.12, 0.23 | 11.5 11.5 15.0 | 278 |
| 1005 | 4.16, 0.06 | 4.17, 0.05 | 5.44, 0.35 | 11.7 11.7 16.1 | 423 |
| 1020 | 4.24, 0.10 | 4.24, 0.08 | 5.95, 0.63 | 12.0 12.0 17.7 | 735 |
| 1035 | 4.38, 0.22 | 4.35, 0.17 | 6.81, 1.43 | 12.5 12.4 20.5 | 1590 |
| 1050 | 4.45, 0.68 | 4.41, 0.53 | 7.23, 4.47 | 13.0 12.8 25.8 | 4764 |
| 1065 | 3.62, 0.74 | 3.78, 0.58 | 1.78, 4.93 | 10.2 10.6 24.9 | 7393 |
| 1080 | 3.66, 0.27 | 3.83, 0.22 | 2.12, 1.88 | 9.9 10.5 9.8 | 3274 |
| 1095 | 3.83, 0.21 | 3.97, 0.20 | 3.31, 1.77 | 10.5 11.0 11.7 | 2633 |
| 1110 | 3.77, 0.32 | 3.89, 0.34 | 2.39, 3.12 | 10.4 10.8 16.2 | 4863 |
| 1125 | 3.70, 0.14 | 3.78, 0.15 | 1.32, 1.35 | 10.0 10.3 6.5 | 2869 |
| 1140 | 3.77, 0.06 | 3.86, 0.06 | 1.90, 0.55 | 10.2 10.6 3.3 | 1104 |
| 1155 | 3.82, 0.04 | 3.91, 0.04 | 2.31, 0.30 | 10.4 10.8 4.4 | 567 |
| 1170 | 3.86, 0.02 | 3.95, 0.02 | 2.58, 0.19 | 10.6 10.9 5.5 | 353 |
| 1185 | 3.89, 0.02 | 3.98, 0.02 | 2.76, 0.13 | 10.7 11.0 6.2 | 246 |
| 1200 | 3.91, 0.01 | 4.00, 0.01 | 2.90, 0.10 | 10.8 11.1 6.8 | 183 |
| 1215 | 3.93, 0.01 | 4.02, 0.01 | 3.01, 0.08 | 10.8 11.2 7.2 | 143 |
| 1230 | 3.94, 0.01 | 4.03, 0.01 | 3.09, 0.06 | 10.9 11.2 7.6 | 116 |
| 1245 | 3.95, 0.01 | 4.05, 0.01 | 3.16, 0.05 | 10.9 11.3 7.8 | 96.6 |
| 1260 | 3.97, 0.01 | 4.06, 0.01 | 3.22, 0.04 | 11.0 11.3 8.1 | 82.0 |
| 1275 | 3.98, 0.01 | 4.07, 0.01 | 3.27, 0.04 | 11.0 11.4 8.3 | 70.7 |
| 1290 | 3.99, 0.01 | 4.08, 0.01 | 3.31, 0.03 | 11.1 11.4 8.4 | 61.9 |
| 1305 | 3.99, 0.01 | 4.09, 0.01 | 3.35, 0.03 | 11.1 11.4 8.6 | 54.8 |

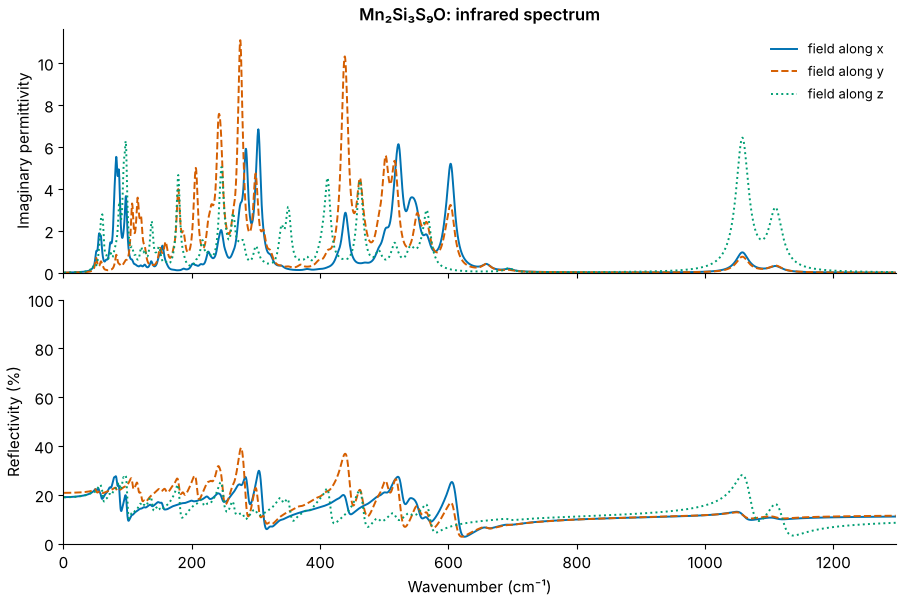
The imaginary permittivity (top) and the reflectivity at normal incidence (bottom) of polymorph F2 of Mn2Si3S9O, for light polarised along each Cartesian axis. Each line has an assumed width of 3 cm⁻¹ plus 2% of its frequency.

Without damping, the widest bands of negative permittivity are 604–616 cm⁻¹ along x; 604–612 cm⁻¹ along y; 1058–1074 cm⁻¹ along z.

### Error bars

The whole strength is 6598 ± 1 km/mol per formula unit. Worked out again, it changes by 0.2 with the field's response from the other k-mesh.

The error bars are numerical, and rounded up. They leave out the functional's own error, which is usually the larger, and all effects of temperature.

### Limits

Widths are assumed. Overtones, combinations, free carriers and the shifts that a powder's grains cause are left out.

## Phonon polaritons: polymorph F2 of Mn2Si3S9O

The state of this polymorph that was run is F2-1.

The modes are from r²SCAN+rVV10 with a Hubbard U of 3.3 eV on Mn, and the response to a field from HSE06, in our DFT code. The log of the vibrations tells of the spins and the U.

Light and a polar vibration of the same frequency mix into a phonon polariton. Its wave vector is k = 2πν√ε(ν), where ε(ν) is ε∞ plus each mode's S/(ν₀² − ν²). The strengths S follow from the Born charges and the modes, and are printed in the log of the infrared spectrum.

With ε∞ of 4.201, 4.341 and 3.891 along x, y and z, and without damping, these give the following. A dash marks a negative permittivity, at which no wave travels. Only the diagonal is used, which is approximate in a crystal of this low symmetry.

| cm⁻¹ | ε xx | ε yy | ε zz | k/2π along x, y, z's fields (cm⁻¹) |
| --- | --- | --- | --- | --- |
| 20.4 | 6.58 | 7.21 | 6.56 | 52 55 52 |
| 40.4 | 7.02 | 7.41 | 7.00 | 107 110 107 |
| 60.4 | 5.47 | 7.23 | 10.89 | 141 162 199 |
| 80.4 | 6.76 | 8.48 | 7.08 | 209 234 214 |
| 100.4 | 1.73 | 8.78 | 0.49 | 132 298 70 |
| 120.4 | 13.11 | 35.33 | 11.36 | 436 716 406 |
| 140.4 | 5.17 | 6.96 | 3.15 | 319 370 249 |
| 160.4 | 4.67 | 6.10 | 5.30 | 347 396 369 |
| 180.4 | 5.48 | -0.26 | -5.24 | 422 – – |
| 200.4 | 7.04 | 10.15 | 5.16 | 532 638 455 |
| 220.4 | 6.57 | 8.21 | 4.58 | 565 631 471 |
| 240.4 | 9.40 | 26.35 | 8.80 | 737 1234 713 |
| 260.4 | 6.69 | 7.34 | 5.64 | 673 705 618 |
| 280.4 | 6.68 | -15.60 | -11.43 | 725 – – |
| 300.4 | 7.54 | -17.14 | 0.25 | 825 – 149 |
| 320.4 | 3.04 | 5.43 | 6.00 | 558 747 785 |
| 340.4 | 2.74 | 3.73 | -6.10 | 563 658 – |
| 360.4 | 4.24 | 4.94 | 3.16 | 742 801 640 |
| 380.4 | 4.29 | 5.57 | 2.26 | 788 898 572 |
| 400.4 | 5.06 | 6.37 | 6.69 | 901 1010 1036 |
| 420.4 | 5.98 | 8.62 | 1.74 | 1028 1234 554 |
| 440.4 | -30.47 | -82.67 | 4.00 | – – 881 |
| 460.4 | 4.96 | 14.87 | 17.94 | 1026 1775 1950 |
| 480.4 | 5.99 | 4.32 | 3.03 | 1175 998 836 |
| 500.4 | 11.29 | 22.83 | 3.49 | 1682 2391 934 |
| 520.4 | 14.71 | -5.15 | 2.14 | 1996 – 760 |
| 540.4 | -62.75 | 3.43 | -28.57 | – 1001 – |
| 560.4 | 2.86 | 2.96 | 5.66 | 947 963 1333 |
| 580.4 | 3.74 | 2.48 | 1.79 | 1123 913 776 |
| 600.4 | 12.61 | 7.61 | 2.84 | 2132 1656 1012 |
| 620.4 | 0.82 | 1.39 | 3.21 | 561 732 1111 |
| 640.4 | 2.36 | 2.50 | 3.42 | 984 1012 1184 |
| 660.4 | 0.67 | 0.42 | 3.46 | 539 426 1229 |
| 680.4 | 3.01 | 2.95 | 3.73 | 1180 1169 1314 |
| 700.4 | 3.03 | 3.06 | 3.46 | 1219 1226 1302 |
| 720.4 | 3.30 | 3.29 | 3.71 | 1309 1306 1388 |
| 740.4 | 3.43 | 3.42 | 3.80 | 1372 1368 1444 |
| 760.4 | 3.53 | 3.51 | 3.87 | 1429 1426 1497 |
| 780.4 | 3.61 | 3.60 | 3.94 | 1483 1480 1548 |
| 800.4 | 3.67 | 3.67 | 4.00 | 1534 1533 1600 |
| 820.4 | 3.73 | 3.73 | 4.05 | 1585 1584 1652 |
| 840.4 | 3.78 | 3.78 | 4.12 | 1634 1634 1705 |
| 860.4 | 3.82 | 3.83 | 4.18 | 1682 1683 1759 |
| 880.4 | 3.86 | 3.87 | 4.25 | 1730 1733 1816 |
| 900.4 | 3.90 | 3.91 | 4.34 | 1778 1781 1876 |
| 920.4 | 3.94 | 3.95 | 4.44 | 1827 1830 1940 |
| 940.4 | 3.98 | 4.00 | 4.57 | 1876 1880 2010 |
| 960.4 | 4.02 | 4.04 | 4.74 | 1926 1930 2091 |
| 980.4 | 4.07 | 4.09 | 4.99 | 1979 1983 2190 |
| 1000.4 | 4.15 | 4.16 | 5.39 | 2037 2039 2322 |
| 1020.4 | 4.27 | 4.26 | 6.16 | 2110 2107 2533 |
| 1040.4 | 4.64 | 4.56 | 8.56 | 2242 2222 3043 |
| 1060.4 | -1.01 | 0.17 | -28.77 | – 436 – |
| 1080.4 | 3.57 | 3.76 | 1.56 | 2041 2095 1350 |
| 1100.4 | 4.06 | 4.23 | 5.65 | 2217 2263 2616 |
| 1120.4 | 3.48 | 3.55 | -0.81 | 2090 2111 – |
| 1140.4 | 3.75 | 3.84 | 1.72 | 2208 2234 1495 |
| 1160.4 | 3.83 | 3.92 | 2.36 | 2271 2297 1784 |
| 1180.4 | 3.88 | 3.97 | 2.69 | 2324 2351 1936 |
| 1200.4 | 3.91 | 4.00 | 2.89 | 2373 2400 2041 |
| 1220.4 | 3.93 | 4.02 | 3.03 | 2420 2448 2125 |
| 1240.4 | 3.95 | 4.04 | 3.14 | 2465 2494 2197 |
| 1260.4 | 3.97 | 4.06 | 3.22 | 2510 2539 2261 |
| 1280.4 | 3.98 | 4.07 | 3.28 | 2554 2584 2320 |
| 1300.4 | 3.99 | 4.09 | 3.33 | 2598 2629 2375 |
| 1320.4 | 4.00 | 4.10 | 3.38 | 2642 2673 2427 |
| 1340.4 | 4.01 | 4.11 | 3.42 | 2685 2717 2478 |
| 1360.4 | 4.02 | 4.12 | 3.45 | 2728 2761 2527 |
| 1380.4 | 4.03 | 4.13 | 3.48 | 2771 2804 2575 |
| 1400.4 | 4.04 | 4.14 | 3.50 | 2813 2848 2621 |

Where some of the whole tensor's principal values are negative and others positive the crystal is hyperbolic, and guides light on cones. These are the ranges over which the number of negative values stays the same, leaving out those narrower than 3 cm⁻¹:

| From (cm⁻¹) | To (cm⁻¹) | Signs |
| --- | --- | --- |
| 98 | 102 | one principal value negative |
| 179 | 183 | one principal value negative |
| 276 | 280 | one principal value negative |
| 285 | 289 | one principal value negative |
| 300 | 312 | one principal value negative |
| 351 | 354 | one principal value negative |
| 412 | 417 | one principal value negative |
| 441 | 449 | one principal value negative |
| 462 | 470 | one principal value negative |
| 470 | 477 | one principal value negative |
| 502 | 507 | one principal value negative |
| 517 | 523 | one principal value negative |
| 524 | 531 | one principal value negative |
| 551 | 557 | one principal value negative |
| 566 | 576 | one principal value negative |
| 576 | 585 | one principal value negative |
| 604 | 621 | one principal value negative |
| 1058 | 1077 | one principal value negative |
| 1110 | 1128 | one principal value negative |

A flat face binds a surface polariton near where ε rises through −1, and a small sphere resonates where it rises through −2. Taking each axis as if it were isotropic, and leaving out crossings that lie within 1 cm⁻¹ of a mode with strength along that axis:

| Axis | ε = −1 (cm⁻¹) | ε = −2 (cm⁻¹) |
| --- | --- | --- |
| x | 83, 99, 288, 310, 442, 528, 542, 548, 554, 568, 613, 1060 | 99, 287, 309, 442, 527, 542, 547, 553, 568, 611, 1060 |
| y | 180, 209, 243, 249, 283, 303, 314, 438, 447, 466, 506, 524, 554, 570, 610, 1060 | 180, 208, 243, 248, 283, 303, 313, 438, 446, 466, 506, 554, 569, 609, 1060 |
| z | 100, 181, 249, 266, 341, 353, 416, 467, 492, 518, 571, 1071, 1120 | 99, 181, 249, 266, 341, 353, 415, 467, 570, 1070, 1118 |

With a break of under 0.5 cm⁻¹ taken as none, the widest band in which ε is under −1 is 603.8–613.2 cm⁻¹ along x, 516.8–524.5 cm⁻¹ along y and 1058.1–1071.5 cm⁻¹ along z. Such a band can end within 1 cm⁻¹ of a mode, and so at a crossing that the table leaves out.

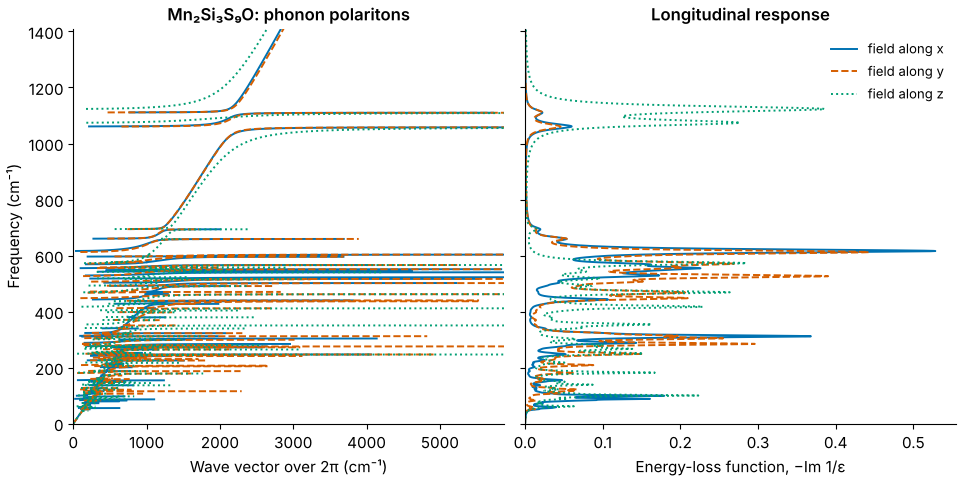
Left: the dispersion of light in polymorph F2 of Mn2Si3S9O, without damping, for a field along each Cartesian axis. No wave travels where a curve is missing. Right: the energy-loss function with the assumed widths, which peaks at the longitudinal frequencies.

The widest ranges over which it is hyperbolic without a break, on a grid with steps of 0.23 cm⁻¹, are 1058–1077, 566–585 and 1110–1128 cm⁻¹.

## Raman spectrum: polymorph F2 of Mn2Si3S9O

The state of this polymorph that was run is F2-1.

### The Raman tensors

A vibration scatters light if it changes the polarisability. The modes are from r²SCAN+rVV10 with a Hubbard U of 3.3 eV on Mn. Each allowed mode was frozen in, by 0.03 Å for the atom that moves most and in both senses, and ε∞ was calculated for both in HSE06, in our DFT code, on a mesh of 3×2×2 k-points. The slope of the polarisability is V/4π times that of ε∞, and was averaged over the symmetry. This took the place of third-order perturbation theory, which was used only without spin.

The log of the vibrations tells of the spins and the U.

Our DFT code returned these values of ε∞, as xx, yy, zz, yz, xz and xy, with the normal coordinate Q in Å √amu:

| cm⁻¹ | Symmetry | Q | At +Q | At −Q |
| --- | --- | --- | --- | --- |
| 44.9 | A | 0.5637 | 4.196915 4.301964 3.883415 -0.215785 0.131524 -0.065909 | 4.190569 4.301071 3.891942 -0.212662 0.135183 -0.069503 |
| 51.1 | A | 0.4372 | 4.195476 4.300974 3.884028 -0.215572 0.133471 -0.067573 | 4.191900 4.302064 3.891104 -0.212876 0.133215 -0.067890 |
| 55.5 | A | 0.5718 | 4.192416 4.301326 3.890883 -0.211739 0.134369 -0.067019 | 4.195081 4.301733 3.884422 -0.216683 0.132258 -0.068402 |
| 58.5 | A | 0.4112 | 4.195787 4.301861 3.885690 -0.214230 0.131825 -0.069231 | 4.191557 4.301192 3.889324 -0.214324 0.134881 -0.066221 |
| 61.1 | A | 0.3759 | 4.195832 4.301494 3.884733 -0.214124 0.133951 -0.066596 | 4.191429 4.301415 3.890245 -0.214380 0.132702 -0.068839 |
| 66.6 | A | 0.4492 | 4.192382 4.300811 3.888160 -0.214603 0.134777 -0.067845 | 4.195057 4.302276 3.887049 -0.213972 0.131932 -0.067615 |
| 73.0 | A | 0.4939 | 4.187636 4.299351 3.889770 -0.213288 0.133675 -0.068031 | 4.200044 4.303861 3.885665 -0.215126 0.133014 -0.067513 |
| 79.5 | A | 0.5772 | 4.192065 4.302345 3.890008 -0.215186 0.137317 -0.067640 | 4.195959 4.301300 3.885539 -0.213332 0.129387 -0.067713 |
| 82.4 | A | 0.4764 | 4.199517 4.302933 3.885915 -0.213481 0.130470 -0.066107 | 4.188248 4.300451 3.889354 -0.215041 0.136281 -0.069455 |
| 86.5 | A | 0.4099 | 4.197722 4.301168 3.885814 -0.214798 0.133564 -0.067565 | 4.189810 4.301874 3.889312 -0.213699 0.133169 -0.067893 |
| 87.5 | A | 0.5112 | 4.194631 4.303589 3.890287 -0.212436 0.133383 -0.065102 | 4.192907 4.299822 3.884939 -0.216037 0.133228 -0.070388 |
| 94.0 | A | 0.4732 | 4.191884 4.303089 3.890693 -0.213456 0.135861 -0.068764 | 4.195634 4.300279 3.884508 -0.214988 0.130913 -0.066612 |
| 96.7 | A | 0.5175 | 4.197446 4.303078 3.888183 -0.214660 0.134491 -0.069351 | 4.190223 4.300361 3.887181 -0.213854 0.132176 -0.066248 |
| 97.5 | A | 0.4289 | 4.193938 4.301316 3.885115 -0.217064 0.129645 -0.071178 | 4.193758 4.302010 3.890028 -0.211387 0.137148 -0.064307 |
| 102.4 | A | 0.4274 | 4.195703 4.302660 3.887710 -0.214006 0.132632 -0.066946 | 4.191808 4.300536 3.887442 -0.214507 0.134023 -0.068523 |
| 107.0 | A | 0.5244 | 4.194464 4.305263 3.889054 -0.213446 0.134034 -0.064746 | 4.193470 4.298891 3.886196 -0.215083 0.132738 -0.070561 |
| 112.3 | A | 0.5211 | 4.198328 4.299679 3.887080 -0.215663 0.133092 -0.067373 | 4.189509 4.304268 3.888176 -0.212810 0.133619 -0.068108 |
| 115.6 | A | 0.3950 | 4.193987 4.300492 3.885558 -0.216527 0.132245 -0.070596 | 4.193398 4.302770 3.889436 -0.212144 0.134491 -0.065020 |
| 120.4 | A | 0.4218 | 4.194601 4.304597 3.886061 -0.212953 0.133379 -0.068079 | 4.193075 4.299098 3.889320 -0.215482 0.133372 -0.067435 |
| 121.1 | A | 0.4218 | 4.196530 4.302355 3.889418 -0.212600 0.135054 -0.066454 | 4.191092 4.301203 3.886092 -0.215837 0.131727 -0.069017 |
| 126.7 | A | 0.5669 | 4.191716 4.304009 3.887885 -0.214129 0.133301 -0.068169 | 4.196177 4.299633 3.887784 -0.214411 0.133276 -0.067267 |
| 136.8 | A | 0.4887 | 4.193886 4.302014 3.883770 -0.215398 0.133366 -0.064094 | 4.193936 4.301583 3.891852 -0.213304 0.133323 -0.071571 |
| 138.1 | A | 0.4247 | 4.196477 4.298517 3.889641 -0.214991 0.134367 -0.067459 | 4.191307 4.305089 3.885692 -0.213621 0.132346 -0.068159 |
| 144.8 | A | 0.4954 | 4.190528 4.300579 3.885888 -0.215487 0.129842 -0.069744 | 4.197692 4.303454 3.889696 -0.213147 0.136895 -0.065698 |
| 148.8 | A | 0.5759 | 4.193888 4.303798 3.885188 -0.214618 0.131705 -0.063952 | 4.194401 4.300220 3.890796 -0.214022 0.134955 -0.071515 |
| 150.6 | A | 0.5052 | 4.186222 4.299915 3.889449 -0.211519 0.133903 -0.066976 | 4.202083 4.303931 3.886205 -0.217076 0.132853 -0.068650 |
| 154.4 | A | 0.4779 | 4.196393 4.307660 3.889329 -0.214422 0.136723 -0.065972 | 4.191755 4.296238 3.886475 -0.214109 0.129939 -0.069623 |
| 159.0 | A | 0.5371 | 4.192123 4.300196 3.889667 -0.213838 0.135121 -0.069788 | 4.196127 4.304112 3.886417 -0.214790 0.131758 -0.065956 |
| 161.3 | A | 0.4351 | 4.196891 4.299374 3.891596 -0.213728 0.136914 -0.067947 | 4.191005 4.304452 3.883925 -0.214926 0.129932 -0.067402 |
| 171.9 | A | 0.5924 | 4.195500 4.303007 3.887665 -0.220005 0.135575 -0.070435 | 4.193168 4.302518 3.888954 -0.208640 0.131189 -0.064941 |
| 179.0 | A | 0.4203 | 4.202776 4.308854 3.889715 -0.212803 0.134480 -0.065729 | 4.185132 4.294885 3.885638 -0.215845 0.132283 -0.069701 |
| 185.4 | A | 0.5009 | 4.193697 4.311255 3.887666 -0.209049 0.132610 -0.068647 | 4.194678 4.293695 3.888607 -0.219629 0.134184 -0.066962 |
| 187.3 | A | 0.5825 | 4.190499 4.296001 3.900954 -0.212101 0.134827 -0.070555 | 4.198748 4.309189 3.876083 -0.216544 0.132051 -0.064861 |
| 201.2 | A | 0.5513 | 4.189298 4.301599 3.896037 -0.208680 0.133356 -0.066566 | 4.200163 4.304179 3.880707 -0.220143 0.133600 -0.069877 |
| 204.7 | A | 0.5373 | 4.196838 4.301881 3.889078 -0.217396 0.132289 -0.068683 | 4.192223 4.303075 3.887496 -0.211448 0.134658 -0.066875 |
| 206.9 | A | 0.3674 | 4.200819 4.305893 3.886946 -0.215809 0.137702 -0.069351 | 4.187381 4.297840 3.888489 -0.212831 0.129115 -0.066241 |
| 214.0 | A | 0.5406 | 4.199188 4.309409 3.889819 -0.211115 0.135455 -0.069096 | 4.190553 4.296220 3.887222 -0.217814 0.131619 -0.066903 |
| 217.0 | A | 0.4630 | 4.200116 4.297745 3.886738 -0.215233 0.130296 -0.068325 | 4.188473 4.306756 3.889667 -0.213366 0.136423 -0.067604 |
| 225.4 | A | 0.4170 | 4.202381 4.300777 3.887765 -0.216276 0.134935 -0.068497 | 4.186928 4.303552 3.888114 -0.212203 0.131765 -0.067042 |
| 227.4 | A | 0.4916 | 4.192307 4.307795 3.887884 -0.214344 0.135215 -0.069003 | 4.196785 4.296931 3.889005 -0.214279 0.131542 -0.066585 |
| 230.6 | A | 0.4990 | 4.192764 4.301582 3.885896 -0.215967 0.131908 -0.066196 | 4.196230 4.303647 3.891037 -0.212782 0.134828 -0.069469 |
| 234.9 | A | 0.4990 | 4.200317 4.299825 3.885877 -0.216639 0.136447 -0.066441 | 4.189468 4.305940 3.890894 -0.212061 0.130426 -0.068936 |
| 241.4 | A | 0.3543 | 4.191497 4.301651 3.885427 -0.213641 0.130892 -0.068766 | 4.196578 4.302615 3.890399 -0.215110 0.135788 -0.066793 |
| 244.7 | A | 0.5478 | 4.182836 4.313428 3.891097 -0.214146 0.133884 -0.068909 | 4.206971 4.293111 3.886142 -0.214751 0.133029 -0.066751 |
| 246.7 | A | 0.5227 | 4.178445 4.296124 3.887757 -0.215149 0.133190 -0.065636 | 4.211190 4.309710 3.889263 -0.213536 0.133530 -0.070113 |
| 252.5 | A | 0.3550 | 4.198471 4.305679 3.883448 -0.213656 0.133601 -0.067754 | 4.189954 4.299007 3.892346 -0.215046 0.133115 -0.067651 |
| 255.5 | A | 0.2923 | 4.197894 4.300088 3.885628 -0.212315 0.135203 -0.067499 | 4.190085 4.303967 3.889773 -0.216293 0.131561 -0.067592 |
| 264.6 | A | 0.5165 | 4.188161 4.299463 3.894914 -0.216806 0.134884 -0.072734 | 4.202071 4.306856 3.882784 -0.211942 0.132051 -0.062415 |
| 272.4 | A | 0.4264 | 4.193176 4.300848 3.892186 -0.214938 0.132909 -0.070347 | 4.195481 4.303740 3.883927 -0.213699 0.133841 -0.065063 |
| 275.7 | A | 0.3885 | 4.190687 4.301234 3.891877 -0.212520 0.136075 -0.064586 | 4.197796 4.303295 3.884374 -0.216162 0.130661 -0.070980 |
| 280.1 | A | 0.2854 | 4.196986 4.303204 3.888172 -0.214689 0.131113 -0.066212 | 4.190844 4.300915 3.887244 -0.213956 0.135541 -0.069178 |
| 284.5 | A | 0.3493 | 4.189671 4.301726 3.883307 -0.215864 0.136011 -0.067446 | 4.198352 4.302330 3.892761 -0.212996 0.130819 -0.068094 |
| 299.5 | A | 0.2326 | 4.191719 4.294899 3.880253 -0.213370 0.133513 -0.068790 | 4.195778 4.308534 3.895418 -0.215217 0.133090 -0.066787 |
| 304.0 | A | 0.3039 | 4.192466 4.303780 3.889542 -0.214640 0.134471 -0.067908 | 4.195231 4.299562 3.886008 -0.214244 0.132282 -0.067625 |
| 312.0 | A | 0.2334 | 4.191524 4.299735 3.883960 -0.211947 0.132992 -0.066916 | 4.196029 4.303882 3.891857 -0.216593 0.133645 -0.068620 |
| 320.7 | A | 0.1958 | 4.195158 4.300872 3.886048 -0.213644 0.133303 -0.068009 | 4.192443 4.302370 3.889321 -0.214808 0.133196 -0.067598 |
| 322.9 | A | 0.2261 | 4.187797 4.298131 3.884156 -0.212637 0.131648 -0.068398 | 4.200018 4.305436 3.891404 -0.215862 0.134892 -0.067156 |
| 339.7 | A | 0.3156 | 4.191958 4.305605 3.897346 -0.216879 0.135404 -0.068363 | 4.196970 4.298353 3.879032 -0.211919 0.131277 -0.067184 |
| 350.6 | A | 0.3450 | 4.193454 4.307006 3.901712 -0.219613 0.134276 -0.069176 | 4.195648 4.297074 3.875041 -0.209332 0.132392 -0.066604 |
| 369.5 | A | 0.4047 | 4.177407 4.292849 3.879547 -0.212961 0.134506 -0.068903 | 4.212507 4.313737 3.896482 -0.215884 0.132572 -0.066980 |
| 379.5 | A | 0.4136 | 4.221519 4.323396 3.906516 -0.214804 0.134607 -0.066571 | 4.169048 4.282131 3.870431 -0.214006 0.131939 -0.068820 |
| 397.5 | A | 0.3224 | 4.186360 4.297889 3.884773 -0.214444 0.134083 -0.069060 | 4.203727 4.306035 3.891109 -0.214325 0.132540 -0.066425 |
| 404.0 | A | 0.4254 | 4.196662 4.296582 3.888505 -0.215427 0.132022 -0.068438 | 4.193436 4.310361 3.888682 -0.213050 0.134855 -0.067627 |
| 411.7 | A | 0.4221 | 4.181966 4.294685 3.878269 -0.213010 0.134174 -0.067902 | 4.207763 4.311964 3.898677 -0.215399 0.132880 -0.067745 |
| 427.5 | A | 0.4310 | 4.200743 4.299479 3.892151 -0.216916 0.132726 -0.071760 | 4.189559 4.309369 3.885284 -0.211209 0.134339 -0.063457 |
| 437.0 | A | 0.2691 | 4.184184 4.299215 3.886631 -0.213702 0.134147 -0.068950 | 4.207416 4.306380 3.889524 -0.215918 0.134140 -0.068975 |
| 440.0 | A | 0.2847 | 4.193595 4.308697 3.888915 -0.212575 0.137316 -0.060020 | 4.199676 4.298823 3.886600 -0.216121 0.128993 -0.071718 |
| 462.2 | A | 0.3363 | 4.194810 4.313793 3.885994 -0.213516 0.136869 -0.063656 | 4.194394 4.292224 3.890191 -0.214902 0.130034 -0.072016 |
| 469.7 | A | 0.3682 | 4.211380 4.311624 3.891212 -0.210313 0.133361 -0.070846 | 4.180760 4.294973 3.885157 -0.218183 0.132646 -0.064796 |
| 470.2 | A | 0.3387 | 4.219088 4.324871 3.899661 -0.208454 0.133822 -0.060354 | 4.172617 4.285049 3.877070 -0.219101 0.132977 -0.072641 |
| 491.3 | A | 0.2591 | 4.190576 4.304011 3.874719 -0.217959 0.135803 -0.069968 | 4.198190 4.301185 3.903677 -0.211476 0.131991 -0.066891 |
| 501.9 | A | 0.2301 | 4.197048 4.299683 3.885999 -0.214632 0.132359 -0.068026 | 4.190960 4.305198 3.889626 -0.214066 0.134402 -0.068048 |
| 515.4 | A | 0.2836 | 4.192908 4.296807 3.888764 -0.212514 0.134747 -0.067593 | 4.195549 4.308336 3.887437 -0.216280 0.132147 -0.067745 |
| 516.8 | A | 0.2455 | 4.190907 4.302650 3.890190 -0.215723 0.135881 -0.067648 | 4.197421 4.302705 3.885231 -0.213105 0.130890 -0.067756 |
| 522.8 | A | 0.2590 | 4.194280 4.305701 3.887978 -0.214208 0.132305 -0.067585 | 4.194157 4.298739 3.887512 -0.214423 0.134559 -0.068185 |
| 540.2 | A | 0.2582 | 4.187407 4.298252 3.883867 -0.212694 0.135161 -0.066411 | 4.201464 4.305848 3.891760 -0.216218 0.132034 -0.069656 |
| 546.1 | A | 0.2603 | 4.198629 4.300936 3.889399 -0.215523 0.132829 -0.070098 | 4.190216 4.303277 3.886373 -0.213442 0.134400 -0.065750 |
| 551.3 | A | 0.4021 | 4.189789 4.300229 3.888386 -0.218562 0.127687 -0.070509 | 4.200475 4.305630 3.888351 -0.210393 0.139396 -0.065652 |
| 556.7 | A | 0.3888 | 4.193165 4.308165 3.888177 -0.212354 0.131519 -0.064209 | 4.196885 4.298329 3.888667 -0.216858 0.135473 -0.071956 |
| 566.4 | A | 0.3380 | 4.194167 4.303734 3.885301 -0.214226 0.136234 -0.067920 | 4.195217 4.302155 3.891305 -0.214959 0.130694 -0.068051 |
| 576.1 | A | 0.3562 | 4.194318 4.299232 3.888629 -0.215075 0.134397 -0.071759 | 4.195504 4.307676 3.888802 -0.214286 0.132368 -0.063873 |
| 595.7 | A | 0.2813 | 4.192947 4.302473 3.885705 -0.215213 0.132346 -0.068761 | 4.195847 4.302317 3.890329 -0.213570 0.134330 -0.066407 |
| 603.8 | A | 0.3040 | 4.197370 4.301203 3.893500 -0.216546 0.135300 -0.068348 | 4.191876 4.303559 3.882776 -0.212104 0.131420 -0.067023 |
| 659.3 | A | 0.2326 | 4.198462 4.305586 3.888590 -0.216673 0.134537 -0.066938 | 4.189334 4.298190 3.887381 -0.211714 0.132018 -0.068695 |
| 694.0 | A | 0.2492 | 4.198191 4.305631 3.886038 -0.215695 0.135534 -0.066539 | 4.189807 4.298176 3.890199 -0.212669 0.130816 -0.069150 |
| 1058.1 | A | 0.1376 | 4.193026 4.299987 3.887950 -0.216067 0.134074 -0.068182 | 4.194306 4.303020 3.887021 -0.212593 0.132623 -0.067288 |
| 1110.0 | A | 0.1360 | 4.193042 4.301347 3.886891 -0.213780 0.133519 -0.066347 | 4.194263 4.301673 3.888018 -0.214984 0.133341 -0.069107 |

The mean of a mode's two senses misses the relaxed cell's ε∞ by up to 0.039, mostly because these runs sample the k-points differently. What the two senses share cancels in their difference.

So the Raman tensors, in Å²/√amu, are as follows, with one for each partner of a degenerate mode.

| cm⁻¹ | Symmetry | xx | yy | zz | yz | xz | xy |
| --- | --- | --- | --- | --- | --- | --- | --- |
| 44.9 | A | 0.307 | 0.043 | -0.413 | -0.151 | -0.177 | 0.174 |
| 51.1 | A | 0.223 | -0.068 | -0.442 | -0.168 | 0.016 | 0.020 |
| 55.5 | A | -0.127 | -0.019 | 0.308 | 0.236 | 0.101 | 0.066 |
| 58.5 | A | 0.281 | 0.044 | -0.241 | 0.006 | -0.203 | -0.200 |
| 61.1 | A | 0.320 | 0.006 | -0.400 | 0.019 | 0.091 | 0.163 |
| 66.6 | A | -0.162 | -0.089 | 0.067 | -0.038 | 0.173 | -0.014 |
| 73.0 | A | -0.685 | -0.249 | 0.227 | 0.102 | 0.037 | -0.029 |
| 79.5 | A | -0.184 | 0.049 | 0.211 | -0.088 | 0.375 | 0.003 |
| 82.4 | A | 0.645 | 0.142 | -0.197 | 0.089 | -0.333 | 0.192 |
| 86.5 | A | 0.527 | -0.047 | -0.233 | -0.073 | 0.026 | 0.022 |
| 87.5 | A | 0.092 | 0.201 | 0.285 | 0.192 | 0.008 | 0.282 |
| 94.0 | A | -0.216 | 0.162 | 0.357 | 0.088 | 0.285 | -0.124 |
| 96.7 | A | 0.381 | 0.143 | 0.053 | -0.042 | 0.122 | -0.164 |
| 97.5 | A | 0.011 | -0.044 | -0.313 | -0.361 | -0.477 | -0.437 |
| 102.4 | A | 0.249 | 0.136 | 0.017 | 0.032 | -0.089 | 0.101 |
| 107.0 | A | 0.052 | 0.331 | 0.149 | 0.085 | 0.067 | 0.302 |
| 112.3 | A | 0.462 | -0.240 | -0.057 | -0.149 | -0.028 | 0.038 |
| 115.6 | A | 0.041 | -0.157 | -0.268 | -0.303 | -0.155 | -0.385 |
| 120.4 | A | 0.099 | 0.356 | -0.211 | 0.164 | 0.000 | -0.042 |
| 121.1 | A | 0.352 | 0.075 | 0.215 | 0.209 | 0.215 | 0.166 |
| 126.7 | A | -0.215 | 0.211 | 0.005 | 0.014 | 0.001 | -0.043 |
| 136.8 | A | -0.003 | 0.024 | -0.451 | -0.117 | 0.002 | 0.417 |
| 138.1 | A | 0.332 | -0.422 | 0.254 | -0.088 | 0.130 | 0.045 |
| 144.8 | A | -0.395 | -0.158 | -0.210 | -0.129 | -0.388 | -0.223 |
| 148.8 | A | -0.024 | 0.170 | -0.266 | -0.028 | -0.154 | 0.358 |
| 150.6 | A | -0.857 | -0.217 | 0.175 | 0.300 | 0.057 | 0.090 |
| 154.4 | A | 0.265 | 0.652 | 0.163 | -0.018 | 0.387 | 0.208 |
| 159.0 | A | -0.203 | -0.199 | 0.165 | 0.048 | 0.171 | -0.195 |
| 161.3 | A | 0.369 | -0.318 | 0.481 | 0.075 | 0.438 | -0.034 |
| 171.9 | A | 0.107 | 0.023 | -0.059 | -0.523 | 0.202 | -0.253 |
| 179.0 | A | 1.145 | 0.907 | 0.265 | 0.197 | 0.143 | 0.258 |
| 185.4 | A | -0.053 | 0.956 | -0.051 | 0.576 | -0.086 | -0.092 |
| 187.3 | A | -0.386 | -0.618 | 1.165 | 0.208 | 0.130 | -0.267 |
| 201.2 | A | -0.538 | -0.128 | 0.759 | 0.567 | -0.012 | 0.164 |
| 204.7 | A | 0.234 | -0.061 | 0.080 | -0.302 | -0.120 | -0.092 |
| 206.9 | A | 0.998 | 0.598 | -0.115 | -0.221 | 0.638 | -0.231 |
| 214.0 | A | 0.436 | 0.666 | 0.131 | 0.338 | 0.194 | -0.111 |
| 217.0 | A | 0.686 | -0.531 | -0.173 | -0.110 | -0.361 | -0.043 |
| 225.4 | A | 1.011 | -0.182 | -0.023 | -0.266 | 0.207 | -0.095 |
| 227.4 | A | -0.249 | 0.603 | -0.062 | -0.004 | 0.204 | -0.134 |
| 230.6 | A | -0.189 | -0.113 | -0.281 | -0.174 | -0.160 | 0.179 |
| 234.9 | A | 0.593 | -0.334 | -0.274 | -0.250 | 0.329 | 0.136 |
| 241.4 | A | -0.391 | -0.074 | -0.383 | 0.113 | -0.377 | -0.152 |
| 244.7 | A | -1.202 | 1.012 | 0.247 | 0.030 | 0.043 | -0.108 |
| 246.7 | A | -1.709 | -0.709 | -0.079 | -0.084 | -0.018 | 0.234 |
| 252.5 | A | 0.654 | 0.513 | -0.684 | 0.107 | 0.037 | -0.008 |
| 255.5 | A | 0.729 | -0.362 | -0.387 | 0.371 | 0.340 | 0.009 |
| 264.6 | A | -0.735 | -0.391 | 0.641 | -0.257 | 0.150 | -0.545 |
| 272.4 | A | -0.147 | -0.185 | 0.528 | -0.079 | -0.060 | -0.338 |
| 275.7 | A | -0.499 | -0.145 | 0.527 | 0.256 | 0.380 | 0.449 |
| 280.1 | A | 0.587 | 0.219 | 0.089 | -0.070 | -0.423 | 0.284 |
| 284.5 | A | -0.678 | -0.047 | -0.738 | -0.224 | 0.405 | 0.051 |
| 299.5 | A | -0.476 | -1.600 | -1.779 | 0.217 | 0.050 | -0.235 |
| 304.0 | A | -0.248 | 0.379 | 0.317 | -0.036 | 0.197 | -0.025 |
| 312.0 | A | -0.527 | -0.485 | -0.923 | 0.543 | -0.076 | 0.199 |
| 320.7 | A | 0.378 | -0.209 | -0.456 | 0.162 | 0.015 | -0.057 |
| 322.9 | A | -1.475 | -0.882 | -0.875 | 0.389 | -0.391 | -0.150 |
| 339.7 | A | -0.433 | 0.627 | 1.583 | -0.429 | 0.357 | -0.102 |
| 350.6 | A | -0.173 | 0.785 | 2.109 | -0.813 | 0.149 | -0.203 |
| 369.5 | A | -2.366 | -1.408 | -1.142 | 0.197 | 0.130 | -0.130 |
| 379.5 | A | 3.462 | 2.722 | 2.381 | -0.053 | 0.176 | 0.148 |
| 397.5 | A | -1.470 | -0.689 | -0.536 | -0.010 | 0.131 | -0.223 |
| 404.0 | A | 0.207 | -0.884 | -0.011 | -0.152 | -0.182 | -0.052 |
| 411.7 | A | -1.667 | -1.117 | -1.319 | 0.154 | 0.084 | -0.010 |
| 427.5 | A | 0.708 | -0.626 | 0.435 | -0.361 | -0.102 | -0.526 |
| 437.0 | A | -2.355 | -0.726 | -0.293 | 0.225 | 0.001 | 0.002 |
| 440.0 | A | -0.583 | 0.946 | 0.222 | 0.340 | 0.797 | 1.121 |
| 462.2 | A | 0.034 | 1.750 | -0.341 | 0.112 | 0.555 | 0.678 |
| 469.7 | A | 2.269 | 1.234 | 0.449 | 0.583 | 0.053 | -0.448 |
| 470.2 | A | 3.743 | 3.207 | 1.819 | 0.857 | 0.068 | 0.990 |
| 491.3 | A | -0.802 | 0.298 | -3.049 | -0.682 | 0.401 | -0.324 |
| 501.9 | A | 0.722 | -0.654 | -0.430 | -0.067 | -0.242 | 0.003 |
| 515.4 | A | -0.254 | -1.109 | 0.128 | 0.362 | 0.250 | 0.015 |
| 516.8 | A | -0.724 | -0.006 | 0.551 | -0.291 | 0.555 | 0.012 |
| 522.8 | A | 0.013 | 0.733 | 0.049 | 0.023 | -0.238 | 0.063 |
| 540.2 | A | -1.485 | -0.803 | -0.834 | 0.372 | 0.330 | 0.343 |
| 546.1 | A | 0.882 | -0.245 | 0.317 | -0.218 | -0.165 | -0.456 |
| 551.3 | A | -0.725 | -0.366 | 0.002 | -0.554 | -0.795 | -0.330 |
| 556.7 | A | -0.261 | 0.690 | -0.034 | 0.316 | -0.277 | 0.544 |
| 566.4 | A | -0.085 | 0.127 | -0.485 | 0.059 | 0.447 | 0.011 |
| 576.1 | A | -0.091 | -0.647 | -0.013 | -0.060 | 0.155 | -0.604 |
| 595.7 | A | -0.281 | 0.015 | -0.448 | -0.159 | -0.192 | -0.228 |
| 603.8 | A | 0.493 | -0.211 | 0.962 | -0.399 | 0.348 | -0.119 |
| 659.3 | A | 1.071 | 0.867 | 0.142 | -0.582 | 0.295 | 0.206 |
| 694.0 | A | 0.918 | 0.816 | -0.455 | -0.331 | 0.516 | 0.286 |
| 1058.1 | A | -0.254 | -0.601 | 0.184 | -0.689 | 0.288 | -0.177 |
| 1110.0 | A | -0.245 | -0.065 | -0.226 | 0.242 | 0.036 | 0.554 |

### The lines of a powder

A powder sees only a tensor's mean a and its anisotropy γ, summed in squares over any partners. The activity, here for each primitive cell, is 45a² + 7γ², and the depolarisation ratio is 3γ²/(45a² + 4γ²), which is 0.75 unless the mode keeps the whole symmetry. For the strongest line, at 380 cm⁻¹ (A), a² = 8.1497 and γ² = 1.0832 Å⁴/amu, so 45a² + 7γ² = 374.32. A line's area is the activity times (ν₀ − ν)⁴ (n + 1)/ν, where ν₀ is the laser's 18,797 cm⁻¹ and n is the mode's occupation, here 0.193 at 300 K. These modes include polar ones. Light that is sent straight back makes a wave along its own path, whose field mixes those modes and moves some of their scattering to other frequencies. So the waves were found for 300 directions, and each one's scattering was shared among the modes that it is made of, with a weight of 1/(1 + (Δ/15 cm⁻¹)⁴) for its distance Δ from each. That usually lowers a polar line's activity, and mixing can raise it. The depolarisation ratios are those of the plain tensors. For this line the activity that is seen becomes 369.93. As the share of the light that is sent straight back, this line's is 114 × 10⁻⁹ per cm and steradian.

| cm⁻¹ | Symmetry | a² | γ² | Activity (Å⁴/amu) | Activity seen | Depolarisation | Area (strongest = 100) | Kinetic energy and motion |
| --- | --- | --- | --- | --- | --- | --- | --- | --- |
| 44.9 | A | 0.0004 | 0.651 | 4.58 | 4.58 | 0.74 | 48.6 | S 65%, Mn 21% |
| 51.1 | A | 0.0091 | 0.420 | 3.35 | 3.52 | 0.60 | 29.2 | S 68%, Mn 18% |
| 55.5 | A | 0.0029 | 0.365 | 2.68 | 2.44 | 0.69 | 17.4 | S 48%, Mn 41% |
| 58.5 | A | 0.0008 | 0.448 | 3.17 | 3.32 | 0.74 | 21.4 | S 72%, Mn 22% |
| 61.1 | A | 0.0006 | 0.496 | 3.50 | 3.73 | 0.74 | 22.1 | S 70%, Mn 20% |
| 66.6 | A | 0.0038 | 0.136 | 1.12 | 1.11 | 0.57 | 5.6 | S 58%, Mn 28% |
| 73.0 | A | 0.0557 | 0.662 | 7.14 | 6.64 | 0.39 | 28.3 | S 61%, Mn 19% |
| 79.5 | A | 0.0007 | 0.563 | 3.97 | 3.44 | 0.74 | 12.5 | S 52%, Mn 37% |
| 82.4 | A | 0.0387 | 1.01 | 8.78 | 8.74 | 0.52 | 29.8 | S 65%, Mn 27% |
| 86.5 | A | 0.0068 | 0.490 | 3.73 | 5.02 | 0.65 | 15.6 | S 58%, Mn 34% |
| 87.5 | A | 0.0372 | 0.378 | 4.32 | 4.54 | 0.36 | 13.8 | S 57%, Mn 37% |
| 94.0 | A | 0.0102 | 0.568 | 4.44 | 4.12 | 0.62 | 11.0 | S 52%, Mn 40% |
| 96.7 | A | 0.0370 | 0.216 | 3.18 | 2.90 | 0.26 | 7.4 | S 52%, Mn 31% |
| 97.5 | A | 0.0132 | 1.74 | 12.8 | 13.4 | 0.69 | 33.7 | S 68%, Mn 26% |
| 102.4 | A | 0.0179 | 0.0973 | 1.49 | 1.52 | 0.24 | 3.5 | S 61%, Mn 29% |
| 107.0 | A | 0.0314 | 0.370 | 4.01 | 3.85 | 0.38 | 8.2 | S 50%, Mn 42% |
| 112.3 | A | 0.0030 | 0.471 | 3.43 | 3.65 | 0.70 | 7.1 | S 67%, Mn 23% |
| 115.6 | A | 0.0164 | 0.865 | 6.80 | 5.98 | 0.62 | 11.0 | S 51%, Mn 41% |
| 120.4 | A | 0.0066 | 0.327 | 2.59 | 3.06 | 0.61 | 5.3 | S 72%, Mn 17% |
| 121.1 | A | 0.0457 | 0.411 | 4.93 | 4.56 | 0.33 | 7.8 | S 73%, Mn 16% |
| 126.7 | A | 0 | 0.142 | 0.993 | 0.925 | 0.75 | 1.5 | S 61%, Mn 23% |
| 136.8 | A | 0.0205 | 0.777 | 6.37 | 6.20 | 0.58 | 8.5 | S 62%, Mn 24% |
| 138.1 | A | 0.0030 | 0.596 | 4.30 | 4.20 | 0.71 | 5.7 | S 67%, Mn 18% |
| 144.8 | A | 0.0646 | 0.698 | 7.79 | 7.89 | 0.37 | 9.8 | S 63%, Mn 20%, Si 15% |
| 148.8 | A | 0.0016 | 0.601 | 4.28 | 5.12 | 0.73 | 6.1 | S 63%, Mn 21% |
| 150.6 | A | 0.0896 | 1.12 | 11.9 | 10.6 | 0.39 | 12.4 | S 70%, Mn 17% |
| 154.4 | A | 0.130 | 0.781 | 11.3 | 10.9 | 0.26 | 12.2 | S 68%, Mn 18% |
| 159.0 | A | 0.0063 | 0.342 | 2.68 | 2.93 | 0.62 | 3.1 | S 60%, Si 19%, Mn 15% |
| 161.3 | A | 0.0314 | 1.16 | 9.52 | 9.03 | 0.57 | 9.4 | S 65%, Si 18%, Mn 15% |
| 171.9 | A | 0.0006 | 1.16 | 8.13 | 8.01 | 0.75 | 7.5 | S 59%, Si 23% |
| 179.0 | A | 0.596 | 1.000 | 33.8 | 34.5 | 0.10 | 30.0 | S 56%, Mn 28% |
| 185.4 | A | 0.0806 | 2.06 | 18.1 | 18.1 | 0.52 | 14.9 | S 64%, Si 15% |
| 187.3 | A | 0.0029 | 3.21 | 22.6 | 22.5 | 0.74 | 18.2 | S 71%, Si 17% |
| 201.2 | A | 0.0010 | 2.36 | 16.6 | 16.9 | 0.75 | 12.1 | S 62%, Si 19% |
| 204.7 | A | 0.0072 | 0.408 | 3.18 | 4.22 | 0.63 | 2.9 | S 62%, Mn 20% |
| 206.9 | A | 0.244 | 2.48 | 28.3 | 29.9 | 0.36 | 20.5 | S 79% |
| 214.0 | A | 0.169 | 0.708 | 12.5 | 12.5 | 0.20 | 8.1 | S 71% |
| 217.0 | A | 0 | 1.61 | 11.2 | 11.2 | 0.75 | 7.1 | S 58%, Mn 18% |
| 225.4 | A | 0.0723 | 1.63 | 14.6 | 14.2 | 0.50 | 8.5 | S 70% |
| 227.4 | A | 0.0095 | 0.780 | 5.89 | 6.31 | 0.66 | 3.7 | S 68% |
| 230.6 | A | 0.0378 | 0.285 | 3.70 | 4.45 | 0.30 | 2.6 | S 63%, Mn 22% |
| 234.9 | A | 0 | 1.38 | 9.64 | 9.29 | 0.75 | 5.2 | S 74% |
| 241.4 | A | 0.0799 | 0.632 | 8.02 | 10.2 | 0.31 | 5.4 | S 71% |
| 244.7 | A | 0.0004 | 3.84 | 26.9 | 30.6 | 0.75 | 16.0 | S 64%, Mn 16% |
| 246.7 | A | 0.693 | 2.21 | 46.7 | 35.7 | 0.17 | 18.5 | S 60%, Mn 21% |
| 252.5 | A | 0.0260 | 1.66 | 12.8 | 13.9 | 0.64 | 6.9 | S 73% |
| 255.5 | A | 0 | 1.98 | 13.9 | 13.2 | 0.75 | 6.5 | S 74% |
| 264.6 | A | 0.0261 | 2.69 | 20.0 | 19.5 | 0.68 | 9.0 | S 67%, Si 24% |
| 272.4 | A | 0.0043 | 0.856 | 6.19 | 7.94 | 0.71 | 3.5 | S 73%, Mn 17% |
| 275.7 | A | 0.0015 | 2.05 | 14.4 | 12.9 | 0.74 | 5.6 | S 66%, Mn 18% |
| 280.1 | A | 0.0890 | 0.994 | 11.0 | 11.6 | 0.37 | 4.9 | S 73% |
| 284.5 | A | 0.238 | 1.09 | 18.3 | 21.1 | 0.22 | 8.7 | S 76% |
| 299.5 | A | 1.65 | 1.81 | 87.0 | 65.9 | 0.07 | 25.2 | S 46%, O 34% |
| 304.0 | A | 0.0223 | 0.480 | 4.36 | 16.3 | 0.49 | 6.1 | S 75%, Mn 22% |
| 312.0 | A | 0.416 | 1.20 | 27.1 | 33.9 | 0.15 | 12.2 | S 47%, O 38% |
| 320.7 | A | 0.0091 | 0.640 | 4.89 | 6.01 | 0.65 | 2.1 | S 50%, O 40% |
| 322.9 | A | 1.16 | 1.34 | 61.6 | 54.7 | 0.07 | 18.7 | S 58%, O 30% |
| 339.7 | A | 0.351 | 4.02 | 43.9 | 40.2 | 0.38 | 12.8 | S 79% |
| 350.6 | A | 0.823 | 6.11 | 79.8 | 89.4 | 0.30 | 27.1 | S 80% |
| 369.5 | A | 2.69 | 1.46 | 131 | 121 | 0.03 | 34.1 | S 91% |
| 379.5 | A | 8.15 | 1.08 | 374 | 370 | 0.01 | 100.0 | S 83% |
| 397.5 | A | 0.807 | 0.952 | 43.0 | 42.3 | 0.07 | 10.7 | S 88% |
| 404.0 | A | 0.0526 | 1.18 | 10.6 | 11.5 | 0.50 | 2.8 | S 86% |
| 411.7 | A | 1.87 | 0.325 | 86.4 | 94.8 | 0.01 | 22.8 | S 79%, Si 18%; stretches Si–S |
| 427.5 | A | 0.0297 | 2.74 | 20.5 | 21.3 | 0.67 | 4.9 | S 77%, Si 20%; stretches Si–S |
| 437.0 | A | 1.27 | 3.70 | 82.8 | 64.0 | 0.15 | 14.2 | S 90%; stretches S–S |
| 440.0 | A | 0.0381 | 7.78 | 56.2 | 73.9 | 0.71 | 16.2 | S 86%; stretches S–S |
| 462.2 | A | 0.231 | 6.07 | 52.9 | 93.7 | 0.52 | 19.2 | S 56%, Si 43%; stretches Si–S |
| 469.7 | A | 1.73 | 4.13 | 107 | 119 | 0.13 | 23.9 | S 75%, Si 25%; stretches Si–S and S–S |
| 470.2 | A | 8.54 | 8.11 | 441 | 368 | 0.06 | 73.6 | S 81%, Si 19%; stretches S–S and Si–S |
| 491.3 | A | 1.40 | 10.9 | 140 | 137 | 0.31 | 25.8 | S 91%; stretches S–S |
| 501.9 | A | 0.0146 | 1.82 | 13.4 | 10.3 | 0.69 | 1.9 | Si 56%, S 41%; stretches Si–S |
| 515.4 | A | 0.170 | 1.79 | 20.1 | 17.7 | 0.36 | 3.1 | Si 59%, S 38%; stretches Si–S |
| 516.8 | A | 0.0036 | 2.40 | 17.0 | 14.6 | 0.74 | 2.6 | Si 53%, S 47%; stretches Si–S |
| 522.8 | A | 0.0703 | 0.677 | 7.91 | 13.7 | 0.35 | 2.4 | Si 60%, S 39%; stretches Si–S |
| 540.2 | A | 1.08 | 1.54 | 59.5 | 48.8 | 0.08 | 8.1 | Si 64%, S 35%; stretches Si–S |
| 546.1 | A | 0.101 | 1.80 | 17.1 | 25.0 | 0.46 | 4.1 | Si 63%, S 36%; stretches Si–S |
| 551.3 | A | 0.132 | 3.54 | 30.7 | 29.2 | 0.53 | 4.7 | Si 62%, S 37%; stretches Si–S |
| 556.7 | A | 0.0173 | 2.16 | 15.9 | 19.2 | 0.69 | 3.1 | Si 63%, S 37%; stretches Si–S |
| 566.4 | A | 0.0217 | 0.901 | 7.28 | 6.33 | 0.59 | 1.0 | Si 64%, S 35%; stretches Si–S |
| 576.1 | A | 0.0626 | 1.54 | 13.6 | 12.9 | 0.51 | 2.0 | Si 65%, S 34%; stretches Si–S |
| 595.7 | A | 0.0567 | 0.509 | 6.11 | 4.58 | 0.33 | 0.7 | Si 68%, S 31%; stretches Si–S |
| 603.8 | A | 0.172 | 1.93 | 21.2 | 15.5 | 0.37 | 2.2 | Si 69%, S 30%; stretches Si–S |
| 659.3 | A | 0.481 | 2.12 | 36.5 | 37.1 | 0.21 | 4.8 | Si 92%; stretches Si–O symmetrically |
| 694.0 | A | 0.182 | 3.13 | 30.1 | 30.2 | 0.45 | 3.6 | Si 81%; stretches Si–O symmetrically |
| 1058.1 | A | 0.0500 | 2.23 | 17.9 | 15.5 | 0.60 | 1.1 | O 79%, Si 21%; stretches Si–O out of phase |
| 1110.0 | A | 0.0320 | 1.13 | 9.34 | 6.92 | 0.57 | 0.5 | O 81%, Si 19%; stretches Si–O out of phase |

The Raman tensors are static ones, which hold for a laser well below the crystal's electronic transitions. On its k-mesh, r²SCAN+rVV10+U gives a gap of 2.50 eV and a smallest direct gap of 2.55 eV. The HSE06 run for the field gives a gap of 3.15 eV on its own mesh. The laser's 2.33 eV is 0.17 eV below the smallest calculated gap, where the approach to resonance can already strengthen some lines more than others.

These gaps are only a guide to where absorption starts, since semilocal functionals tend to make gaps too small, a k-mesh can miss the band edges, and excitons are left out. The modes' frequencies and symmetries don't depend on the laser, but the strengths are those of scattering far from resonance, and a spectrum measured with this laser may have different ones.

A band gap doesn't give the energies of any transitions within the d shell of Mn, which can lie below it. One near the laser's energy could change the lines' strengths.

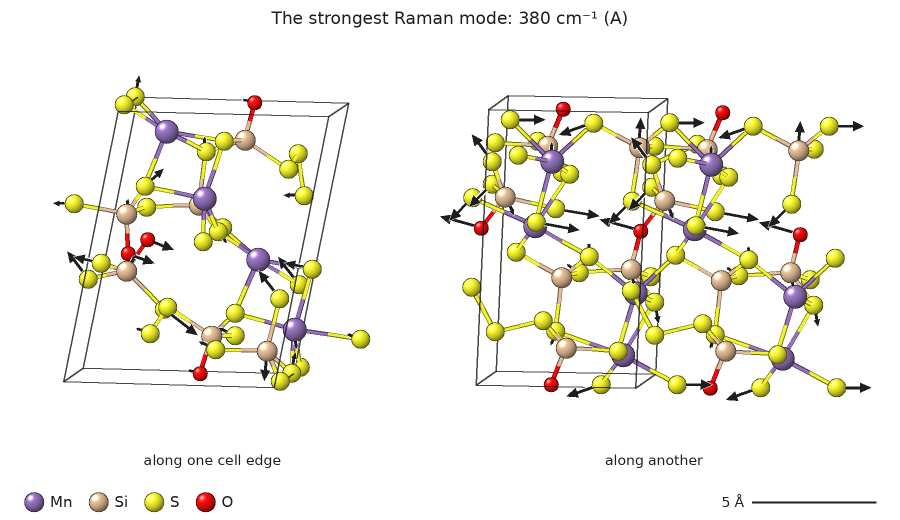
The strongest Raman mode of polymorph F2 of Mn2Si3S9O, at 380 cm⁻¹ (A). Its kinetic energy and motion: S 83%. The arrows give the atoms' displacements, much enlarged and seen along two edges of the cell. Those under 15% of the largest are left out.

With each line a Lorentzian of 6 cm⁻¹, an assumed width, the spectrum's peaks are as follows, in % of the tallest.

| cm⁻¹ | Height |
| --- | --- |
| 45 | 56.2 |
| 51 | 48.7 |
| 59 | 50.5 |
| 73 | 39.0 |
| 82 | 50.5 |
| 86 | 46.4 |
| 97 | 51.4 |
| 107 | 18.7 |
| 115 | 21.1 |
| 120 | 19.5 |
| 138 | 18.1 |
| 150 | 26.1 |
| 160 | 17.5 |
| 179 | 36.5 |
| 186 | 35.5 |
| 206 | 28.2 |
| 214 | 17.6 |
| 226 | 15.8 |
| 235 | 12.2 |
| 246 | 35.2 |
| 264 | 12.8 |
| 276 | 11.6 |
| 281 | 11.8 |
| 284 | 13.2 |
| 300 | 28.5 |
| 312 | 16.4 |
| 323 | 22.2 |
| 340 | 16.3 |
| 350 | 29.5 |
| 370 | 42.3 |
| 380 | 100.0 |
| 398 | 15.4 |
| 404 | 10.0 |
| 412 | 24.8 |
| 428 | 9.0 |
| 439 | 25.7 |
| 470 | 96.5 |
| 491 | 27.4 |
| 516 | 6.9 |
| 522 | 4.4 |
| 540 | 9.6 |
| 546 | 7.4 |
| 551 | 7.3 |
| 566 | 2.1 |
| 576 | 2.5 |
| 596 | 1.2 |
| 604 | 2.5 |
| 659 | 4.7 |
| 694 | 3.6 |
| 1058 | 1.1 |
| 1110 | 0.5 |

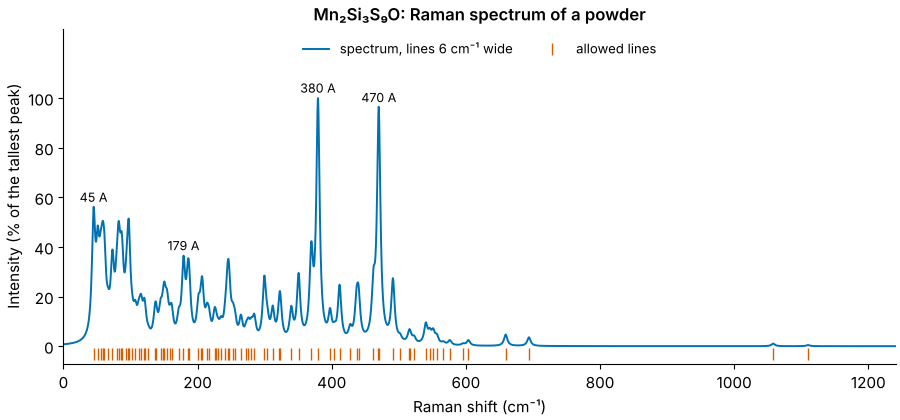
The Stokes Raman spectrum of a powder of polymorph F2 of Mn2Si3S9O, for a laser at 532 nm and 300 K, with resonance left out, with an assumed width of 6 cm⁻¹. The ticks mark every real line that symmetry allows.

### Error bars

Strong modes were repeated from a mesh of 3×3×2, which returned:

| cm⁻¹ | Symmetry | Q | At +Q | At −Q |
| --- | --- | --- | --- | --- |
| 379.5 | A | 0.4136 | 4.229467 4.363682 3.910069 -0.214815 0.134137 -0.057033 | 4.176790 4.320640 3.873856 -0.214106 0.131501 -0.059659 |
| 440.0 | A | 0.2847 | 4.201720 4.348908 3.892433 -0.212550 0.136911 -0.050122 | 4.207276 4.337563 3.890060 -0.216241 0.128494 -0.062819 |

For the mode at 380 cm⁻¹ (A), the tensor above, which is averaged over the symmetry, has a summed square of 25.17 Å⁴/amu. Times (8πQ/V)², with V = 685.68 Å³, that is 0.005784 for the change in ε∞. The repeat gives 0.005968, which differs by 4%, rounded up. For the mode at 440 cm⁻¹ (A), the tensor above, which is averaged over the symmetry, has a summed square of 5.299 Å⁴/amu. Times (8πQ/V)², with V = 685.68 Å³, that is 0.0005772 for the change in ε∞. The repeat gives 0.0006566, which differs by 14%, rounded up. So the strengths aren't converged with the k-points, and may be off by more than this. The order of the strongest lines isn't certain.

The error bars are numerical, and rounded up. They leave out the functional's own error, which is usually the larger, and all effects of temperature.


```
Our DFT code, HSE06 with spin, ε∞ of a frozen mode: 30 atoms (P1 at rest), 3×2×2 k-points, 500 eV, 128 s (median of 174 runs) on one NVIDIA H100 GPU
Our DFT code, HSE06 with spin, ε∞ of a frozen mode, from a finer mesh: 30 atoms (P1 at rest), 3×3×2 k-points, 500 eV, 3.0 min (median of 4 runs) on one NVIDIA H100 GPU
```

### Limits

The polarisability is the static one. Widths are assumed, and overtones and longitudinal lines are left out.

Further known sources of error: the mesh of k-points or wave vectors.

## Raman spectra of a single crystal: polymorph F2 of Mn2Si3S9O

The state of this polymorph that was run is F2-1.

The modes are from r²SCAN+rVV10 with a Hubbard U of 3.3 eV on Mn, and the response to a field from HSE06, in our DFT code. The log of the vibrations tells of the spins and the U.

A single crystal shows a mode's Raman tensor entry by entry. With the laser polarised along i and the analyser along j, a line's area goes as the square of the entry ij, summed over a degenerate mode's partners, times (ν₀ − ν)⁴ (n + 1)/ν, as in a powder. The tensors are those calculated for the Raman spectrum, in the Cartesian axes of the relaxed cell, and are printed in its log.

The largest area is that of the mode at 380 cm⁻¹ (A) in the geometry xx, where the squared entry is 11.9822 Å⁴/amu. With that as 100, at 532 nm and 300 K, the areas are:

| cm⁻¹ | Symmetry | xx | yy | zz | yz | xz | xy |
| --- | --- | --- | --- | --- | --- | --- | --- |
| 44.9 | A | 30.9 | 0.6 | 55.8 | 7.5 | 10.3 | 9.9 |
| 51.1 | A | 12.8 | 1.2 | 50.0 | 7.3 | 0.1 | 0.1 |
| 55.5 | A | 3.5 | 0.1 | 20.9 | 12.2 | 2.2 | 1.0 |
| 58.5 | A | 15.7 | 0.4 | 11.6 | 0.0 | 8.2 | 7.9 |
| 61.1 | A | 18.7 | 0.0 | 29.3 | 0.1 | 1.5 | 4.9 |
| 66.6 | A | 4.1 | 1.2 | 0.7 | 0.2 | 4.7 | 0.0 |
| 73.0 | A | 61.8 | 8.2 | 6.8 | 1.4 | 0.2 | 0.1 |
| 79.5 | A | 3.8 | 0.3 | 5.0 | 0.9 | 15.8 | 0.0 |
| 82.4 | A | 43.8 | 2.1 | 4.1 | 0.8 | 11.7 | 3.9 |
| 86.5 | A | 26.7 | 0.2 | 5.2 | 0.5 | 0.1 | 0.0 |
| 87.5 | A | 0.8 | 3.8 | 7.7 | 3.5 | 0.0 | 7.5 |
| 94.0 | A | 3.9 | 2.2 | 10.5 | 0.6 | 6.7 | 1.3 |
| 96.7 | A | 11.4 | 1.6 | 0.2 | 0.1 | 1.2 | 2.1 |
| 97.5 | A | 0.0 | 0.2 | 7.6 | 10.1 | 17.7 | 14.8 |
| 102.4 | A | 4.4 | 1.3 | 0.0 | 0.1 | 0.6 | 0.7 |
| 107.0 | A | 0.2 | 7.2 | 1.4 | 0.5 | 0.3 | 6.0 |
| 112.3 | A | 12.8 | 3.5 | 0.2 | 1.3 | 0.0 | 0.1 |
| 115.6 | A | 0.1 | 1.4 | 4.1 | 5.2 | 1.4 | 8.5 |
| 120.4 | A | 0.5 | 6.7 | 2.4 | 1.4 | 0.0 | 0.1 |
| 121.1 | A | 6.5 | 0.3 | 2.4 | 2.3 | 2.4 | 1.4 |
| 126.7 | A | 2.2 | 2.2 | 0.0 | 0.0 | 0.0 | 0.1 |
| 136.8 | A | 0.0 | 0.0 | 8.6 | 0.6 | 0.0 | 7.4 |
| 138.1 | A | 4.6 | 7.5 | 2.7 | 0.3 | 0.7 | 0.1 |
| 144.8 | A | 6.0 | 1.0 | 1.7 | 0.6 | 5.8 | 1.9 |
| 148.8 | A | 0.0 | 1.1 | 2.6 | 0.0 | 0.9 | 4.7 |
| 150.6 | A | 26.4 | 1.7 | 1.1 | 3.2 | 0.1 | 0.3 |
| 154.4 | A | 2.4 | 14.7 | 0.9 | 0.0 | 5.2 | 1.5 |
| 159.0 | A | 1.4 | 1.3 | 0.9 | 0.1 | 1.0 | 1.2 |
| 161.3 | A | 4.4 | 3.2 | 7.4 | 0.2 | 6.1 | 0.0 |
| 171.9 | A | 0.3 | 0.0 | 0.1 | 7.9 | 1.2 | 1.8 |
| 179.0 | A | 35.3 | 22.1 | 1.9 | 1.0 | 0.5 | 1.8 |
| 185.4 | A | 0.1 | 23.2 | 0.1 | 8.4 | 0.2 | 0.2 |
| 187.3 | A | 3.7 | 9.5 | 33.8 | 1.1 | 0.4 | 1.8 |
| 201.2 | A | 6.4 | 0.4 | 12.7 | 7.1 | 0.0 | 0.6 |
| 204.7 | A | 1.2 | 0.1 | 0.1 | 2.0 | 0.3 | 0.2 |
| 206.9 | A | 21.1 | 7.6 | 0.3 | 1.0 | 8.6 | 1.1 |
| 214.0 | A | 3.8 | 8.9 | 0.3 | 2.3 | 0.8 | 0.2 |
| 217.0 | A | 9.2 | 5.5 | 0.6 | 0.2 | 2.6 | 0.0 |
| 225.4 | A | 18.8 | 0.6 | 0.0 | 1.3 | 0.8 | 0.2 |
| 227.4 | A | 1.1 | 6.6 | 0.1 | 0.0 | 0.8 | 0.3 |
| 230.6 | A | 0.6 | 0.2 | 1.4 | 0.5 | 0.5 | 0.6 |
| 234.9 | A | 6.1 | 1.9 | 1.3 | 1.1 | 1.9 | 0.3 |
| 241.4 | A | 2.5 | 0.1 | 2.4 | 0.2 | 2.3 | 0.4 |
| 244.7 | A | 23.4 | 16.6 | 1.0 | 0.0 | 0.0 | 0.2 |
| 246.7 | A | 46.6 | 8.0 | 0.1 | 0.1 | 0.0 | 0.9 |
| 252.5 | A | 6.6 | 4.0 | 7.2 | 0.2 | 0.0 | 0.0 |
| 255.5 | A | 8.0 | 2.0 | 2.3 | 2.1 | 1.7 | 0.0 |
| 264.6 | A | 7.7 | 2.2 | 5.9 | 0.9 | 0.3 | 4.2 |
| 272.4 | A | 0.3 | 0.5 | 3.8 | 0.1 | 0.0 | 1.6 |
| 275.7 | A | 3.3 | 0.3 | 3.7 | 0.9 | 1.9 | 2.7 |
| 280.1 | A | 4.5 | 0.6 | 0.1 | 0.1 | 2.3 | 1.1 |
| 284.5 | A | 5.9 | 0.0 | 7.0 | 0.6 | 2.1 | 0.0 |
| 299.5 | A | 2.7 | 30.3 | 37.4 | 0.6 | 0.0 | 0.7 |
| 304.0 | A | 0.7 | 1.7 | 1.2 | 0.0 | 0.4 | 0.0 |
| 312.0 | A | 3.1 | 2.6 | 9.5 | 3.3 | 0.1 | 0.4 |
| 320.7 | A | 1.5 | 0.5 | 2.2 | 0.3 | 0.0 | 0.0 |
| 322.9 | A | 23.0 | 8.2 | 8.1 | 1.6 | 1.6 | 0.2 |
| 339.7 | A | 1.8 | 3.9 | 24.6 | 1.8 | 1.2 | 0.1 |
| 350.6 | A | 0.3 | 5.8 | 41.6 | 6.2 | 0.2 | 0.4 |
| 369.5 | A | 48.6 | 17.2 | 11.3 | 0.3 | 0.1 | 0.1 |
| 379.5 | A | 100.0 | 61.8 | 47.3 | 0.0 | 0.3 | 0.2 |
| 397.5 | A | 16.9 | 3.7 | 2.2 | 0.0 | 0.1 | 0.4 |
| 404.0 | A | 0.3 | 6.0 | 0.0 | 0.2 | 0.3 | 0.0 |
| 411.7 | A | 20.7 | 9.3 | 12.9 | 0.2 | 0.1 | 0.0 |
| 427.5 | A | 3.5 | 2.8 | 1.3 | 0.9 | 0.1 | 1.9 |
| 437.0 | A | 37.9 | 3.6 | 0.6 | 0.3 | 0.0 | 0.0 |
| 440.0 | A | 2.3 | 6.1 | 0.3 | 0.8 | 4.3 | 8.5 |
| 462.2 | A | 0.0 | 19.4 | 0.7 | 0.1 | 1.9 | 2.9 |
| 469.7 | A | 31.9 | 9.4 | 1.2 | 2.1 | 0.0 | 1.2 |
| 470.2 | A | 86.6 | 63.6 | 20.5 | 4.5 | 0.0 | 6.1 |
| 491.3 | A | 3.7 | 0.5 | 54.1 | 2.7 | 0.9 | 0.6 |
| 501.9 | A | 2.9 | 2.4 | 1.0 | 0.0 | 0.3 | 0.0 |
| 515.4 | A | 0.4 | 6.7 | 0.1 | 0.7 | 0.3 | 0.0 |
| 516.8 | A | 2.9 | 0.0 | 1.7 | 0.5 | 1.7 | 0.0 |
| 522.8 | A | 0.0 | 2.9 | 0.0 | 0.0 | 0.3 | 0.0 |
| 540.2 | A | 11.3 | 3.3 | 3.6 | 0.7 | 0.6 | 0.6 |
| 546.1 | A | 3.9 | 0.3 | 0.5 | 0.2 | 0.1 | 1.0 |
| 551.3 | A | 2.6 | 0.7 | 0.0 | 1.5 | 3.2 | 0.5 |
| 556.7 | A | 0.3 | 2.3 | 0.0 | 0.5 | 0.4 | 1.5 |
| 566.4 | A | 0.0 | 0.1 | 1.1 | 0.0 | 1.0 | 0.0 |
| 576.1 | A | 0.0 | 2.0 | 0.0 | 0.0 | 0.1 | 1.7 |
| 595.7 | A | 0.4 | 0.0 | 0.9 | 0.1 | 0.2 | 0.2 |
| 603.8 | A | 1.1 | 0.2 | 4.1 | 0.7 | 0.5 | 0.1 |
| 659.3 | A | 4.5 | 3.0 | 0.1 | 1.3 | 0.3 | 0.2 |
| 694.0 | A | 3.1 | 2.5 | 0.8 | 0.4 | 1.0 | 0.3 |
| 1058.1 | A | 0.1 | 0.8 | 0.1 | 1.0 | 0.2 | 0.1 |
| 1110.0 | A | 0.1 | 0.0 | 0.1 | 0.1 | 0.0 | 0.6 |

The polar modes' values are for transverse waves, and a geometry that makes a longitudinal or an oblique wave would shift them.

The Raman tensors are static ones, which hold for a laser well below the crystal's electronic transitions. On its k-mesh, r²SCAN+rVV10+U gives a gap of 2.50 eV and a smallest direct gap of 2.55 eV. The HSE06 run for the field gives a gap of 3.15 eV on its own mesh. The laser's 2.33 eV is 0.17 eV below the smallest calculated gap, where the approach to resonance can already strengthen some lines more than others.

These gaps are only a guide to where absorption starts, since semilocal functionals tend to make gaps too small, a k-mesh can miss the band edges, and excitons are left out. The modes' frequencies and symmetries don't depend on the laser, but the strengths are those of scattering far from resonance, and a spectrum measured with this laser may have different ones.

A band gap doesn't give the energies of any transitions within the d shell of Mn, which can lie below it. One near the laser's energy could change the lines' strengths.

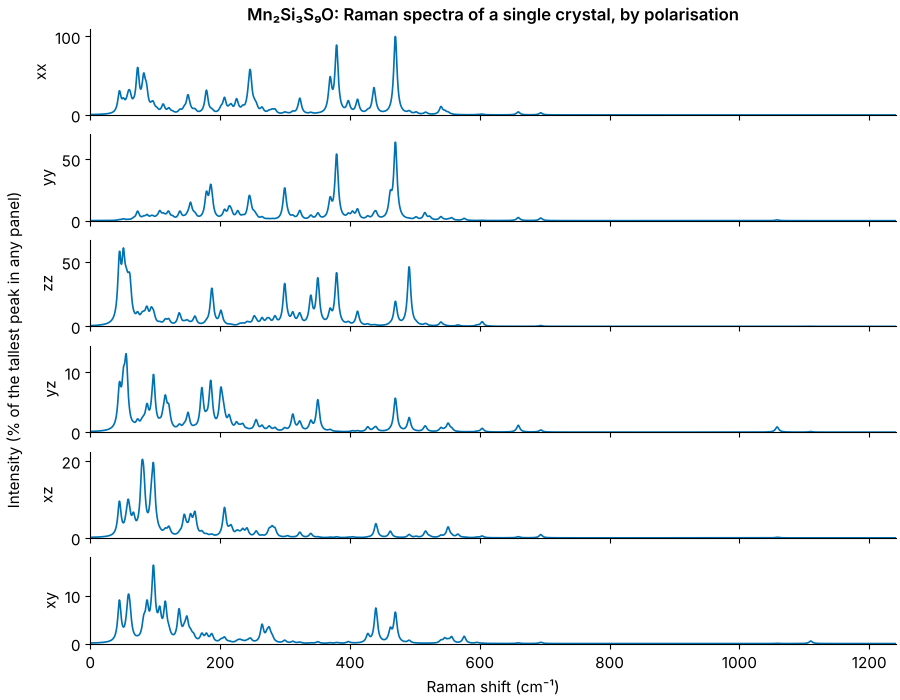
The Raman spectra of a single crystal of polymorph F2 of Mn2Si3S9O at 532 nm and 300 K, with resonance left out. Each panel's two letters are the Cartesian axes along which the incoming and the scattered light are polarised, and each has its own scale. Lines are drawn 6 cm⁻¹ wide.

## Isotope shifts of the vibrations: polymorph F2 of Mn2Si3S9O

The state of this polymorph that was run is F2-1.

The modes are from r²SCAN+rVV10 with a Hubbard U of 3.3 eV on Mn, in our DFT code. The log of the vibrations tells of the spins and the U.

Changing an isotope changes the masses and leaves the force constants alone, so the shifts show which atoms each line belongs to. The dynamical matrix was built again from the force constants that were calculated for the vibrations at Γ, with each of the elements below in turn given another mass, and modes were paired by the overlap of their eigenvectors. A star marks a pair whose squared overlap is under 0.7, where the new mass mixes neighbouring modes and the shift means little. The masses are physical constants.

| Element | Usual mass (amu) | Substituted mass (amu) |
| --- | --- | --- |
| O | 15.999 | 17.999 |
| Si | 28.085 | 29.974 |
| S | 32.060 | 33.968 |

| cm⁻¹ | Symmetry | O's share (%), and shift with ¹⁸O (cm⁻¹) | Si's share (%), and shift with ³⁰Si (cm⁻¹) | S's share (%), and shift with ³⁴S (cm⁻¹) |
| --- | --- | --- | --- | --- |
| 44.9 | A | 3, -0.09 | 11, -0.17 | 65, -0.85 |
| 51.1 | A | 5, -0.17 | 8, -0.14 | 68, -1.01 |
| 55.5 | A | 5, -0.16 | 6, -0.12 | 48, -0.78 |
| 58.5 | A | 2, -0.06 | 5, -0.10 | 72, -1.21 |
| 61.1 | A | 3, -0.12 | 7, -0.13 | 70, -1.24 |
| 66.6 | A | 7, -0.30 | 7, -0.15 | 58, -1.12 |
| 73.0 | A | 8, -0.37 | 12, -0.29 | 61, -1.28 |
| 79.5 | A | 3, -0.17 | 7, -0.20 | 52, -1.21 |
| 82.4 | A | 3, -0.17 | 5, -0.14 | 65, -1.53 |
| 86.5 | A | 2, -0.10 | 6, -0.19 | 58, -1.45 |
| 87.5 | A | 1, -0.05 | 6, -0.17 | 57, -1.44 |
| 94.0 | A | 2, -0.12 | 7, -0.21 | 52, -1.40 |
| 96.7 | A | 6, -0.38 | 11, -0.35 | 52, -1.47 |
| 97.5 | A | 1, -0.05 | 5, -0.17 | 68, -1.90 |
| 102.4 | A | 1, -0.05 | 9, -0.31 | 61, -1.81 |
| 107.0 | A | 2, -0.14 | 6, -0.22 | 50, -1.56 |
| 112.3 | A | 1, -0.10 | 9, -0.35 | 67, -2.16 |
| 115.6 | A | 1, -0.05 | 7, -0.27 | 51, -1.72 |
| 120.4 | A | 3, -0.28 | 8, -0.38 | 72, -2.58 |
| 121.1 | A | 1, -0.08 | 10, -0.31 | 73, -2.45 |
| 126.7 | A | 3, -0.26 | 13, -0.56 | 61, -2.24 |
| 136.8 | A | 3, -0.29 | 10, -0.47 | 62, -2.47 |
| 138.1 | A | 6, -0.49 | 10, -0.46 | 67, -2.63 |
| 144.8 | A | 2, -0.20 | 15, -0.73 | 63, -2.63 |
| 148.8 | A | 1, -0.13 | 14, -0.73 | 63, -2.72 |
| 150.6 | A | 2, -0.19 | 12, -0.57 | 70, -3.03 |
| 154.4 | A | 3, -0.27 | 11, -0.56 | 68, -2.99 |
| 159.0 | A | 6, -0.62 | 19, -1.02 | 60, -2.82 |
| 161.3 | A | 3, -0.23 | 18, -0.91 | 65, -2.93 |
| 171.9 | A | 5, -0.51 | 23, -1.33 | 59, -2.90 |
| 179.0 | A | 3, -0.35 | 13, -0.81 | 56, -2.91 |
| 185.4 | A | 7, -0.82 | 15, -0.96 | 64, -3.39 |
| 187.3 | A | 3, -0.35 | 17, -1.03 | 71, -3.80 |
| 201.2 | A | 7, -0.87 | 19, -1.27 | 62, -3.67 |
| 204.7 | A | 6, -0.73 | 13, -0.87 | 62, -3.73 |
| 206.9 | A | 5, -0.77 | 8, -0.53 | 79, -4.64 |
| 214.0 | A | 5, -0.70 | 14, -1.02 | 71, -4.33 |
| 217.0 | A | 11, -1.50 | 13, -0.96 | 58, -3.62 |
| 225.4 | A | 8, -1.31 | 7, -0.55 | 70, -4.53 |
| 227.4 | A | 7, -0.89 | 12, -0.95 | 68, -4.49 |
| 230.6 | A | 8, -1.11 | 7, -0.59 | 63, -4.19 |
| 234.9 | A | 4, -0.46 | 11, -0.78 | 74, -4.99 |
| 241.4 | A | 5, -0.75 | 12, -0.96 | 71, -4.96 |
| 244.7 | A | 5, -0.97 | 14, -1.19 | 64, -4.40 |
| 246.7 | A | 6, -0.87 | 13, -1.00 | 60, -4.29 |
| 252.5 | A | 9, -1.26 | 14, -1.19 | 73, -5.24 |
| 255.5 | A | 3, -0.40 | 10, -0.78 | 74, -5.37 |
| 264.6 | A | 4, -0.71 | 24, -2.07 | 67, -5.10 |
| 272.4 | A | 3, -0.57 | 8, -0.70 | 73, -5.58 |
| 275.7 | A | 8, -1.42 | 8, -0.66 | 66, -5.14 |
| 280.1 | A | 6, -1.05 | 10, -0.91 | 73, -5.80 |
| 284.5 | A | 5, -1.28 | 5, -0.47 | 76, -6.13 |
| 299.5 | A | 34, -5.45 | 12, -1.15 | 46, -3.99 |
| 304.0 | A | 1, -0.27 | 1, -0.11 | 75, -6.49 |
| 312.0 | A | 38, -6.69 | 12, -1.27 | 47, -4.23 |
| 320.7 | A | 40, -6.77 | 5, -0.55 | 50, -4.53 |
| 322.9 | A | 30, -5.38 | 10, -1.07 | 58, -5.45 |
| 339.7 | A | 6, -0.93 | 4, -0.49 | 79, -7.57 |
| 350.6 | A | 6, -0.98 | 3, -0.35 | 80, -7.90 |
| 369.5 | A | 2, -0.41 | 6, -0.70 | 91, -9.59 |
| 379.5 | A | 8, -1.61 | 7, -0.89 | 83, -8.89 |
| 397.5 | A | 2, -0.45 | 6, -0.79 | 88, -10.01 |
| 404.0 | A | 7, -1.38 | 6, -0.88 | 86, -9.97 |
| 411.7 | A | 3, -0.72 | 18, -2.24 | 79, -9.16 |
| 427.5 | A | 3, -0.84 | 20, -2.68 | 77, -9.33 |
| 437.0 | A | 0, -0.05 | 9, -1.55 | 90, -11.37 |
| 440.0 | A | 0, -0.10 | 13, -2.04 | 86, -10.96 |
| 462.2 | A | 1, -0.17 | 43, -6.12 | 56, -7.23 |
| 469.7 | A | 0, -0.07 | 25, -5.83* | 75, -7.48* |
| 470.2 | A | 0, -0.05 | 19, -0.65* | 81, -13.28* |
| 491.3 | A | 0, -0.02 | 8, -2.77 | 91, -13.08 |
| 501.9 | A | 3, -0.87 | 56, -7.39 | 41, -5.45 |
| 515.4 | A | 2, -0.63 | 59, -9.53 | 38, -5.65* |
| 516.8 | A | 0, -0.06 | 53, -8.51 | 47, -6.53* |
| 522.8 | A | 0, -0.14 | 60, -9.96 | 39, -5.66 |
| 540.2 | A | 0, -0.08 | 64, -10.94 | 35, -5.36 |
| 546.1 | A | 1, -0.16 | 63, -10.87 | 36, -5.52 |
| 551.3 | A | 0, -0.06 | 62, -10.88 | 37, -5.77 |
| 556.7 | A | 0, -0.04 | 63, -11.05 | 37, -5.78 |
| 566.4 | A | 0, -0.06 | 64, -11.55 | 35, -5.57 |
| 576.1 | A | 0, -0.15 | 65, -11.87 | 34, -5.54 |
| 595.7 | A | 0, -0.11 | 68, -12.90 | 31, -5.26 |
| 603.8 | A | 1, -0.19 | 69, -13.23 | 30, -5.16 |
| 659.3 | A | 0, -0.06 | 92, -19.24 | 8, -1.47 |
| 694.0 | A | 15, -5.47 | 81, -17.98 | 4, -0.78 |
| 1058.1 | A | 79, -47.57 | 21, -6.84 | 0, -0.06 |
| 1110.0 | A | 81, -51.02 | 19, -6.58 | 0, -0.06 |

For a small change of mass, or a mode that the element dominates, and unless the mode mixes with a near one of its own symmetry, a shift is close to ω[√(1 − s(1 − m/m′)) − 1], where m and m′ are the two masses and s is the element's share of the kinetic energy. That is exact for a diatomic molecule, and for any mode to first order in the change of mass. For the mode at 1110 cm⁻¹ (A) with ¹⁸O that is 1110.0 × [√(1 − 0.810 × 0.1111) − 1] = -51.11 cm⁻¹, against -51.02 from the whole matrix. The shifts are harmonic, and leave out the change of volume and the disorder of a mixture of isotopes.

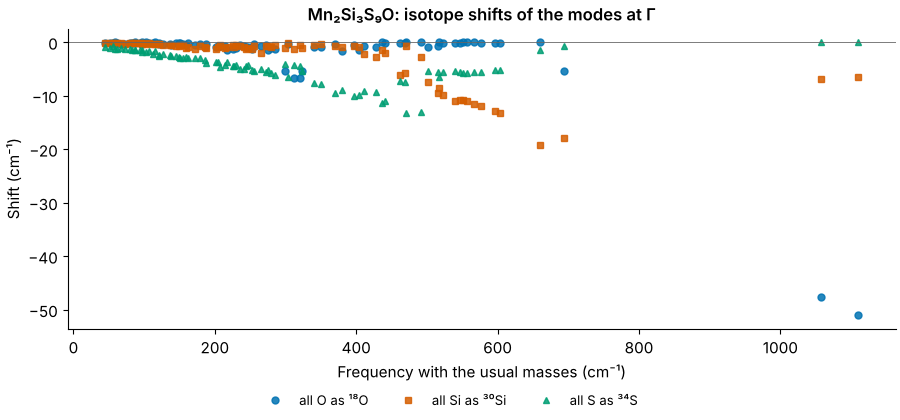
How far each real mode at Γ of polymorph F2 of Mn2Si3S9O moves when all atoms of one element are given another isotope's mass.

## The vibrations under pressure: polymorph F2 of Mn2Si3S9O

The state of this polymorph that was run is F2-1.

The modes are from r²SCAN+rVV10 with a Hubbard U of 3.3 eV on Mn, in our DFT code. The log of the vibrations tells of the spins and the U.

Pressure shortens bonds and usually raises their frequencies, and a mode that falls instead may point to a coming distortion. The elastic constants and the atoms' shifts under strain, from strained cells, gave the cell and the atoms for a small pressure of each sign. Each of those cells then had its force constants calculated as the relaxed one had, by displacements of 0.015 Å in r²SCAN+rVV10 with a Hubbard U of 3.3 eV on Mn, in our DFT code.

### The squeezed cell

Its vectors, as rows in Å, are:

```
 6.9502  -0.0084  -0.0447
 2.8658   8.8761  -0.0410
 0.3793   2.3716  10.9690
```

It returned this stress in GPa, positive in tension:

```
-0.2093   0.0002  -0.0023
 0.0002  -0.2123  -0.0018
-0.0023  -0.0018  -0.2097
```

So its pressure is +0.2082 GPa from the relaxed cell's 0.0022, at a volume -1.20% from it. The largest force left on an atom is 4.8 meV/Å. Its displaced cells returned these forces in eV/Å, with the shifts in Å:

```
at rest
O1 0.00002 -0.00319 0.00181
O2 -0.00147 -0.00075 0.00065
Si1 0.00229 0.00311 -0.00033
Si2 -0.00098 0.00121 0.00012
Si3 -0.00251 0.00005 -0.00258
Si4 0.00286 0.00135 -0.00046
Si5 0.00078 -0.00067 0.00014
Si6 -0.00212 0.00034 -0.00251
S1 -0.00092 -0.00191 0.00163
S2 0.00229 0.00251 0.00049
S3 -0.00030 -0.00101 0.00248
S4 -0.00010 -0.00003 -0.00068
S5 -0.00032 -0.00073 -0.00156
S6 -0.00084 0.00051 -0.00036
S7 -0.00253 -0.00072 -0.00205
S8 -0.00043 0.00058 0.00373
S9 0.00194 -0.00048 0.00073
S10 -0.00136 -0.00117 0.00099
S11 0.00299 0.00137 0.00136
S12 -0.00028 0.00006 0.00119
S13 -0.00054 -0.00052 -0.00112
S14 0.00149 0.00005 -0.00223
S15 -0.00093 0.00025 -0.00014
S16 -0.00347 -0.00151 -0.00125
S17 -0.00003 0.00034 0.00337
S18 -0.00088 -0.00095 0.00003
Mn1 -0.00109 0.00004 0.00018
Mn2 0.00436 0.00131 -0.00167
Mn3 -0.00166 0.00001 0.00066
Mn4 0.00377 0.00055 -0.00265

O1 moved by 0.01500 -0.00002 -0.00010
O1 -0.14353 0.06154 0.25060
O2 -0.00102 -0.00193 -0.00311
Si1 0.06246 -0.02234 -0.10658
Si2 0.05709 -0.02814 -0.09967
Si3 -0.00303 0.00145 -0.00285
Si4 0.00454 0.00240 0.00159
Si5 0.00204 -0.00089 0.00400
Si6 0.00094 0.01353 -0.00500
S1 -0.00122 -0.00153 0.00070
S2 0.01753 -0.01664 -0.01309
S3 -0.00075 -0.00332 0.00408
S4 -0.00271 0.00094 0.00215
S5 -0.00068 0.00390 -0.00841
S6 -0.00492 0.00347 0.00517
S7 0.01470 -0.01452 -0.02498
S8 -0.00034 -0.00188 0.00567
S9 -0.00003 -0.00037 -0.00120
S10 -0.00625 0.00144 -0.00536
S11 0.00283 0.00147 0.00143
S12 -0.00134 -0.00006 0.00037
S13 -0.00232 -0.00246 -0.00229
S14 0.00571 0.00047 -0.00218
S15 -0.00213 -0.00174 -0.00157
S16 -0.00360 -0.00039 -0.00236
S17 0.00069 0.00055 0.00179
S18 -0.00268 -0.00191 -0.00113
Mn1 0.00042 0.00600 -0.00262
Mn2 0.00485 0.00305 0.00463
Mn3 -0.00068 -0.00147 0.00259
Mn4 0.00345 -0.00063 -0.00241

O1 moved by -0.01500 0.00002 0.00010
O1 0.14352 -0.06783 -0.24646
O2 -0.00193 0.00046 0.00442
Si1 -0.05917 0.02792 0.10350
Si2 -0.05766 0.03115 0.10183
Si3 -0.00198 -0.00132 -0.00237
Si4 0.00115 0.00030 -0.00253
Si5 -0.00045 -0.00046 -0.00372
Si6 -0.00523 -0.01294 0.00000
S1 -0.00060 -0.00229 0.00256
S2 -0.01336 0.02201 0.01434
S3 0.00018 0.00131 0.00089
S4 0.00248 -0.00096 -0.00338
S5 0.00016 -0.00535 0.00520
S6 0.00327 -0.00250 -0.00598
S7 -0.01931 0.01277 0.02047
S8 -0.00052 0.00306 0.00178
S9 0.00383 -0.00067 0.00269
S10 0.00346 -0.00382 0.00747
S11 0.00312 0.00129 0.00132
S12 0.00077 0.00018 0.00200
S13 0.00125 0.00144 0.00007
S14 -0.00280 -0.00037 -0.00231
S15 0.00025 0.00222 0.00127
S16 -0.00333 -0.00266 -0.00013
S17 -0.00073 0.00012 0.00494
S18 0.00091 0.00003 0.00118
Mn1 -0.00258 -0.00589 0.00298
Mn2 0.00388 -0.00043 -0.00791
Mn3 -0.00268 0.00149 -0.00125
Mn4 0.00410 0.00175 -0.00291

O1 moved by 0.00461 0.01427 -0.00007
O1 0.01588 -0.08096 -0.09240
O2 -0.00236 0.00024 0.00084
Si1 -0.00180 0.03710 0.03486
Si2 -0.00875 0.03913 0.04645
Si3 0.00019 0.00202 -0.01315
Si4 0.00379 -0.00146 0.00006
Si5 0.00354 -0.00258 -0.00006
Si6 -0.00034 -0.00251 -0.00309
S1 -0.00052 0.00001 0.00092
S2 -0.00398 0.00086 0.00447
S3 -0.00092 0.00090 0.00195
S4 -0.00171 0.00626 0.02337
S5 0.00491 0.00199 -0.01383
S6 -0.00253 0.00714 0.01861
S7 -0.00654 -0.00412 0.00097
S8 -0.00061 0.00190 0.00286
S9 -0.00089 -0.00194 -0.00089
S10 -0.00312 -0.00066 -0.01454
S11 0.00112 0.00482 0.00360
S12 -0.00093 -0.00188 0.00420
S13 -0.00070 0.00031 -0.00091
S14 0.00469 -0.00019 -0.00102
S15 -0.00145 0.00039 -0.00003
S16 -0.00381 0.00090 -0.00145
S17 0.00003 -0.00085 0.00583
S18 -0.00179 -0.00021 -0.00084
Mn1 0.00126 -0.00302 0.00129
Mn2 0.00325 0.00070 -0.00273
Mn3 0.00104 -0.00029 -0.00310
Mn4 0.00305 -0.00399 -0.00225

O1 moved by -0.00461 -0.01427 0.00007
O1 -0.01543 0.07493 0.09548
O2 -0.00059 -0.00173 0.00047
Si1 0.00583 -0.02969 -0.03343
Si2 0.00704 -0.03807 -0.04774
Si3 -0.00522 -0.00191 0.00801
Si4 0.00192 0.00417 -0.00100
Si5 -0.00200 0.00126 0.00034
Si6 -0.00387 0.00326 -0.00196
S1 -0.00130 -0.00384 0.00236
S2 0.00859 0.00404 -0.00355
S3 0.00031 -0.00289 0.00302
S4 0.00146 -0.00650 -0.02505
S5 -0.00554 -0.00343 0.01078
S6 0.00092 -0.00606 -0.01908
S7 0.00143 0.00275 -0.00497
S8 -0.00024 -0.00075 0.00461
S9 0.00468 0.00091 0.00236
S10 0.00039 -0.00166 0.01643
S11 0.00485 -0.00210 -0.00088
S12 0.00039 0.00199 -0.00182
S13 -0.00040 -0.00136 -0.00132
S14 -0.00171 0.00028 -0.00343
S15 -0.00041 0.00011 -0.00026
S16 -0.00314 -0.00393 -0.00105
S17 -0.00010 0.00152 0.00088
S18 0.00004 -0.00169 0.00091
Mn1 -0.00347 0.00309 -0.00090
Mn2 0.00547 0.00191 -0.00064
Mn3 -0.00437 0.00030 0.00443
Mn4 0.00448 0.00507 -0.00305

O1 moved by 0.00051 0.00317 0.01465
O1 0.24651 -0.20063 -0.77462
O2 -0.00616 0.00045 0.01264
Si1 -0.09718 0.07650 0.30933
Si2 -0.10457 0.09833 0.33596
Si3 0.00045 0.00420 -0.02160
Si4 0.00510 0.00034 -0.00828
Si5 0.00545 0.00285 -0.00821
Si6 -0.00384 -0.01468 0.00013
S1 -0.00492 -0.00283 0.00306
S2 -0.01462 0.01877 0.00783
S3 -0.00173 0.00261 -0.00152
S4 -0.00130 0.01512 0.03293
S5 -0.01141 -0.01490 0.02151
S6 -0.00058 0.02135 0.03060
S7 -0.01970 0.01050 0.01097
S8 0.00049 0.00500 -0.00136
S9 0.01054 0.00185 0.00531
S10 -0.00042 -0.01299 0.02803
S11 0.00060 0.00582 0.00633
S12 -0.00004 -0.00296 0.00795
S13 0.00012 0.00142 0.00035
S14 -0.00530 0.00241 0.00065
S15 -0.00077 0.00048 0.00095
S16 -0.00530 0.00007 0.00311
S17 -0.00055 -0.00186 0.01017
S18 -0.00055 -0.00406 0.00125
Mn1 0.00055 -0.00948 0.00883
Mn2 0.00277 -0.00048 -0.00899
Mn3 0.00323 0.00104 -0.01341
Mn4 0.00315 -0.00424 0.00009

O1 moved by -0.00051 -0.00317 -0.01465
O1 -0.24713 0.19252 0.77831
O2 0.00322 -0.00195 -0.01136
Si1 0.11545 -0.07818 -0.34212
Si2 0.08962 -0.08614 -0.30367
Si3 -0.00549 -0.00414 0.01651
Si4 0.00064 0.00236 0.00737
Si5 -0.00393 -0.00418 0.00849
Si6 -0.00040 0.01540 -0.00513
S1 0.00304 -0.00096 0.00020
S2 0.01909 -0.01376 -0.00694
S3 0.00114 -0.00463 0.00647
S4 0.00100 -0.01569 -0.03477
S5 0.01063 0.01308 -0.02426
S6 -0.00095 -0.01990 -0.03075
S7 0.01475 -0.01195 -0.01492
S8 -0.00134 -0.00383 0.00880
S9 -0.00661 -0.00279 -0.00385
S10 -0.00218 0.01096 -0.02643
S11 0.00538 -0.00312 -0.00364
S12 -0.00050 0.00308 -0.00561
S13 -0.00123 -0.00248 -0.00260
S14 0.00824 -0.00229 -0.00518
S15 -0.00108 0.00003 -0.00122
S16 -0.00166 -0.00307 -0.00560
S17 0.00048 0.00254 -0.00346
S18 -0.00121 0.00216 -0.00118
Mn1 -0.00275 0.00955 -0.00851
Mn2 0.00595 0.00308 0.00563
Mn3 -0.00652 -0.00101 0.01473
Mn4 0.00438 0.00529 -0.00533

O2 moved by 0.01500 -0.00002 -0.00010
O1 0.00047 -0.00428 -0.00285
O2 -0.17857 0.08586 0.25387
Si1 0.00442 0.00381 0.00259
Si2 0.00007 0.00059 0.00363
Si3 -0.00134 0.01416 -0.00333
Si4 0.10360 -0.07819 -0.12453
Si5 0.05403 0.00618 -0.08603
Si6 -0.00250 0.00112 -0.00309
S1 0.00171 -0.00265 -0.01108
S2 0.00213 0.00284 0.00040
S3 -0.00102 -0.00141 0.00186
S4 -0.00206 -0.00235 -0.00225
S5 0.00025 0.00003 -0.00142
S6 -0.00212 -0.00128 -0.00146
S7 -0.00327 -0.00004 -0.00319
S8 0.00016 0.00083 0.00245
S9 -0.00063 0.00024 -0.00078
S10 -0.00163 -0.00132 0.00076
S11 0.02022 -0.01187 -0.01776
S12 -0.00087 -0.00328 0.00214
S13 -0.00377 0.00148 0.00214
S14 0.00166 0.00245 -0.00391
S15 -0.00540 0.00164 0.00507
S16 0.01120 -0.01908 -0.01615
S17 0.00057 -0.00146 0.00488
S18 -0.00632 -0.00157 -0.00383
Mn1 -0.00004 -0.00083 0.00260
Mn2 0.00411 0.00120 -0.00124
Mn3 0.00085 0.00540 -0.00252
Mn4 0.00409 0.00178 0.00303

O2 moved by -0.01500 0.00002 0.00010
O1 -0.00043 -0.00208 0.00646
O2 0.17366 -0.08393 -0.24791
Si1 0.00015 0.00239 -0.00323
Si2 -0.00200 0.00182 -0.00337
Si3 -0.00370 -0.01412 -0.00182
Si4 -0.09736 0.07736 0.11796
Si5 -0.05107 -0.00742 0.08738
Si6 -0.00174 -0.00043 -0.00199
S1 -0.00366 -0.00111 0.01417
S2 0.00243 0.00222 0.00060
S3 0.00042 -0.00060 0.00309
S4 0.00186 0.00231 0.00090
S5 -0.00089 -0.00149 -0.00170
S6 0.00042 0.00228 0.00072
S7 -0.00179 -0.00141 -0.00092
S8 -0.00100 0.00033 0.00500
S9 0.00451 -0.00119 0.00225
S10 -0.00110 -0.00102 0.00120
S11 -0.01465 0.01481 0.02084
S12 0.00033 0.00339 0.00025
S13 0.00263 -0.00243 -0.00421
S14 0.00136 -0.00233 -0.00059
S15 0.00357 -0.00117 -0.00541
S16 -0.01772 0.01560 0.01339
S17 -0.00064 0.00215 0.00185
S18 0.00463 -0.00026 0.00378
Mn1 -0.00217 0.00092 -0.00222
Mn2 0.00461 0.00142 -0.00210
Mn3 -0.00413 -0.00534 0.00385
Mn4 0.00345 -0.00069 -0.00826

O2 moved by 0.00461 0.01427 -0.00007
O1 -0.00096 -0.00218 0.00126
O2 0.02261 -0.12797 -0.04058
Si1 0.00358 0.00014 0.00002
Si2 0.00176 -0.00123 0.00165
Si3 -0.00011 0.00086 -0.00504
Si4 -0.04198 0.08743 0.08904
Si5 0.02493 0.03167 -0.05362
Si6 -0.00072 0.00177 -0.01372
S1 0.00385 -0.00486 -0.00792
S2 0.00079 0.00611 0.00231
S3 -0.00118 -0.00267 0.00513
S4 -0.00047 0.00010 -0.00018
S5 0.00022 0.00003 -0.00062
S6 -0.00126 0.00110 -0.00053
S7 -0.00316 0.00101 -0.00206
S8 -0.00004 -0.00043 0.00574
S9 -0.00059 -0.00048 -0.00178
S10 -0.00281 -0.00053 0.00172
S11 -0.00015 -0.00369 0.00252
S12 -0.00183 0.00252 0.00212
S13 -0.00328 0.01001 0.02142
S14 0.00491 0.00390 -0.00478
S15 -0.00111 0.00238 0.01634
S16 -0.00849 -0.00344 0.00184
S17 -0.00005 0.00117 0.00312
S18 -0.00223 0.00249 -0.01622
Mn1 0.00090 -0.00039 -0.00264
Mn2 0.00329 -0.00235 -0.00287
Mn3 0.00085 -0.00315 0.00235
Mn4 0.00276 0.00071 -0.00404

O2 moved by -0.00461 -0.01427 0.00007
O1 0.00100 -0.00420 0.00235
O2 -0.02765 0.12454 0.04503
Si1 0.00099 0.00609 -0.00067
Si2 -0.00375 0.00367 -0.00141
Si3 -0.00489 -0.00066 -0.00015
Si4 0.04906 -0.08347 -0.09133
Si5 -0.02268 -0.03187 0.05220
Si6 -0.00354 -0.00112 0.00879
S1 -0.00573 0.00109 0.01119
S2 0.00380 -0.00112 -0.00135
S3 0.00060 0.00067 -0.00019
S4 0.00026 -0.00018 -0.00117
S5 -0.00085 -0.00149 -0.00250
S6 -0.00041 -0.00006 -0.00018
S7 -0.00190 -0.00247 -0.00205
S8 -0.00082 0.00161 0.00169
S9 0.00449 -0.00050 0.00325
S10 0.00010 -0.00181 0.00023
S11 0.00616 0.00638 0.00013
S12 0.00126 -0.00239 0.00029
S13 0.00217 -0.01138 -0.02412
S14 -0.00197 -0.00383 0.00034
S15 -0.00070 -0.00193 -0.01658
S16 0.00155 0.00049 -0.00428
S17 -0.00001 -0.00051 0.00362
S18 0.00055 -0.00453 0.01660
Mn1 -0.00309 0.00047 0.00303
Mn2 0.00543 0.00497 -0.00049
Mn3 -0.00420 0.00316 -0.00101
Mn4 0.00477 0.00038 -0.00128

O2 moved by 0.00051 0.00317 0.01465
O1 -0.00382 -0.00151 0.01369
O2 0.24975 -0.14827 -0.66458
Si1 0.00284 0.00308 -0.00862
Si2 0.00380 0.00419 -0.00781
Si3 -0.00290 -0.01382 -0.00278
Si4 -0.12038 0.13698 0.23730
Si5 -0.08321 -0.01602 0.32619
Si6 -0.00015 0.00342 -0.01886
S1 -0.01752 0.00224 0.02200
S2 0.00089 0.00619 0.00493
S3 0.00004 -0.00283 0.00954
S4 0.00087 0.00183 0.00127
S5 -0.00203 -0.00281 -0.00170
S6 -0.00135 -0.00012 -0.00001
S7 -0.00328 0.00082 0.00146
S8 -0.00148 -0.00122 0.00930
S9 0.00619 -0.00153 0.00709
S10 -0.00013 -0.00062 0.00236
S11 -0.01507 0.01073 0.01344
S12 -0.00134 0.00480 -0.00110
S13 -0.00345 0.01846 0.02278
S14 0.00082 -0.00452 -0.00160
S15 -0.00004 0.01363 0.03564
S16 -0.01360 0.00837 0.00000
S17 0.00067 0.00335 -0.00059
S18 -0.00503 -0.01025 0.01208
Mn1 0.00294 0.00011 -0.01324
Mn2 0.00406 -0.00440 -0.00043
Mn3 -0.00099 -0.00763 0.00956
Mn4 0.00294 -0.00264 -0.00735

O2 moved by -0.00051 -0.00317 -0.01465
O1 0.00385 -0.00484 -0.01005
O2 -0.25622 0.16328 0.65454
Si1 0.00177 0.00310 0.00798
Si2 -0.00577 -0.00179 0.00803
Si3 -0.00213 0.01386 -0.00237
Si4 0.14027 -0.14770 -0.25672
Si5 0.07414 0.01186 -0.29640
Si6 -0.00409 -0.00276 0.01381
S1 0.01606 -0.00599 -0.01931
S2 0.00369 -0.00117 -0.00397
S3 -0.00062 0.00080 -0.00459
S4 -0.00110 -0.00189 -0.00263
S5 0.00140 0.00138 -0.00143
S6 -0.00031 0.00119 -0.00069
S7 -0.00179 -0.00223 -0.00555
S8 0.00062 0.00237 -0.00183
S9 -0.00228 0.00062 -0.00573
S10 -0.00260 -0.00171 -0.00038
S11 0.02071 -0.00798 -0.01061
S12 0.00079 -0.00467 0.00345
S13 0.00232 -0.01997 -0.02508
S14 0.00222 0.00466 -0.00292
S15 -0.00161 -0.01285 -0.03506
S16 0.00648 -0.01125 -0.00216
S17 -0.00072 -0.00266 0.00729
S18 0.00316 0.00810 -0.01208
Mn1 -0.00507 -0.00003 0.01355
Mn2 0.00466 0.00696 -0.00286
Mn3 -0.00237 0.00759 -0.00822
Mn4 0.00457 0.00373 0.00195

Si1 moved by 0.01500 -0.00002 -0.00010
O1 0.06147 -0.02739 -0.10488
O2 0.00064 -0.00007 0.00107
Si1 -0.33394 0.04417 0.08830
Si2 0.01183 -0.00594 -0.02570
Si3 -0.00383 -0.00332 0.02307
Si4 0.00284 -0.00019 0.00058
Si5 -0.01037 -0.00011 -0.00410
Si6 -0.00421 -0.00145 -0.00099
S1 -0.00177 -0.00146 0.00170
S2 0.00055 0.00418 0.00133
S3 -0.00117 0.00195 -0.00005
S4 0.06324 0.05715 0.00402
S5 -0.00255 -0.00274 0.00083
S6 -0.00083 0.00406 0.00443
S7 0.17643 -0.03213 0.02246
S8 0.00119 0.00097 0.00334
S9 0.00446 0.00021 0.00073
S10 0.01532 -0.00478 0.00237
S11 0.00657 -0.00529 -0.00417
S12 0.00606 0.00182 0.00080
S13 -0.00049 -0.00028 -0.00161
S14 0.01171 -0.01349 0.00343
S15 0.00381 0.00787 0.00518
S16 -0.00432 -0.00060 -0.00185
S17 -0.00397 0.00138 0.00180
S18 0.00399 0.00070 0.00271
Mn1 -0.01534 -0.01949 0.00029
Mn2 0.00971 -0.00652 -0.02354
Mn3 -0.00110 0.00071 -0.00022
Mn4 0.00406 0.00007 -0.00133

Si1 moved by -0.01500 0.00002 0.00010
O1 -0.06011 0.02144 0.11042
O2 -0.00360 -0.00144 0.00031
Si1 0.32474 -0.03011 -0.09173
Si2 -0.01354 0.00831 0.02579
Si3 -0.00124 0.00346 -0.02816
Si4 0.00290 0.00288 -0.00155
Si5 0.01186 -0.00116 0.00432
Si6 -0.00004 0.00210 -0.00402
S1 -0.00010 -0.00235 0.00155
S2 0.00396 0.00087 -0.00035
S3 0.00055 -0.00393 0.00499
S4 -0.06455 -0.05998 -0.00624
S5 0.00187 0.00122 -0.00387
S6 -0.00084 -0.00296 -0.00505
S7 -0.16870 0.02622 -0.02552
S8 -0.00204 0.00021 0.00409
S9 -0.00052 -0.00116 0.00073
S10 -0.01743 0.00168 0.00007
S11 -0.00054 0.00796 0.00690
S12 -0.00657 -0.00172 0.00161
S13 -0.00060 -0.00075 -0.00062
S14 -0.00859 0.01356 -0.00762
S15 -0.00565 -0.00734 -0.00540
S16 -0.00265 -0.00242 -0.00064
S17 0.00389 -0.00070 0.00494
S18 -0.00587 -0.00273 -0.00276
Mn1 0.01305 0.01947 0.00013
Mn2 -0.00091 0.00906 0.02007
Mn3 -0.00220 -0.00069 0.00152
Mn4 0.00347 0.00100 -0.00395

Si1 moved by 0.00461 0.01427 -0.00007
O1 -0.00413 0.02983 0.03369
O2 -0.00014 -0.00372 0.00145
Si1 -0.06036 -0.29094 0.01041
Si2 -0.00343 0.00577 0.01189
Si3 -0.00831 0.00694 0.04103
Si4 0.00219 0.00272 -0.00161
Si5 -0.00535 0.01403 0.00057
Si6 -0.00496 0.00080 -0.00185
S1 -0.00079 -0.00269 0.00216
S2 0.00306 0.00146 -0.00061
S3 0.00068 -0.00153 0.00192
S4 0.07865 0.09936 -0.00016
S5 0.00058 0.00094 -0.00415
S6 -0.00089 0.00027 -0.00149
S7 0.00857 0.02408 -0.00414
S8 0.00034 -0.00241 0.00603
S9 0.00191 -0.00033 -0.00079
S10 0.00925 0.12130 -0.07527
S11 0.00765 -0.01041 -0.00411
S12 0.00342 0.00423 -0.00492
S13 -0.00035 0.00010 -0.00104
S14 -0.02222 0.00078 -0.00041
S15 0.00094 -0.00258 -0.00152
S16 -0.00352 -0.00158 -0.00019
S17 -0.00213 0.00339 -0.00591
S18 0.00739 -0.00794 0.00923
Mn1 -0.01790 0.01192 -0.00611
Mn2 0.00697 0.00076 -0.00192
Mn3 -0.00185 -0.00535 0.00060
Mn4 0.00473 0.00078 -0.00281

Si1 moved by -0.00461 -0.01427 0.00007
O1 0.00488 -0.03740 -0.03288
O2 -0.00279 0.00223 -0.00013
Si1 0.07287 0.30049 -0.00068
Si2 0.00153 -0.00349 -0.01195
Si3 0.00330 -0.00697 -0.04651
Si4 0.00353 0.00002 0.00066
Si5 0.00689 -0.01532 -0.00036
Si6 0.00073 -0.00023 -0.00313
S1 -0.00107 -0.00113 0.00110
S2 0.00143 0.00366 0.00161
S3 -0.00128 -0.00047 0.00302
S4 -0.08486 -0.10679 -0.00380
S5 -0.00125 -0.00245 0.00109
S6 -0.00077 0.00082 0.00084
S7 -0.01489 -0.02513 -0.00015
S8 -0.00121 0.00360 0.00137
S9 0.00201 -0.00063 0.00226
S10 -0.01328 -0.11851 0.07260
S11 -0.00163 0.01309 0.00684
S12 -0.00403 -0.00413 0.00733
S13 -0.00074 -0.00113 -0.00119
S14 0.02492 -0.00072 -0.00403
S15 -0.00282 0.00307 0.00124
S16 -0.00343 -0.00145 -0.00228
S17 0.00211 -0.00272 0.01272
S18 -0.00911 0.00609 -0.00906
Mn1 0.01589 -0.01196 0.00653
Mn2 0.00172 0.00188 -0.00131
Mn3 -0.00145 0.00538 0.00068
Mn4 0.00280 0.00031 -0.00246

Si1 moved by 0.00051 0.00317 0.01465
O1 -0.11061 0.07818 0.34355
O2 0.00155 -0.00201 -0.00749
Si1 0.09219 -0.09209 -0.50710
Si2 -0.02872 0.02225 0.08032
Si3 0.00337 0.00984 0.01513
Si4 0.00176 0.00118 0.00563
Si5 -0.00255 -0.00191 0.00628
Si6 -0.00183 0.01092 -0.00348
S1 0.00094 -0.00064 0.00070
S2 0.01162 -0.00759 -0.00358
S3 0.00069 -0.00372 0.00493
S4 0.02855 0.03241 0.02374
S5 0.00421 0.00493 -0.00815
S6 -0.00199 -0.00845 -0.01337
S7 0.00566 -0.00007 0.02523
S8 -0.00064 -0.00254 0.00760
S9 -0.00250 -0.00172 -0.00206
S10 0.00283 -0.05287 0.05477
S11 0.00292 0.00104 0.00053
S12 0.00021 0.00116 -0.00498
S13 -0.00111 -0.00171 -0.00244
S14 0.00270 0.00574 -0.00508
S15 0.00024 0.00177 0.00067
S16 -0.00265 -0.00151 -0.00417
S17 -0.00166 0.00125 -0.00078
S18 -0.00016 -0.00102 -0.00223
Mn1 -0.00594 0.00314 -0.00890
Mn2 -0.00046 0.00302 -0.00238
Mn3 -0.00300 -0.00191 0.01058
Mn4 0.00435 0.00295 -0.00349

Si1 moved by -0.00051 -0.00317 -0.01465
O1 0.09722 -0.07666 -0.30769
O2 -0.00447 0.00054 0.00874
Si1 -0.07109 0.08983 0.47280
Si2 0.02617 -0.01957 -0.07911
Si3 -0.00862 -0.00997 -0.02015
Si4 0.00393 0.00152 -0.00653
Si5 0.00407 0.00055 -0.00597
Si6 -0.00242 -0.01024 -0.00154
S1 -0.00278 -0.00316 0.00256
S2 -0.00705 0.01263 0.00455
S3 -0.00126 0.00169 0.00004
S4 -0.02976 -0.03363 -0.02498
S5 -0.00481 -0.00641 0.00504
S6 0.00036 0.00943 0.01262
S7 -0.01208 -0.00099 -0.02922
S8 -0.00023 0.00370 -0.00014
S9 0.00638 0.00075 0.00348
S10 -0.00576 0.05181 -0.05256
S11 0.00308 0.00168 0.00215
S12 -0.00072 -0.00097 0.00737
S13 0.00002 0.00068 0.00021
S14 0.00034 -0.00580 0.00057
S15 -0.00211 -0.00125 -0.00096
S16 -0.00429 -0.00154 0.00166
S17 0.00163 -0.00054 0.00746
S18 -0.00161 -0.00080 0.00232
Mn1 0.00375 -0.00294 0.00923
Mn2 0.00928 -0.00045 -0.00090
Mn3 -0.00038 0.00196 -0.00924
Mn4 0.00318 -0.00183 -0.00181

Si2 moved by 0.01500 -0.00002 -0.00010
O1 0.05676 -0.03101 -0.09624
O2 -0.00043 0.00182 0.00498
Si1 0.01485 -0.00378 -0.02787
Si2 -0.34716 -0.00342 0.04527
Si3 -0.00509 -0.00095 -0.00331
Si4 -0.00756 -0.00088 -0.00358
Si5 0.00225 -0.00155 -0.00232
Si6 -0.01173 -0.04808 -0.00138
S1 0.00163 0.00000 0.00183
S2 0.15397 -0.01210 0.00995
S3 0.00707 0.00433 0.00186
S4 -0.00019 0.00262 0.00272
S5 0.01532 -0.00519 -0.00078
S6 0.11603 0.06355 0.05809
S7 -0.00477 0.00074 -0.00122
S8 -0.00568 0.00959 0.00171
S9 0.00867 0.00689 0.00094
S10 0.00007 -0.00325 0.00439
S11 0.00249 0.00316 0.00201
S12 -0.00080 0.00184 -0.00218
S13 0.00681 0.00597 0.00403
S14 -0.00135 0.00060 0.00101
S15 -0.00098 0.00093 -0.00028
S16 0.00061 -0.00888 -0.00205
S17 0.00157 0.00049 0.00309
S18 -0.00074 -0.00109 -0.00148
Mn1 -0.00149 -0.00293 0.00291
Mn2 0.00526 0.00092 -0.00129
Mn3 -0.01297 0.00364 0.00899
Mn4 0.00757 0.01600 -0.00982

Si2 moved by -0.01500 0.00002 0.00010
O1 -0.05804 0.02430 0.09853
O2 -0.00251 -0.00333 -0.00373
Si1 -0.01050 0.01005 0.02731
Si2 0.35387 -0.00347 -0.04573
Si3 0.00006 0.00103 -0.00178
Si4 0.01333 0.00365 0.00267
Si5 -0.00074 0.00021 0.00264
Si6 0.00743 0.04906 -0.00371
S1 -0.00353 -0.00381 0.00145
S2 -0.16041 0.02135 -0.00985
S3 -0.00769 -0.00642 0.00316
S4 -0.00002 -0.00272 -0.00418
S5 -0.01585 0.00469 -0.00285
S6 -0.11401 -0.05827 -0.05522
S7 -0.00023 -0.00221 -0.00290
S8 0.00484 -0.00840 0.00573
S9 -0.00466 -0.00785 0.00041
S10 -0.00278 0.00095 -0.00250
S11 0.00349 -0.00044 0.00071
S12 0.00024 -0.00171 0.00451
S13 -0.00794 -0.00716 -0.00632
S14 0.00437 -0.00052 -0.00542
S15 -0.00088 -0.00043 0.00000
S16 -0.00758 0.00583 -0.00048
S17 -0.00163 0.00020 0.00361
S18 -0.00103 -0.00079 0.00153
Mn1 -0.00072 0.00304 -0.00256
Mn2 0.00347 0.00170 -0.00203
Mn3 0.00963 -0.00361 -0.00755
Mn4 0.00002 -0.01488 0.00454

Si2 moved by 0.00461 0.01427 -0.00007
O1 -0.00992 0.03674 0.05252
O2 -0.00171 -0.00219 0.00540
Si1 -0.00044 0.00787 0.01027
Si2 -0.11289 -0.28616 -0.06689
Si3 -0.00560 -0.00297 -0.00011
Si4 0.00074 0.01360 -0.00718
Si5 0.00023 -0.00119 -0.00262
Si6 -0.01816 0.00692 -0.00413
S1 -0.00978 -0.00908 0.00536
S2 0.02100 0.02426 0.00135
S3 0.00111 -0.00755 0.00472
S4 0.00061 -0.00008 -0.00220
S5 -0.00487 0.08991 -0.07127
S6 0.10868 0.08562 0.05747
S7 -0.00125 -0.00169 -0.00383
S8 -0.00101 0.00046 0.00350
S9 0.03075 0.01721 0.01190
S10 -0.00160 0.00052 -0.00262
S11 0.00339 0.00217 0.00166
S12 -0.00018 0.00298 -0.00414
S13 0.00128 -0.00510 -0.00096
S14 0.00190 -0.00072 -0.00304
S15 -0.00056 0.00105 0.00039
S16 -0.00326 -0.01021 -0.00032
S17 0.00129 0.00192 0.00178
S18 -0.00090 -0.00062 0.00040
Mn1 -0.00315 0.00290 0.00066
Mn2 0.00570 0.00160 0.00025
Mn3 -0.00958 0.00743 0.01610
Mn4 0.00820 0.02440 -0.00444

Si2 moved by -0.00461 -0.01427 0.00007
O1 0.00960 -0.04169 -0.04679
O2 -0.00120 0.00073 -0.00415
Si1 0.00495 -0.00151 -0.01064
Si2 0.10439 0.29036 0.05510
Si3 0.00057 0.00306 -0.00500
Si4 0.00493 -0.01096 0.00633
Si5 0.00130 -0.00018 0.00293
Si6 0.01369 -0.00649 -0.00079
S1 0.00789 0.00533 -0.00214
S2 -0.01530 -0.01946 -0.00025
S3 -0.00156 0.00551 0.00025
S4 -0.00082 -0.00002 0.00079
S5 0.00450 -0.09761 0.07337
S6 -0.10453 -0.08125 -0.05358
S7 -0.00372 0.00017 -0.00035
S8 0.00012 0.00077 0.00396
S9 -0.02712 -0.01829 -0.01066
S10 -0.00112 -0.00282 0.00450
S11 0.00259 0.00056 0.00105
S12 -0.00040 -0.00286 0.00645
S13 -0.00233 0.00413 -0.00129
S14 0.00110 0.00079 -0.00140
S15 -0.00131 -0.00055 -0.00067
S16 -0.00367 0.00719 -0.00226
S17 -0.00133 -0.00126 0.00492
S18 -0.00086 -0.00125 -0.00034
Mn1 0.00092 -0.00275 -0.00037
Mn2 0.00303 0.00103 -0.00355
Mn3 0.00623 -0.00739 -0.01469
Mn4 -0.00056 -0.02330 -0.00077

Si2 moved by 0.00051 0.00317 0.01465
O1 -0.09438 0.08263 0.30593
O2 0.00180 -0.00071 -0.00656
Si1 -0.02316 0.02479 0.07865
Si2 0.01894 -0.13714 -0.50571
Si3 -0.00351 -0.00243 0.00901
Si4 -0.00051 0.00305 0.00493
Si5 -0.00127 -0.00437 0.00552
Si6 -0.00524 -0.00108 -0.00200
S1 0.00395 -0.00354 0.00100
S2 0.00959 0.01015 0.01425
S3 0.00332 -0.00102 0.00660
S4 -0.00033 -0.00530 -0.01303
S5 0.00054 -0.05006 0.05353
S6 0.08193 0.05596 0.07067
S7 0.00717 -0.00822 -0.01067
S8 -0.00310 -0.00337 0.00816
S9 -0.00158 0.01145 -0.00675
S10 -0.00392 0.00335 -0.00924
S11 0.00380 -0.00004 -0.00087
S12 -0.00117 0.00189 -0.00381
S13 0.00140 -0.00016 -0.00099
S14 0.00604 -0.00363 0.00011
S15 -0.00113 0.00005 -0.00114
S16 -0.00169 -0.00574 -0.00466
S17 0.00092 0.00240 -0.00267
S18 -0.00082 0.00222 -0.00148
Mn1 -0.00180 0.00846 -0.00467
Mn2 0.00490 0.00287 0.00482
Mn3 -0.00457 0.00454 0.01855
Mn4 0.00390 0.01301 -0.00750

Si2 moved by -0.00051 -0.00317 -0.01465
O1 0.10722 -0.09884 -0.33459
O2 -0.00476 -0.00078 0.00790
Si1 0.02822 -0.01888 -0.08025
Si2 -0.03974 0.14774 0.53771
Si3 -0.00150 0.00250 -0.01418
Si4 0.00624 -0.00034 -0.00588
Si5 0.00282 0.00305 -0.00527
Si6 0.00098 0.00163 -0.00304
S1 -0.00582 -0.00029 0.00225
S2 -0.00378 -0.00554 -0.01323
S3 -0.00387 -0.00098 -0.00165
S4 0.00011 0.00526 0.01170
S5 -0.00101 0.04764 -0.05682
S6 -0.07937 -0.05186 -0.06986
S7 -0.01221 0.00677 0.00656
S8 0.00222 0.00458 -0.00074
S9 0.00541 -0.01227 0.00819
S10 0.00122 -0.00567 0.01122
S11 0.00217 0.00278 0.00359
S12 0.00060 -0.00177 0.00616
S13 -0.00249 -0.00088 -0.00123
S14 -0.00307 0.00374 -0.00456
S15 -0.00074 0.00045 0.00086
S16 -0.00528 0.00270 0.00218
S17 -0.00097 -0.00172 0.00938
S18 -0.00096 -0.00413 0.00153
Mn1 -0.00039 -0.00839 0.00506
Mn2 0.00382 -0.00025 -0.00813
Mn3 0.00126 -0.00439 -0.01713
Mn4 0.00367 -0.01186 0.00225

Si3 moved by 0.01500 -0.00002 -0.00010
O1 -0.00048 -0.00005 0.00438
O2 -0.00028 0.00141 -0.00023
Si1 0.00076 -0.00285 0.00700
Si2 -0.00356 -0.00124 -0.00041
Si3 -0.32093 -0.03321 0.01261
Si4 0.00003 0.00067 -0.00144
Si5 -0.00442 -0.01830 0.00351
Si6 -0.00302 0.00052 -0.00134
S1 -0.00092 -0.00213 0.00166
S2 0.00315 0.00281 0.00016
S3 0.00041 -0.00115 0.00247
S4 0.02304 0.00477 -0.01699
S5 -0.00074 -0.00104 -0.00273
S6 0.00226 0.00131 0.00198
S7 -0.00120 0.00030 -0.00456
S8 -0.00061 -0.00003 0.00393
S9 0.00334 -0.00033 0.00115
S10 0.00054 -0.00197 0.00017
S11 0.03179 0.02440 -0.00102
S12 0.13624 0.06438 -0.06644
S13 0.00009 0.00153 -0.00259
S14 0.00017 -0.00010 -0.00408
S15 -0.00353 0.00211 -0.00142
S16 -0.00125 -0.00271 -0.00001
S17 0.12393 -0.03748 0.06560
S18 0.00201 -0.00185 0.00106
Mn1 -0.00247 0.00092 0.00228
Mn2 0.03800 0.00079 -0.00184
Mn3 -0.02667 -0.00261 0.00055
Mn4 0.00433 0.00114 -0.00345

Si3 moved by -0.01500 0.00002 0.00010
O1 0.00053 -0.00622 -0.00064
O2 -0.00261 -0.00289 0.00152
Si1 0.00360 0.00897 -0.00767
Si2 0.00158 0.00362 0.00057
Si3 0.31559 0.02395 -0.00731
Si4 0.00568 0.00204 0.00050
Si5 0.00567 0.01687 -0.00330
Si6 -0.00124 0.00015 -0.00368
S1 -0.00092 -0.00169 0.00160
S2 0.00144 0.00222 0.00083
S3 -0.00100 -0.00086 0.00249
S4 -0.02289 -0.00488 0.01485
S5 0.00011 -0.00041 -0.00037
S6 -0.00393 -0.00029 -0.00261
S7 -0.00383 -0.00178 0.00043
S8 -0.00023 0.00119 0.00354
S9 0.00055 -0.00063 0.00029
S10 -0.00323 -0.00035 0.00178
S11 -0.02551 -0.02073 0.00373
S12 -0.13022 -0.05933 0.06411
S13 -0.00116 -0.00259 0.00039
S14 0.00282 0.00019 -0.00040
S15 0.00171 -0.00154 0.00115
S16 -0.00569 -0.00034 -0.00248
S17 -0.13058 0.04162 -0.06388
S18 -0.00374 -0.00009 -0.00098
Mn1 0.00023 -0.00083 -0.00187
Mn2 -0.02929 0.00197 -0.00151
Mn3 0.02334 0.00269 0.00075
Mn4 0.00321 -0.00003 -0.00185

Si3 moved by 0.00461 0.01427 -0.00007
O1 0.00121 -0.00062 0.00635
O2 0.01218 -0.00365 -0.01272
Si1 -0.00141 0.00910 0.00999
Si2 -0.00273 -0.00226 -0.00187
Si3 -0.13059 -0.28526 0.05652
Si4 0.00005 0.00340 0.00663
Si5 -0.05067 0.01092 0.00535
Si6 -0.00189 0.00236 -0.00147
S1 -0.00061 -0.00155 0.00055
S2 0.00270 0.00217 0.00077
S3 0.00007 -0.00165 0.00290
S4 0.00815 0.01950 -0.00303
S5 -0.00057 -0.00039 -0.00106
S6 0.00044 0.00049 0.00295
S7 -0.00197 -0.00085 -0.00469
S8 -0.00109 0.00087 0.00350
S9 0.00214 -0.00024 0.00051
S10 0.00165 -0.00318 0.00066
S11 0.04351 0.14897 0.00845
S12 0.10455 0.07663 -0.06117
S13 -0.00070 -0.00138 -0.00255
S14 -0.00060 -0.00091 -0.00367
S15 0.00780 0.00766 0.00265
S16 -0.00258 -0.00425 -0.00222
S17 -0.00153 0.02358 -0.00797
S18 0.00382 -0.00570 0.00181
Mn1 0.00073 -0.00442 -0.00331
Mn2 0.01566 -0.00549 0.01065
Mn3 -0.01154 0.01414 -0.01241
Mn4 0.00385 0.00200 -0.00212

Si3 moved by -0.00461 -0.01427 0.00007
O1 -0.00117 -0.00566 -0.00264
O2 -0.01528 0.00226 0.01415
Si1 0.00592 -0.00312 -0.01052
Si2 0.00076 0.00468 0.00205
Si3 0.11945 0.29640 -0.05767
Si4 0.00567 -0.00074 -0.00766
Si5 0.05252 -0.01246 -0.00509
Si6 -0.00236 -0.00171 -0.00355
S1 -0.00123 -0.00227 0.00273
S2 0.00189 0.00287 0.00021
S3 -0.00066 -0.00036 0.00206
S4 -0.00820 -0.01970 0.00093
S5 -0.00007 -0.00108 -0.00205
S6 -0.00211 0.00054 -0.00363
S7 -0.00304 -0.00057 0.00057
S8 0.00024 0.00028 0.00396
S9 0.00176 -0.00073 0.00094
S10 -0.00434 0.00088 0.00128
S11 -0.03810 -0.15838 -0.00618
S12 -0.09958 -0.07452 0.06011
S13 -0.00037 0.00036 0.00034
S14 0.00357 0.00100 -0.00083
S15 -0.00972 -0.00716 -0.00299
S16 -0.00436 0.00123 -0.00024
S17 0.00236 -0.02355 0.01530
S18 -0.00555 0.00380 -0.00168
Mn1 -0.00298 0.00457 0.00366
Mn2 -0.00681 0.00816 -0.01399
Mn3 0.00812 -0.01411 0.01360
Mn4 0.00369 -0.00091 -0.00318

Si3 moved by 0.00051 0.00317 0.01465
O1 -0.00004 -0.01351 -0.01396
O2 0.00080 -0.00375 -0.00200
Si1 0.02667 0.04162 0.01067
Si2 -0.00195 0.00331 0.01070
Si3 -0.01013 -0.01036 -0.26120
Si4 0.00336 0.00169 0.00325
Si5 -0.01219 0.00583 0.00228
Si6 0.00021 0.00098 0.00186
S1 -0.00115 -0.00085 0.00005
S2 0.00176 0.00240 -0.00058
S3 -0.00089 -0.00046 0.00104
S4 -0.02415 0.00628 0.12454
S5 -0.00103 -0.00020 -0.00216
S6 -0.00039 -0.00033 -0.00382
S7 -0.01303 -0.00435 0.00194
S8 -0.00123 0.00324 -0.00043
S9 0.00236 -0.00049 0.00169
S10 -0.00090 -0.00872 0.00321
S11 0.00916 0.03998 0.01747
S12 -0.04276 -0.02458 0.05209
S13 -0.00173 -0.00047 -0.00432
S14 -0.00178 0.00023 -0.00333
S15 -0.00012 0.00184 0.00581
S16 -0.00344 -0.00048 -0.00298
S17 0.05576 -0.02257 0.06588
S18 0.00166 -0.00327 0.00004
Mn1 0.01113 -0.00965 0.00378
Mn2 0.00398 0.00734 -0.02291
Mn3 -0.00283 -0.01094 0.01089
Mn4 0.00290 0.00025 0.00049

Si3 moved by -0.00051 -0.00317 -0.01465
O1 0.00011 0.00725 0.01765
O2 -0.00374 0.00226 0.00328
Si1 -0.02207 -0.03527 -0.01101
Si2 -0.00001 -0.00088 -0.01051
Si3 0.00723 0.00711 0.24432
Si4 0.00236 0.00100 -0.00417
Si5 0.01361 -0.00712 -0.00197
Si6 -0.00444 -0.00031 -0.00685
S1 -0.00069 -0.00296 0.00320
S2 0.00282 0.00263 0.00156
S3 0.00030 -0.00154 0.00391
S4 0.02310 -0.00498 -0.11534
S5 0.00042 -0.00126 -0.00096
S6 -0.00128 0.00135 0.00312
S7 0.00792 0.00287 -0.00608
S8 0.00036 -0.00206 0.00785
S9 0.00151 -0.00047 -0.00024
S10 -0.00180 0.00633 -0.00125
S11 -0.00312 -0.03680 -0.01430
S12 0.04251 0.02511 -0.04909
S13 0.00064 -0.00056 0.00207
S14 0.00475 -0.00015 -0.00115
S15 -0.00172 -0.00132 -0.00605
S16 -0.00351 -0.00254 0.00047
S17 -0.05749 0.02428 -0.05938
S18 -0.00339 0.00132 0.00007
Mn1 -0.01325 0.00967 -0.00338
Mn2 0.00474 -0.00478 0.01948
Mn3 -0.00050 0.01100 -0.00950
Mn4 0.00463 0.00084 -0.00577

Si4 moved by 0.01500 -0.00002 -0.00010
O1 0.00171 -0.00274 0.00401
O2 0.09872 -0.08065 -0.11753
Si1 0.00226 0.00242 -0.00134
Si2 -0.01145 0.00241 -0.00331
Si3 -0.00532 -0.00204 -0.00154
Si4 -0.36848 0.10179 0.09790
Si5 0.01567 -0.00476 -0.03488
Si6 -0.00334 0.00179 0.02427
S1 0.02019 -0.01228 0.01480
S2 0.00546 -0.00520 -0.00426
S3 0.00443 0.00006 0.00112
S4 0.00030 0.00038 -0.00106
S5 0.00162 0.00105 -0.00246
S6 0.00446 0.00709 0.00388
S7 -0.00254 -0.00037 -0.00091
S8 -0.00378 0.00123 0.00129
S9 0.01086 0.00276 -0.01120
S10 -0.00078 -0.00050 0.00070
S11 0.00072 0.00356 0.00269
S12 -0.00102 0.00380 -0.00123
S13 0.06590 0.05086 -0.00275
S14 -0.00042 -0.00108 -0.00033
S15 -0.00072 0.00369 0.00674
S16 0.16861 -0.04739 0.04725
S17 0.00135 0.00027 0.00332
S18 0.00071 -0.00312 0.00196
Mn1 -0.00073 -0.00117 -0.00144
Mn2 0.00522 -0.00006 -0.00104
Mn3 -0.01945 -0.01613 -0.00028
Mn4 0.00986 -0.00567 -0.02440

Si4 moved by -0.01500 0.00002 0.00010
O1 -0.00168 -0.00363 -0.00034
O2 -0.10223 0.08249 0.12421
Si1 0.00234 0.00380 0.00066
Si2 0.00943 0.00004 0.00347
Si3 0.00031 0.00215 -0.00362
Si4 0.36535 -0.09339 -0.10767
Si5 -0.01391 0.00350 0.03518
Si6 -0.00098 -0.00109 -0.02931
S1 -0.02210 0.00776 -0.01068
S2 -0.00083 0.01019 0.00526
S3 -0.00500 -0.00209 0.00387
S4 -0.00051 -0.00044 -0.00030
S5 -0.00218 -0.00253 -0.00060
S6 -0.00612 -0.00599 -0.00455
S7 -0.00253 -0.00107 -0.00319
S8 0.00291 -0.00006 0.00618
S9 -0.00696 -0.00379 0.01250
S10 -0.00193 -0.00183 0.00126
S11 0.00519 -0.00083 0.00003
S12 0.00044 -0.00366 0.00359
S13 -0.06853 -0.05480 -0.00010
S14 0.00339 0.00117 -0.00413
S15 -0.00113 -0.00316 -0.00693
S16 -0.16472 0.03902 -0.04642
S17 -0.00140 0.00041 0.00339
S18 -0.00247 0.00119 -0.00187
Mn1 -0.00143 0.00125 0.00179
Mn2 0.00350 0.00266 -0.00228
Mn3 0.01604 0.01607 0.00166
Mn4 -0.00227 0.00669 0.01895

Si4 moved by 0.00461 0.01427 -0.00007
O1 0.00153 -0.00619 0.00217
O2 -0.04406 0.08294 0.08080
Si1 0.00081 0.00473 -0.00116
Si2 -0.00634 0.01458 -0.00205
Si3 -0.00401 0.00163 -0.00239
Si4 -0.01388 -0.30074 -0.02781
Si5 -0.00554 -0.00188 0.01826
Si6 -0.00706 0.01195 0.04195
S1 -0.00830 0.09274 -0.06208
S2 0.00626 -0.00733 -0.00356
S3 0.00343 0.00345 -0.00488
S4 0.00003 0.00031 -0.00049
S5 -0.00604 -0.00519 -0.00546
S6 0.00049 -0.00452 -0.00145
S7 -0.00167 -0.00152 -0.00049
S8 -0.00343 0.00382 -0.00627
S9 0.02346 -0.00297 -0.00119
S10 -0.00048 -0.00227 0.00107
S11 0.00642 -0.00034 -0.00118
S12 0.00063 -0.00074 0.00152
S13 0.07410 0.08460 -0.00761
S14 0.00036 0.00215 -0.00242
S15 -0.00096 -0.00139 -0.00420
S16 -0.00713 0.02476 -0.00643
S17 -0.00034 -0.00230 0.00564
S18 0.00015 0.00039 -0.00272
Mn1 -0.00300 -0.00486 0.00111
Mn2 0.00514 0.00194 -0.00219
Mn3 -0.01637 0.01501 -0.00869
Mn4 0.00580 -0.00277 0.00219

Si4 moved by -0.00461 -0.01427 0.00007
O1 -0.00149 -0.00019 0.00147
O2 0.03988 -0.08556 -0.07855
Si1 0.00376 0.00150 0.00050
Si2 0.00436 -0.01213 0.00223
Si3 -0.00098 -0.00161 -0.00275
Si4 0.02806 0.30813 0.03256
Si5 0.00715 0.00049 -0.01826
Si6 0.00274 -0.01149 -0.04712
S1 0.00602 -0.09352 0.06117
S2 -0.00163 0.01229 0.00450
S3 -0.00405 -0.00542 0.00987
S4 -0.00024 -0.00036 -0.00086
S5 0.00541 0.00369 0.00231
S6 -0.00219 0.00551 0.00073
S7 -0.00339 0.00007 -0.00361
S8 0.00260 -0.00263 0.01379
S9 -0.01935 0.00205 0.00262
S10 -0.00223 -0.00007 0.00091
S11 -0.00054 0.00313 0.00397
S12 -0.00119 0.00086 0.00085
S13 -0.08117 -0.09260 0.00347
S14 0.00263 -0.00208 -0.00204
S15 -0.00089 0.00193 0.00400
S16 -0.00092 -0.02713 0.00354
S17 0.00026 0.00299 0.00105
S18 -0.00193 -0.00230 0.00280
Mn1 0.00083 0.00495 -0.00079
Mn2 0.00357 0.00067 -0.00113
Mn3 0.01320 -0.01511 0.01012
Mn4 0.00170 0.00391 -0.00734

Si4 moved by 0.00051 0.00317 0.01465
O1 0.00226 -0.00399 -0.00608
O2 -0.13832 0.15913 0.25449
Si1 0.00304 0.00199 0.00591
Si2 -0.00485 -0.00179 0.00656
Si3 -0.00367 0.00812 -0.00049
Si4 0.11664 -0.14241 -0.44552
Si5 -0.02654 0.00860 0.07352
Si6 0.00447 0.00966 0.00813
S1 0.00960 -0.05776 0.06147
S2 0.00228 0.00390 -0.00015
S3 -0.00025 -0.00130 -0.00349
S4 -0.00093 -0.00120 -0.00271
S5 0.00563 0.00563 -0.00288
S6 0.00172 0.00461 0.00196
S7 -0.00258 -0.00049 -0.00490
S8 -0.00092 0.00065 0.00044
S9 -0.01658 -0.00591 0.01253
S10 -0.00317 -0.00090 0.00018
S11 0.01019 -0.00470 -0.00351
S12 0.00054 -0.00264 0.00138
S13 0.02228 0.02217 0.02539
S14 0.00421 0.00309 -0.00114
S15 -0.00208 -0.00625 -0.01192
S16 0.02537 -0.00682 0.03769
S17 -0.00001 -0.00188 0.00603
S18 -0.00127 0.00164 -0.00792
Mn1 -0.00133 -0.00141 0.01043
Mn2 0.00483 0.00430 -0.00060
Mn3 -0.00775 0.00002 -0.00798
Mn4 -0.00282 0.00595 -0.00684

Si4 moved by -0.00051 -0.00317 -0.01465
O1 -0.00221 -0.00238 0.00966
O2 0.12146 -0.14708 -0.23485
Si1 0.00153 0.00420 -0.00653
Si2 0.00285 0.00423 -0.00633
Si3 -0.00134 -0.00804 -0.00468
Si4 -0.09509 0.12878 0.42738
Si5 0.02745 -0.00954 -0.07267
Si6 -0.00890 -0.00916 -0.01298
S1 -0.01145 0.05673 -0.05970
S2 0.00233 0.00108 0.00109
S3 -0.00029 -0.00067 0.00844
S4 0.00072 0.00115 0.00136
S5 -0.00629 -0.00714 -0.00023
S6 -0.00338 -0.00357 -0.00268
S7 -0.00247 -0.00096 0.00078
S8 0.00009 0.00054 0.00696
S9 0.02062 0.00498 -0.01115
S10 0.00045 -0.00143 0.00178
S11 -0.00430 0.00745 0.00630
S12 -0.00108 0.00274 0.00101
S13 -0.02398 -0.02378 -0.02745
S14 -0.00119 -0.00299 -0.00329
S15 0.00025 0.00671 0.01162
S16 -0.03310 0.00405 -0.04047
S17 -0.00007 0.00255 0.00070
S18 -0.00047 -0.00351 0.00789
Mn1 -0.00089 0.00151 -0.01006
Mn2 0.00388 -0.00167 -0.00274
Mn3 0.00442 0.00010 0.00926
Mn4 0.01046 -0.00490 0.00156

Si5 moved by 0.01500 -0.00002 -0.00010
O1 0.00127 -0.00067 0.00605
O2 0.05041 0.00729 -0.08561
Si1 -0.00879 0.00028 -0.00273
Si2 0.00050 0.00017 -0.00182
Si3 -0.00768 -0.05240 -0.00427
Si4 0.01753 -0.01029 -0.02653
Si5 -0.36004 -0.02028 0.04270
Si6 -0.00450 -0.00047 -0.00260
S1 -0.00275 -0.00162 0.00204
S2 0.00200 0.00401 0.00092
S3 -0.00089 0.00072 -0.00100
S4 0.00724 0.00843 0.00559
S5 -0.00117 -0.00116 -0.00101
S6 -0.00086 0.00136 -0.00071
S7 0.00275 -0.00724 -0.00345
S8 0.00115 0.00083 0.00321
S9 0.00341 -0.00008 0.00095
S10 -0.00003 -0.00399 0.00264
S11 0.17553 -0.01271 -0.00777
S12 0.00690 0.00633 0.00092
S13 -0.00116 0.00243 0.00089
S14 0.00445 -0.00435 0.00020
S15 0.11095 0.04505 0.06742
S16 -0.00685 0.00138 -0.00024
S17 -0.00706 0.00813 0.00207
S18 0.01986 0.01413 -0.00009
Mn1 -0.01159 0.00312 0.00931
Mn2 0.00747 0.01386 -0.00849
Mn3 -0.00239 -0.00268 0.00364
Mn4 0.00433 0.00040 -0.00225

Si5 moved by -0.01500 0.00002 0.00010
O1 -0.00122 -0.00573 -0.00248
O2 -0.05470 -0.00864 0.08623
Si1 0.01343 0.00602 0.00211
Si2 -0.00250 0.00225 0.00208
Si3 0.00257 0.05284 -0.00093
Si4 -0.01215 0.01312 0.02567
Si5 0.37246 0.01030 -0.04688
Si6 0.00026 0.00111 -0.00235
S1 0.00095 -0.00220 0.00119
S2 0.00259 0.00101 0.00005
S3 0.00028 -0.00272 0.00592
S4 -0.00749 -0.00865 -0.00702
S5 0.00055 -0.00030 -0.00210
S6 -0.00081 -0.00033 -0.00001
S7 -0.00783 0.00576 -0.00067
S8 -0.00200 0.00035 0.00421
S9 0.00047 -0.00089 0.00047
S10 -0.00265 0.00165 -0.00068
S11 -0.18242 0.01961 0.01164
S12 -0.00747 -0.00629 0.00150
S13 0.00009 -0.00351 -0.00319
S14 -0.00160 0.00441 -0.00460
S15 -0.10936 -0.04132 -0.06351
S16 -0.00001 -0.00444 -0.00223
S17 0.00703 -0.00748 0.00464
S18 -0.02143 -0.01511 -0.00002
Mn1 0.00943 -0.00302 -0.00884
Mn2 0.00131 -0.01120 0.00516
Mn3 -0.00097 0.00271 -0.00232
Mn4 0.00322 0.00070 -0.00305

Si5 moved by 0.00461 0.01427 -0.00007
O1 0.00022 -0.00424 0.00695
O2 0.02083 0.03088 -0.04558
Si1 -0.00065 0.01666 -0.00541
Si2 -0.00138 0.00064 -0.00401
Si3 -0.02088 0.00088 0.00011
Si4 0.00357 -0.00213 0.00043
Si5 -0.12899 -0.25970 -0.01342
Si6 -0.00401 -0.00117 -0.00149
S1 -0.00092 -0.00168 0.00107
S2 0.00254 0.00367 0.00201
S3 0.00022 0.00150 -0.00128
S4 0.00225 -0.00144 -0.00083
S5 -0.00059 -0.00123 -0.00133
S6 -0.00038 0.00130 0.00020
S7 -0.00039 -0.00931 -0.00188
S8 0.00044 0.00170 0.00223
S9 0.00236 -0.00024 0.00065
S10 0.00826 -0.00865 0.00301
S11 0.02986 0.02467 0.00094
S12 0.00319 -0.00494 0.00193
S13 0.00010 0.00128 -0.00052
S14 -0.01301 -0.00373 -0.01839
S15 0.08554 0.05437 0.05763
S16 -0.00413 0.00039 -0.00142
S17 -0.00118 -0.00019 0.00245
S18 0.01548 0.12822 0.00169
Mn1 -0.00731 0.00614 0.01339
Mn2 0.01103 0.02147 -0.00062
Mn3 -0.00643 0.00378 0.00350
Mn4 0.00436 0.00111 -0.00202

Si5 moved by -0.00461 -0.01427 0.00007
O1 -0.00016 -0.00212 -0.00337
O2 -0.02464 -0.03339 0.04906
Si1 0.00518 -0.01057 0.00481
Si2 -0.00059 0.00175 0.00429
Si3 0.01568 -0.00096 -0.00524
Si4 0.00203 0.00500 -0.00109
Si5 0.12632 0.26814 0.00581
Si6 -0.00025 0.00185 -0.00348
S1 -0.00090 -0.00214 0.00216
S2 0.00204 0.00135 -0.00107
S3 -0.00082 -0.00351 0.00621
S4 -0.00244 0.00144 -0.00053
S5 -0.00003 -0.00022 -0.00179
S6 -0.00130 -0.00028 -0.00092
S7 -0.00467 0.00790 -0.00225
S8 -0.00128 -0.00054 0.00522
S9 0.00153 -0.00072 0.00078
S10 -0.01111 0.00639 -0.00107
S11 -0.02259 -0.02227 0.00173
S12 -0.00364 0.00499 0.00045
S13 -0.00119 -0.00237 -0.00175
S14 0.01637 0.00391 0.01439
S15 -0.08367 -0.05269 -0.05424
S16 -0.00275 -0.00351 -0.00111
S17 0.00115 0.00087 0.00425
S18 -0.01744 -0.13981 -0.00015
Mn1 0.00513 -0.00606 -0.01299
Mn2 -0.00219 -0.01871 -0.00265
Mn3 0.00306 -0.00371 -0.00224
Mn4 0.00319 -0.00001 -0.00325

Si5 moved by 0.00051 0.00317 0.01465
O1 0.00373 -0.00495 -0.00535
O2 -0.07594 -0.01870 0.29820
Si1 -0.00204 0.00806 0.00449
Si2 -0.00350 -0.00093 0.00517
Si3 -0.00306 0.00630 -0.00087
Si4 -0.03100 0.03096 0.06796
Si5 0.01695 -0.08733 -0.49015
Si6 -0.00264 -0.00193 0.00955
S1 0.00187 -0.00188 -0.00372
S2 0.00273 0.00115 -0.00162
S3 -0.00090 0.00066 -0.00294
S4 0.00117 -0.00105 -0.00139
S5 0.00117 -0.00004 -0.00165
S6 -0.00089 0.00049 -0.00085
S7 -0.00011 -0.00549 -0.00531
S8 0.00088 0.00264 -0.00231
S9 -0.00052 0.00017 -0.00035
S10 0.00019 -0.00209 -0.00056
S11 -0.00980 0.01178 0.01472
S12 0.00095 -0.00281 0.00521
S13 -0.00029 -0.00769 -0.01320
S14 0.00288 -0.01488 0.00844
S15 0.08865 0.04739 0.08618
S16 0.00621 -0.01085 -0.00662
S17 -0.00289 -0.00404 0.00811
S18 0.00288 0.02335 0.01743
Mn1 -0.00384 0.00362 0.01981
Mn2 0.00362 0.01697 -0.00592
Mn3 -0.00065 0.00832 -0.00587
Mn4 0.00420 0.00282 0.00339

Si5 moved by -0.00051 -0.00317 -0.01465
O1 -0.00371 -0.00141 0.00901
O2 0.08343 0.02007 -0.32682
Si1 0.00663 -0.00183 -0.00517
Si2 0.00156 0.00335 -0.00496
Si3 -0.00199 -0.00631 -0.00435
Si4 0.03723 -0.02822 -0.06985
Si5 -0.03299 0.07916 0.51871
Si6 -0.00159 0.00258 -0.01463
S1 -0.00369 -0.00195 0.00694
S2 0.00184 0.00389 0.00261
S3 0.00029 -0.00266 0.00788
S4 -0.00138 0.00100 0.00006
S5 -0.00180 -0.00142 -0.00145
S6 -0.00079 0.00055 0.00013
S7 -0.00496 0.00402 0.00121
S8 -0.00172 -0.00148 0.00975
S9 0.00442 -0.00114 0.00176
S10 -0.00287 -0.00026 0.00255
S11 0.01699 -0.00936 -0.01234
S12 -0.00149 0.00293 -0.00284
S13 -0.00083 0.00670 0.01107
S14 0.00021 0.01497 -0.01291
S15 -0.08512 -0.04364 -0.08326
S16 -0.01319 0.00785 0.00417
S17 0.00280 0.00474 -0.00141
S18 -0.00475 -0.02435 -0.01766
Mn1 0.00170 -0.00343 -0.01936
Mn2 0.00513 -0.01428 0.00260
Mn3 -0.00268 -0.00833 0.00725
Mn4 0.00332 -0.00173 -0.00870

Si6 moved by 0.01500 -0.00002 -0.00010
O1 0.00312 -0.00232 -0.00025
O2 -0.00183 0.00099 0.00247
Si1 0.00019 0.00080 0.00054
Si2 -0.01067 -0.01248 0.00019
Si3 -0.00339 0.00058 -0.00032
Si4 0.00144 -0.00370 0.00742
Si5 -0.00161 -0.00190 -0.00017
Si6 -0.32732 -0.02110 0.02188
S1 -0.00257 -0.00189 -0.00020
S2 0.03386 0.02960 -0.00008
S3 0.14354 0.04589 -0.07914
S4 -0.00005 0.00185 -0.00347
S5 0.00072 -0.00661 -0.00082
S6 -0.00306 0.00183 -0.00165
S7 -0.00070 -0.00157 -0.00193
S8 0.12745 -0.04088 0.06569
S9 0.00560 0.00303 0.00256
S10 -0.00067 -0.00031 0.00085
S11 0.00384 0.00140 0.00086
S12 0.00037 0.00016 0.00079
S13 0.02067 0.00271 -0.01569
S14 0.00074 -0.00093 -0.00269
S15 0.00197 0.00092 0.00171
S16 -0.00103 -0.00078 -0.00287
S17 -0.00040 0.00018 0.00294
S18 -0.00065 -0.00009 0.00102
Mn1 -0.02660 -0.00028 0.00170
Mn2 0.00487 0.00188 -0.00180
Mn3 -0.00280 0.00109 0.00276
Mn4 0.03498 0.00194 -0.00231

Si6 moved by -0.01500 0.00002 0.00010
O1 -0.00303 -0.00405 0.00386
O2 -0.00110 -0.00238 -0.00106
Si1 0.00437 0.00543 -0.00120
Si2 0.00843 0.01481 -0.00001
Si3 -0.00163 -0.00048 -0.00485
Si4 0.00405 0.00631 -0.00835
Si5 0.00314 0.00052 0.00036
Si6 0.32225 0.01322 -0.01539
S1 0.00072 -0.00191 0.00344
S2 -0.02888 -0.02363 0.00097
S3 -0.13697 -0.04398 0.07830
S4 -0.00014 -0.00193 0.00214
S5 -0.00130 0.00514 -0.00226
S6 0.00142 -0.00072 0.00092
S7 -0.00436 0.00010 -0.00217
S8 -0.13505 0.04581 -0.06317
S9 -0.00171 -0.00408 -0.00114
S10 -0.00203 -0.00203 0.00111
S11 0.00214 0.00134 0.00188
S12 -0.00092 -0.00005 0.00159
S13 -0.02142 -0.00388 0.01270
S14 0.00222 0.00103 -0.00173
S15 -0.00382 -0.00042 -0.00191
S16 -0.00589 -0.00228 0.00036
S17 0.00035 0.00048 0.00381
S18 -0.00110 -0.00181 -0.00095
Mn1 0.02440 0.00040 -0.00135
Mn2 0.00386 0.00075 -0.00153
Mn3 -0.00060 -0.00104 -0.00139
Mn4 -0.02743 -0.00069 -0.00297

Si6 moved by 0.00461 0.01427 -0.00007
O1 0.01341 -0.00987 -0.01234
O2 -0.00082 0.00106 0.00398
Si1 0.00002 0.00348 0.01002
Si2 -0.05000 0.01852 -0.00423
Si3 -0.00260 0.00218 -0.00170
Si4 0.00377 0.01090 0.00872
Si5 -0.00072 -0.00231 -0.00190
Si6 -0.12009 -0.27661 0.05732
S1 -0.00374 -0.00323 0.00180
S2 0.04750 0.16027 0.00045
S3 0.09004 0.05148 -0.05884
S4 -0.00019 -0.00021 -0.00263
S5 0.00318 -0.01249 0.00022
S6 0.00678 0.00729 0.00290
S7 -0.00134 -0.00340 -0.00316
S8 -0.00433 0.02600 -0.00858
S9 0.00762 0.00107 0.00363
S10 -0.00042 0.00022 -0.00028
S11 0.00352 0.00058 0.00158
S12 -0.00019 -0.00050 0.00141
S13 0.00485 0.01909 0.00641
S14 0.00031 -0.00212 0.00073
S15 -0.00002 0.00038 0.00228
S16 -0.00465 -0.00248 -0.00189
S17 -0.00021 0.00038 0.00300
S18 -0.00128 0.00109 -0.00131
Mn1 -0.00868 0.01297 -0.01295
Mn2 0.00442 0.00262 -0.00127
Mn3 0.00177 -0.00522 -0.00166
Mn4 0.01210 -0.00114 0.00829

Si6 moved by -0.00461 -0.01427 0.00007
O1 -0.01350 0.00359 0.01609
O2 -0.00212 -0.00246 -0.00262
Si1 0.00456 0.00272 -0.01079
Si2 0.04836 -0.01634 0.00451
Si3 -0.00241 -0.00210 -0.00346
Si4 0.00185 -0.00842 -0.00948
Si5 0.00227 0.00098 0.00212
Si6 0.11224 0.29089 -0.06049
S1 0.00189 -0.00050 0.00144
S2 -0.04398 -0.16824 0.00100
S3 -0.08697 -0.05310 0.06117
S4 -0.00001 0.00016 0.00129
S5 -0.00385 0.01104 -0.00333
S6 -0.00852 -0.00629 -0.00369
S7 -0.00372 0.00196 -0.00091
S8 0.00432 -0.02551 0.01660
S9 -0.00373 -0.00210 -0.00221
S10 -0.00228 -0.00256 0.00227
S11 0.00245 0.00218 0.00115
S12 -0.00035 0.00061 0.00097
S13 -0.00585 -0.02032 -0.00894
S14 0.00266 0.00224 -0.00514
S15 -0.00183 0.00013 -0.00254
S16 -0.00224 -0.00054 -0.00060
S17 0.00015 0.00029 0.00373
S18 -0.00049 -0.00300 0.00137
Mn1 0.00643 -0.01290 0.01317
Mn2 0.00430 -0.00001 -0.00207
Mn3 -0.00515 0.00532 0.00298
Mn4 -0.00446 0.00228 -0.01359

Si6 moved by 0.00051 0.00317 0.01465
O1 0.00049 -0.00450 0.00137
O2 -0.00194 -0.01179 -0.01253
Si1 0.00333 0.00344 0.00092
Si2 -0.01051 0.00349 0.00005
Si3 -0.00132 0.00122 0.00172
Si4 0.02937 0.04103 0.00301
Si5 0.00048 0.00010 0.01155
Si6 0.00016 -0.01081 -0.25940
S1 -0.00553 -0.00477 0.00772
S2 0.00994 0.03438 0.01141
S3 -0.05727 -0.02343 0.06603
S4 -0.00136 -0.00055 -0.00378
S5 0.00171 -0.00247 -0.00054
S6 -0.00142 0.00266 0.00504
S7 -0.00249 0.00045 -0.00343
S8 0.05430 -0.02210 0.06370
S9 0.00422 -0.00259 0.00094
S10 -0.00228 -0.00140 0.00062
S11 0.00288 0.00068 0.00029
S12 -0.00068 0.00071 -0.00045
S13 -0.02348 0.01463 0.11730
S14 0.00292 0.00182 0.00028
S15 -0.00107 -0.00078 -0.00405
S16 -0.01414 -0.00441 0.00014
S17 -0.00035 0.00244 -0.00034
S18 -0.00181 -0.00014 -0.00259
Mn1 -0.00159 -0.01116 0.01198
Mn2 0.00378 0.00115 0.00132
Mn3 0.00988 -0.01084 0.00721
Mn4 0.00380 0.00355 -0.02549

Si6 moved by -0.00051 -0.00317 -0.01465
O1 -0.00042 -0.00189 0.00220
O2 -0.00098 0.01039 0.01385
Si1 0.00124 0.00276 -0.00153
Si2 0.00838 -0.00101 0.00014
Si3 -0.00368 -0.00111 -0.00685
Si4 -0.02363 -0.03817 -0.00368
Si5 0.00107 -0.00144 -0.01131
Si6 -0.00381 0.00608 0.24359
S1 0.00366 0.00094 -0.00445
S2 -0.00520 -0.02847 -0.01006
S3 0.05804 0.02232 -0.06095
S4 0.00115 0.00049 0.00240
S5 -0.00231 0.00097 -0.00252
S6 -0.00024 -0.00159 -0.00573
S7 -0.00257 -0.00189 -0.00069
S8 -0.05658 0.02425 -0.05627
S9 -0.00032 0.00154 0.00046
S10 -0.00044 -0.00091 0.00134
S11 0.00309 0.00205 0.00243
S12 0.00013 -0.00059 0.00283
S13 0.02175 -0.01315 -0.10943
S14 0.00005 -0.00176 -0.00473
S15 -0.00079 0.00126 0.00378
S16 0.00715 0.00134 -0.00266
S17 0.00029 -0.00175 0.00705
S18 0.00006 -0.00176 0.00265
Mn1 -0.00059 0.01131 -0.01158
Mn2 0.00494 0.00147 -0.00464
Mn3 -0.01315 0.01081 -0.00582
Mn4 0.00374 -0.00250 0.02014

S1 moved by 0.01500 -0.00002 -0.00010
O1 -0.00032 -0.00270 -0.00236
O2 0.00124 0.00342 -0.01759
Si1 0.00148 0.00353 0.00152
Si2 0.00166 -0.00887 0.00720
Si3 -0.00250 0.00038 -0.00288
Si4 0.02385 -0.01236 0.01194
Si5 -0.00105 -0.00007 0.00296
Si6 -0.00379 -0.00210 -0.00663
S1 -0.18633 0.03919 0.05761
S2 0.00197 0.00636 -0.00022
S3 -0.00130 0.00001 0.00397
S4 0.00007 -0.00008 -0.00091
S5 0.03500 0.01382 0.00640
S6 -0.00050 0.00247 -0.00005
S7 -0.00224 -0.00144 -0.00150
S8 0.00150 0.00049 0.00413
S9 0.12367 -0.04018 -0.05882
S10 -0.00136 -0.00102 0.00067
S11 0.00345 0.00100 0.00125
S12 -0.00008 -0.00024 0.00157
S13 -0.00127 0.00755 -0.00431
S14 0.00172 0.00016 -0.00236
S15 -0.00091 -0.00013 -0.00071
S16 -0.00133 -0.00814 0.00057
S17 -0.00033 0.00067 0.00382
S18 -0.00087 -0.00050 -0.00044
Mn1 -0.00189 -0.00046 -0.00108
Mn2 0.00443 0.00149 -0.00180
Mn3 0.00064 0.00008 0.00041
Mn4 0.00540 -0.00234 -0.00235

S1 moved by -0.01500 0.00002 0.00010
O1 0.00034 -0.00369 0.00600
O2 -0.00407 -0.00490 0.01905
Si1 0.00313 0.00268 -0.00218
Si2 -0.00355 0.01135 -0.00700
Si3 -0.00250 -0.00028 -0.00228
Si4 -0.01843 0.01561 -0.01354
Si5 0.00262 -0.00126 -0.00267
Si6 -0.00047 0.00279 0.00167
S1 0.17398 -0.04117 -0.04922
S2 0.00261 -0.00134 0.00120
S3 0.00075 -0.00195 0.00103
S4 -0.00029 0.00002 -0.00044
S5 -0.03480 -0.01530 -0.00957
S6 -0.00120 -0.00138 -0.00066
S7 -0.00282 -0.00001 -0.00260
S8 -0.00237 0.00064 0.00331
S9 -0.11020 0.03699 0.05557
S10 -0.00136 -0.00131 0.00131
S11 0.00252 0.00174 0.00148
S12 -0.00048 0.00035 0.00082
S13 0.00019 -0.00873 0.00210
S14 0.00127 -0.00006 -0.00210
S15 -0.00095 0.00062 0.00044
S16 -0.00551 0.00502 -0.00304
S17 0.00027 -0.00001 0.00290
S18 -0.00089 -0.00140 0.00051
Mn1 -0.00029 0.00056 0.00148
Mn2 0.00428 0.00113 -0.00153
Mn3 -0.00396 -0.00006 0.00091
Mn4 0.00218 0.00334 -0.00296

S1 moved by 0.00461 0.01427 -0.00007
O1 0.00027 -0.00122 -0.00077
O2 -0.00133 -0.00221 -0.00028
Si1 0.00247 0.00232 0.00165
Si2 0.00163 -0.00970 0.00230
Si3 -0.00271 0.00058 -0.00172
Si4 -0.00053 0.09198 -0.07083
Si5 0.00050 -0.00035 0.00099
Si6 -0.00263 -0.00179 -0.00627
S1 -0.01783 -0.13078 0.08869
S2 0.00328 0.00854 -0.00079
S3 -0.00190 0.00352 0.00626
S4 -0.00015 -0.00037 -0.00163
S5 0.01655 0.00379 -0.00174
S6 -0.00014 0.00422 0.00047
S7 -0.00274 -0.00060 -0.00394
S8 -0.00140 0.00104 0.00503
S9 0.00432 0.01741 -0.00702
S10 -0.00166 -0.00065 0.00064
S11 0.00317 0.00107 0.00133
S12 -0.00011 0.00037 0.00039
S13 0.00246 0.00847 -0.00599
S14 0.00167 -0.00021 -0.00221
S15 -0.00098 0.00007 -0.00024
S16 -0.00639 0.00221 -0.00506
S17 -0.00006 0.00087 0.00305
S18 -0.00088 -0.00067 -0.00007
Mn1 -0.00100 0.00205 0.00043
Mn2 0.00442 0.00168 -0.00106
Mn3 -0.00093 -0.00215 0.00113
Mn4 0.00263 0.00049 -0.00275

S1 moved by -0.00461 -0.01427 0.00007
O1 -0.00024 -0.00513 0.00443
O2 -0.00161 0.00066 0.00184
Si1 0.00212 0.00389 -0.00231
Si2 -0.00358 0.01211 -0.00214
Si3 -0.00230 -0.00049 -0.00344
Si4 0.00638 -0.09178 0.07415
Si5 0.00107 -0.00099 -0.00076
Si6 -0.00161 0.00246 0.00129
S1 0.01603 0.12935 -0.09010
S2 0.00138 -0.00335 0.00170
S3 0.00135 -0.00561 -0.00140
S4 -0.00006 0.00031 0.00028
S5 -0.01716 -0.00552 -0.00155
S6 -0.00153 -0.00322 -0.00119
S7 -0.00233 -0.00087 -0.00017
S8 0.00053 0.00013 0.00243
S9 -0.00066 -0.01774 0.00886
S10 -0.00106 -0.00169 0.00133
S11 0.00279 0.00168 0.00140
S12 -0.00045 -0.00025 0.00198
S13 -0.00373 -0.00978 0.00386
S14 0.00132 0.00030 -0.00226
S15 -0.00089 0.00044 -0.00002
S16 -0.00046 -0.00525 0.00262
S17 0.00001 -0.00020 0.00368
S18 -0.00088 -0.00123 0.00015
Mn1 -0.00119 -0.00197 -0.00012
Mn2 0.00430 0.00093 -0.00227
Mn3 -0.00242 0.00218 0.00022
Mn4 0.00490 0.00061 -0.00250

S1 moved by 0.00051 0.00317 0.01465
O1 -0.00080 -0.00321 0.00292
O2 -0.01388 -0.00705 0.02362
Si1 0.00241 0.00345 -0.00099
Si2 -0.00031 0.00295 -0.00109
Si3 -0.00253 -0.00098 -0.00371
Si4 0.01403 -0.04618 0.05835
Si5 0.00114 -0.00131 -0.00493
Si6 -0.00390 0.00072 0.00278
S1 0.05249 0.04400 -0.12602
S2 0.00223 0.00158 -0.00081
S3 -0.00125 0.00565 0.00413
S4 -0.00004 0.00025 0.00034
S5 -0.00007 -0.01185 -0.01430
S6 -0.00169 -0.00141 -0.00131
S7 -0.00258 -0.00182 0.00114
S8 -0.00129 0.00104 0.00279
S9 -0.04946 0.02509 0.05205
S10 -0.00102 -0.00136 0.00116
S11 0.00230 0.00213 0.00182
S12 -0.00021 -0.00045 0.00178
S13 -0.00030 -0.00187 -0.00343
S14 0.00116 -0.00037 -0.00244
S15 -0.00076 0.00078 0.00097
S16 -0.00106 -0.01325 0.00219
S17 0.00017 0.00010 0.00348
S18 -0.00081 -0.00121 0.00104
Mn1 -0.00152 0.00031 -0.00205
Mn2 0.00429 0.00089 -0.00223
Mn3 -0.00051 0.00279 0.00116
Mn4 0.00378 0.00061 0.00157

S1 moved by -0.00051 -0.00317 -0.01465
O1 0.00086 -0.00316 0.00068
O2 0.01066 0.00542 -0.02185
Si1 0.00214 0.00279 0.00035
Si2 -0.00165 -0.00049 0.00131
Si3 -0.00248 0.00108 -0.00145
Si4 -0.00869 0.04628 -0.05800
Si5 0.00038 0.00000 0.00527
Si6 -0.00030 -0.00007 -0.00779
S1 -0.05503 -0.04468 0.12803
S2 0.00234 0.00342 0.00181
S3 0.00067 -0.00784 0.00078
S4 -0.00016 -0.00031 -0.00169
S5 -0.00080 0.01047 0.01111
S6 0.00002 0.00246 0.00059
S7 -0.00249 0.00041 -0.00535
S8 0.00045 0.00013 0.00466
S9 0.05484 -0.02630 -0.05087
S10 -0.00169 -0.00098 0.00081
S11 0.00367 0.00062 0.00091
S12 -0.00033 0.00056 0.00060
S13 -0.00080 0.00076 0.00119
S14 0.00183 0.00048 -0.00203
S15 -0.00111 -0.00028 -0.00126
S16 -0.00584 0.01013 -0.00468
S17 -0.00023 0.00058 0.00325
S18 -0.00094 -0.00069 -0.00099
Mn1 -0.00066 -0.00027 0.00239
Mn2 0.00443 0.00172 -0.00111
Mn3 -0.00282 -0.00276 0.00015
Mn4 0.00375 0.00053 -0.00687

S2 moved by 0.01500 -0.00002 -0.00010
O1 0.01567 -0.01503 -0.01369
O2 -0.00164 -0.00232 -0.00050
Si1 0.00063 0.00454 0.00906
Si2 0.16150 -0.03257 0.00872
Si3 -0.00165 0.00021 -0.00317
Si4 0.00611 0.00455 -0.00128
Si5 0.00047 -0.00032 0.00056
Si6 0.02894 0.03776 -0.00406
S1 -0.00124 -0.00081 0.00136
S2 -0.22761 0.02445 -0.00666
S3 -0.00124 0.00886 -0.00047
S4 -0.00002 -0.00087 -0.00030
S5 0.00230 -0.00479 -0.00028
S6 0.01558 0.00361 0.00619
S7 -0.00087 -0.00049 -0.00225
S8 0.00397 -0.01795 0.00897
S9 0.00235 -0.00166 0.00062
S10 -0.00213 -0.00075 0.00052
S11 0.00307 0.00098 0.00142
S12 -0.00051 -0.00045 0.00219
S13 -0.00676 -0.00385 -0.00204
S14 0.00225 -0.00006 -0.00337
S15 -0.00120 -0.00001 -0.00009
S16 -0.00489 -0.00081 -0.00085
S17 -0.00032 0.00029 0.00371
S18 -0.00091 -0.00092 0.00031
Mn1 0.00314 0.00115 -0.00082
Mn2 0.00422 0.00148 -0.00172
Mn3 0.00093 -0.00142 -0.00170
Mn4 -0.00011 -0.00278 -0.00037

S2 moved by -0.01500 0.00002 0.00010
O1 -0.01521 0.00834 0.01697
O2 -0.00132 0.00078 0.00176
Si1 0.00394 0.00166 -0.00962
Si2 -0.15282 0.03080 -0.00761
Si3 -0.00335 -0.00009 -0.00198
Si4 -0.00026 -0.00176 0.00034
Si5 0.00106 -0.00100 -0.00025
Si6 -0.03381 -0.03766 -0.00087
S1 -0.00060 -0.00301 0.00190
S2 0.22138 -0.01405 0.00693
S3 0.00057 -0.01086 0.00539
S4 -0.00019 0.00080 -0.00107
S5 -0.00296 0.00316 -0.00285
S6 -0.01694 -0.00248 -0.00669
S7 -0.00418 -0.00099 -0.00189
S8 -0.00477 0.01921 -0.00160
S9 0.00159 0.00065 0.00088
S10 -0.00060 -0.00158 0.00145
S11 0.00291 0.00175 0.00130
S12 -0.00004 0.00056 0.00019
S13 0.00556 0.00258 -0.00031
S14 0.00075 0.00016 -0.00109
S15 -0.00066 0.00050 -0.00019
S16 -0.00208 -0.00223 -0.00163
S17 0.00026 0.00038 0.00302
S18 -0.00085 -0.00098 -0.00022
Mn1 -0.00533 -0.00104 0.00117
Mn2 0.00450 0.00115 -0.00160
Mn3 -0.00421 0.00141 0.00303
Mn4 0.00767 0.00385 -0.00488

S2 moved by 0.00461 0.01427 -0.00007
O1 -0.01359 -0.00231 0.01272
O2 -0.00120 0.00233 0.00314
Si1 0.00331 0.00191 -0.00708
Si2 0.03108 0.01846 0.00492
Si3 -0.00196 -0.00035 -0.00279
Si4 -0.00352 -0.00516 0.00253
Si5 0.00211 0.00014 -0.00128
Si6 0.03350 0.17434 -0.00725
S1 0.00261 0.00312 -0.00047
S2 -0.04873 -0.24543 -0.00054
S3 0.00594 0.01438 -0.00167
S4 0.00006 0.00060 -0.00029
S5 -0.01087 0.01879 -0.00635
S6 0.00477 -0.00255 0.00164
S7 -0.00271 0.00149 -0.00013
S8 -0.00470 0.00578 0.00330
S9 -0.00428 -0.00010 -0.00467
S10 -0.00145 -0.00176 0.00183
S11 0.00258 0.00171 0.00138
S12 -0.00042 0.00004 0.00150
S13 0.00498 0.01658 0.00732
S14 0.00158 0.00140 -0.00325
S15 -0.00115 0.00035 -0.00036
S16 -0.00207 -0.00008 -0.00176
S17 -0.00030 0.00032 0.00341
S18 -0.00079 -0.00190 0.00020
Mn1 0.00094 -0.00284 0.00208
Mn2 0.00419 0.00074 -0.00207
Mn3 -0.00214 0.00137 -0.00075
Mn4 0.00223 -0.00137 -0.00526

S2 moved by -0.00461 -0.01427 0.00007
O1 0.01344 -0.00386 -0.00889
O2 -0.00174 -0.00376 -0.00177
Si1 0.00131 0.00429 0.00626
Si2 -0.03374 -0.01609 -0.00473
Si3 -0.00305 0.00044 -0.00237
Si4 0.00913 0.00776 -0.00345
Si5 -0.00054 -0.00146 0.00153
Si6 -0.03679 -0.16096 0.00172
S1 -0.00451 -0.00709 0.00380
S2 0.05317 0.23728 0.00171
S3 -0.00630 -0.01601 0.00650
S4 -0.00027 -0.00065 -0.00105
S5 0.01031 -0.02032 0.00329
S6 -0.00651 0.00347 -0.00239
S7 -0.00240 -0.00293 -0.00398
S8 0.00373 -0.00444 0.00411
S9 0.00820 -0.00111 0.00617
S10 -0.00127 -0.00058 0.00015
S11 0.00338 0.00103 0.00136
S12 -0.00013 0.00008 0.00087
S13 -0.00602 -0.01727 -0.00927
S14 0.00140 -0.00129 -0.00121
S15 -0.00071 0.00015 0.00008
S16 -0.00485 -0.00296 -0.00072
S17 0.00025 0.00035 0.00332
S18 -0.00097 -0.00001 -0.00012
Mn1 -0.00310 0.00287 -0.00169
Mn2 0.00452 0.00187 -0.00126
Mn3 -0.00121 -0.00131 0.00211
Mn4 0.00531 0.00250 -0.00007

S2 moved by 0.00051 0.00317 0.01465
O1 -0.01678 0.00581 0.01075
O2 -0.00148 0.00192 0.00529
Si1 0.00336 0.00139 -0.00593
Si2 0.00995 0.00395 0.01469
Si3 -0.00275 0.00034 -0.00375
Si4 -0.00332 -0.00282 0.00033
Si5 0.00149 0.00092 -0.00263
Si6 0.00396 0.03577 0.00711
S1 -0.00080 -0.00185 0.00010
S2 -0.00746 -0.05064 -0.03403
S3 -0.00314 -0.00629 0.00075
S4 0.00024 0.00037 0.00036
S5 0.00144 -0.00234 -0.00361
S6 0.00706 0.00099 -0.00057
S7 -0.00285 0.00093 0.00003
S8 0.00176 -0.00260 0.00214
S9 0.00155 -0.00078 0.00001
S10 -0.00246 -0.00122 0.00171
S11 0.00295 0.00131 0.00162
S12 -0.00007 -0.00015 0.00165
S13 0.00584 0.01689 0.00510
S14 0.00145 0.00051 -0.00174
S15 -0.00091 0.00031 0.00043
S16 -0.00255 -0.00088 -0.00130
S17 0.00009 -0.00016 0.00427
S18 -0.00044 -0.00228 0.00248
Mn1 -0.00131 -0.00009 -0.00013
Mn2 0.00441 0.00106 -0.00266
Mn3 -0.00304 0.00037 -0.00205
Mn4 0.00380 -0.00074 -0.00045

S2 moved by -0.00051 -0.00317 -0.01465
O1 0.01700 -0.01226 -0.00716
O2 -0.00146 -0.00338 -0.00396
Si1 0.00121 0.00484 0.00525
Si2 -0.01313 -0.00138 -0.01469
Si3 -0.00227 -0.00024 -0.00142
Si4 0.00901 0.00554 -0.00127
Si5 0.00006 -0.00229 0.00290
Si6 -0.00858 -0.03580 -0.01257
S1 -0.00100 -0.00192 0.00314
S2 0.01342 0.05594 0.03582
S3 0.00254 0.00419 0.00424
S4 -0.00045 -0.00042 -0.00172
S5 -0.00215 0.00090 0.00049
S6 -0.00870 0.00005 -0.00019
S7 -0.00223 -0.00242 -0.00416
S8 -0.00261 0.00384 0.00526
S9 0.00233 -0.00020 0.00145
S10 -0.00021 -0.00113 0.00026
S11 0.00302 0.00144 0.00111
S12 -0.00047 0.00026 0.00074
S13 -0.00690 -0.01764 -0.00719
S14 0.00154 -0.00041 -0.00280
S15 -0.00095 0.00019 -0.00070
S16 -0.00440 -0.00216 -0.00120
S17 -0.00015 0.00083 0.00247
S18 -0.00134 0.00041 -0.00249
Mn1 -0.00091 0.00016 0.00050
Mn2 0.00431 0.00155 -0.00068
Mn3 -0.00031 -0.00034 0.00339
Mn4 0.00375 0.00184 -0.00484

S3 moved by 0.01500 -0.00002 -0.00010
O1 -0.00046 -0.00368 0.00046
O2 -0.00219 -0.00146 0.00114
Si1 0.00143 0.00442 0.00041
Si2 0.00644 0.00021 0.00376
Si3 -0.00181 0.00021 -0.00324
Si4 0.00760 0.00379 -0.00109
Si5 0.00018 0.00007 -0.00059
Si6 0.13455 0.04612 -0.07422
S1 -0.00198 -0.00333 0.00093
S2 0.00140 0.00923 -0.00382
S3 -0.23456 -0.04864 0.04088
S4 0.00008 -0.00053 -0.00003
S5 -0.00041 0.00505 -0.00193
S6 0.00003 -0.00409 0.00362
S7 -0.00257 -0.00146 -0.00155
S8 0.04314 0.00344 -0.00477
S9 0.00583 0.00233 0.00253
S10 -0.00157 -0.00194 0.00021
S11 0.00285 0.00111 0.00163
S12 -0.00019 -0.00022 0.00177
S13 -0.00046 -0.00049 -0.00809
S14 0.00311 0.00066 -0.00065
S15 -0.00190 -0.00050 0.00292
S16 -0.00485 -0.00142 0.00002
S17 -0.00038 0.00028 0.00373
S18 -0.00111 -0.00035 0.00051
Mn1 0.01759 -0.01014 0.00725
Mn2 0.00425 0.00142 -0.00204
Mn3 0.00053 -0.00048 -0.00041
Mn4 0.02548 0.00038 0.03065

S3 moved by -0.01500 0.00002 0.00010
O1 0.00050 -0.00269 0.00312
O2 -0.00076 -0.00001 0.00020
Si1 0.00311 0.00180 -0.00105
Si2 -0.00836 0.00217 -0.00345
Si3 -0.00320 -0.00010 -0.00192
Si4 -0.00184 -0.00111 0.00018
Si5 0.00132 -0.00142 0.00084
Si6 -0.14602 -0.04937 0.07503
S1 0.00010 -0.00053 0.00226
S2 0.00323 -0.00420 0.00480
S3 0.24109 0.04993 -0.04317
S4 -0.00027 0.00046 -0.00131
S5 -0.00018 -0.00643 -0.00116
S6 -0.00173 0.00508 -0.00429
S7 -0.00247 -0.00004 -0.00254
S8 -0.04480 -0.00228 0.01234
S9 -0.00191 -0.00329 -0.00109
S10 -0.00113 -0.00041 0.00175
S11 0.00313 0.00163 0.00110
S12 -0.00035 0.00033 0.00062
S13 -0.00057 -0.00055 0.00589
S14 -0.00011 -0.00059 -0.00381
S15 0.00010 0.00100 -0.00308
S16 -0.00211 -0.00160 -0.00250
S17 0.00032 0.00038 0.00302
S18 -0.00065 -0.00154 -0.00042
Mn1 -0.02055 0.01097 -0.00751
Mn2 0.00447 0.00120 -0.00130
Mn3 -0.00384 0.00050 0.00172
Mn4 -0.01651 0.00070 -0.03429

S3 moved by 0.00461 0.01427 -0.00007
O1 -0.00231 -0.00072 0.00443
O2 -0.00209 -0.00253 -0.00063
Si1 0.00482 0.00207 -0.00252
Si2 0.00638 -0.00730 0.00281
Si3 -0.00242 -0.00050 -0.00213
Si4 0.00533 0.00627 -0.00188
Si5 0.00225 0.00155 0.00106
Si6 0.08189 0.05328 -0.05637
S1 -0.00029 0.00199 0.00711
S2 0.01123 0.01656 -0.00879
S3 -0.11809 -0.08957 0.05940
S4 -0.00066 0.00015 -0.00075
S5 -0.00045 0.00553 -0.00194
S6 -0.00377 0.00549 -0.00522
S7 -0.00437 0.00220 -0.00320
S8 0.00975 -0.00421 0.00216
S9 0.00597 0.00396 0.00448
S10 -0.00171 -0.00071 0.00174
S11 0.00258 0.00132 0.00129
S12 -0.00050 0.00051 0.00051
S13 0.00009 -0.00354 -0.00461
S14 0.00278 0.00084 -0.00075
S15 -0.00294 -0.00084 -0.00304
S16 -0.00389 -0.00223 -0.00097
S17 0.00007 0.00071 0.00287
S18 -0.00101 -0.00038 0.00098
Mn1 -0.00427 0.00782 -0.00365
Mn2 0.00414 0.00078 -0.00067
Mn3 -0.00114 0.00011 0.00242
Mn4 0.01264 0.00139 0.00583

S3 moved by -0.00461 -0.01427 0.00007
O1 0.00236 -0.00566 -0.00084
O2 -0.00086 0.00103 0.00195
Si1 -0.00024 0.00414 0.00188
Si2 -0.00841 0.00967 -0.00252
Si3 -0.00259 0.00061 -0.00304
Si4 0.00039 -0.00348 0.00094
Si5 -0.00071 -0.00287 -0.00079
Si6 -0.08986 -0.05304 0.05399
S1 -0.00159 -0.00570 -0.00371
S2 -0.00692 -0.01187 0.00997
S3 0.12161 0.08810 -0.05733
S4 0.00046 -0.00021 -0.00059
S5 -0.00012 -0.00685 -0.00115
S6 0.00217 -0.00443 0.00455
S7 -0.00070 -0.00363 -0.00092
S8 -0.01060 0.00545 0.00532
S9 -0.00197 -0.00487 -0.00292
S10 -0.00100 -0.00162 0.00022
S11 0.00339 0.00141 0.00144
S12 -0.00005 -0.00040 0.00188
S13 -0.00113 0.00254 0.00232
S14 0.00017 -0.00078 -0.00378
S15 0.00107 0.00131 0.00281
S16 -0.00306 -0.00081 -0.00154
S17 -0.00012 -0.00003 0.00387
S18 -0.00076 -0.00153 -0.00093
Mn1 0.00188 -0.00775 0.00387
Mn2 0.00458 0.00185 -0.00266
Mn3 -0.00219 -0.00011 -0.00109
Mn4 -0.00521 -0.00045 -0.01119

S3 moved by 0.00051 0.00317 0.01465
O1 0.00105 -0.00368 -0.00137
O2 -0.00214 0.00183 0.00679
Si1 0.00043 0.00307 0.00163
Si2 -0.00020 0.00187 0.00418
Si3 -0.00253 0.00035 -0.00399
Si4 0.00185 -0.00483 -0.00512
Si5 -0.00228 -0.00298 -0.00434
Si6 -0.06508 -0.02661 0.06190
S1 0.00071 0.00252 0.00374
S2 0.00147 0.00217 -0.00241
S3 0.02148 0.02780 -0.12394
S4 0.00055 -0.00007 0.00006
S5 -0.00081 0.00014 -0.00342
S6 0.00102 -0.00411 0.00161
S7 -0.00154 -0.00240 -0.00149
S8 0.00689 0.00051 -0.00546
S9 0.00441 0.00664 0.00493
S10 -0.00028 -0.00024 0.00150
S11 0.00377 0.00138 0.00169
S12 0.00010 -0.00059 0.00229
S13 -0.00888 -0.00154 0.00970
S14 0.00168 0.00047 0.00087
S15 0.00292 0.00003 0.01149
S16 -0.00243 -0.00108 0.00033
S17 -0.00030 -0.00034 0.00468
S18 -0.00024 0.00006 0.00175
Mn1 0.00082 -0.00322 0.00329
Mn2 0.00456 0.00243 -0.00304
Mn3 -0.00248 0.00222 -0.00228
Mn4 0.03550 -0.00179 0.03441

S3 moved by -0.00051 -0.00317 -0.01465
O1 -0.00102 -0.00268 0.00501
O2 -0.00080 -0.00332 -0.00551
Si1 0.00414 0.00315 -0.00231
Si2 -0.00175 0.00055 -0.00397
Si3 -0.00248 -0.00024 -0.00118
Si4 0.00383 0.00748 0.00422
Si5 0.00385 0.00163 0.00460
Si6 0.05940 0.02627 -0.06694
S1 -0.00254 -0.00623 -0.00045
S2 0.00313 0.00287 0.00333
S3 -0.02211 -0.02882 0.12811
S4 -0.00075 0.00001 -0.00141
S5 0.00018 -0.00163 0.00031
S6 -0.00267 0.00509 -0.00234
S7 -0.00352 0.00094 -0.00260
S8 -0.00759 0.00068 0.01294
S9 -0.00050 -0.00749 -0.00351
S10 -0.00244 -0.00214 0.00043
S11 0.00220 0.00136 0.00104
S12 -0.00065 0.00070 0.00009
S13 0.00758 0.00047 -0.01165
S14 0.00127 -0.00042 -0.00542
S15 -0.00483 0.00053 -0.01202
S16 -0.00449 -0.00194 -0.00281
S17 0.00024 0.00101 0.00205
S18 -0.00154 -0.00199 -0.00172
Mn1 -0.00312 0.00344 -0.00297
Mn2 0.00416 0.00019 -0.00030
Mn3 -0.00086 -0.00219 0.00362
Mn4 -0.02632 0.00271 -0.03869

S4 moved by 0.01500 -0.00002 -0.00010
O1 -0.00261 -0.00414 0.00067
O2 -0.00341 -0.00050 0.00166
Si1 0.06671 0.06967 0.01361
Si2 -0.00110 0.00200 -0.00020
Si3 0.02004 0.00111 -0.02826
Si4 0.00325 0.00137 -0.00131
Si5 0.00811 -0.00057 0.00116
Si6 -0.00207 0.00022 -0.00375
S1 -0.00074 -0.00201 0.00170
S2 0.00238 0.00266 0.00080
S3 -0.00012 -0.00164 0.00327
S4 -0.10955 -0.08046 -0.00397
S5 -0.00021 -0.00067 -0.00136
S6 -0.00144 0.00030 -0.00037
S7 0.02044 0.00873 0.00190
S8 -0.00161 -0.00143 0.00624
S9 0.00160 -0.00075 0.00025
S10 0.00050 0.00058 0.00078
S11 -0.00419 0.00777 0.00640
S12 -0.00004 0.00167 -0.00788
S13 -0.00043 -0.00068 -0.00035
S14 0.00060 -0.00302 -0.00113
S15 -0.00011 -0.00155 -0.00220
S16 -0.00356 -0.00161 -0.00084
S17 0.00197 -0.00229 0.01733
S18 -0.00189 -0.00067 -0.00094
Mn1 0.00411 0.00215 -0.00094
Mn2 -0.00216 0.00219 0.00126
Mn3 0.00167 0.00134 -0.00029
Mn4 0.00386 0.00022 -0.00325

S4 moved by -0.01500 0.00002 0.00010
O1 0.00264 -0.00216 0.00291
O2 0.00047 -0.00099 -0.00036
Si1 -0.06120 -0.06058 -0.01311
Si2 -0.00088 0.00041 0.00042
Si3 -0.02575 -0.00103 0.02371
Si4 0.00245 0.00134 0.00037
Si5 -0.00653 -0.00078 -0.00091
Si6 -0.00218 0.00044 -0.00127
S1 -0.00110 -0.00181 0.00156
S2 0.00220 0.00237 0.00018
S3 -0.00047 -0.00036 0.00169
S4 0.10810 0.07744 0.00063
S5 -0.00042 -0.00079 -0.00176
S6 -0.00024 0.00073 -0.00035
S7 -0.02509 -0.00994 -0.00583
S8 0.00075 0.00261 0.00120
S9 0.00230 -0.00021 0.00119
S10 -0.00330 -0.00304 0.00119
S11 0.01030 -0.00493 -0.00356
S12 -0.00056 -0.00154 0.01023
S13 -0.00065 -0.00035 -0.00188
S14 0.00235 0.00318 -0.00333
S15 -0.00175 0.00200 0.00189
S16 -0.00338 -0.00142 -0.00164
S17 -0.00200 0.00301 -0.01077
S18 0.00013 -0.00123 0.00103
Mn1 -0.00585 -0.00233 0.00151
Mn2 0.01101 0.00043 -0.00451
Mn3 -0.00503 -0.00132 0.00161
Mn4 0.00368 0.00088 -0.00205

S4 moved by 0.00461 0.01427 -0.00007
O1 0.00025 0.00273 0.01524
O2 -0.00427 0.00020 0.00266
Si1 0.08078 0.11175 0.01706
Si2 0.00149 0.00058 -0.00504
Si3 0.00914 0.01852 -0.00923
Si4 0.00336 0.00156 -0.00193
Si5 0.01115 -0.00474 0.00005
Si6 -0.00029 -0.00047 -0.00328
S1 -0.00091 -0.00226 0.00200
S2 0.00152 0.00345 0.00081
S3 -0.00072 -0.00086 0.00263
S4 -0.11228 -0.17308 -0.03868
S5 -0.00054 -0.00098 -0.00122
S6 -0.00095 0.00141 0.00054
S7 0.01036 0.00110 -0.00030
S8 -0.00210 0.00386 -0.00010
S9 0.00195 -0.00048 0.00056
S10 0.00254 0.01474 0.00004
S11 -0.00400 0.02102 0.01875
S12 0.00117 -0.00213 -0.00461
S13 -0.00063 -0.00071 -0.00082
S14 0.00538 0.00043 -0.00214
S15 -0.00330 0.00115 0.00050
S16 -0.00342 -0.00142 -0.00080
S17 -0.00048 -0.00420 0.00746
S18 -0.00196 0.00061 -0.00167
Mn1 0.00279 0.00322 0.00367
Mn2 0.00068 0.00407 -0.00021
Mn3 0.00007 0.00044 0.00080
Mn4 0.00322 0.00050 -0.00274

S4 moved by -0.00461 -0.01427 0.00007
O1 -0.00012 -0.00879 -0.01125
O2 0.00133 -0.00167 -0.00136
Si1 -0.07047 -0.09850 -0.01481
Si2 -0.00345 0.00180 0.00518
Si3 -0.01425 -0.01836 0.00454
Si4 0.00235 0.00115 0.00099
Si5 -0.00956 0.00332 0.00020
Si6 -0.00394 0.00112 -0.00173
S1 -0.00093 -0.00156 0.00127
S2 0.00305 0.00159 0.00018
S3 0.00012 -0.00114 0.00233
S4 0.10582 0.16542 0.03371
S5 -0.00010 -0.00048 -0.00188
S6 -0.00072 -0.00037 -0.00123
S7 -0.01516 -0.00259 -0.00380
S8 0.00126 -0.00271 0.00759
S9 0.00194 -0.00048 0.00088
S10 -0.00519 -0.01660 0.00184
S11 0.01001 -0.01849 -0.01626
S12 -0.00174 0.00217 0.00701
S13 -0.00046 -0.00033 -0.00140
S14 -0.00237 -0.00025 -0.00234
S15 0.00139 -0.00064 -0.00079
S16 -0.00352 -0.00162 -0.00169
S17 0.00049 0.00486 -0.00058
S18 0.00019 -0.00247 0.00174
Mn1 -0.00493 -0.00312 -0.00326
Mn2 0.00804 -0.00146 -0.00305
Mn3 -0.00339 -0.00037 0.00051
Mn4 0.00431 0.00060 -0.00256

S4 moved by 0.00051 0.00317 0.01465
O1 0.00314 0.02249 0.03360
O2 -0.00355 0.00046 0.00285
Si1 0.02251 0.02509 0.02685
Si2 0.00286 -0.00159 -0.01291
Si3 -0.01506 0.00681 0.11155
Si4 0.00257 0.00170 -0.00285
Si5 0.00894 -0.00370 -0.00040
Si6 -0.00448 -0.00098 -0.00538
S1 -0.00115 -0.00289 0.00293
S2 0.00250 0.00298 0.00152
S3 0.00023 -0.00123 0.00325
S4 -0.02504 -0.07190 -0.20304
S5 -0.00029 -0.00155 -0.00059
S6 -0.00013 0.00250 0.00442
S7 0.01143 0.00383 -0.00813
S8 0.00092 -0.00371 0.00829
S9 0.00152 0.00017 0.00190
S10 -0.00240 -0.00096 -0.00191
S11 0.00025 0.01622 0.01204
S12 -0.00726 -0.00366 0.01096
S13 0.00024 -0.00063 0.00075
S14 0.00211 0.00047 -0.00172
S15 -0.00206 0.00034 -0.00199
S16 -0.00314 -0.00202 0.00013
S17 0.00530 -0.00249 0.01673
S18 -0.00144 0.00035 -0.00064
Mn1 -0.00531 0.00687 0.00266
Mn2 0.00361 0.00227 0.00709
Mn3 -0.00136 0.00426 -0.00350
Mn4 0.00454 0.00051 -0.00449

S4 moved by -0.00051 -0.00317 -0.01465
O1 -0.00295 -0.02827 -0.02951
O2 0.00062 -0.00195 -0.00155
Si1 -0.01695 -0.01761 -0.02756
Si2 -0.00483 0.00404 0.01317
Si3 0.01093 -0.00792 -0.12685
Si4 0.00314 0.00101 0.00192
Si5 -0.00747 0.00238 0.00066
Si6 0.00024 0.00164 0.00039
S1 -0.00070 -0.00093 0.00034
S2 0.00208 0.00204 -0.00054
S3 -0.00083 -0.00077 0.00169
S4 0.02294 0.07162 0.21227
S5 -0.00034 0.00008 -0.00254
S6 -0.00154 -0.00148 -0.00512
S7 -0.01651 -0.00532 0.00391
S8 -0.00178 0.00485 -0.00086
S9 0.00233 -0.00112 -0.00038
S10 -0.00035 -0.00144 0.00388
S11 0.00574 -0.01390 -0.00961
S12 0.00685 0.00386 -0.00877
S13 -0.00134 -0.00041 -0.00300
S14 0.00085 -0.00039 -0.00276
S15 0.00018 0.00016 0.00174
S16 -0.00381 -0.00100 -0.00263
S17 -0.00552 0.00326 -0.01038
S18 -0.00032 -0.00225 0.00072
Mn1 0.00318 -0.00682 -0.00224
Mn2 0.00514 0.00034 -0.01050
Mn3 -0.00199 -0.00429 0.00486
Mn4 0.00300 0.00058 -0.00078

S5 moved by 0.01500 -0.00002 -0.00010
O1 -0.00050 0.00246 -0.01078
O2 -0.00090 -0.00038 -0.00121
Si1 0.00010 0.00480 0.00401
Si2 0.01463 -0.00878 0.00242
Si3 -0.00291 -0.00010 -0.00329
Si4 0.00479 -0.00524 0.00698
Si5 -0.00009 -0.00067 0.00169
Si6 -0.00111 0.00372 -0.00122
S1 0.03357 0.00447 -0.00066
S2 0.00491 -0.00937 0.00481
S3 -0.00043 -0.00116 0.00202
S4 0.00000 -0.00030 -0.00060
S5 -0.13143 -0.04501 -0.06634
S6 0.00389 0.01507 -0.00058
S7 -0.00221 -0.00116 -0.00191
S8 0.00107 -0.00141 0.00353
S9 0.07497 0.04067 0.06439
S10 -0.00145 -0.00075 0.00009
S11 0.00351 0.00099 0.00156
S12 -0.00007 -0.00007 0.00127
S13 -0.00088 0.00100 -0.00211
S14 0.00190 -0.00014 -0.00249
S15 -0.00086 0.00017 -0.00015
S16 -0.00557 0.00017 -0.00103
S17 -0.00047 0.00018 0.00345
S18 -0.00092 -0.00076 0.00006
Mn1 -0.00146 0.00038 -0.00099
Mn2 0.00462 0.00147 -0.00188
Mn3 -0.00073 -0.00082 0.00022
Mn4 0.00402 0.00055 -0.00125

S5 moved by -0.01500 0.00002 0.00010
O1 0.00042 -0.00885 0.01446
O2 -0.00201 -0.00111 0.00249
Si1 0.00449 0.00139 -0.00471
Si2 -0.01654 0.01036 -0.00162
Si3 -0.00208 0.00017 -0.00190
Si4 0.00089 0.00791 -0.00793
Si5 0.00162 -0.00065 -0.00142
Si6 -0.00316 -0.00302 -0.00380
S1 -0.03608 -0.00844 0.00359
S2 -0.00036 0.01453 -0.00387
S3 -0.00018 -0.00089 0.00294
S4 -0.00021 0.00024 -0.00075
S5 0.13546 0.04765 0.06712
S6 -0.00553 -0.01390 -0.00013
S7 -0.00285 -0.00029 -0.00219
S8 -0.00195 0.00259 0.00392
S9 -0.07495 -0.04494 -0.06699
S10 -0.00126 -0.00159 0.00189
S11 0.00247 0.00175 0.00119
S12 -0.00048 0.00019 0.00112
S13 -0.00021 -0.00207 -0.00013
S14 0.00108 0.00024 -0.00197
S15 -0.00100 0.00032 -0.00013
S16 -0.00140 -0.00322 -0.00147
S17 0.00041 0.00048 0.00326
S18 -0.00084 -0.00114 0.00001
Mn1 -0.00073 -0.00030 0.00136
Mn2 0.00409 0.00115 -0.00145
Mn3 -0.00259 0.00085 0.00112
Mn4 0.00352 0.00059 -0.00404

S5 moved by 0.00461 0.01427 -0.00007
O1 0.00419 -0.00018 -0.01626
O2 -0.00060 -0.00012 -0.00207
Si1 -0.00024 0.00596 0.00612
Si2 -0.00114 0.09650 -0.06984
Si3 -0.00293 0.00046 -0.00236
Si4 0.00518 -0.00558 0.00901
Si5 0.00011 -0.00104 0.00138
Si6 -0.00741 -0.00862 -0.00144
S1 0.02342 0.00024 -0.01036
S2 -0.00077 0.01967 -0.00418
S3 0.00515 0.00335 0.00206
S4 -0.00002 -0.00038 -0.00140
S5 -0.08312 -0.18758 0.02832
S6 0.00570 0.01361 0.00118
S7 -0.00212 -0.00150 -0.00218
S8 -0.00077 0.00460 0.00295
S9 0.05112 0.05534 0.06043
S10 -0.00142 -0.00060 -0.00037
S11 0.00323 0.00115 0.00121
S12 -0.00020 -0.00002 0.00115
S13 -0.00006 0.00296 -0.00197
S14 0.00191 -0.00032 -0.00192
S15 -0.00091 0.00014 -0.00016
S16 -0.00454 0.00114 -0.00194
S17 -0.00068 0.00093 0.00468
S18 -0.00095 -0.00049 -0.00018
Mn1 -0.00209 0.00100 -0.00163
Mn2 0.00464 0.00165 -0.00152
Mn3 -0.00105 -0.00055 0.00036
Mn4 0.00638 -0.00171 0.00092

S5 moved by -0.00461 -0.01427 0.00007
O1 -0.00419 -0.00622 0.01972
O2 -0.00236 -0.00138 0.00341
Si1 0.00481 0.00026 -0.00677
Si2 -0.00065 -0.08819 0.06535
Si3 -0.00208 -0.00034 -0.00280
Si4 0.00049 0.00838 -0.01004
Si5 0.00145 -0.00030 -0.00111
Si6 0.00316 0.00923 -0.00356
S1 -0.02551 -0.00405 0.01366
S2 0.00520 -0.01454 0.00502
S3 -0.00572 -0.00541 0.00290
S4 -0.00019 0.00032 0.00004
S5 0.08655 0.18168 -0.02318
S6 -0.00716 -0.01228 -0.00185
S7 -0.00295 0.00004 -0.00193
S8 -0.00011 -0.00345 0.00451
S9 -0.05111 -0.05805 -0.06223
S10 -0.00129 -0.00174 0.00234
S11 0.00274 0.00159 0.00151
S12 -0.00035 0.00013 0.00123
S13 -0.00102 -0.00401 -0.00027
S14 0.00107 0.00042 -0.00253
S15 -0.00096 0.00035 -0.00012
S16 -0.00243 -0.00430 -0.00052
S17 0.00062 -0.00027 0.00206
S18 -0.00081 -0.00141 0.00025
Mn1 -0.00009 -0.00091 0.00198
Mn2 0.00408 0.00098 -0.00180
Mn3 -0.00230 0.00057 0.00099
Mn4 0.00112 0.00288 -0.00627

S5 moved by 0.00051 0.00317 0.01465
O1 -0.00545 -0.01300 0.02347
O2 -0.00115 0.00029 -0.00017
Si1 0.00408 0.00024 -0.00502
Si2 -0.00023 -0.05162 0.05635
Si3 -0.00375 0.00103 -0.00326
Si4 0.00237 -0.00361 0.00088
Si5 0.00121 -0.00069 0.00020
Si6 -0.00261 -0.00013 -0.00167
S1 0.01092 -0.00431 -0.01325
S2 0.00279 0.00130 -0.00158
S3 0.00052 -0.00032 0.00062
S4 0.00011 0.00018 0.00008
S5 -0.07844 0.00732 -0.16071
S6 0.00410 0.01202 -0.00267
S7 -0.00284 -0.00034 -0.00185
S8 0.00043 0.00136 0.00273
S9 0.06647 0.05062 0.10157
S10 -0.00108 -0.00186 0.00249
S11 0.00298 0.00125 0.00159
S12 -0.00027 -0.00044 0.00130
S13 -0.00010 -0.00035 -0.00094
S14 0.00094 0.00030 -0.00235
S15 -0.00098 0.00023 -0.00020
S16 -0.00496 -0.00120 0.00009
S17 -0.00050 0.00141 0.00649
S18 -0.00088 -0.00103 0.00005
Mn1 -0.00145 -0.00091 0.00028
Mn2 0.00491 0.00131 -0.00228
Mn3 -0.00183 0.00001 -0.00092
Mn4 0.00468 0.00093 -0.00134

S5 moved by -0.00051 -0.00317 -0.01465
O1 0.00567 0.00690 -0.02017
O2 -0.00178 -0.00181 0.00159
Si1 0.00054 0.00599 0.00429
Si2 -0.00181 0.05548 -0.05603
Si3 -0.00128 -0.00091 -0.00190
Si4 0.00329 0.00644 -0.00185
Si5 0.00038 -0.00065 0.00002
Si6 -0.00161 0.00087 -0.00329
S1 -0.01299 0.00049 0.01677
S2 0.00181 0.00360 0.00262
S3 -0.00112 -0.00170 0.00435
S4 -0.00032 -0.00024 -0.00141
S5 0.08257 -0.00797 0.16030
S6 -0.00576 -0.01100 0.00188
S7 -0.00224 -0.00111 -0.00225
S8 -0.00127 -0.00023 0.00473
S9 -0.06726 -0.05414 -0.10298
S10 -0.00164 -0.00048 -0.00052
S11 0.00298 0.00149 0.00116
S12 -0.00028 0.00054 0.00108
S13 -0.00099 -0.00071 -0.00132
S14 0.00204 -0.00020 -0.00212
S15 -0.00088 0.00027 -0.00007
S16 -0.00200 -0.00186 -0.00259
S17 0.00042 -0.00069 0.00032
S18 -0.00089 -0.00087 0.00003
Mn1 -0.00071 0.00099 0.00007
Mn2 0.00382 0.00131 -0.00106
Mn3 -0.00151 0.00004 0.00226
Mn4 0.00284 0.00017 -0.00393

S6 moved by 0.01500 -0.00002 -0.00010
O1 -0.00409 -0.00377 0.00209
O2 -0.00274 -0.00078 0.00018
Si1 0.00227 0.00306 -0.00144
Si2 0.11231 0.07364 0.06009
Si3 0.00058 0.00037 -0.00227
Si4 0.00811 0.00109 0.00199
Si5 0.00075 -0.00018 -0.00001
Si6 -0.00440 0.00901 -0.00496
S1 -0.00058 -0.00130 0.00062
S2 0.01840 0.00318 0.00774
S3 0.00061 -0.00437 0.00507
S4 -0.00070 0.00004 0.00002
S5 0.00439 0.00442 0.00219
S6 -0.15282 -0.07559 -0.05386
S7 -0.00229 -0.00045 -0.00154
S8 0.00398 0.00301 0.00045
S9 0.00068 0.00275 0.00049
S10 -0.00149 -0.00117 0.00118
S11 0.00273 0.00118 0.00138
S12 -0.00178 -0.00178 0.00529
S13 0.00063 -0.00337 -0.00138
S14 0.00172 0.00015 -0.00272
S15 -0.00059 0.00024 -0.00002
S16 -0.00806 0.00266 0.00027
S17 0.00030 0.00079 0.00149
S18 -0.00094 -0.00111 0.00032
Mn1 -0.00236 -0.00073 0.00041
Mn2 0.00329 0.00125 -0.00188
Mn3 0.01784 -0.00608 -0.02107
Mn4 0.00426 -0.00616 -0.00016

S6 moved by -0.01500 0.00002 0.00010
O1 0.00417 -0.00254 0.00162
O2 -0.00022 -0.00070 0.00114
Si1 0.00234 0.00316 0.00076
Si2 -0.11783 -0.07569 -0.06374
Si3 -0.00558 -0.00028 -0.00287
Si4 -0.00243 0.00163 -0.00294
Si5 0.00080 -0.00116 0.00029
Si6 0.00008 -0.00842 -0.00007
S1 -0.00125 -0.00251 0.00263
S2 -0.01413 0.00177 -0.00697
S3 -0.00114 0.00235 -0.00009
S4 0.00048 -0.00009 -0.00137
S5 -0.00505 -0.00603 -0.00533
S6 0.15501 0.08136 0.05644
S7 -0.00277 -0.00100 -0.00258
S8 -0.00479 -0.00179 0.00696
S9 0.00323 -0.00377 0.00097
S10 -0.00123 -0.00117 0.00078
S11 0.00324 0.00156 0.00135
S12 0.00114 0.00191 -0.00299
S13 -0.00172 0.00237 -0.00082
S14 0.00126 -0.00006 -0.00173
S15 -0.00128 0.00026 -0.00026
S16 0.00107 -0.00581 -0.00281
S17 -0.00036 -0.00011 0.00523
S18 -0.00082 -0.00079 -0.00026
Mn1 0.00016 0.00081 -0.00004
Mn2 0.00543 0.00137 -0.00144
Mn3 -0.02119 0.00638 0.02315
Mn4 0.00337 0.00699 -0.00504

S6 moved by 0.00461 0.01427 -0.00007
O1 0.00166 0.00230 0.02046
O2 -0.00357 0.00037 -0.00030
Si1 0.00554 0.00174 -0.00915
Si2 0.08970 0.08711 0.05319
Si3 -0.00082 -0.00015 -0.00325
Si4 0.01074 -0.00572 0.00555
Si5 0.00158 0.00001 -0.00009
Si6 -0.00161 0.00943 -0.00264
S1 0.00099 0.00138 -0.00130
S2 0.01018 -0.00117 0.00397
S3 -0.00443 0.00431 -0.00244
S4 -0.00048 0.00095 0.00125
S5 0.01482 0.00920 0.00843
S6 -0.12032 -0.17120 -0.06845
S7 -0.00307 0.00029 -0.00126
S8 0.00350 0.00337 0.00000
S9 -0.00121 0.00779 -0.00126
S10 -0.00108 -0.00182 0.00205
S11 0.00258 0.00174 0.00149
S12 -0.00190 -0.00205 0.00104
S13 -0.00201 0.00083 -0.00181
S14 0.00119 0.00053 -0.00285
S15 -0.00088 0.00033 -0.00047
S16 -0.00878 0.01379 0.00553
S17 0.00017 0.00034 0.00266
S18 -0.00101 -0.00136 0.00054
Mn1 -0.00077 -0.00342 0.00121
Mn2 0.00387 0.00063 -0.00236
Mn3 -0.00065 0.00582 0.00377
Mn4 0.00608 0.03463 -0.01352

S6 moved by -0.00461 -0.01427 0.00007
O1 -0.00170 -0.00869 -0.01706
O2 0.00060 -0.00185 0.00164
Si1 -0.00098 0.00450 0.00852
Si2 -0.09736 -0.08822 -0.05761
Si3 -0.00422 0.00021 -0.00188
Si4 -0.00498 0.00846 -0.00651
Si5 -0.00002 -0.00135 0.00034
Si6 -0.00269 -0.00871 -0.00241
S1 -0.00286 -0.00523 0.00456
S2 -0.00557 0.00628 -0.00297
S3 0.00383 -0.00637 0.00740
S4 0.00027 -0.00101 -0.00263
S5 -0.01580 -0.01103 -0.01169
S6 0.12450 0.17288 0.07381
S7 -0.00198 -0.00174 -0.00286
S8 -0.00430 -0.00217 0.00741
S9 0.00507 -0.00898 0.00275
S10 -0.00163 -0.00052 -0.00009
S11 0.00339 0.00100 0.00124
S12 0.00130 0.00220 0.00121
S13 0.00096 -0.00190 -0.00040
S14 0.00179 -0.00043 -0.00161
S15 -0.00098 0.00018 0.00019
S16 0.00180 -0.01666 -0.00789
S17 -0.00021 0.00034 0.00404
S18 -0.00074 -0.00054 -0.00047
Mn1 -0.00142 0.00348 -0.00083
Mn2 0.00486 0.00199 -0.00095
Mn3 -0.00257 -0.00580 -0.00251
Mn4 0.00167 -0.03032 0.00724

S6 moved by 0.00051 0.00317 0.01465
O1 0.00604 0.01546 0.03232
O2 -0.00296 -0.00033 0.00079
Si1 0.00754 0.00008 -0.01478
Si2 0.06956 0.05583 0.06945
Si3 -0.00001 0.00264 -0.00685
Si4 0.00857 -0.00265 0.00351
Si5 0.00060 0.00015 -0.00052
Si6 -0.00315 0.00584 0.00217
S1 -0.00021 -0.00044 -0.00012
S2 0.00974 0.00172 0.00062
S3 0.00264 -0.00596 0.00451
S4 -0.00015 0.00110 0.00430
S5 0.00268 0.00295 -0.00206
S6 -0.07455 -0.08956 -0.14916
S7 -0.00346 -0.00005 0.00014
S8 -0.00041 -0.00076 0.00312
S9 0.00058 0.00021 -0.00037
S10 -0.00080 -0.00188 0.00241
S11 0.00289 0.00122 0.00201
S12 0.00322 -0.00469 0.01618
S13 -0.00294 0.00121 -0.00365
S14 0.00072 0.00044 -0.00326
S15 -0.00072 -0.00003 0.00105
S16 -0.00699 0.01108 0.00194
S17 -0.00157 -0.00081 0.00663
S18 -0.00092 -0.00137 0.00092
Mn1 -0.00178 0.00018 -0.00190
Mn2 0.00349 0.00105 -0.00443
Mn3 -0.02261 0.01318 0.03154
Mn4 0.00494 -0.00582 0.00346

S6 moved by -0.00051 -0.00317 -0.01465
O1 -0.00628 -0.02234 -0.02936
O2 0.00000 -0.00115 0.00051
Si1 -0.00301 0.00614 0.01420
Si2 -0.07565 -0.05649 -0.07066
Si3 -0.00500 -0.00254 0.00171
Si4 -0.00283 0.00536 -0.00441
Si5 0.00094 -0.00149 0.00081
Si6 -0.00110 -0.00518 -0.00716
S1 -0.00163 -0.00337 0.00337
S2 -0.00523 0.00335 0.00041
S3 -0.00323 0.00396 0.00048
S4 -0.00007 -0.00117 -0.00566
S5 -0.00332 -0.00442 -0.00103
S6 0.07883 0.09336 0.14768
S7 -0.00159 -0.00141 -0.00425
S8 -0.00048 0.00189 0.00438
S9 0.00331 -0.00118 0.00184
S10 -0.00192 -0.00045 -0.00045
S11 0.00308 0.00151 0.00072
S12 -0.00369 0.00472 -0.01351
S13 0.00186 -0.00224 0.00141
S14 0.00226 -0.00034 -0.00120
S15 -0.00115 0.00053 -0.00132
S16 0.00002 -0.01397 -0.00441
S17 0.00151 0.00149 0.00011
S18 -0.00083 -0.00053 -0.00085
Mn1 -0.00040 -0.00007 0.00224
Mn2 0.00523 0.00157 0.00110
Mn3 0.01778 -0.01220 -0.02817
Mn4 0.00258 0.00670 -0.00852

S7 moved by 0.01500 -0.00002 -0.00010
O1 0.01683 -0.01284 -0.01423
O2 -0.00220 -0.00117 -0.00001
Si1 0.16849 -0.03796 0.01153
Si2 -0.00320 0.00327 0.00969
Si3 -0.00129 0.00018 -0.01333
Si4 0.00285 0.00224 -0.00070
Si5 0.00605 -0.00013 0.00233
Si6 -0.00029 0.00099 -0.00266
S1 -0.00064 -0.00220 0.00160
S2 0.00393 0.00182 0.00026
S3 -0.00036 -0.00289 0.00389
S4 0.02245 0.00593 0.01143
S5 0.00000 -0.00040 -0.00194
S6 -0.00061 -0.00014 -0.00119
S7 -0.23348 0.03645 -0.00719
S8 -0.00085 0.00070 0.00366
S9 0.00173 -0.00065 0.00120
S10 0.00482 -0.00210 0.00214
S11 0.00176 0.00226 0.00220
S12 -0.00169 -0.00023 0.00305
S13 -0.00071 -0.00062 -0.00102
S14 0.00272 0.00018 -0.00336
S15 -0.00512 -0.00366 -0.00333
S16 -0.00327 -0.00192 -0.00101
S17 0.00293 -0.00072 0.00361
S18 -0.00099 -0.00283 0.00093
Mn1 0.01210 0.01534 -0.00261
Mn2 0.00670 0.00077 -0.00308
Mn3 -0.00199 -0.00044 0.00092
Mn4 0.00333 0.00078 -0.00279

S7 moved by -0.01500 0.00002 0.00010
O1 -0.01728 0.00674 0.01819
O2 -0.00073 -0.00031 0.00133
Si1 -0.17646 0.04872 -0.01309
Si2 0.00123 -0.00086 -0.00954
Si3 -0.00380 -0.00007 0.00830
Si4 0.00287 0.00044 -0.00023
Si5 -0.00460 -0.00124 -0.00209
Si6 -0.00395 -0.00035 -0.00233
S1 -0.00121 -0.00160 0.00163
S2 0.00063 0.00324 0.00074
S3 -0.00026 0.00091 0.00105
S4 -0.02318 -0.00624 -0.01303
S5 -0.00064 -0.00107 -0.00116
S6 -0.00107 0.00118 0.00048
S7 0.24194 -0.04259 0.00370
S8 0.00001 0.00049 0.00378
S9 0.00220 -0.00031 0.00027
S10 -0.00761 -0.00010 -0.00022
S11 0.00424 0.00047 0.00053
S12 0.00120 0.00035 -0.00065
S13 -0.00038 -0.00041 -0.00122
S14 0.00033 -0.00004 -0.00113
S15 0.00326 0.00428 0.00315
S16 -0.00368 -0.00111 -0.00149
S17 -0.00298 0.00140 0.00307
S18 -0.00077 0.00094 -0.00086
Mn1 -0.01422 -0.01552 0.00302
Mn2 0.00203 0.00190 -0.00012
Mn3 -0.00135 0.00046 0.00041
Mn4 0.00421 0.00032 -0.00250

S7 moved by 0.00461 0.01427 -0.00007
O1 -0.00758 -0.00546 0.00799
O2 -0.00105 0.00066 0.00157
Si1 0.02804 0.02330 -0.00235
Si2 -0.00031 0.00045 -0.00392
Si3 -0.00115 -0.00038 -0.00936
Si4 0.00319 0.00072 -0.00012
Si5 -0.00379 -0.00712 -0.00216
Si6 -0.00235 -0.00187 -0.00087
S1 -0.00152 -0.00164 0.00047
S2 0.00306 0.00443 0.00159
S3 -0.00099 0.00153 0.00063
S4 0.01574 0.00083 0.00744
S5 -0.00063 -0.00126 -0.00115
S6 -0.00051 0.00125 -0.00017
S7 -0.03832 -0.07636 -0.02370
S8 0.00002 0.00203 0.00263
S9 0.00227 -0.00010 0.00064
S10 -0.01272 -0.00173 0.00172
S11 0.00324 0.00296 0.00224
S12 -0.00140 -0.00127 0.00186
S13 -0.00056 -0.00036 -0.00163
S14 0.00408 0.00173 -0.00451
S15 0.00103 0.01072 0.00806
S16 -0.00349 -0.00133 -0.00158
S17 0.00075 -0.00054 0.00446
S18 -0.00102 0.00376 -0.00221
Mn1 0.01261 0.03292 -0.00276
Mn2 0.00129 0.01117 0.01547
Mn3 -0.00167 0.00042 0.00126
Mn4 0.00377 0.00054 -0.00157

S7 moved by -0.00461 -0.01427 0.00007
O1 0.00767 -0.00097 -0.00443
O2 -0.00191 -0.00214 -0.00027
Si1 -0.02232 -0.01723 0.00193
Si2 -0.00166 0.00197 0.00421
Si3 -0.00388 0.00047 0.00421
Si4 0.00253 0.00199 -0.00082
Si5 0.00537 0.00577 0.00244
Si6 -0.00190 0.00255 -0.00415
S1 -0.00032 -0.00217 0.00278
S2 0.00155 0.00060 -0.00059
S3 0.00040 -0.00355 0.00433
S4 -0.01609 -0.00088 -0.00885
S5 0.00000 -0.00020 -0.00197
S6 -0.00117 -0.00022 -0.00055
S7 0.03300 0.07795 0.01899
S8 -0.00087 -0.00087 0.00482
S9 0.00163 -0.00086 0.00081
S10 0.01002 -0.00060 0.00025
S11 0.00273 -0.00022 0.00049
S12 0.00087 0.00139 0.00056
S13 -0.00053 -0.00068 -0.00060
S14 -0.00106 -0.00161 0.00000
S15 -0.00286 -0.01037 -0.00843
S16 -0.00345 -0.00171 -0.00091
S17 -0.00080 0.00122 0.00226
S18 -0.00075 -0.00564 0.00225
Mn1 -0.01584 -0.03582 0.00354
Mn2 0.00754 -0.00833 -0.01864
Mn3 -0.00167 -0.00039 0.00006
Mn4 0.00377 0.00056 -0.00372

S7 moved by 0.00051 0.00317 0.01465
O1 -0.02450 0.00693 0.01526
O2 -0.00245 -0.00005 0.00435
Si1 0.02612 -0.00056 0.02736
Si2 0.00000 -0.00109 -0.00930
Si3 -0.00465 -0.00195 0.00076
Si4 0.00404 0.00242 -0.00352
Si5 -0.00180 -0.00150 -0.00380
Si6 -0.00212 -0.00138 -0.00325
S1 -0.00050 -0.00396 0.00511
S2 0.00225 0.00502 0.00242
S3 0.00003 -0.00170 0.00285
S4 0.00644 0.00052 -0.00550
S5 -0.00025 -0.00103 -0.00122
S6 -0.00025 0.00136 0.00174
S7 -0.00933 -0.03899 -0.10769
S8 -0.00075 0.00010 0.00384
S9 0.00147 -0.00065 0.00193
S10 -0.00029 -0.00058 -0.00123
S11 0.00351 0.00181 0.00117
S12 0.00391 0.00089 0.00543
S13 -0.00020 -0.00034 -0.00010
S14 0.00332 -0.00153 -0.00173
S15 0.00079 0.00774 0.00382
S16 -0.00327 -0.00245 -0.00008
S17 -0.00062 0.00055 0.00366
S18 -0.00138 -0.00058 -0.00009
Mn1 0.00066 0.00903 0.00574
Mn2 -0.00193 0.01922 0.05761
Mn3 -0.00204 0.00235 -0.00222
Mn4 0.00379 0.00038 -0.00333

S7 moved by -0.00051 -0.00317 -0.01465
O1 0.02431 -0.01323 -0.01164
O2 -0.00051 -0.00143 -0.00304
Si1 -0.02041 0.00655 -0.02782
Si2 -0.00198 0.00353 0.00957
Si3 -0.00034 0.00205 -0.00598
Si4 0.00169 0.00030 0.00259
Si5 0.00337 0.00015 0.00407
Si6 -0.00212 0.00205 -0.00176
S1 -0.00133 0.00010 -0.00174
S2 0.00236 0.00004 -0.00141
S3 -0.00063 -0.00031 0.00212
S4 -0.00653 -0.00057 0.00428
S5 -0.00037 -0.00043 -0.00190
S6 -0.00143 -0.00034 -0.00247
S7 0.00211 0.03893 0.10703
S8 -0.00011 0.00106 0.00362
S9 0.00242 -0.00032 -0.00047
S10 -0.00239 -0.00174 0.00322
S11 0.00245 0.00094 0.00157
S12 -0.00449 -0.00080 -0.00311
S13 -0.00089 -0.00070 -0.00213
S14 -0.00035 0.00162 -0.00273
S15 -0.00263 -0.00732 -0.00413
S16 -0.00367 -0.00060 -0.00241
S17 0.00056 0.00011 0.00309
S18 -0.00037 -0.00132 0.00017
Mn1 -0.00270 -0.00871 -0.00537
Mn2 0.01152 -0.01799 -0.06482
Mn3 -0.00128 -0.00234 0.00355
Mn4 0.00374 0.00071 -0.00196

S8 moved by 0.01500 -0.00002 -0.00010
O1 0.00011 -0.00341 0.00281
O2 -0.00090 -0.00054 -0.00051
Si1 0.00389 0.00341 -0.00067
Si2 -0.00621 0.00232 -0.00267
Si3 -0.00269 -0.00058 -0.00324
Si4 -0.00045 -0.00066 -0.00042
Si5 0.00236 -0.00026 0.00134
Si6 0.13247 -0.04820 0.06200
S1 0.00098 -0.00354 0.00105
S2 0.00659 -0.00331 0.00386
S3 0.04415 -0.00452 0.00922
S4 -0.00126 -0.00140 0.00103
S5 0.00120 -0.00155 -0.00056
S6 0.00353 0.00318 -0.00103
S7 -0.00297 -0.00013 -0.00249
S8 -0.23957 0.04471 -0.02539
S9 0.00499 -0.00209 -0.00051
S10 -0.00119 -0.00215 0.00086
S11 0.00260 0.00137 0.00145
S12 -0.00070 0.00020 0.00101
S13 0.00175 -0.00170 0.00588
S14 0.00178 0.00059 -0.00183
S15 -0.00076 0.00029 -0.00171
S16 -0.00192 -0.00158 -0.00172
S17 0.00049 0.00034 0.00344
S18 -0.00072 -0.00123 -0.00004
Mn1 0.02690 0.01926 -0.01672
Mn2 0.00431 0.00068 -0.00098
Mn3 -0.00325 0.00040 0.00167
Mn4 0.02450 0.00007 -0.03514

S8 moved by -0.01500 0.00002 0.00010
O1 -0.00007 -0.00298 0.00078
O2 -0.00206 -0.00095 0.00185
Si1 0.00066 0.00284 0.00003
Si2 0.00434 0.00014 0.00294
Si3 -0.00231 0.00070 -0.00195
Si4 0.00622 0.00339 -0.00054
Si5 -0.00082 -0.00108 -0.00110
Si6 -0.12999 0.04501 -0.06194
S1 -0.00287 -0.00024 0.00224
S2 -0.00215 0.00835 -0.00286
S3 -0.04397 0.00245 -0.00418
S4 0.00111 0.00130 -0.00234
S5 -0.00184 0.00012 -0.00257
S6 -0.00528 -0.00221 0.00035
S7 -0.00210 -0.00135 -0.00161
S8 0.23202 -0.04055 0.02680
S9 -0.00116 0.00111 0.00197
S10 -0.00153 -0.00019 0.00110
S11 0.00338 0.00136 0.00129
S12 0.00015 -0.00010 0.00139
S13 -0.00293 0.00064 -0.00813
S14 0.00122 -0.00050 -0.00264
S15 -0.00111 0.00021 0.00146
S16 -0.00507 -0.00146 -0.00076
S17 -0.00055 0.00033 0.00331
S18 -0.00104 -0.00067 0.00011
Mn1 -0.02820 -0.01816 0.01616
Mn2 0.00441 0.00194 -0.00236
Mn3 -0.00005 -0.00038 -0.00037
Mn4 -0.01838 0.00094 0.03156

S8 moved by 0.00461 0.01427 -0.00007
O1 -0.00228 -0.00115 0.00606
O2 -0.00107 -0.00179 -0.00125
Si1 0.00314 0.00005 -0.00282
Si2 0.00596 -0.00140 -0.00428
Si3 -0.00313 0.00035 -0.00027
Si4 0.00247 0.00382 -0.00107
Si5 0.00151 0.00052 0.00231
Si6 -0.00368 0.02540 -0.01345
S1 -0.00040 -0.00194 0.00180
S2 -0.01402 0.01148 -0.00331
S3 0.01599 -0.00780 0.00560
S4 -0.00244 0.00348 -0.00513
S5 -0.00174 0.00366 -0.00140
S6 0.00277 0.00336 -0.00235
S7 -0.00256 0.00089 -0.00298
S8 -0.03241 -0.05826 0.05300
S9 -0.00043 -0.00014 0.00110
S10 -0.00165 -0.00070 0.00125
S11 0.00289 0.00121 0.00094
S12 -0.00041 0.00054 0.00030
S13 -0.00154 -0.00516 0.00036
S14 0.00174 0.00025 -0.00294
S15 -0.00069 0.00005 -0.00167
S16 -0.00348 -0.00199 -0.00158
S17 0.00010 0.00074 0.00209
S18 -0.00081 -0.00128 0.00012
Mn1 0.02497 0.02344 -0.01743
Mn2 0.00445 0.00079 -0.00056
Mn3 -0.00226 -0.00005 0.00288
Mn4 0.00902 0.00165 -0.01535

S8 moved by -0.00461 -0.01427 0.00007
O1 0.00232 -0.00521 -0.00244
O2 -0.00188 0.00029 0.00254
Si1 0.00146 0.00615 0.00217
Si2 -0.00789 0.00378 0.00453
Si3 -0.00188 -0.00025 -0.00488
Si4 0.00327 -0.00103 0.00014
Si5 0.00004 -0.00184 -0.00201
Si6 -0.00124 -0.02413 0.00798
S1 -0.00145 -0.00187 0.00147
S2 0.01873 -0.00656 0.00434
S3 -0.01658 0.00576 -0.00066
S4 0.00220 -0.00350 0.00375
S5 0.00112 -0.00511 -0.00170
S6 -0.00450 -0.00237 0.00169
S7 -0.00249 -0.00232 -0.00115
S8 0.03069 0.05788 -0.04371
S9 0.00430 -0.00086 0.00036
S10 -0.00107 -0.00163 0.00072
S11 0.00308 0.00153 0.00178
S12 -0.00015 -0.00043 0.00208
S13 0.00035 0.00412 -0.00271
S14 0.00124 -0.00016 -0.00153
S15 -0.00117 0.00044 0.00138
S16 -0.00348 -0.00105 -0.00092
S17 -0.00016 -0.00007 0.00464
S18 -0.00096 -0.00061 -0.00005
Mn1 -0.02574 -0.02247 0.01651
Mn2 0.00427 0.00183 -0.00276
Mn3 -0.00104 0.00003 -0.00154
Mn4 -0.00137 -0.00035 0.00998

S8 moved by 0.00051 0.00317 0.01465
O1 0.00137 -0.00425 -0.00208
O2 -0.00262 0.00152 0.00533
Si1 0.00207 0.00494 0.00246
Si2 -0.00118 0.00101 0.00365
Si3 -0.00248 -0.00016 -0.00612
Si4 0.00046 -0.00761 -0.00169
Si5 0.00036 -0.00181 -0.00513
Si6 0.05721 -0.02623 0.05799
S1 -0.00047 -0.00066 0.00047
S2 0.00363 0.00265 -0.00178
S3 -0.00670 -0.00132 -0.00619
S4 0.00191 -0.00392 0.00378
S5 -0.00089 -0.00047 -0.00239
S6 -0.00337 -0.00172 -0.00072
S7 -0.00258 -0.00150 -0.00188
S8 -0.02571 0.04438 -0.10794
S9 -0.00056 0.00231 0.00252
S10 -0.00117 -0.00127 0.00079
S11 0.00321 0.00137 0.00225
S12 -0.00011 -0.00068 0.00256
S13 0.01442 -0.00143 0.01456
S14 0.00050 -0.00044 -0.00214
S15 -0.00219 0.00025 0.00294
S16 -0.00177 -0.00033 -0.00116
S17 -0.00004 -0.00081 0.00584
S18 -0.00057 -0.00108 0.00076
Mn1 -0.00861 -0.00662 0.00718
Mn2 0.00440 0.00209 -0.00315
Mn3 -0.00410 0.00372 -0.00254
Mn4 -0.02443 -0.00193 0.03180

S8 moved by -0.00051 -0.00317 -0.01465
O1 -0.00134 -0.00212 0.00574
O2 -0.00033 -0.00300 -0.00405
Si1 0.00249 0.00127 -0.00315
Si2 -0.00075 0.00142 -0.00345
Si3 -0.00254 0.00027 0.00097
Si4 0.00522 0.01024 0.00082
Si5 0.00120 0.00048 0.00543
Si6 -0.05986 0.02574 -0.06299
S1 -0.00136 -0.00316 0.00277
S2 0.00090 0.00241 0.00273
S3 0.00595 -0.00066 0.01117
S4 -0.00213 0.00390 -0.00516
S5 0.00025 -0.00099 -0.00072
S6 0.00169 0.00275 -0.00002
S7 -0.00248 0.00004 -0.00221
S8 0.02446 -0.04206 0.11435
S9 0.00445 -0.00326 -0.00110
S10 -0.00153 -0.00107 0.00118
S11 0.00275 0.00137 0.00047
S12 -0.00044 0.00079 -0.00018
S13 -0.01523 0.00035 -0.01644
S14 0.00249 0.00054 -0.00233
S15 0.00036 0.00026 -0.00325
S16 -0.00516 -0.00269 -0.00135
S17 -0.00002 0.00148 0.00088
S18 -0.00119 -0.00082 -0.00069
Mn1 0.00657 0.00687 -0.00685
Mn2 0.00432 0.00052 -0.00019
Mn3 0.00074 -0.00368 0.00389
Mn4 0.03054 0.00281 -0.03630

S9 moved by 0.01500 -0.00002 -0.00010
O1 -0.00183 -0.00545 0.01112
O2 -0.00402 -0.00256 0.00555
Si1 0.00475 0.00225 -0.00475
Si2 0.00572 0.02938 -0.00965
Si3 -0.00110 -0.00021 -0.00215
Si4 0.01150 0.02093 -0.02405
Si5 0.00224 -0.00070 -0.00246
Si6 0.00155 0.00509 -0.00130
S1 0.11116 -0.03627 -0.04613
S2 0.00266 -0.00417 0.00152
S3 0.00357 0.00187 0.00418
S4 -0.00046 0.00009 -0.00112
S5 0.07664 0.03015 0.05911
S6 -0.00209 -0.00226 -0.00109
S7 -0.00279 -0.00031 -0.00263
S8 0.00266 -0.00293 0.00175
S9 -0.21245 -0.02627 0.00349
S10 -0.00134 -0.00178 0.00191
S11 0.00224 0.00184 0.00147
S12 -0.00071 -0.00019 0.00115
S13 -0.00158 -0.00277 -0.00049
S14 0.00124 0.00021 -0.00239
S15 -0.00102 0.00040 0.00010
S16 -0.00209 -0.00666 0.00345
S17 0.00038 -0.00032 0.00197
S18 -0.00095 -0.00128 0.00049
Mn1 0.00116 0.00027 0.00222
Mn2 0.00363 0.00109 -0.00137
Mn3 -0.00098 0.00262 0.00112
Mn4 0.00231 -0.00206 -0.00103

S9 moved by -0.01500 0.00002 0.00010
O1 0.00189 -0.00090 -0.00749
O2 0.00105 0.00107 -0.00400
Si1 -0.00018 0.00397 0.00410
Si2 -0.00753 -0.02688 0.01006
Si3 -0.00389 0.00029 -0.00302
Si4 -0.00620 -0.01815 0.02324
Si5 -0.00067 -0.00062 0.00267
Si6 -0.00577 -0.00444 -0.00364
S1 -0.12281 0.03442 0.05432
S2 0.00190 0.00911 -0.00053
S3 -0.00417 -0.00393 0.00075
S4 0.00024 -0.00015 -0.00024
S5 -0.07315 -0.02851 -0.05847
S6 0.00048 0.00352 0.00035
S7 -0.00231 -0.00114 -0.00147
S8 -0.00347 0.00405 0.00562
S9 0.22223 0.02010 -0.01100
S10 -0.00138 -0.00056 0.00006
S11 0.00372 0.00090 0.00128
S12 0.00016 0.00031 0.00125
S13 0.00045 0.00163 -0.00177
S14 0.00174 -0.00011 -0.00207
S15 -0.00084 0.00010 -0.00036
S16 -0.00481 0.00372 -0.00607
S17 -0.00045 0.00098 0.00474
S18 -0.00081 -0.00062 -0.00041
Mn1 -0.00335 -0.00020 -0.00191
Mn2 0.00508 0.00152 -0.00196
Mn3 -0.00234 -0.00262 0.00017
Mn4 0.00518 0.00313 -0.00419

S9 moved by 0.00461 0.01427 -0.00007
O1 -0.00036 -0.00532 0.00723
O2 -0.00158 -0.00154 0.00116
Si1 0.00369 0.00278 -0.00289
Si2 0.00821 0.02537 0.00524
Si3 -0.00193 0.00018 -0.00252
Si4 0.00867 0.00404 -0.01248
Si5 0.00161 -0.00056 -0.00008
Si6 0.00229 0.00221 -0.00424
S1 -0.00129 0.01643 0.00599
S2 0.00130 0.00150 0.00034
S3 0.00364 0.00346 0.00890
S4 -0.00046 0.00009 -0.00019
S5 0.06561 0.05261 0.05816
S6 0.00193 0.00713 -0.00163
S7 -0.00276 -0.00017 -0.00248
S8 -0.00102 0.00040 0.00572
S9 -0.08980 -0.12770 -0.05064
S10 -0.00139 -0.00145 0.00149
S11 0.00262 0.00161 0.00134
S12 -0.00075 -0.00007 0.00135
S13 -0.00099 0.00026 0.00090
S14 0.00129 0.00029 -0.00189
S15 -0.00114 0.00010 -0.00056
S16 0.00160 0.00322 -0.00951
S17 0.00001 -0.00003 0.00283
S18 -0.00074 -0.00125 -0.00019
Mn1 0.00038 -0.00103 0.00222
Mn2 0.00401 0.00113 -0.00150
Mn3 -0.00150 -0.00131 -0.00107
Mn4 -0.00117 0.01763 -0.01104

S9 moved by -0.00461 -0.01427 0.00007
O1 0.00046 -0.00100 -0.00361
O2 -0.00138 0.00000 0.00031
Si1 0.00089 0.00343 0.00224
Si2 -0.01003 -0.02288 -0.00467
Si3 -0.00307 -0.00006 -0.00266
Si4 -0.00299 -0.00090 0.01140
Si5 -0.00006 -0.00077 0.00028
Si6 -0.00670 -0.00169 -0.00048
S1 -0.00029 -0.02077 -0.00280
S2 0.00327 0.00384 0.00056
S3 -0.00416 -0.00543 -0.00418
S4 0.00026 -0.00015 -0.00115
S5 -0.06219 -0.05250 -0.05788
S6 -0.00350 -0.00586 0.00085
S7 -0.00229 -0.00129 -0.00162
S8 0.00010 0.00084 0.00175
S9 0.08885 0.12621 0.04792
S10 -0.00132 -0.00088 0.00048
S11 0.00335 0.00113 0.00139
S12 0.00020 0.00018 0.00104
S13 -0.00007 -0.00126 -0.00319
S14 0.00169 -0.00020 -0.00257
S15 -0.00072 0.00040 0.00031
S16 -0.00851 -0.00637 0.00725
S17 -0.00007 0.00069 0.00390
S18 -0.00103 -0.00064 0.00028
Mn1 -0.00259 0.00118 -0.00190
Mn2 0.00471 0.00149 -0.00185
Mn3 -0.00181 0.00134 0.00239
Mn4 0.00901 -0.01804 0.00619

S9 moved by 0.00051 0.00317 0.01465
O1 -0.00187 -0.00464 0.00754
O2 -0.00285 -0.00295 0.00757
Si1 0.00250 0.00151 -0.00317
Si2 0.00106 0.01708 -0.00841
Si3 -0.00199 -0.00027 -0.00158
Si4 -0.00778 0.00309 0.00951
Si5 0.00114 -0.00079 -0.00087
Si6 0.00053 0.00302 -0.00328
S1 -0.06152 0.01358 0.05572
S2 0.00193 -0.00306 0.00090
S3 0.00223 0.00309 0.00730
S4 -0.00062 -0.00002 0.00059
S5 0.07854 0.05403 0.10172
S6 -0.00042 0.00012 -0.00128
S7 -0.00213 -0.00084 -0.00090
S8 -0.00184 0.00142 0.00592
S9 -0.00589 -0.08296 -0.17879
S10 -0.00131 -0.00109 0.00142
S11 0.00284 0.00139 0.00179
S12 -0.00031 0.00043 0.00086
S13 -0.00146 -0.00049 -0.00169
S14 0.00150 -0.00005 -0.00242
S15 -0.00094 0.00033 -0.00003
S16 -0.00514 -0.00328 0.00320
S17 -0.00057 0.00061 0.00270
S18 -0.00100 -0.00115 0.00044
Mn1 0.00002 0.00020 -0.00034
Mn2 0.00425 0.00119 -0.00144
Mn3 -0.00169 -0.00045 0.00179
Mn4 0.00276 0.00096 -0.00481

S9 moved by -0.00051 -0.00317 -0.01465
O1 0.00193 -0.00176 -0.00397
O2 -0.00010 0.00143 -0.00611
Si1 0.00209 0.00474 0.00253
Si2 -0.00295 -0.01464 0.00864
Si3 -0.00300 0.00037 -0.00364
Si4 0.01325 -0.00029 -0.01052
Si5 0.00042 -0.00054 0.00110
Si6 -0.00483 -0.00235 -0.00167
S1 0.05777 -0.01711 -0.05219
S2 0.00265 0.00804 0.00007
S3 -0.00282 -0.00515 -0.00240
S4 0.00043 -0.00004 -0.00198
S5 -0.07437 -0.05227 -0.10183
S6 -0.00123 0.00100 0.00056
S7 -0.00297 -0.00060 -0.00322
S8 0.00103 -0.00028 0.00153
S9 0.00704 0.07840 0.17702
S10 -0.00140 -0.00126 0.00055
S11 0.00312 0.00136 0.00094
S12 -0.00025 -0.00033 0.00155
S13 0.00036 -0.00061 -0.00055
S14 0.00148 0.00015 -0.00205
S15 -0.00092 0.00017 -0.00023
S16 -0.00184 0.00010 -0.00559
S17 0.00051 0.00005 0.00404
S18 -0.00077 -0.00075 -0.00036
Mn1 -0.00221 -0.00013 0.00069
Mn2 0.00446 0.00143 -0.00190
Mn3 -0.00164 0.00049 -0.00047
Mn4 0.00477 0.00038 -0.00053

S10 moved by 0.01500 -0.00002 -0.00010
O1 -0.00479 -0.00332 0.00269
O2 -0.00174 -0.00221 0.00225
Si1 0.01864 0.01034 0.00135
Si2 0.00041 0.00053 -0.00233
Si3 -0.00059 0.00259 -0.00273
Si4 0.00343 0.00208 -0.00250
Si5 0.00208 0.00911 -0.00041
Si6 -0.00146 0.00111 -0.00364
S1 -0.00092 -0.00222 0.00204
S2 0.00152 0.00265 -0.00068
S3 -0.00050 -0.00133 0.00365
S4 0.00173 0.00335 -0.00251
S5 -0.00040 -0.00076 -0.00127
S6 -0.00097 0.00084 0.00014
S7 0.00381 -0.01479 0.00191
S8 -0.00025 0.00022 0.00400
S9 0.00196 -0.00053 0.00078
S10 -0.18203 0.00762 0.03055
S11 0.00291 -0.00052 0.00105
S12 -0.00141 -0.00257 -0.00049
S13 -0.00066 -0.00042 -0.00032
S14 0.13710 -0.00857 -0.06086
S15 -0.00198 -0.00155 -0.00201
S16 -0.00409 -0.00171 -0.00018
S17 -0.00004 0.00064 0.00302
S18 0.02105 -0.00340 0.02869
Mn1 0.00077 0.00247 0.00040
Mn2 0.00322 0.00137 0.00091
Mn3 -0.00026 -0.00123 0.00000
Mn4 0.00347 0.00021 -0.00349

S10 moved by -0.01500 0.00002 0.00010
O1 0.00484 -0.00295 0.00080
O2 -0.00122 0.00067 -0.00091
Si1 -0.01414 -0.00351 -0.00274
Si2 -0.00237 0.00192 0.00261
Si3 -0.00438 -0.00249 -0.00242
Si4 0.00230 0.00062 0.00155
Si5 -0.00054 -0.01037 0.00074
Si6 -0.00280 -0.00042 -0.00139
S1 -0.00093 -0.00159 0.00122
S2 0.00306 0.00236 0.00164
S3 -0.00009 -0.00071 0.00130
S4 -0.00205 -0.00350 0.00116
S5 -0.00023 -0.00070 -0.00185
S6 -0.00071 0.00018 -0.00086
S7 -0.00862 0.01309 -0.00586
S8 -0.00060 0.00095 0.00348
S9 0.00193 -0.00044 0.00067
S10 0.19162 -0.01143 -0.03061
S11 0.00306 0.00324 0.00167
S12 0.00081 0.00269 0.00286
S13 -0.00044 -0.00062 -0.00190
S14 -0.14568 0.00991 0.05931
S15 0.00010 0.00204 0.00174
S16 -0.00287 -0.00132 -0.00229
S17 -0.00002 0.00004 0.00371
S18 -0.02356 0.00136 -0.02888
Mn1 -0.00294 -0.00238 -0.00005
Mn2 0.00547 0.00125 -0.00421
Mn3 -0.00306 0.00124 0.00131
Mn4 0.00407 0.00088 -0.00181

S10 moved by 0.00461 0.01427 -0.00007
O1 0.00100 -0.00353 -0.00962
O2 -0.00170 -0.00050 0.00154
Si1 0.00453 0.12361 -0.07444
Si2 -0.00254 0.00335 0.00336
Si3 -0.00275 -0.00096 -0.00950
Si4 0.00368 0.00025 -0.00057
Si5 -0.00150 -0.00430 0.00060
Si6 -0.00110 0.00171 -0.00337
S1 -0.00078 -0.00152 0.00147
S2 0.00245 0.00183 0.00023
S3 -0.00109 -0.00040 0.00366
S4 0.00215 0.01585 -0.00426
S5 0.00006 -0.00030 -0.00226
S6 -0.00089 -0.00005 -0.00076
S7 -0.00158 -0.00525 -0.00023
S8 -0.00130 0.00123 0.00358
S9 0.00137 -0.00059 0.00087
S10 -0.04996 -0.15079 0.10424
S11 0.00230 0.00512 0.00224
S12 -0.00185 0.00092 0.00395
S13 -0.00070 -0.00080 -0.00116
S14 0.04637 0.01087 -0.02032
S15 -0.00119 0.00149 -0.00020
S16 -0.00366 -0.00123 -0.00220
S17 0.00015 -0.00023 0.00453
S18 0.00153 0.00093 -0.00032
Mn1 0.00139 -0.00122 0.00174
Mn2 0.00404 0.00222 -0.00176
Mn3 -0.00195 0.00159 0.00174
Mn4 0.00352 0.00072 -0.00279

S10 moved by -0.00461 -0.01427 0.00007
O1 -0.00092 -0.00280 0.01330
O2 -0.00126 -0.00099 -0.00020
Si1 0.00136 -0.12242 0.07870
Si2 0.00057 -0.00090 -0.00310
Si3 -0.00227 0.00106 0.00444
Si4 0.00206 0.00242 -0.00037
Si5 0.00307 0.00303 -0.00034
Si6 -0.00314 -0.00101 -0.00166
S1 -0.00106 -0.00228 0.00179
S2 0.00213 0.00319 0.00075
S3 0.00048 -0.00159 0.00133
S4 -0.00246 -0.01647 0.00303
S5 -0.00069 -0.00116 -0.00087
S6 -0.00080 0.00107 0.00005
S7 -0.00350 0.00383 -0.00394
S8 0.00045 -0.00007 0.00388
S9 0.00252 -0.00038 0.00058
S10 0.04586 0.15338 -0.10752
S11 0.00369 -0.00240 0.00045
S12 0.00132 -0.00080 -0.00159
S13 -0.00039 -0.00024 -0.00106
S14 -0.04334 -0.01027 0.01587
S15 -0.00069 -0.00096 -0.00010
S16 -0.00330 -0.00180 -0.00031
S17 -0.00021 0.00091 0.00220
S18 -0.00318 -0.00284 0.00056
Mn1 -0.00361 0.00128 -0.00137
Mn2 0.00469 0.00039 -0.00158
Mn3 -0.00137 -0.00156 -0.00045
Mn4 0.00401 0.00038 -0.00251

S10 moved by 0.00051 0.00317 0.01465
O1 -0.00573 -0.01724 0.02993
O2 -0.00171 0.00020 0.00197
Si1 0.00369 -0.04664 0.05263
Si2 0.00193 -0.00307 -0.00840
Si3 -0.00340 -0.00034 -0.00188
Si4 0.00274 0.00126 -0.00123
Si5 0.00183 -0.00027 -0.00168
Si6 -0.00204 -0.00066 -0.00273
S1 -0.00120 -0.00206 0.00182
S2 0.00190 0.00337 0.00098
S3 -0.00123 0.00019 0.00306
S4 0.00014 0.00263 -0.00414
S5 -0.00110 -0.00174 0.00005
S6 -0.00064 0.00142 0.00073
S7 -0.00139 -0.00090 -0.00409
S8 -0.00075 0.00105 0.00343
S9 0.00272 -0.00028 0.00112
S10 0.02331 0.06440 -0.10269
S11 0.00295 0.00004 0.00105
S12 -0.00208 0.00380 0.00395
S13 -0.00045 -0.00054 -0.00108
S14 -0.03543 -0.00114 0.03515
S15 -0.00079 -0.00039 -0.00027
S16 -0.00348 -0.00183 0.00005
S17 0.00008 -0.00003 0.00361
S18 0.01462 -0.00340 -0.00730
Mn1 -0.00100 -0.00019 0.00136
Mn2 0.00465 0.00179 -0.00074
Mn3 -0.00189 0.00023 -0.00189
Mn4 0.00378 0.00034 -0.00278

S10 moved by -0.00051 -0.00317 -0.01465
O1 0.00570 0.01051 -0.02582
O2 -0.00122 -0.00168 -0.00070
Si1 0.00113 0.05138 -0.05347
Si2 -0.00389 0.00546 0.00864
Si3 -0.00163 0.00040 -0.00334
Si4 0.00297 0.00146 0.00032
Si5 -0.00030 -0.00110 0.00197
Si6 -0.00219 0.00133 -0.00227
S1 -0.00064 -0.00175 0.00144
S2 0.00268 0.00166 -0.00003
S3 0.00062 -0.00215 0.00195
S4 -0.00031 -0.00257 0.00276
S5 0.00047 0.00027 -0.00316
S6 -0.00104 -0.00039 -0.00146
S7 -0.00366 -0.00060 0.00004
S8 -0.00011 0.00011 0.00403
S9 0.00117 -0.00069 0.00034
S10 -0.02658 -0.06493 0.10492
S11 0.00302 0.00274 0.00170
S12 0.00161 -0.00375 -0.00160
S13 -0.00064 -0.00050 -0.00116
S14 0.03879 0.00102 -0.04011
S15 -0.00108 0.00092 0.00000
S16 -0.00346 -0.00119 -0.00259
S17 -0.00014 0.00070 0.00313
S18 -0.01647 0.00169 0.00729
Mn1 -0.00116 0.00027 -0.00101
Mn2 0.00407 0.00082 -0.00259
Mn3 -0.00145 -0.00020 0.00326
Mn4 0.00375 0.00076 -0.00251

S11 moved by 0.01500 -0.00002 -0.00010
O1 -0.00015 -0.00514 -0.00028
O2 0.01621 -0.00987 -0.01661
Si1 0.00595 0.00692 -0.00134
Si2 -0.00149 0.00179 0.00087
Si3 0.02589 0.03311 -0.00463
Si4 0.00066 0.00578 0.00613
Si5 0.18596 -0.03304 -0.01394
Si6 -0.00126 0.00063 -0.00269
S1 -0.00046 -0.00185 0.00089
S2 0.00237 0.00206 0.00054
S3 -0.00043 -0.00138 0.00337
S4 -0.00744 -0.00530 -0.00228
S5 0.00021 -0.00064 -0.00160
S6 -0.00109 0.00016 -0.00038
S7 -0.00378 -0.00006 -0.00161
S8 -0.00082 0.00061 0.00396
S9 0.00120 -0.00063 0.00064
S10 -0.00141 -0.00189 0.00112
S11 -0.25018 0.02547 0.02246
S12 -0.00133 0.00817 0.00000
S13 -0.00046 -0.00161 -0.00119
S14 0.00127 0.00029 -0.00150
S15 0.01748 0.00322 0.00554
S16 -0.00136 -0.00098 -0.00028
S17 0.00583 -0.01852 0.00831
S18 0.00075 -0.00549 -0.00089
Mn1 0.00152 -0.00158 -0.00252
Mn2 0.00073 -0.00257 0.00043
Mn3 0.00202 0.00166 0.00010
Mn4 0.00366 0.00067 -0.00263

S11 moved by -0.01500 0.00002 0.00010
O1 0.00017 -0.00127 0.00384
O2 -0.01870 0.00820 0.01751
Si1 -0.00125 -0.00061 0.00069
Si2 -0.00049 0.00064 -0.00061
Si3 -0.03143 -0.03363 -0.00048
Si4 0.00505 -0.00305 -0.00702
Si5 -0.17192 0.02759 0.01301
Si6 -0.00297 0.00005 -0.00231
S1 -0.00138 -0.00196 0.00235
S2 0.00221 0.00296 0.00044
S3 -0.00016 -0.00063 0.00160
S4 0.00715 0.00500 0.00078
S5 -0.00083 -0.00082 -0.00152
S6 -0.00059 0.00085 -0.00034
S7 -0.00129 -0.00139 -0.00250
S8 -0.00004 0.00055 0.00349
S9 0.00268 -0.00034 0.00082
S10 -0.00127 -0.00046 0.00087
S11 0.24323 -0.01758 -0.01811
S12 0.00073 -0.00805 0.00236
S13 -0.00063 0.00057 -0.00105
S14 0.00167 -0.00022 -0.00305
S15 -0.01897 -0.00260 -0.00561
S16 -0.00557 -0.00210 -0.00225
S17 -0.00583 0.01931 -0.00167
S18 -0.00244 0.00342 0.00106
Mn1 -0.00365 0.00162 0.00287
Mn2 0.00800 0.00513 -0.00372
Mn3 -0.00536 -0.00160 0.00121
Mn4 0.00387 0.00042 -0.00265

S11 moved by 0.00461 0.01427 -0.00007
O1 0.00008 -0.00032 0.00480
O2 -0.00883 -0.00437 0.00526
Si1 -0.00293 -0.00546 0.00137
Si2 0.00058 0.00164 -0.00115
Si3 0.02818 0.16297 0.00192
Si4 0.00425 0.00025 -0.00396
Si5 0.04001 0.01838 0.00069
Si6 -0.00184 -0.00039 -0.00305
S1 -0.00113 -0.00208 0.00220
S2 0.00195 0.00284 0.00036
S3 -0.00059 -0.00108 0.00276
S4 0.00377 0.01632 0.00958
S5 -0.00052 -0.00081 -0.00166
S6 -0.00110 0.00084 -0.00060
S7 -0.00205 0.00079 -0.00181
S8 -0.00054 0.00043 0.00384
S9 0.00216 -0.00044 0.00068
S10 -0.00318 0.00293 -0.00115
S11 -0.05240 -0.22234 -0.01568
S12 0.00437 0.01426 -0.00110
S13 -0.00010 0.00034 -0.00055
S14 0.00272 0.00154 -0.00022
S15 0.00373 -0.00376 0.00181
S16 -0.00204 0.00085 0.00148
S17 -0.00551 0.00652 0.00336
S18 -0.01435 0.01037 -0.00308
Mn1 -0.00162 0.00176 -0.00101
Mn2 0.00194 0.00161 -0.00444
Mn3 0.00129 -0.00356 0.00230
Mn4 0.00371 0.00000 -0.00295

S11 moved by -0.00461 -0.01427 0.00007
O1 -0.00004 -0.00601 -0.00112
O2 0.00562 0.00304 -0.00371
Si1 0.00744 0.01162 -0.00201
Si2 -0.00253 0.00079 0.00136
Si3 -0.03281 -0.15100 -0.00669
Si4 0.00151 0.00237 0.00291
Si5 -0.03937 -0.01987 -0.00034
Si6 -0.00241 0.00105 -0.00196
S1 -0.00072 -0.00173 0.00107
S2 0.00263 0.00220 0.00063
S3 -0.00001 -0.00092 0.00220
S4 -0.00399 -0.01610 -0.01066
S5 -0.00011 -0.00066 -0.00146
S6 -0.00058 0.00019 -0.00012
S7 -0.00299 -0.00225 -0.00230
S8 -0.00031 0.00074 0.00362
S9 0.00173 -0.00053 0.00078
S10 0.00046 -0.00530 0.00315
S11 0.05916 0.21273 0.01756
S12 -0.00474 -0.01377 0.00342
S13 -0.00100 -0.00137 -0.00167
S14 0.00026 -0.00148 -0.00429
S15 -0.00568 0.00415 -0.00211
S16 -0.00498 -0.00387 -0.00402
S17 0.00532 -0.00568 0.00335
S18 0.01272 -0.01238 0.00324
Mn1 -0.00057 -0.00165 0.00140
Mn2 0.00677 0.00105 0.00107
Mn3 -0.00459 0.00355 -0.00094
Mn4 0.00382 0.00109 -0.00234

S11 moved by 0.00051 0.00317 0.01465
O1 0.00013 -0.00018 0.00706
O2 -0.02233 0.00609 0.01328
Si1 -0.00443 -0.00277 0.00030
Si2 0.00000 0.00138 -0.00248
Si3 0.00093 0.04182 0.01238
Si4 0.00451 -0.00211 -0.00575
Si5 -0.00654 0.00733 0.01411
Si6 -0.00260 0.00055 -0.00376
S1 -0.00109 -0.00195 0.00224
S2 0.00227 0.00260 0.00072
S3 -0.00009 -0.00117 0.00286
S4 0.00595 0.02036 0.00884
S5 -0.00020 -0.00096 -0.00133
S6 -0.00087 0.00072 0.00021
S7 -0.00156 0.00022 -0.00238
S8 -0.00035 0.00009 0.00474
S9 0.00211 -0.00053 0.00115
S10 -0.00205 0.00079 -0.00004
S11 0.01920 -0.07119 -0.04211
S12 -0.00188 -0.00337 -0.00129
S13 -0.00010 0.00007 -0.00001
S14 0.00190 0.00080 -0.00196
S15 0.00743 0.00129 -0.00103
S16 -0.00277 0.00129 0.00147
S17 0.00256 -0.00168 0.00076
S18 -0.00412 0.00068 -0.00281
Mn1 -0.00278 0.00050 -0.00223
Mn2 0.00461 -0.00055 0.00011
Mn3 -0.00176 -0.00039 0.00044
Mn4 0.00392 0.00027 -0.00350

S11 moved by -0.00051 -0.00317 -0.01465
O1 -0.00009 -0.00617 -0.00338
O2 0.01965 -0.00758 -0.01207
Si1 0.00895 0.00903 -0.00095
Si2 -0.00196 0.00103 0.00268
Si3 -0.00620 -0.04207 -0.01804
Si4 0.00120 0.00482 0.00480
Si5 0.00691 -0.00860 -0.01363
Si6 -0.00165 0.00012 -0.00126
S1 -0.00075 -0.00187 0.00102
S2 0.00231 0.00244 0.00026
S3 -0.00049 -0.00084 0.00210
S4 -0.00614 -0.02003 -0.00997
S5 -0.00044 -0.00050 -0.00181
S6 -0.00080 0.00031 -0.00092
S7 -0.00349 -0.00168 -0.00173
S8 -0.00050 0.00107 0.00273
S9 0.00177 -0.00044 0.00029
S10 -0.00064 -0.00312 0.00200
S11 -0.01207 0.07387 0.04500
S12 0.00132 0.00341 0.00369
S13 -0.00099 -0.00110 -0.00222
S14 0.00112 -0.00074 -0.00254
S15 -0.00931 -0.00079 0.00073
S16 -0.00422 -0.00438 -0.00401
S17 -0.00260 0.00236 0.00593
S18 0.00237 -0.00254 0.00301
Mn1 0.00059 -0.00042 0.00259
Mn2 0.00412 0.00317 -0.00342
Mn3 -0.00159 0.00040 0.00089
Mn4 0.00361 0.00082 -0.00180

S12 moved by 0.01500 -0.00002 -0.00010
O1 -0.00104 -0.00354 0.00213
O2 -0.00209 -0.00218 -0.00010
Si1 0.00864 0.00500 -0.00042
Si2 -0.00152 0.00150 -0.00081
Si3 0.12739 0.06185 -0.06271
Si4 0.00213 0.00254 0.00013
Si5 0.00800 0.00060 0.00087
Si6 -0.00148 0.00021 -0.00291
S1 -0.00072 -0.00179 0.00166
S2 0.00205 0.00244 0.00072
S3 -0.00021 -0.00126 0.00292
S4 0.00020 0.00141 -0.00826
S5 -0.00011 -0.00072 -0.00157
S6 -0.00227 -0.00068 0.00346
S7 -0.00398 -0.00144 0.00243
S8 -0.00085 0.00059 0.00391
S9 0.00151 -0.00084 0.00079
S10 -0.00245 -0.00252 -0.00062
S11 0.00197 0.00649 -0.00133
S12 -0.23812 -0.05004 0.01788
S13 -0.00033 -0.00100 -0.00072
S14 0.00107 -0.00013 -0.00163
S15 -0.00026 -0.00465 0.00231
S16 -0.00360 -0.00279 -0.00057
S17 0.04652 0.00501 -0.00259
S18 -0.00149 -0.00031 0.00002
Mn1 0.00109 0.00089 -0.00099
Mn2 0.03952 -0.00605 0.03986
Mn3 0.01678 -0.00929 0.00899
Mn4 0.00367 0.00069 -0.00285

S12 moved by -0.01500 0.00002 0.00010
O1 0.00106 -0.00280 0.00152
O2 -0.00087 0.00069 0.00139
Si1 -0.00400 0.00119 -0.00019
Si2 -0.00050 0.00088 0.00103
Si3 -0.13911 -0.06670 0.06228
Si4 0.00355 0.00017 -0.00106
Si5 -0.00637 -0.00195 -0.00053
Si6 -0.00276 0.00046 -0.00210
S1 -0.00112 -0.00203 0.00160
S2 0.00254 0.00259 0.00026
S3 -0.00037 -0.00076 0.00205
S4 -0.00034 -0.00148 0.00694
S5 -0.00052 -0.00075 -0.00156
S6 0.00066 0.00170 -0.00404
S7 -0.00112 -0.00001 -0.00651
S8 -0.00001 0.00057 0.00356
S9 0.00238 -0.00013 0.00067
S10 -0.00023 0.00015 0.00255
S11 0.00405 -0.00373 0.00404
S12 0.24353 0.05520 -0.02195
S13 -0.00074 -0.00004 -0.00150
S14 0.00189 0.00022 -0.00286
S15 -0.00162 0.00510 -0.00255
S16 -0.00332 -0.00030 -0.00190
S17 -0.04742 -0.00446 0.00936
S18 -0.00026 -0.00159 0.00007
Mn1 -0.00326 -0.00080 0.00132
Mn2 -0.02863 0.00817 -0.04109
Mn3 -0.02093 0.01002 -0.00835
Mn4 0.00387 0.00041 -0.00245

S12 moved by 0.00461 0.01427 -0.00007
O1 -0.00043 -0.00521 -0.00064
O2 -0.00480 0.00230 0.00438
Si1 0.00591 0.00737 -0.00016
Si2 0.00056 0.00370 0.00105
Si3 0.09451 0.07540 -0.05869
Si4 0.00619 -0.00025 -0.00261
Si5 0.00893 -0.00720 -0.00114
Si6 -0.00182 -0.00029 -0.00187
S1 -0.00114 -0.00147 0.00106
S2 0.00173 0.00263 0.00035
S3 -0.00054 -0.00054 0.00187
S4 0.00152 -0.00220 -0.00619
S5 -0.00038 -0.00076 -0.00203
S6 -0.00309 -0.00144 -0.00339
S7 -0.00325 -0.00219 0.00039
S8 -0.00042 0.00103 0.00296
S9 0.00157 -0.00064 0.00114
S10 -0.00419 0.00010 0.00391
S11 0.01025 0.01427 -0.00544
S12 -0.12088 -0.09626 0.07297
S13 -0.00102 -0.00015 -0.00126
S14 0.00282 0.00128 -0.00069
S15 -0.00494 0.00318 -0.00372
S16 -0.00555 0.00199 -0.00275
S17 0.01306 -0.00417 0.00242
S18 -0.00172 0.00027 -0.00084
Mn1 -0.00019 0.00053 0.00248
Mn2 0.00695 0.00343 0.00027
Mn3 -0.00314 0.00532 -0.00233
Mn4 0.00350 -0.00003 -0.00153

S12 moved by -0.00461 -0.01427 0.00007
O1 0.00048 -0.00116 0.00426
O2 0.00187 -0.00380 -0.00311
Si1 -0.00136 -0.00111 -0.00049
Si2 -0.00254 -0.00127 -0.00083
Si3 -0.10506 -0.07725 0.05696
Si4 -0.00045 0.00293 0.00168
Si5 -0.00746 0.00584 0.00146
Si6 -0.00242 0.00096 -0.00314
S1 -0.00070 -0.00234 0.00219
S2 0.00285 0.00240 0.00063
S3 -0.00005 -0.00147 0.00309
S4 -0.00170 0.00220 0.00482
S5 -0.00025 -0.00070 -0.00109
S6 0.00141 0.00242 0.00275
S7 -0.00182 0.00072 -0.00453
S8 -0.00044 0.00014 0.00450
S9 0.00232 -0.00032 0.00032
S10 0.00144 -0.00242 -0.00191
S11 -0.00451 -0.01189 0.00832
S12 0.12668 0.09862 -0.07396
S13 -0.00006 -0.00089 -0.00097
S14 0.00017 -0.00118 -0.00375
S15 0.00315 -0.00272 0.00349
S16 -0.00142 -0.00498 0.00022
S17 -0.01319 0.00491 0.00434
S18 -0.00003 -0.00215 0.00090
Mn1 -0.00199 -0.00048 -0.00212
Mn2 0.00141 -0.00080 -0.00389
Mn3 -0.00032 -0.00535 0.00358
Mn4 0.00403 0.00112 -0.00375

S12 moved by 0.00051 0.00317 0.01465
O1 -0.00080 -0.00026 0.00733
O2 -0.00129 0.00061 -0.00092
Si1 0.00244 -0.00220 -0.00510
Si2 -0.00392 -0.00263 -0.00358
Si3 -0.04857 -0.02700 0.04826
Si4 0.00127 0.00206 -0.00094
Si5 0.00211 -0.00131 0.00367
Si6 -0.00248 0.00055 -0.00406
S1 -0.00060 -0.00275 0.00229
S2 0.00316 0.00255 0.00087
S3 0.00021 -0.00177 0.00360
S4 -0.00865 -0.00369 0.00932
S5 -0.00026 -0.00081 -0.00153
S6 0.00284 -0.00118 0.01368
S7 -0.00078 -0.00093 0.00257
S8 -0.00058 -0.00017 0.00511
S9 0.00182 -0.00033 0.00043
S10 -0.00358 0.00257 0.00381
S11 0.00351 0.00216 -0.00212
S12 -0.00115 0.04942 -0.10576
S13 0.00019 -0.00074 -0.00007
S14 0.00255 0.00045 -0.00148
S15 0.00025 -0.00253 -0.00012
S16 -0.00237 -0.00361 -0.00021
S17 0.00971 0.00083 -0.00527
S18 -0.00104 -0.00088 -0.00076
Mn1 -0.00200 0.00283 -0.00170
Mn2 0.04149 -0.00910 0.03316
Mn3 0.00242 -0.00405 0.00354
Mn4 0.00415 0.00191 -0.00405

S12 moved by -0.00051 -0.00317 -0.01465
O1 0.00084 -0.00612 -0.00373
O2 -0.00167 -0.00211 0.00225
Si1 0.00213 0.00839 0.00448
Si2 0.00197 0.00506 0.00380
Si3 0.04316 0.02655 -0.05397
Si4 0.00446 0.00064 0.00000
Si5 -0.00053 -0.00005 -0.00341
Si6 -0.00177 0.00012 -0.00096
S1 -0.00124 -0.00106 0.00098
S2 0.00143 0.00248 0.00011
S3 -0.00081 -0.00024 0.00136
S4 0.00823 0.00355 -0.01044
S5 -0.00036 -0.00066 -0.00158
S6 -0.00456 0.00231 -0.01472
S7 -0.00423 -0.00052 -0.00660
S8 -0.00027 0.00133 0.00234
S9 0.00206 -0.00063 0.00102
S10 0.00083 -0.00483 -0.00180
S11 0.00250 0.00061 0.00481
S12 -0.00026 -0.04861 0.10810
S13 -0.00127 -0.00031 -0.00216
S14 0.00044 -0.00033 -0.00297
S15 -0.00210 0.00302 -0.00018
S16 -0.00458 0.00058 -0.00228
S17 -0.00966 -0.00010 0.01209
S18 -0.00072 -0.00102 0.00082
Mn1 -0.00019 -0.00275 0.00208
Mn2 -0.03130 0.01126 -0.03598
Mn3 -0.00589 0.00425 -0.00224
Mn4 0.00339 -0.00082 -0.00125

S13 moved by 0.01500 -0.00002 -0.00010
O1 -0.00175 -0.00277 0.00247
O2 -0.00471 -0.00272 -0.00198
Si1 0.00233 0.00330 -0.00094
Si2 0.00637 0.00074 0.00193
Si3 -0.00188 -0.00032 -0.00372
Si4 0.07074 0.06267 0.00824
Si5 0.00013 0.00019 0.00032
Si6 0.01849 -0.00096 -0.02653
S1 -0.00168 0.00158 0.00118
S2 -0.00375 0.01025 0.00554
S3 -0.00027 -0.00039 -0.00616
S4 0.00001 -0.00015 0.00014
S5 -0.00066 -0.00013 -0.00122
S6 0.00034 -0.00145 -0.00243
S7 -0.00269 -0.00069 -0.00171
S8 0.00198 -0.00109 0.01899
S9 0.00093 -0.00065 -0.00013
S10 -0.00147 -0.00130 0.00111
S11 0.00307 0.00182 0.00171
S12 -0.00007 -0.00051 0.00204
S13 -0.11742 -0.07440 -0.00549
S14 0.00183 -0.00001 -0.00290
S15 -0.00135 0.00008 -0.00011
S16 0.02167 0.00675 0.00577
S17 -0.00104 -0.00081 0.00480
S18 -0.00120 -0.00095 0.00046
Mn1 0.00233 0.00115 -0.00097
Mn2 0.00428 0.00101 -0.00227
Mn3 0.00793 -0.00098 0.00169
Mn4 -0.00251 0.00075 0.00013

S13 moved by -0.01500 0.00002 0.00010
O1 0.00179 -0.00360 0.00116
O2 0.00177 0.00128 0.00321
Si1 0.00223 0.00294 0.00028
Si2 -0.00833 0.00166 -0.00173
Si3 -0.00313 0.00042 -0.00144
Si4 -0.06382 -0.05687 -0.00823
Si5 0.00141 -0.00157 -0.00007
Si6 -0.02346 0.00171 0.02214
S1 -0.00024 -0.00542 0.00209
S2 0.00847 -0.00515 -0.00447
S3 -0.00036 -0.00161 0.01109
S4 -0.00022 0.00010 -0.00150
S5 0.00001 -0.00135 -0.00189
S6 -0.00200 0.00244 0.00169
S7 -0.00237 -0.00077 -0.00239
S8 -0.00280 0.00230 -0.01173
S9 0.00298 -0.00031 0.00157
S10 -0.00124 -0.00104 0.00086
S11 0.00289 0.00093 0.00101
S12 -0.00049 0.00063 0.00033
S13 0.11472 0.07026 0.00131
S14 0.00113 0.00013 -0.00155
S15 -0.00051 0.00043 -0.00017
S16 -0.02820 -0.00957 -0.00798
S17 0.00099 0.00151 0.00191
S18 -0.00053 -0.00097 -0.00039
Mn1 -0.00454 -0.00108 0.00131
Mn2 0.00444 0.00161 -0.00106
Mn3 -0.01078 0.00063 -0.00001
Mn4 0.01017 0.00034 -0.00536

S13 moved by 0.00461 0.01427 -0.00007
O1 -0.00237 -0.00161 0.00366
O2 -0.00045 0.00894 0.01650
Si1 0.00252 0.00371 -0.00180
Si2 0.00752 -0.00560 0.00225
Si3 -0.00035 -0.00157 -0.00262
Si4 0.07681 0.09539 0.00804
Si5 0.00337 0.00048 -0.00713
Si6 0.00759 0.01865 -0.00087
S1 0.00673 0.00594 -0.00158
S2 -0.00254 0.02266 0.01494
S3 -0.00026 -0.00388 -0.00049
S4 -0.00023 -0.00021 -0.00050
S5 0.00106 0.00248 -0.00199
S6 -0.00321 0.00218 0.00030
S7 -0.00268 -0.00052 -0.00181
S8 -0.00079 -0.00421 0.00860
S9 -0.00050 0.00092 0.00029
S10 -0.00130 -0.00152 0.00107
S11 0.00197 0.00270 0.00182
S12 -0.00067 0.00041 0.00114
S13 -0.10874 -0.15807 -0.04450
S14 0.00120 0.00039 -0.00247
S15 -0.00072 0.00121 0.00161
S16 0.01092 -0.00104 0.00242
S17 -0.00110 0.00347 -0.00023
S18 -0.00052 -0.00164 0.00143
Mn1 0.00064 0.00066 -0.00002
Mn2 0.00369 0.00108 -0.00139
Mn3 0.00179 0.00443 0.00420
Mn4 0.00064 0.00418 -0.00088

S13 moved by -0.00461 -0.01427 0.00007
O1 0.00241 -0.00475 -0.00004
O2 -0.00240 -0.01000 -0.01474
Si1 0.00206 0.00252 0.00114
Si2 -0.00947 0.00793 -0.00201
Si3 -0.00466 0.00165 -0.00254
Si4 -0.06547 -0.08612 -0.00696
Si5 -0.00180 -0.00184 0.00729
Si6 -0.01181 -0.01789 -0.00405
S1 -0.00833 -0.00947 0.00466
S2 0.00712 -0.01791 -0.01421
S3 -0.00036 0.00183 0.00551
S4 0.00002 0.00014 -0.00085
S5 -0.00167 -0.00393 -0.00113
S6 0.00151 -0.00114 -0.00103
S7 -0.00238 -0.00094 -0.00229
S8 0.00001 0.00538 -0.00096
S9 0.00432 -0.00184 0.00116
S10 -0.00141 -0.00082 0.00090
S11 0.00399 0.00005 0.00092
S12 0.00011 -0.00029 0.00123
S13 0.10125 0.15003 0.03979
S14 0.00175 -0.00030 -0.00199
S15 -0.00113 -0.00069 -0.00185
S16 -0.01760 -0.00208 -0.00487
S17 0.00106 -0.00281 0.00699
S18 -0.00122 -0.00027 -0.00134
Mn1 -0.00281 -0.00053 0.00036
Mn2 0.00503 0.00154 -0.00194
Mn3 -0.00502 -0.00439 -0.00281
Mn4 0.00689 -0.00307 -0.00434

S13 moved by 0.00051 0.00317 0.01465
O1 -0.00159 -0.00227 0.00359
O2 0.00215 0.02411 0.02328
Si1 0.00185 0.00347 -0.00200
Si2 0.00568 -0.00172 0.00078
Si3 -0.00352 -0.00131 -0.00547
Si4 0.01550 0.01457 0.02848
Si5 0.00329 -0.00047 -0.01366
Si6 -0.01350 0.01593 0.10502
S1 -0.00239 -0.00438 -0.00037
S2 0.00063 0.01539 0.00772
S3 -0.00697 -0.00296 0.01320
S4 0.00062 0.00000 0.00116
S5 -0.00097 -0.00061 -0.00131
S6 -0.00170 0.00030 -0.00251
S7 -0.00245 -0.00123 -0.00088
S8 0.00625 -0.00098 0.01945
S9 0.00206 0.00172 -0.00034
S10 -0.00057 -0.00154 0.00108
S11 0.00270 0.00225 0.00243
S12 0.00001 -0.00011 0.00224
S13 -0.02506 -0.07415 -0.19065
S14 -0.00010 0.00029 -0.00186
S15 0.00002 0.00163 0.00438
S16 0.01362 0.00300 -0.00636
S17 0.00009 -0.00222 0.00660
S18 0.00032 -0.00217 0.00487
Mn1 -0.00048 0.00416 -0.00442
Mn2 0.00489 0.00124 -0.00352
Mn3 -0.00349 0.00623 0.00245
Mn4 0.00312 0.00185 0.00662

S13 moved by -0.00051 -0.00317 -0.01465
O1 0.00164 -0.00411 0.00004
O2 -0.00501 -0.02509 -0.02181
Si1 0.00273 0.00276 0.00134
Si2 -0.00770 0.00417 -0.00057
Si3 -0.00148 0.00142 0.00033
Si4 -0.00915 -0.01112 -0.02948
Si5 -0.00174 -0.00084 0.01396
Si6 0.00996 -0.01762 -0.11970
S1 0.00052 0.00055 0.00365
S2 0.00396 -0.01070 -0.00696
S3 0.00653 0.00100 -0.00846
S4 -0.00084 -0.00006 -0.00253
S5 0.00034 -0.00087 -0.00179
S6 0.00000 0.00072 0.00181
S7 -0.00261 -0.00021 -0.00323
S8 -0.00730 0.00222 -0.01241
S9 0.00182 -0.00270 0.00180
S10 -0.00215 -0.00079 0.00089
S11 0.00327 0.00049 0.00030
S12 -0.00057 0.00023 0.00014
S13 0.02260 0.07458 0.19881
S14 0.00307 -0.00017 -0.00253
S15 -0.00188 -0.00115 -0.00466
S16 -0.02055 -0.00605 0.00373
S17 -0.00016 0.00289 0.00011
S18 -0.00207 0.00026 -0.00470
Mn1 -0.00172 -0.00413 0.00481
Mn2 0.00383 0.00138 0.00020
Mn3 0.00023 -0.00627 -0.00108
Mn4 0.00444 -0.00078 -0.01198

S14 moved by 0.01500 -0.00002 -0.00010
O1 0.00429 -0.00120 -0.00576
O2 -0.00129 0.00285 -0.00088
Si1 0.01265 -0.02513 0.00649
Si2 -0.00383 0.00258 0.00457
Si3 -0.00385 -0.00174 -0.00548
Si4 0.00093 0.00079 0.00249
Si5 0.00378 -0.01708 0.00485
Si6 -0.00284 -0.00066 -0.00079
S1 -0.00069 -0.00180 0.00125
S2 0.00305 0.00237 0.00041
S3 0.00130 -0.00017 0.00243
S4 -0.00102 0.00436 -0.00096
S5 0.00010 -0.00042 -0.00221
S6 -0.00061 0.00012 -0.00106
S7 -0.00126 0.00147 -0.00064
S8 -0.00017 0.00077 0.00267
S9 0.00169 -0.00062 0.00078
S10 0.14593 -0.00039 -0.04372
S11 0.00277 0.00272 0.00148
S12 -0.00069 0.00161 0.00196
S13 -0.00020 -0.00093 -0.00268
S14 -0.20404 0.03125 -0.01642
S15 0.00024 0.00442 0.00042
S16 -0.00220 -0.00158 -0.00157
S17 0.00070 -0.00069 0.00365
S18 0.04078 -0.00705 0.05180
Mn1 -0.00057 0.00019 -0.00003
Mn2 0.00512 0.00201 -0.00175
Mn3 -0.00402 0.00107 0.00066
Mn4 0.00397 0.00087 -0.00197

S14 moved by -0.01500 0.00002 0.00010
O1 -0.00412 -0.00513 0.00929
O2 -0.00159 -0.00430 0.00212
Si1 -0.00764 0.03092 -0.00735
Si2 0.00186 -0.00015 -0.00434
Si3 -0.00119 0.00180 0.00034
Si4 0.00473 0.00192 -0.00340
Si5 -0.00226 0.01548 -0.00461
Si6 -0.00139 0.00135 -0.00419
S1 -0.00114 -0.00202 0.00200
S2 0.00153 0.00265 0.00051
S3 -0.00189 -0.00185 0.00253
S4 0.00072 -0.00434 -0.00042
S5 -0.00072 -0.00103 -0.00092
S6 -0.00107 0.00090 0.00035
S7 -0.00369 -0.00318 -0.00331
S8 -0.00070 0.00041 0.00480
S9 0.00219 -0.00036 0.00068
S10 -0.13710 -0.00316 0.04322
S11 0.00318 0.00003 0.00125
S12 0.00013 -0.00143 0.00044
S13 -0.00089 -0.00012 0.00042
S14 0.19613 -0.02950 0.01742
S15 -0.00208 -0.00393 -0.00066
S16 -0.00473 -0.00146 -0.00089
S17 -0.00074 0.00136 0.00308
S18 -0.04374 0.00538 -0.05457
Mn1 -0.00159 -0.00007 0.00039
Mn2 0.00360 0.00063 -0.00152
Mn3 0.00066 -0.00105 0.00064
Mn4 0.00357 0.00023 -0.00332

S14 moved by 0.00461 0.01427 -0.00007
O1 0.00169 -0.00296 0.00183
O2 0.00081 0.00346 -0.00500
Si1 -0.00738 -0.00054 0.00688
Si2 -0.00138 0.00072 -0.00193
Si3 -0.00306 -0.00139 -0.00310
Si4 0.00124 0.00362 0.00290
Si5 -0.00260 -0.00816 -0.01225
Si6 -0.00330 -0.00190 0.00023
S1 -0.00075 -0.00216 0.00115
S2 0.00243 0.00385 0.00067
S3 0.00079 -0.00013 0.00271
S4 -0.00326 0.00251 -0.00050
S5 -0.00037 -0.00096 -0.00144
S6 -0.00066 0.00085 -0.00030
S7 -0.00208 0.00161 -0.00352
S8 0.00019 0.00067 0.00288
S9 0.00202 -0.00032 0.00060
S10 0.03307 0.01245 -0.01597
S11 0.00317 0.00321 0.00183
S12 -0.00057 0.00181 0.00154
S13 -0.00050 -0.00028 -0.00147
S14 -0.03079 -0.04151 0.00951
S15 -0.00026 0.01143 -0.00340
S16 -0.00318 -0.00183 -0.00160
S17 0.00025 0.00034 0.00281
S18 0.00862 0.01405 0.01900
Mn1 -0.00072 0.00095 -0.00073
Mn2 0.00412 0.00025 -0.00210
Mn3 -0.00148 -0.00018 0.00039
Mn4 0.00394 0.00054 -0.00163

S14 moved by -0.00461 -0.01427 0.00007
O1 -0.00172 -0.00344 0.00176
O2 -0.00378 -0.00497 0.00638
Si1 0.01209 0.00684 -0.00739
Si2 -0.00064 0.00175 0.00216
Si3 -0.00198 0.00151 -0.00209
Si4 0.00451 -0.00097 -0.00382
Si5 0.00409 0.00678 0.01262
Si6 -0.00101 0.00248 -0.00517
S1 -0.00110 -0.00165 0.00210
S2 0.00217 0.00117 0.00040
S3 -0.00138 -0.00188 0.00219
S4 0.00318 -0.00275 -0.00080
S5 -0.00027 -0.00052 -0.00168
S6 -0.00101 0.00018 -0.00043
S7 -0.00301 -0.00309 -0.00056
S8 -0.00101 0.00049 0.00454
S9 0.00187 -0.00064 0.00086
S10 -0.03651 -0.01521 0.01820
S11 0.00280 -0.00046 0.00090
S12 0.00001 -0.00168 0.00086
S13 -0.00059 -0.00076 -0.00080
S14 0.03408 0.04161 -0.01531
S15 -0.00155 -0.01026 0.00292
S16 -0.00377 -0.00119 -0.00092
S17 -0.00030 0.00034 0.00391
S18 -0.01004 -0.01594 -0.01798
Mn1 -0.00148 -0.00082 0.00106
Mn2 0.00461 0.00232 -0.00127
Mn3 -0.00187 0.00021 0.00098
Mn4 0.00362 0.00054 -0.00363

S14 moved by 0.00051 0.00317 0.01465
O1 0.00037 -0.00200 0.00486
O2 -0.00253 -0.00201 0.00053
Si1 0.00508 0.00348 -0.00210
Si2 0.00227 -0.00084 0.00211
Si3 -0.00440 -0.00112 -0.00341
Si4 0.00441 0.00111 0.00139
Si5 0.00219 -0.01924 0.01149
Si6 -0.00281 0.00311 -0.00008
S1 -0.00102 -0.00190 0.00132
S2 0.00116 0.00213 0.00124
S3 0.00149 0.00025 0.00545
S4 0.00029 0.00015 -0.00009
S5 -0.00060 -0.00039 -0.00170
S6 -0.00131 0.00011 -0.00123
S7 -0.00354 -0.00227 -0.00145
S8 0.00010 -0.00027 0.00384
S9 0.00181 -0.00004 0.00042
S10 -0.05666 0.00238 0.03843
S11 0.00378 0.00363 0.00133
S12 0.00027 0.00178 0.00167
S13 -0.00121 -0.00049 -0.00079
S14 -0.01412 0.00634 -0.21467
S15 0.00050 0.00640 -0.00015
S16 -0.00317 -0.00131 -0.00286
S17 0.00031 -0.00061 0.00235
S18 0.06156 -0.00215 0.15364
Mn1 -0.00083 0.00116 -0.00222
Mn2 0.00538 0.00112 -0.00174
Mn3 -0.00242 0.00064 0.00375
Mn4 0.00368 0.00086 -0.00136

S14 moved by -0.00051 -0.00317 -0.01465
O1 -0.00026 -0.00441 -0.00098
O2 -0.00030 0.00056 0.00062
Si1 -0.00067 0.00297 0.00128
Si2 -0.00409 0.00317 -0.00193
Si3 -0.00064 0.00116 -0.00171
Si4 0.00128 0.00163 -0.00227
Si5 -0.00096 0.01806 -0.01145
Si6 -0.00145 -0.00232 -0.00483
S1 -0.00082 -0.00192 0.00193
S2 0.00337 0.00290 -0.00025
S3 -0.00201 -0.00221 -0.00039
S4 -0.00050 -0.00022 -0.00126
S5 -0.00004 -0.00106 -0.00141
S6 -0.00039 0.00091 0.00051
S7 -0.00149 0.00077 -0.00263
S8 -0.00094 0.00141 0.00361
S9 0.00208 -0.00092 0.00102
S10 0.05451 -0.00458 -0.03614
S11 0.00216 -0.00079 0.00140
S12 -0.00083 -0.00165 0.00071
S13 0.00011 -0.00057 -0.00147
S14 0.02262 -0.00824 0.21971
S15 -0.00235 -0.00604 -0.00008
S16 -0.00378 -0.00173 0.00037
S17 -0.00039 0.00134 0.00436
S18 -0.06913 0.00170 -0.16338
Mn1 -0.00136 -0.00104 0.00255
Mn2 0.00334 0.00152 -0.00158
Mn3 -0.00090 -0.00064 -0.00242
Mn4 0.00386 0.00024 -0.00392

S15 moved by 0.01500 -0.00002 -0.00010
O1 -0.00116 -0.00335 0.00204
O2 -0.00597 0.00041 0.00115
Si1 0.00695 0.00359 0.00060
Si2 -0.00103 0.00162 -0.00016
Si3 -0.00515 0.01002 -0.00389
Si4 0.00302 0.00128 -0.00157
Si5 0.10936 0.05085 0.07089
Si6 0.00076 0.00033 -0.00271
S1 -0.00090 -0.00196 0.00181
S2 0.00202 0.00237 0.00055
S3 -0.00133 -0.00274 0.00675
S4 0.00073 -0.00276 -0.00123
S5 -0.00024 -0.00073 -0.00161
S6 -0.00050 0.00046 -0.00015
S7 -0.00669 0.00254 -0.00093
S8 -0.00025 0.00079 0.00235
S9 0.00186 -0.00067 0.00076
S10 -0.00238 -0.00111 0.00115
S11 0.02103 0.00043 0.00940
S12 0.00043 -0.00439 0.00335
S13 -0.00096 -0.00018 -0.00023
S14 0.00266 0.00039 -0.00090
S15 -0.14643 -0.05376 -0.06280
S16 -0.00320 -0.00130 -0.00059
S17 0.00458 0.00387 0.00002
S18 -0.00033 0.00431 0.00125
Mn1 0.01740 -0.00650 -0.02370
Mn2 0.00555 -0.00315 0.00094
Mn3 -0.00270 -0.00096 0.00051
Mn4 0.00285 0.00029 -0.00306

S15 moved by -0.01500 0.00002 0.00010
O1 0.00120 -0.00302 0.00159
O2 0.00306 -0.00185 0.00022
Si1 -0.00244 0.00264 -0.00126
Si2 -0.00093 0.00080 0.00039
Si3 0.00007 -0.01001 -0.00129
Si4 0.00273 0.00141 0.00064
Si5 -0.11108 -0.05559 -0.07512
Si6 -0.00499 0.00033 -0.00228
S1 -0.00095 -0.00185 0.00145
S2 0.00256 0.00266 0.00043
S3 0.00066 0.00075 -0.00184
S4 -0.00093 0.00272 -0.00009
S5 -0.00039 -0.00073 -0.00151
S6 -0.00118 0.00057 -0.00058
S7 0.00162 -0.00410 -0.00322
S8 -0.00060 0.00039 0.00509
S9 0.00203 -0.00030 0.00069
S10 -0.00033 -0.00124 0.00082
S11 -0.01544 0.00227 -0.00688
S12 -0.00093 0.00449 -0.00095
S13 -0.00014 -0.00085 -0.00200
S14 0.00034 -0.00024 -0.00359
S15 0.14796 0.05790 0.06656
S16 -0.00374 -0.00173 -0.00192
S17 -0.00461 -0.00314 0.00666
S18 -0.00140 -0.00631 -0.00119
Mn1 -0.01946 0.00679 0.02471
Mn2 0.00329 0.00548 -0.00418
Mn3 -0.00065 0.00098 0.00083
Mn4 0.00469 0.00081 -0.00222

S15 moved by 0.00461 0.01427 -0.00007
O1 -0.00223 -0.00249 0.00201
O2 -0.00148 0.00134 0.01317
Si1 0.01099 -0.00188 0.00229
Si2 -0.00035 0.00192 -0.00032
Si3 -0.00158 0.01000 -0.00301
Si4 0.00611 -0.00138 -0.00661
Si5 0.07409 0.05532 0.05472
Si6 -0.00062 0.00023 -0.00355
S1 -0.00127 -0.00199 0.00223
S2 0.00196 0.00265 0.00053
S3 -0.00135 -0.00236 0.00368
S4 -0.00151 0.00055 -0.00100
S5 -0.00036 -0.00081 -0.00157
S6 -0.00075 0.00058 -0.00059
S7 -0.00755 0.01212 0.00326
S8 -0.00032 0.00044 0.00333
S9 0.00206 -0.00073 0.00085
S10 -0.00337 0.00061 0.00008
S11 0.01137 -0.00373 0.00585
S12 -0.00473 0.00314 -0.00165
S13 -0.00083 0.00059 0.00028
S14 0.00581 0.00952 0.00203
S15 -0.09787 -0.15661 -0.06711
S16 -0.00408 -0.00053 -0.00033
S17 0.00388 0.00464 -0.00007
S18 0.00732 0.01770 0.00022
Mn1 -0.00061 0.00531 0.00483
Mn2 0.00457 0.04944 -0.01148
Mn3 -0.00060 -0.00352 0.00147
Mn4 0.00333 -0.00007 -0.00352

S15 moved by -0.00461 -0.01427 0.00007
O1 0.00225 -0.00388 0.00163
O2 -0.00151 -0.00278 -0.01191
Si1 -0.00637 0.00811 -0.00294
Si2 -0.00161 0.00050 0.00053
Si3 -0.00347 -0.00984 -0.00218
Si4 -0.00039 0.00409 0.00569
Si5 -0.07607 -0.05790 -0.05816
Si6 -0.00364 0.00040 -0.00144
S1 -0.00058 -0.00182 0.00103
S2 0.00262 0.00238 0.00044
S3 0.00071 0.00037 0.00117
S4 0.00135 -0.00063 -0.00034
S5 -0.00027 -0.00065 -0.00154
S6 -0.00093 0.00046 -0.00014
S7 0.00245 -0.01342 -0.00727
S8 -0.00051 0.00073 0.00411
S9 0.00183 -0.00023 0.00060
S10 0.00067 -0.00298 0.00190
S11 -0.00536 0.00653 -0.00310
S12 0.00418 -0.00303 0.00403
S13 -0.00026 -0.00162 -0.00253
S14 -0.00292 -0.00983 -0.00650
S15 0.09954 0.15533 0.07169
S16 -0.00286 -0.00250 -0.00218
S17 -0.00389 -0.00392 0.00675
S18 -0.00927 -0.02017 -0.00020
Mn1 -0.00142 -0.00527 -0.00462
Mn2 0.00429 -0.04310 0.00732
Mn3 -0.00275 0.00352 -0.00011
Mn4 0.00422 0.00117 -0.00176

S15 moved by 0.00051 0.00317 0.01465
O1 -0.00182 -0.00246 0.00286
O2 0.00386 0.01484 0.03484
Si1 0.00924 -0.00110 0.00153
Si2 -0.00099 0.00194 -0.00109
Si3 -0.00343 0.00521 0.00265
Si4 0.01014 -0.00562 -0.01239
Si5 0.07555 0.04546 0.08319
Si6 -0.00014 0.00221 -0.00711
S1 -0.00155 -0.00185 0.00287
S2 0.00228 0.00231 0.00111
S3 0.00255 -0.00520 0.01523
S4 -0.00246 0.00150 -0.00282
S5 -0.00034 -0.00077 -0.00162
S6 -0.00071 0.00015 0.00086
S7 -0.00665 0.01155 0.00112
S8 -0.00194 -0.00050 0.00707
S9 0.00220 -0.00105 0.00095
S10 -0.00361 -0.00024 0.00059
S11 0.00962 0.00054 0.00099
S12 0.00110 -0.00359 0.00142
S13 -0.00053 0.00148 0.00330
S14 0.00294 -0.00120 -0.00066
S15 -0.07845 -0.08239 -0.17442
S16 -0.00448 -0.00049 0.00065
S17 -0.00053 -0.00070 0.00271
S18 0.00464 0.00699 0.00000
Mn1 -0.02363 0.01627 0.03771
Mn2 0.00561 -0.00225 0.00538
Mn3 -0.00181 -0.00060 -0.00118
Mn4 0.00334 -0.00045 -0.00574

S15 moved by -0.00051 -0.00317 -0.01465
O1 0.00186 -0.00392 0.00076
O2 -0.00715 -0.01666 -0.03444
Si1 -0.00464 0.00733 -0.00217
Si2 -0.00099 0.00048 0.00133
Si3 -0.00159 -0.00512 -0.00777
Si4 -0.00451 0.00837 0.01151
Si5 -0.07926 -0.04997 -0.08596
Si6 -0.00410 -0.00153 0.00212
S1 -0.00028 -0.00197 0.00038
S2 0.00230 0.00271 -0.00013
S3 -0.00308 0.00312 -0.01004
S4 0.00225 -0.00155 0.00145
S5 -0.00029 -0.00069 -0.00150
S6 -0.00097 0.00087 -0.00156
S7 0.00156 -0.01287 -0.00520
S8 0.00109 0.00168 0.00040
S9 0.00169 0.00008 0.00050
S10 0.00089 -0.00210 0.00137
S11 -0.00372 0.00225 0.00181
S12 -0.00163 0.00367 0.00100
S13 -0.00056 -0.00254 -0.00553
S14 0.00003 0.00134 -0.00382
S15 0.08388 0.08557 0.17481
S16 -0.00245 -0.00256 -0.00314
S17 0.00043 0.00133 0.00407
S18 -0.00642 -0.00900 0.00012
Mn1 0.01987 -0.01514 -0.03479
Mn2 0.00312 0.00461 -0.00849
Mn3 -0.00153 0.00067 0.00248
Mn4 0.00419 0.00154 0.00044

S16 moved by 0.01500 -0.00002 -0.00010
O1 -0.00011 -0.00350 -0.00001
O2 0.01285 -0.01061 -0.00791
Si1 0.00146 0.00333 0.00051
Si2 0.00308 0.00009 0.00206
Si3 -0.00029 0.00026 -0.00265
Si4 0.16408 -0.05282 0.03420
Si5 -0.00259 -0.00025 0.01009
Si6 0.00020 -0.00173 -0.01298
S1 0.00120 -0.00564 0.00479
S2 0.00091 0.00442 0.00107
S3 -0.00165 -0.00100 0.00357
S4 -0.00019 0.00006 -0.00036
S5 -0.00241 -0.00116 -0.00292
S6 -0.00544 -0.00356 -0.00288
S7 -0.00233 -0.00080 -0.00184
S8 0.00117 0.00009 0.00548
S9 0.00327 0.00440 -0.00206
S10 -0.00198 -0.00115 0.00098
S11 0.00508 0.00224 0.00184
S12 -0.00043 -0.00203 0.00277
S13 0.02417 0.00632 0.01387
S14 0.00276 -0.00004 -0.00193
S15 -0.00067 -0.00049 -0.00104
S16 -0.22617 0.04130 -0.04318
S17 -0.00060 0.00033 0.00340
S18 -0.00021 -0.00063 -0.00210
Mn1 -0.00132 0.00010 0.00012
Mn2 0.00380 0.00149 -0.00204
Mn3 0.01569 0.02079 -0.00181
Mn4 0.00669 0.00020 0.00095

S16 moved by -0.01500 0.00002 0.00010
O1 0.00016 -0.00287 0.00363
O2 -0.01617 0.00943 0.00936
Si1 0.00311 0.00289 -0.00117
Si2 -0.00515 0.00230 -0.00186
Si3 -0.00472 -0.00020 -0.00249
Si4 -0.16909 0.06101 -0.03831
Si5 0.00413 -0.00106 -0.00991
Si6 -0.00453 0.00242 0.00809
S1 -0.00301 0.00188 -0.00156
S2 0.00370 0.00059 -0.00009
S3 0.00109 -0.00101 0.00139
S4 -0.00001 -0.00011 -0.00100
S5 0.00178 -0.00028 -0.00021
S6 0.00377 0.00474 0.00226
S7 -0.00273 -0.00064 -0.00226
S8 -0.00201 0.00109 0.00191
S9 0.00063 -0.00545 0.00359
S10 -0.00074 -0.00118 0.00098
S11 0.00088 0.00054 0.00092
S12 -0.00016 0.00218 -0.00041
S13 -0.02579 -0.00761 -0.01643
S14 0.00022 0.00014 -0.00252
S15 -0.00119 0.00099 0.00076
S16 0.23084 -0.04959 0.04382
S17 0.00055 0.00036 0.00331
S18 -0.00155 -0.00128 0.00218
Mn1 -0.00087 -0.00004 0.00025
Mn2 0.00493 0.00113 -0.00128
Mn3 -0.01898 -0.02131 0.00319
Mn4 0.00091 0.00093 -0.00616

S16 moved by 0.00461 0.01427 -0.00007
O1 0.00107 -0.00122 0.00227
O2 -0.01344 -0.00048 0.00739
Si1 0.00290 0.00284 0.00000
Si2 -0.00673 -0.00559 -0.00176
Si3 -0.00295 -0.00224 -0.00105
Si4 0.01331 0.02286 -0.00160
Si5 0.00245 0.00048 -0.00617
Si6 -0.00070 -0.00152 -0.00832
S1 -0.00664 0.00267 -0.00986
S2 0.00254 0.00433 0.00100
S3 -0.00063 -0.00174 0.00340
S4 -0.00023 0.00012 -0.00111
S5 0.00066 0.00137 -0.00221
S6 0.00187 0.01308 0.00785
S7 -0.00286 -0.00044 -0.00295
S8 0.00001 -0.00002 0.00553
S9 -0.00260 0.00746 -0.00305
S10 -0.00174 -0.00082 0.00060
S11 0.00420 0.00382 0.00379
S12 -0.00152 0.00326 -0.00115
S13 0.01485 -0.00034 0.00810
S14 0.00183 -0.00028 -0.00187
S15 -0.00064 0.00094 0.00038
S16 -0.03018 -0.09894 -0.00638
S17 0.00034 0.00105 0.00248
S18 -0.00035 -0.00145 -0.00053
Mn1 -0.00064 0.00078 0.00055
Mn2 0.00461 0.00114 -0.00047
Mn3 0.01910 0.04124 -0.00292
Mn4 0.00209 0.00764 0.00807

S16 moved by -0.00461 -0.01427 0.00007
O1 -0.00103 -0.00515 0.00132
O2 0.01047 -0.00106 -0.00611
Si1 0.00167 0.00340 -0.00065
Si2 0.00478 0.00799 0.00196
Si3 -0.00207 0.00236 -0.00412
Si4 -0.00657 -0.02064 0.00106
Si5 -0.00090 -0.00184 0.00651
Si6 -0.00355 0.00218 0.00330
S1 0.00474 -0.00648 0.01303
S2 0.00204 0.00071 -0.00002
S3 0.00005 -0.00027 0.00158
S4 0.00001 -0.00018 -0.00025
S5 -0.00128 -0.00276 -0.00096
S6 -0.00351 -0.01222 -0.00867
S7 -0.00220 -0.00102 -0.00116
S8 -0.00087 0.00118 0.00193
S9 0.00651 -0.00837 0.00442
S10 -0.00098 -0.00152 0.00137
S11 0.00181 -0.00107 -0.00102
S12 0.00097 -0.00317 0.00354
S13 -0.01606 -0.00066 -0.01037
S14 0.00116 0.00038 -0.00260
S15 -0.00122 -0.00044 -0.00066
S16 0.02377 0.09964 0.00328
S17 -0.00039 -0.00038 0.00424
S18 -0.00141 -0.00044 0.00060
Mn1 -0.00154 -0.00069 -0.00019
Mn2 0.00411 0.00148 -0.00286
Mn3 -0.02399 -0.04454 0.00474
Mn4 0.00551 -0.00641 -0.01324

S16 moved by 0.00051 0.00317 0.01465
O1 -0.00081 -0.00258 0.00635
O2 -0.01907 0.00748 0.00229
Si1 0.00184 0.00431 -0.00346
Si2 -0.00319 0.00097 -0.00403
Si3 -0.00147 -0.00187 -0.00370
Si4 0.04564 -0.01168 0.04008
Si5 0.00220 -0.00092 -0.00690
Si6 -0.00343 -0.00016 -0.00197
S1 -0.00048 -0.00523 0.00333
S2 0.00277 0.00220 0.00066
S3 0.00091 -0.00127 0.00418
S4 0.00027 0.00033 0.00052
S5 0.00019 -0.00106 -0.00014
S6 0.00146 0.00982 0.00329
S7 -0.00236 -0.00108 -0.00101
S8 -0.00086 0.00027 0.00423
S9 0.00557 -0.00892 0.00637
S10 -0.00037 -0.00240 0.00248
S11 0.00419 0.00443 0.00407
S12 0.00010 -0.00089 0.00200
S13 0.00874 0.00085 -0.00513
S14 0.00118 -0.00027 -0.00372
S15 -0.00021 0.00117 0.00172
S16 -0.04540 -0.01635 -0.09439
S17 -0.00031 0.00016 0.00331
S18 -0.00275 -0.00084 0.00257
Mn1 -0.00130 0.00126 -0.00272
Mn2 0.00417 0.00089 -0.00256
Mn3 0.00264 0.01023 0.00475
Mn4 0.00016 0.01114 0.03752

S16 moved by -0.00051 -0.00317 -0.01465
O1 0.00084 -0.00379 -0.00271
O2 0.01610 -0.00894 -0.00108
Si1 0.00273 0.00193 0.00279
Si2 0.00122 0.00144 0.00425
Si3 -0.00352 0.00198 -0.00146
Si4 -0.03929 0.01431 -0.04044
Si5 -0.00065 -0.00044 0.00725
Si6 -0.00077 0.00082 -0.00309
S1 -0.00138 0.00149 -0.00007
S2 0.00180 0.00284 0.00032
S3 -0.00151 -0.00074 0.00075
S4 -0.00048 -0.00040 -0.00187
S5 -0.00083 -0.00041 -0.00297
S6 -0.00311 -0.00889 -0.00403
S7 -0.00270 -0.00038 -0.00309
S8 -0.00001 0.00088 0.00326
S9 -0.00169 0.00807 -0.00500
S10 -0.00233 0.00004 -0.00047
S11 0.00185 -0.00164 -0.00130
S12 -0.00066 0.00100 0.00039
S13 -0.00978 -0.00186 0.00305
S14 0.00180 0.00037 -0.00077
S15 -0.00165 -0.00067 -0.00200
S16 0.03699 0.01383 0.09421
S17 0.00024 0.00050 0.00343
S18 0.00095 -0.00106 -0.00248
Mn1 -0.00088 -0.00118 0.00307
Mn2 0.00455 0.00173 -0.00077
Mn3 -0.00578 -0.00992 -0.00334
Mn4 0.00795 -0.01093 -0.04583

S17 moved by 0.01500 -0.00002 -0.00010
O1 0.00072 -0.00336 0.00127
O2 -0.00087 -0.00097 0.00140
Si1 -0.00162 0.00220 -0.00166
Si2 0.00062 0.00208 0.00086
Si3 0.12802 -0.04453 0.06247
Si4 0.00422 0.00060 -0.00032
Si5 -0.00624 0.00043 -0.00279
Si6 -0.00249 0.00027 -0.00280
S1 -0.00122 -0.00184 0.00183
S2 0.00200 0.00232 0.00066
S3 -0.00065 -0.00079 0.00217
S4 0.00179 -0.00116 0.00494
S5 -0.00076 -0.00127 -0.00190
S6 -0.00051 0.00061 -0.00197
S7 0.00040 -0.00088 -0.00271
S8 0.00009 0.00056 0.00370
S9 0.00235 -0.00058 0.00019
S10 -0.00137 -0.00098 0.00105
S11 0.00875 -0.00621 0.00548
S12 0.04718 -0.00128 0.00990
S13 -0.00155 -0.00132 -0.00078
S14 0.00222 0.00011 -0.00190
S15 0.00365 0.00282 -0.00133
S16 -0.00405 -0.00096 -0.00163
S17 -0.23669 0.03414 -0.02227
S18 -0.00047 -0.00390 0.00050
Mn1 -0.00255 -0.00009 0.00151
Mn2 0.03184 0.00301 -0.04063
Mn3 0.02345 0.02103 -0.01311
Mn4 0.00376 -0.00004 -0.00215

S17 moved by -0.01500 0.00002 0.00010
O1 -0.00071 -0.00300 0.00238
O2 -0.00208 -0.00055 -0.00012
Si1 0.00625 0.00402 0.00099
Si2 -0.00259 0.00034 -0.00066
Si3 -0.12645 0.04111 -0.06250
Si4 0.00148 0.00214 -0.00059
Si5 0.00789 -0.00167 0.00306
Si6 -0.00174 0.00040 -0.00224
S1 -0.00061 -0.00197 0.00143
S2 0.00259 0.00271 0.00032
S3 0.00006 -0.00122 0.00281
S4 -0.00207 0.00109 -0.00632
S5 0.00013 -0.00017 -0.00119
S6 -0.00117 0.00042 0.00128
S7 -0.00550 -0.00058 -0.00136
S8 -0.00095 0.00061 0.00377
S9 0.00151 -0.00039 0.00127
S10 -0.00136 -0.00135 0.00091
S11 -0.00292 0.00892 -0.00271
S12 -0.04694 0.00142 -0.00737
S13 0.00050 0.00024 -0.00141
S14 0.00077 -0.00001 -0.00255
S15 -0.00557 -0.00239 0.00108
S16 -0.00290 -0.00210 -0.00086
S17 0.23039 -0.03067 0.02229
S18 -0.00129 0.00192 -0.00045
Mn1 0.00039 0.00017 -0.00118
Mn2 -0.02477 -0.00055 0.03932
Mn3 -0.02610 -0.02000 0.01373
Mn4 0.00378 0.00114 -0.00315

S17 moved by 0.00461 0.01427 -0.00007
O1 0.00044 -0.00452 -0.00027
O2 -0.00299 0.00059 0.00358
Si1 0.00209 0.00563 -0.00047
Si2 -0.00034 0.00304 0.00204
Si3 -0.00171 0.02288 -0.01305
Si4 0.00320 -0.00153 -0.00201
Si5 0.00602 -0.00329 -0.00465
Si6 -0.00237 0.00041 -0.00055
S1 -0.00070 -0.00145 0.00135
S2 0.00215 0.00246 0.00005
S3 -0.00046 -0.00055 0.00164
S4 -0.00214 -0.00409 -0.00095
S5 -0.00058 -0.00026 -0.00079
S6 -0.00031 0.00040 -0.00197
S7 -0.00264 -0.00133 -0.00189
S8 -0.00027 0.00098 0.00250
S9 0.00146 -0.00067 0.00089
S10 -0.00107 -0.00179 0.00078
S11 -0.01319 0.01091 -0.00127
S12 0.01873 -0.00638 0.00545
S13 -0.00199 0.00275 -0.00424
S14 0.00072 0.00038 -0.00313
S15 0.00379 0.00423 -0.00227
S16 -0.00366 -0.00061 -0.00169
S17 -0.04113 -0.06817 0.05358
S18 -0.00421 0.01018 0.00231
Mn1 -0.00122 -0.00001 0.00242
Mn2 0.01290 0.00292 -0.01885
Mn3 0.02570 0.02701 -0.01681
Mn4 0.00377 -0.00012 -0.00174

S17 moved by -0.00461 -0.01427 0.00007
O1 -0.00039 -0.00188 0.00386
O2 0.00004 -0.00207 -0.00228
Si1 0.00251 0.00067 -0.00017
Si2 -0.00164 -0.00060 -0.00178
Si3 -0.00403 -0.02226 0.00735
Si4 0.00252 0.00421 0.00109
Si5 -0.00445 0.00193 0.00497
Si6 -0.00187 0.00025 -0.00445
S1 -0.00115 -0.00235 0.00190
S2 0.00243 0.00257 0.00092
S3 -0.00014 -0.00145 0.00332
S4 0.00183 0.00404 -0.00052
S5 -0.00004 -0.00120 -0.00234
S6 -0.00136 0.00063 0.00125
S7 -0.00243 -0.00012 -0.00222
S8 -0.00059 0.00019 0.00494
S9 0.00242 -0.00030 0.00057
S10 -0.00164 -0.00056 0.00118
S11 0.01929 -0.00826 0.00403
S12 -0.01923 0.00643 -0.00308
S13 0.00089 -0.00376 0.00199
S14 0.00224 -0.00029 -0.00136
S15 -0.00572 -0.00378 0.00206
S16 -0.00328 -0.00241 -0.00082
S17 0.04008 0.06677 -0.04494
S18 0.00240 -0.01193 -0.00217
Mn1 -0.00094 0.00005 -0.00205
Mn2 -0.00409 -0.00003 0.01547
Mn3 -0.02743 -0.02569 0.01680
Mn4 0.00376 0.00121 -0.00354

S17 moved by 0.00051 0.00317 0.01465
O1 -0.00141 -0.00041 0.00758
O2 -0.00038 -0.00118 -0.00254
Si1 0.00080 -0.00542 -0.00240
Si2 -0.00118 0.00004 -0.00517
Si3 0.05791 -0.02626 0.06054
Si4 0.00287 0.00311 0.00132
Si5 0.00097 -0.00178 0.00406
Si6 -0.00261 0.00011 -0.00569
S1 -0.00042 -0.00228 0.00177
S2 0.00261 0.00245 0.00128
S3 0.00003 -0.00153 0.00374
S4 0.01333 -0.00120 0.01238
S5 -0.00024 0.00069 0.00138
S6 -0.00252 0.00038 0.00267
S7 -0.00239 0.00020 -0.00195
S8 -0.00033 -0.00065 0.00622
S9 0.00049 -0.00064 0.00018
S10 -0.00163 0.00000 0.00090
S11 0.00401 0.00220 -0.00180
S12 -0.00365 -0.00044 -0.00684
S13 0.00061 -0.00390 0.00227
S14 0.00157 -0.00054 -0.00330
S15 -0.00329 -0.00140 -0.00063
S16 -0.00345 -0.00225 -0.00119
S17 -0.02360 0.04229 -0.11163
S18 -0.00121 0.00295 0.00023
Mn1 -0.00354 0.00339 -0.00245
Mn2 -0.03125 -0.00386 0.03762
Mn3 -0.00601 -0.00519 0.00540
Mn4 0.00394 0.00112 -0.00398

S17 moved by -0.00051 -0.00317 -0.01465
O1 0.00145 -0.00595 -0.00397
O2 -0.00258 -0.00030 0.00388
Si1 0.00375 0.01157 0.00179
Si2 -0.00077 0.00238 0.00541
Si3 -0.06114 0.02517 -0.06550
Si4 0.00284 -0.00042 -0.00229
Si5 0.00061 0.00046 -0.00384
Si6 -0.00163 0.00056 0.00069
S1 -0.00144 -0.00154 0.00150
S2 0.00197 0.00258 -0.00031
S3 -0.00063 -0.00047 0.00122
S4 -0.01329 0.00107 -0.01343
S5 -0.00038 -0.00221 -0.00458
S6 0.00088 0.00066 -0.00342
S7 -0.00266 -0.00164 -0.00217
S8 -0.00052 0.00181 0.00123
S9 0.00344 -0.00033 0.00127
S10 -0.00109 -0.00233 0.00106
S11 0.00190 0.00058 0.00449
S12 0.00295 0.00056 0.00921
S13 -0.00169 0.00290 -0.00451
S14 0.00142 0.00064 -0.00115
S15 0.00142 0.00190 0.00032
S16 -0.00349 -0.00078 -0.00129
S17 0.02332 -0.04011 0.11716
S18 -0.00056 -0.00485 -0.00017
Mn1 0.00133 -0.00329 0.00284
Mn2 0.03834 0.00615 -0.04009
Mn3 0.00268 0.00526 -0.00404
Mn4 0.00360 -0.00003 -0.00132

S18 moved by 0.01500 -0.00002 -0.00010
O1 -0.00176 -0.00356 0.00229
O2 -0.00694 -0.00039 -0.00347
Si1 0.00723 0.01012 -0.00124
Si2 -0.00082 0.00113 0.00020
Si3 0.00035 0.00406 -0.00097
Si4 0.00444 0.00194 -0.00104
Si5 0.02132 0.00926 0.00096
Si6 -0.00191 -0.00014 -0.00334
S1 -0.00091 -0.00191 0.00169
S2 0.00226 0.00262 0.00091
S3 -0.00052 -0.00107 0.00314
S4 -0.00111 -0.00082 -0.00104
S5 -0.00035 -0.00079 -0.00154
S6 -0.00091 0.00039 -0.00038
S7 -0.00264 -0.00084 -0.00255
S8 -0.00026 0.00061 0.00403
S9 0.00187 -0.00030 0.00057
S10 0.02097 -0.00580 0.01745
S11 0.00456 -0.01330 0.00119
S12 -0.00088 -0.00062 0.00121
S13 -0.00088 -0.00005 -0.00001
S14 0.04422 -0.00383 0.06423
S15 -0.00038 0.00882 0.00367
S16 -0.00279 -0.00117 -0.00327
S17 0.00040 -0.00331 0.00380
S18 -0.09165 -0.00377 -0.08460
Mn1 0.00016 0.00044 -0.00060
Mn2 0.00397 0.00020 -0.00025
Mn3 -0.00068 0.00130 0.00118
Mn4 0.00364 0.00078 -0.00224

S18 moved by -0.01500 0.00002 0.00010
O1 0.00181 -0.00281 0.00133
O2 0.00401 -0.00118 0.00484
Si1 -0.00260 -0.00393 0.00063
Si2 -0.00114 0.00129 0.00003
Si3 -0.00542 -0.00392 -0.00422
Si4 0.00128 0.00075 0.00005
Si5 -0.01997 -0.01166 -0.00060
Si6 -0.00233 0.00083 -0.00164
S1 -0.00094 -0.00190 0.00157
S2 0.00232 0.00241 0.00005
S3 -0.00007 -0.00095 0.00180
S4 0.00091 0.00077 -0.00031
S5 -0.00028 -0.00067 -0.00158
S6 -0.00078 0.00064 -0.00034
S7 -0.00241 -0.00064 -0.00156
S8 -0.00059 0.00055 0.00343
S9 0.00202 -0.00066 0.00088
S10 -0.02345 0.00344 -0.01494
S11 0.00139 0.01615 0.00154
S12 0.00034 0.00074 0.00119
S13 -0.00021 -0.00099 -0.00222
S14 -0.04046 0.00360 -0.06604
S15 -0.00149 -0.00824 -0.00390
S16 -0.00413 -0.00185 0.00075
S17 -0.00043 0.00396 0.00293
S18 0.08892 0.00319 0.08138
Mn1 -0.00233 -0.00035 0.00096
Mn2 0.00478 0.00244 -0.00309
Mn3 -0.00266 -0.00131 0.00014
Mn4 0.00389 0.00031 -0.00305

S18 moved by 0.00461 0.01427 -0.00007
O1 -0.00146 -0.00227 -0.00128
O2 -0.00388 0.00315 -0.01040
Si1 0.00543 -0.00235 0.00091
Si2 -0.00105 0.00155 0.00317
Si3 -0.00249 -0.00320 -0.00335
Si4 0.00131 0.00351 0.00149
Si5 0.02108 0.13681 -0.00578
Si6 -0.00123 0.00198 -0.00236
S1 -0.00050 -0.00176 0.00135
S2 0.00230 0.00159 -0.00049
S3 0.00021 -0.00063 0.00357
S4 -0.00014 0.00121 0.00016
S5 -0.00015 -0.00035 -0.00173
S6 -0.00102 0.00011 -0.00070
S7 -0.00439 0.00453 -0.00290
S8 -0.00065 0.00034 0.00375
S9 0.00161 -0.00063 0.00054
S10 0.00296 0.00007 0.00299
S11 -0.00079 0.00962 0.00026
S12 0.00014 0.00086 0.00103
S13 -0.00065 -0.00107 -0.00183
S14 0.00829 0.01571 0.01175
S15 0.00442 0.02042 0.00495
S16 -0.00296 -0.00201 -0.00164
S17 -0.00260 0.01103 0.00475
S18 -0.03144 -0.19204 -0.00155
Mn1 0.00029 -0.00147 -0.00246
Mn2 0.00471 -0.00483 -0.00074
Mn3 -0.00084 -0.00059 -0.00084
Mn4 0.00351 0.00073 -0.00263

S18 moved by -0.00461 -0.01427 0.00007
O1 0.00151 -0.00410 0.00488
O2 0.00083 -0.00454 0.01166
Si1 -0.00084 0.00845 -0.00147
Si2 -0.00092 0.00088 -0.00294
Si3 -0.00255 0.00332 -0.00188
Si4 0.00442 -0.00090 -0.00250
Si5 -0.01966 -0.12864 0.00434
Si6 -0.00300 -0.00129 -0.00261
S1 -0.00136 -0.00204 0.00192
S2 0.00228 0.00343 0.00146
S3 -0.00080 -0.00138 0.00138
S4 -0.00008 -0.00122 -0.00151
S5 -0.00049 -0.00111 -0.00139
S6 -0.00067 0.00091 -0.00003
S7 -0.00073 -0.00599 -0.00115
S8 -0.00021 0.00082 0.00369
S9 0.00229 -0.00034 0.00092
S10 -0.00599 -0.00235 -0.00106
S11 0.00669 -0.00683 0.00244
S12 -0.00071 -0.00075 0.00136
S13 -0.00044 0.00002 -0.00042
S14 -0.00561 -0.01578 -0.01688
S15 -0.00613 -0.01944 -0.00513
S16 -0.00400 -0.00101 -0.00084
S17 0.00265 -0.01063 0.00186
S18 0.03040 0.18049 0.00411
Mn1 -0.00245 0.00155 0.00281
Mn2 0.00404 0.00753 -0.00257
Mn3 -0.00251 0.00059 0.00217
Mn4 0.00403 0.00036 -0.00266

S18 moved by 0.00051 0.00317 0.01465
O1 -0.00136 -0.00351 0.00248
O2 -0.00539 -0.01541 0.01387
Si1 0.00549 0.01021 -0.00425
Si2 -0.00247 0.00213 -0.00087
Si3 -0.00159 0.00068 -0.00316
Si4 0.00431 -0.00163 -0.00722
Si5 0.00462 0.02916 0.01628
Si6 -0.00099 -0.00098 -0.00475
S1 -0.00129 -0.00184 0.00259
S2 0.00256 0.00240 0.00271
S3 0.00029 -0.00008 0.00423
S4 -0.00105 -0.00116 -0.00081
S5 -0.00026 -0.00087 -0.00154
S6 -0.00059 0.00085 0.00035
S7 -0.00205 -0.00215 -0.00182
S8 -0.00055 0.00064 0.00442
S9 0.00231 -0.00090 0.00116
S10 0.02708 -0.01040 -0.00535
S11 0.00110 0.00071 -0.00113
S12 -0.00020 -0.00063 0.00057
S13 -0.00012 0.00064 0.00313
S14 0.05768 0.00583 0.15960
S15 0.00146 0.00424 0.00079
S16 -0.00544 -0.00152 0.00129
S17 -0.00015 0.00499 0.00339
S18 -0.09021 -0.01866 -0.17950
Mn1 -0.00036 -0.00004 0.00012
Mn2 0.00415 0.00016 -0.00080
Mn3 -0.00032 -0.00291 -0.00138
Mn4 0.00336 0.00006 -0.00441

S18 moved by -0.00051 -0.00317 -0.01465
O1 0.00142 -0.00288 0.00115
O2 0.00256 0.01413 -0.01271
Si1 -0.00088 -0.00394 0.00359
Si2 0.00053 0.00028 0.00106
Si3 -0.00339 -0.00055 -0.00199
Si4 0.00146 0.00434 0.00630
Si5 -0.00316 -0.03103 -0.01610
Si6 -0.00326 0.00165 -0.00029
S1 -0.00056 -0.00198 0.00067
S2 0.00201 0.00264 -0.00174
S3 -0.00088 -0.00193 0.00072
S4 0.00083 0.00112 -0.00054
S5 -0.00038 -0.00059 -0.00157
S6 -0.00110 0.00017 -0.00108
S7 -0.00300 0.00065 -0.00226
S8 -0.00030 0.00052 0.00302
S9 0.00157 -0.00006 0.00029
S10 -0.02956 0.00785 0.00728
S11 0.00482 0.00192 0.00382
S12 -0.00037 0.00073 0.00183
S13 -0.00099 -0.00168 -0.00547
S14 -0.04862 -0.00659 -0.15475
S15 -0.00323 -0.00367 -0.00105
S16 -0.00147 -0.00149 -0.00383
S17 0.00011 -0.00437 0.00334
S18 0.08191 0.01810 0.17069
Mn1 -0.00181 0.00013 0.00024
Mn2 0.00459 0.00253 -0.00253
Mn3 -0.00301 0.00297 0.00274
Mn4 0.00418 0.00104 -0.00086

Mn1 moved by 0.01500 -0.00002 -0.00010
O1 0.00152 -0.00120 0.00296
O2 -0.00041 0.00104 0.00441
Si1 -0.01182 -0.01001 -0.00187
Si2 -0.00137 -0.00080 -0.00012
Si3 -0.00379 0.00249 0.00933
Si4 0.00322 -0.00077 -0.00031
Si5 -0.00976 -0.00388 -0.00174
Si6 -0.02763 0.00076 -0.00232
S1 -0.00171 -0.00156 0.00115
S2 0.00653 0.00327 -0.00003
S3 0.01910 -0.01072 0.00616
S4 0.00463 0.00247 -0.00580
S5 -0.00067 -0.00165 -0.00173
S6 -0.00211 0.00124 -0.00116
S7 0.01058 0.01002 -0.00317
S8 0.02675 0.01784 -0.00840
S9 0.00419 0.00033 0.00163
S10 0.00049 0.00083 0.00056
S11 0.00557 -0.00001 -0.00012
S12 0.00189 0.00028 0.00016
S13 0.00290 0.00018 -0.00073
S14 0.00200 0.00029 -0.00202
S15 0.01749 -0.00551 -0.02231
S16 -0.00370 -0.00097 -0.00156
S17 -0.00152 0.00064 0.00088
S18 0.00037 0.00011 0.00051
Mn1 -0.05875 -0.00937 0.03275
Mn2 0.00599 0.00402 -0.00544
Mn3 -0.00219 -0.00044 0.00105
Mn4 0.01219 0.00109 -0.00271

Mn1 moved by -0.01500 0.00002 0.00010
O1 -0.00151 -0.00519 0.00064
O2 -0.00256 -0.00254 -0.00312
Si1 0.01657 0.01629 0.00127
Si2 -0.00057 0.00324 0.00037
Si3 -0.00122 -0.00240 -0.01462
Si4 0.00250 0.00349 -0.00062
Si5 0.01141 0.00256 0.00207
Si6 0.02338 0.00001 -0.00277
S1 -0.00013 -0.00226 0.00210
S2 -0.00195 0.00178 0.00100
S3 -0.01899 0.00799 -0.00058
S4 -0.00527 -0.00234 0.00432
S5 0.00005 0.00019 -0.00140
S6 0.00042 -0.00024 0.00046
S7 -0.01574 -0.01131 -0.00099
S8 -0.02840 -0.01769 0.01681
S9 -0.00031 -0.00131 -0.00015
S10 -0.00322 -0.00320 0.00141
S11 0.00038 0.00276 0.00287
S12 -0.00246 -0.00018 0.00225
S13 -0.00399 -0.00122 -0.00152
S14 0.00097 -0.00019 -0.00245
S15 -0.01941 0.00583 0.02153
S16 -0.00325 -0.00206 -0.00094
S17 0.00147 0.00003 0.00587
S18 -0.00214 -0.00201 -0.00044
Mn1 0.05707 0.01094 -0.03319
Mn2 0.00267 -0.00141 0.00215
Mn3 -0.00113 0.00046 0.00028
Mn4 -0.00465 -0.00004 -0.00262

Mn1 moved by 0.00461 0.01427 -0.00007
O1 0.00611 -0.00749 -0.00628
O2 -0.00199 -0.00036 0.00194
Si1 -0.02068 0.01707 -0.00107
Si2 -0.00389 0.00436 0.00756
Si3 -0.00213 -0.00397 -0.00729
Si4 0.00181 -0.00384 -0.00083
Si5 0.00048 0.00352 0.00173
Si6 -0.01031 0.01347 -0.01615
S1 -0.00165 0.00037 0.00132
S2 0.00464 -0.00046 0.00086
S3 -0.00447 0.00717 -0.00172
S4 0.00362 0.00321 0.00382
S5 -0.00011 -0.00016 -0.00274
S6 -0.00197 -0.00249 0.00024
S7 0.01676 0.03372 -0.00091
S8 0.02514 0.02278 -0.01045
S9 0.00286 -0.00142 0.00140
S10 0.00152 -0.00253 0.00098
S11 0.00226 0.00313 0.00093
S12 0.00122 0.00037 0.00351
S13 0.00159 -0.00004 0.00296
S14 0.00178 0.00097 -0.00128
S15 -0.00149 0.00593 0.00708
S16 -0.00347 -0.00063 -0.00031
S17 -0.00060 0.00044 0.00586
S18 -0.00012 -0.00226 0.00044
Mn1 -0.02843 -0.08990 0.03235
Mn2 0.00684 -0.00321 -0.01331
Mn3 -0.00237 0.00246 -0.00230
Mn4 0.00704 -0.00022 -0.00838

Mn1 moved by -0.00461 -0.01427 0.00007
O1 -0.00604 0.00110 0.00987
O2 -0.00097 -0.00115 -0.00069
Si1 0.02509 -0.01073 0.00039
Si2 0.00194 -0.00192 -0.00729
Si3 -0.00287 0.00407 0.00218
Si4 0.00389 0.00655 -0.00007
Si5 0.00115 -0.00477 -0.00144
Si6 0.00616 -0.01283 0.01127
S1 -0.00020 -0.00417 0.00194
S2 -0.00007 0.00548 0.00011
S3 0.00399 -0.00915 0.00679
S4 -0.00379 -0.00324 -0.00517
S5 -0.00052 -0.00130 -0.00038
S6 0.00028 0.00349 -0.00095
S7 -0.02083 -0.03211 -0.00366
S8 -0.02742 -0.02256 0.01917
S9 0.00104 0.00043 0.00004
S10 -0.00423 0.00022 0.00099
S11 0.00369 -0.00041 0.00179
S12 -0.00176 -0.00025 -0.00112
S13 -0.00270 -0.00099 -0.00520
S14 0.00120 -0.00088 -0.00319
S15 -0.00049 -0.00525 -0.00712
S16 -0.00348 -0.00239 -0.00219
S17 0.00053 0.00024 0.00087
S18 -0.00165 0.00035 -0.00037
Mn1 0.02662 0.08758 -0.03315
Mn2 0.00190 0.00579 0.00990
Mn3 -0.00095 -0.00244 0.00362
Mn4 0.00049 0.00127 0.00307

Mn1 moved by 0.00051 0.00317 0.01465
O1 -0.00138 -0.00218 0.00833
O2 0.00064 -0.00442 -0.01190
Si1 -0.00224 0.00007 -0.00811
Si2 0.00102 0.00166 -0.00312
Si3 -0.00035 -0.00511 0.00041
Si4 0.00109 0.00175 0.00946
Si5 0.01011 0.01105 0.01747
Si6 -0.00150 -0.01066 0.00916
S1 -0.00235 -0.00072 -0.00078
S2 0.00169 0.00406 -0.00017
S3 0.00540 -0.00511 0.00564
S4 -0.00064 0.00455 0.00210
S5 -0.00141 -0.00206 -0.00135
S6 -0.00085 0.00078 -0.00248
S7 -0.00159 0.00377 0.00443
S8 -0.01164 -0.00728 0.01108
S9 0.00411 0.00074 -0.00007
S10 -0.00056 -0.00001 0.00184
S11 0.00010 0.00141 -0.00091
S12 -0.00116 0.00283 -0.00070
S13 -0.00133 -0.00027 -0.00483
S14 0.00132 -0.00061 -0.00422
S15 -0.02437 0.01375 0.03527
S16 -0.00355 -0.00094 -0.00401
S17 0.00119 0.00221 0.00090
S18 -0.00151 -0.00373 0.00060
Mn1 0.02582 0.00458 -0.07294
Mn2 0.00212 -0.00849 0.00034
Mn3 -0.00151 -0.00236 0.00530
Mn4 0.00333 0.00074 0.00323

Mn1 moved by -0.00051 -0.00317 -0.01465
O1 0.00140 -0.00419 -0.00467
O2 -0.00360 0.00293 0.01314
Si1 0.00690 0.00606 0.00743
Si2 -0.00299 0.00082 0.00333
Si3 -0.00471 0.00529 -0.00552
Si4 0.00460 0.00088 -0.01032
Si5 -0.00847 -0.01246 -0.01731
Si6 -0.00274 0.01123 -0.01420
S1 0.00045 -0.00307 0.00399
S2 0.00289 0.00094 0.00116
S3 -0.00587 0.00297 -0.00067
S4 0.00042 -0.00462 -0.00352
S5 0.00077 0.00058 -0.00177
S6 -0.00084 0.00022 0.00177
S7 -0.00358 -0.00545 -0.00857
S8 0.01063 0.00829 -0.00365
S9 -0.00017 -0.00171 0.00149
S10 -0.00216 -0.00232 0.00013
S11 0.00589 0.00131 0.00365
S12 0.00062 -0.00274 0.00308
S13 0.00025 -0.00075 0.00261
S14 0.00167 0.00072 -0.00024
S15 0.02401 -0.01430 -0.03813
S16 -0.00340 -0.00207 0.00151
S17 -0.00126 -0.00154 0.00581
S18 -0.00025 0.00184 -0.00054
Mn1 -0.02947 -0.00274 0.07621
Mn2 0.00665 0.01118 -0.00367
Mn3 -0.00182 0.00238 -0.00398
Mn4 0.00421 0.00031 -0.00855

Mn2 moved by 0.01500 -0.00002 -0.00010
O1 0.00042 -0.00449 0.00050
O2 -0.00174 -0.00178 0.00056
Si1 0.00780 0.00417 -0.00565
Si2 -0.00008 0.00231 0.00037
Si3 0.03113 0.00089 -0.00433
Si4 0.00372 0.00190 -0.00013
Si5 0.00394 0.00524 -0.00198
Si6 -0.00162 0.00023 -0.00311
S1 -0.00085 -0.00187 0.00155
S2 0.00215 0.00239 0.00058
S3 -0.00040 -0.00121 0.00274
S4 -0.00677 -0.00180 -0.00093
S5 -0.00004 -0.00052 -0.00105
S6 -0.00191 0.00034 -0.00116
S7 -0.00022 -0.00496 -0.00863
S8 -0.00048 0.00069 0.00376
S9 0.00122 -0.00062 0.00067
S10 -0.00250 -0.00115 0.00131
S11 -0.00067 0.00004 0.00203
S12 0.03267 -0.00761 0.03765
S13 -0.00062 -0.00120 -0.00041
S14 0.00225 -0.00045 -0.00112
S15 0.00018 0.00022 0.00105
S16 -0.00404 -0.00108 -0.00151
S17 0.02913 0.00015 -0.03453
S18 -0.00131 -0.00047 -0.00029
Mn1 0.00061 0.00215 -0.00264
Mn2 -0.10261 0.00742 0.01659
Mn3 0.00710 0.00081 0.00066
Mn4 0.00353 0.00027 -0.00255

Mn2 moved by -0.01500 0.00002 0.00010
O1 -0.00043 -0.00189 0.00311
O2 -0.00123 0.00028 0.00072
Si1 -0.00305 0.00220 0.00512
Si2 -0.00188 0.00012 -0.00012
Si3 -0.03614 -0.00083 -0.00113
Si4 0.00200 0.00081 -0.00079
Si5 -0.00226 -0.00657 0.00232
Si6 -0.00261 0.00044 -0.00190
S1 -0.00100 -0.00194 0.00171
S2 0.00243 0.00264 0.00040
S3 -0.00019 -0.00081 0.00223
S4 0.00645 0.00170 -0.00046
S5 -0.00059 -0.00094 -0.00207
S6 0.00024 0.00068 0.00043
S7 -0.00481 0.00341 0.00432
S8 -0.00038 0.00048 0.00370
S9 0.00267 -0.00036 0.00078
S10 -0.00022 -0.00120 0.00066
S11 0.00661 0.00273 0.00071
S12 -0.03543 0.00824 -0.03752
S13 -0.00047 0.00016 -0.00182
S14 0.00072 0.00054 -0.00336
S15 -0.00208 0.00063 -0.00143
S16 -0.00291 -0.00195 -0.00099
S17 -0.02751 0.00069 0.03907
S18 -0.00047 -0.00145 0.00036
Mn1 -0.00272 -0.00210 0.00303
Mn2 0.11170 -0.00566 -0.01504
Mn3 -0.01042 -0.00086 0.00069
Mn4 0.00400 0.00082 -0.00275

Mn2 moved by 0.00461 0.01427 -0.00007
O1 0.00176 -0.00472 -0.00012
O2 -0.00170 -0.00470 -0.00408
Si1 -0.00335 0.00519 -0.00041
Si2 -0.00106 0.00196 0.00162
Si3 0.00729 -0.00625 0.00430
Si4 0.00186 0.00258 0.00233
Si5 0.01373 0.01740 0.01078
Si6 -0.00144 0.00143 -0.00312
S1 -0.00073 -0.00158 0.00113
S2 0.00240 0.00186 0.00040
S3 -0.00022 -0.00163 0.00377
S4 -0.00130 0.00193 -0.00039
S5 -0.00008 -0.00038 -0.00147
S6 -0.00123 -0.00020 -0.00072
S7 -0.00229 0.00781 0.01174
S8 -0.00103 0.00029 0.00460
S9 0.00152 -0.00063 0.00062
S10 -0.00167 -0.00025 0.00136
S11 -0.00180 0.00240 -0.00044
S12 0.00347 0.00191 0.00220
S13 -0.00085 -0.00086 -0.00092
S14 0.00239 -0.00135 -0.00183
S15 -0.00487 0.04588 -0.01289
S16 -0.00348 -0.00160 -0.00169
S17 0.01037 0.00105 -0.01316
S18 -0.00209 -0.00671 0.00009
Mn1 0.00195 -0.00462 -0.00918
Mn2 -0.02238 -0.05768 0.00818
Mn3 0.00127 0.00107 0.00014
Mn4 0.00358 0.00043 -0.00285

Mn2 moved by -0.00461 -0.01427 0.00007
O1 -0.00176 -0.00164 0.00374
O2 -0.00126 0.00321 0.00546
Si1 0.00802 0.00094 -0.00021
Si2 -0.00088 0.00047 -0.00139
Si3 -0.01234 0.00653 -0.00955
Si4 0.00388 0.00011 -0.00331
Si5 -0.01225 -0.01875 -0.01051
Si6 -0.00281 -0.00078 -0.00189
S1 -0.00112 -0.00224 0.00213
S2 0.00218 0.00317 0.00057
S3 -0.00038 -0.00037 0.00118
S4 0.00109 -0.00198 -0.00094
S5 -0.00056 -0.00108 -0.00165
S6 -0.00045 0.00123 -0.00002
S7 -0.00286 -0.00946 -0.01595
S8 0.00019 0.00087 0.00285
S9 0.00238 -0.00033 0.00083
S10 -0.00108 -0.00206 0.00060
S11 0.00780 0.00029 0.00318
S12 -0.00359 -0.00182 0.00051
S13 -0.00024 -0.00016 -0.00130
S14 0.00061 0.00144 -0.00262
S15 0.00272 -0.04917 0.01335
S16 -0.00347 -0.00142 -0.00080
S17 -0.01053 -0.00065 0.01990
S18 0.00032 0.00466 0.00000
Mn1 -0.00414 0.00474 0.00961
Mn2 0.03117 0.06474 -0.01255
Mn3 -0.00459 -0.00114 0.00121
Mn4 0.00396 0.00066 -0.00244

Mn2 moved by 0.00051 0.00317 0.01465
O1 0.00646 -0.00655 -0.00544
O2 -0.00108 -0.00293 0.00108
Si1 -0.02052 0.01014 -0.00155
Si2 -0.00063 0.00319 0.00651
Si3 -0.00179 0.01123 -0.02495
Si4 0.00322 0.00086 0.00136
Si5 -0.00314 0.00632 -0.00210
Si6 -0.00210 0.00105 0.00027
S1 -0.00102 -0.00117 0.00082
S2 0.00225 0.00198 -0.00043
S3 -0.00065 0.00001 0.00115
S4 0.00274 0.00104 0.00798
S5 -0.00049 -0.00045 -0.00220
S6 -0.00112 -0.00030 -0.00303
S7 -0.00413 0.02016 0.06063
S8 0.00011 0.00142 0.00222
S9 0.00216 -0.00043 0.00091
S10 0.00114 -0.00187 0.00209
S11 0.00408 -0.00183 0.00339
S12 0.03841 -0.00958 0.03536
S13 -0.00122 -0.00010 -0.00305
S14 0.00154 -0.00064 -0.00218
S15 0.00075 0.00059 0.00596
S16 -0.00384 -0.00020 -0.00251
S17 -0.03672 -0.00424 0.04184
S18 0.00026 -0.00175 0.00077
Mn1 -0.00418 -0.01183 0.00265
Mn2 0.01721 -0.00841 -0.13412
Mn3 -0.00131 -0.00593 0.00735
Mn4 0.00362 0.00020 -0.00078

Mn2 moved by -0.00051 -0.00317 -0.01465
O1 -0.00646 0.00018 0.00905
O2 -0.00186 0.00146 0.00020
Si1 0.02502 -0.00387 0.00097
Si2 -0.00133 -0.00076 -0.00628
Si3 -0.00324 -0.01116 0.01973
Si4 0.00250 0.00183 -0.00229
Si5 0.00471 -0.00765 0.00246
Si6 -0.00214 -0.00038 -0.00527
S1 -0.00083 -0.00264 0.00244
S2 0.00233 0.00305 0.00141
S3 0.00006 -0.00201 0.00380
S4 -0.00293 -0.00109 -0.00931
S5 -0.00015 -0.00101 -0.00091
S6 -0.00055 0.00132 0.00230
S7 -0.00195 -0.02025 -0.06072
S8 -0.00095 -0.00025 0.00523
S9 0.00173 -0.00054 0.00054
S10 -0.00383 -0.00048 -0.00013
S11 0.00187 0.00457 -0.00066
S12 -0.04036 0.01013 -0.03344
S13 0.00012 -0.00094 0.00081
S14 0.00143 0.00074 -0.00229
S15 -0.00259 0.00036 -0.00635
S16 -0.00311 -0.00282 0.00001
S17 0.03821 0.00519 -0.03593
S18 -0.00202 -0.00018 -0.00070
Mn1 0.00197 0.01182 -0.00228
Mn2 -0.00753 0.00860 0.12810
Mn3 -0.00201 0.00588 -0.00601
Mn4 0.00392 0.00089 -0.00451

Mn3 moved by 0.01500 -0.00002 -0.00010
O1 0.00103 -0.00063 0.00629
O2 0.00102 0.00109 0.00082
Si1 0.00284 0.00272 -0.00166
Si2 -0.01232 -0.00354 -0.00154
Si3 -0.02753 -0.00209 -0.00252
Si4 -0.01482 -0.00843 -0.00388
Si5 0.00007 -0.00542 0.00227
Si6 -0.00316 0.00436 0.00837
S1 0.00138 -0.00187 0.00271
S2 0.00486 0.00120 -0.00068
S3 0.00188 -0.00118 0.00164
S4 0.00325 0.00071 -0.00062
S5 0.00061 -0.00037 -0.00182
S6 0.01873 -0.00502 -0.02105
S7 -0.00285 -0.00063 -0.00243
S8 -0.00204 0.00044 0.00136
S9 0.00262 -0.00052 0.00068
S10 0.00004 -0.00193 0.00090
S11 0.00667 0.00326 0.00074
S12 0.01893 -0.00781 0.00674
S13 0.00855 0.00016 -0.00360
S14 -0.00084 0.00100 -0.00317
S15 -0.00196 0.00169 -0.00054
S16 0.01385 0.01568 -0.00130
S17 0.02446 0.01977 -0.00591
S18 0.00010 -0.00038 0.00126
Mn1 -0.00162 -0.00052 0.00045
Mn2 0.01312 0.00154 -0.00172
Mn3 -0.06260 -0.01670 0.02507
Mn4 0.00576 0.00339 -0.00686

Mn3 moved by -0.01500 0.00002 0.00010
O1 -0.00101 -0.00575 -0.00270
O2 -0.00399 -0.00258 0.00047
Si1 0.00174 0.00351 0.00102
Si2 0.01043 0.00598 0.00183
Si3 0.02248 0.00229 -0.00270
Si4 0.02068 0.01112 0.00301
Si5 0.00151 0.00412 -0.00199
Si6 -0.00108 -0.00372 -0.01346
S1 -0.00324 -0.00195 0.00054
S2 -0.00029 0.00383 0.00168
S3 -0.00249 -0.00084 0.00334
S4 -0.00346 -0.00076 -0.00076
S5 -0.00125 -0.00109 -0.00130
S6 -0.02034 0.00583 0.01971
S7 -0.00221 -0.00082 -0.00167
S8 0.00120 0.00073 0.00611
S9 0.00128 -0.00044 0.00077
S10 -0.00277 -0.00040 0.00108
S11 -0.00070 -0.00052 0.00198
S12 -0.01875 0.00725 -0.00370
S13 -0.01013 -0.00088 0.00111
S14 0.00385 -0.00092 -0.00131
S15 0.00009 -0.00123 0.00027
S16 -0.02085 -0.01831 -0.00128
S17 -0.02513 -0.02010 0.01338
S18 -0.00189 -0.00153 -0.00120
Mn1 -0.00056 0.00059 -0.00009
Mn2 -0.00439 0.00104 -0.00165
Mn3 0.05954 0.01788 -0.02411
Mn4 0.00174 -0.00232 0.00161

Mn3 moved by 0.00461 0.01427 -0.00007
O1 -0.00108 -0.00224 0.00421
O2 0.00438 -0.00502 -0.00587
Si1 0.00311 -0.00259 -0.00146
Si2 -0.00098 0.00606 0.00242
Si3 -0.01274 0.01430 -0.01634
Si4 -0.01799 0.01844 -0.00537
Si5 -0.00196 0.00246 0.00803
Si6 -0.00149 -0.00403 -0.00852
S1 -0.00012 -0.00407 0.00513
S2 0.00173 0.00388 0.00014
S3 -0.00007 -0.00079 0.00433
S4 0.00221 0.00021 0.00347
S5 -0.00082 -0.00092 -0.00156
S6 -0.00069 0.00665 0.00430
S7 -0.00304 -0.00015 0.00001
S8 -0.00053 0.00038 0.00663
S9 0.00463 -0.00264 0.00063
S10 -0.00210 0.00055 0.00079
S11 0.00566 -0.00211 0.00160
S12 -0.00370 0.00608 -0.00271
S13 0.00162 0.00431 0.00327
S14 0.00178 -0.00017 -0.00182
S15 -0.00218 -0.00254 -0.00015
S16 0.02272 0.04184 -0.00027
S17 0.02633 0.02583 -0.00905
S18 0.00066 -0.00177 -0.00228
Mn1 -0.00170 0.00245 -0.00260
Mn2 0.00780 0.00220 -0.00767
Mn3 -0.03689 -0.10300 0.03374
Mn4 0.00545 -0.00359 -0.01307

Mn3 moved by -0.00461 -0.01427 0.00007
O1 0.00110 -0.00416 -0.00064
O2 -0.00730 0.00352 0.00717
Si1 0.00146 0.00882 0.00082
Si2 -0.00091 -0.00355 -0.00221
Si3 0.00782 -0.01424 0.01132
Si4 0.02357 -0.01559 0.00438
Si5 0.00352 -0.00378 -0.00772
Si6 -0.00274 0.00471 0.00355
S1 -0.00170 0.00026 -0.00188
S2 0.00283 0.00114 0.00084
S3 -0.00051 -0.00121 0.00063
S4 -0.00244 -0.00026 -0.00484
S5 0.00020 -0.00054 -0.00155
S6 -0.00111 -0.00547 -0.00481
S7 -0.00202 -0.00130 -0.00413
S8 -0.00033 0.00078 0.00082
S9 -0.00075 0.00164 0.00084
S10 -0.00062 -0.00288 0.00118
S11 0.00029 0.00484 0.00111
S12 0.00319 -0.00589 0.00514
S13 -0.00266 -0.00533 -0.00549
S14 0.00120 0.00027 -0.00264
S15 0.00030 0.00301 -0.00012
S16 -0.02817 -0.04148 -0.00275
S17 -0.02798 -0.02652 0.01712
S18 -0.00240 -0.00013 0.00233
Mn1 -0.00048 -0.00238 0.00296
Mn2 0.00091 0.00037 0.00432
Mn3 0.03364 0.10071 -0.03347
Mn4 0.00209 0.00464 0.00772

Mn3 moved by 0.00051 0.00317 0.01465
O1 0.00152 -0.00757 -0.01102
O2 -0.00333 0.00100 0.00763
Si1 0.00167 0.00207 0.00938
Si2 0.00764 0.01564 0.01534
Si3 -0.00396 -0.01002 0.00740
Si4 -0.00211 -0.00396 -0.00798
Si5 0.00307 0.00222 -0.00530
Si6 0.00009 -0.00375 0.00290
S1 -0.00107 -0.00183 0.00276
S2 -0.00024 0.00213 -0.00202
S3 -0.00138 0.00117 -0.00046
S4 -0.00066 0.00044 -0.00400
S5 -0.00091 -0.00097 -0.00308
S6 -0.02220 0.01186 0.02873
S7 -0.00241 -0.00006 -0.00459
S8 0.00058 0.00247 0.00077
S9 0.00299 -0.00287 0.00224
S10 -0.00224 0.00058 -0.00193
S11 0.00292 0.00235 0.00084
S12 0.00688 -0.00420 0.00399
S13 0.00043 0.00387 0.00092
S14 0.00166 -0.00033 0.00107
S15 -0.00135 0.00042 -0.00214
S16 -0.00091 0.00386 0.00381
S17 -0.00795 -0.00757 0.00874
S18 -0.00006 -0.00290 -0.00224
Mn1 -0.00080 -0.00255 0.00486
Mn2 0.00485 0.00097 0.00379
Mn3 0.01553 0.00538 -0.05978
Mn4 0.00178 -0.00786 -0.00063

Mn3 moved by -0.00051 -0.00317 -0.01465
O1 -0.00150 0.00119 0.01456
O2 0.00036 -0.00249 -0.00629
Si1 0.00292 0.00406 -0.00998
Si2 -0.00952 -0.01329 -0.01522
Si3 -0.00106 0.01007 -0.01261
Si4 0.00789 0.00656 0.00707
Si5 -0.00151 -0.00346 0.00555
Si6 -0.00439 0.00450 -0.00788
S1 -0.00078 -0.00196 0.00048
S2 0.00484 0.00289 0.00302
S3 0.00080 -0.00320 0.00541
S4 0.00045 -0.00048 0.00266
S5 0.00028 -0.00048 -0.00003
S6 0.02192 -0.01176 -0.03150
S7 -0.00266 -0.00137 0.00049
S8 -0.00144 -0.00132 0.00666
S9 0.00090 0.00191 -0.00078
S10 -0.00049 -0.00289 0.00384
S11 0.00307 0.00035 0.00189
S12 -0.00726 0.00414 -0.00159
S13 -0.00155 -0.00490 -0.00322
S14 0.00130 0.00043 -0.00548
S15 -0.00053 0.00004 0.00187
S16 -0.00617 -0.00718 -0.00635
S17 0.00788 0.00818 -0.00209
S18 -0.00166 0.00094 0.00228
Mn1 -0.00139 0.00263 -0.00451
Mn2 0.00387 0.00163 -0.00715
Mn3 -0.02033 -0.00374 0.06357
Mn4 0.00580 0.00900 -0.00466

Mn4 moved by 0.01500 -0.00002 -0.00010
O1 -0.00032 -0.00383 0.00131
O2 -0.00122 -0.00189 0.00008
Si1 0.00258 0.00404 0.00007
Si2 0.00287 0.00456 -0.00057
Si3 -0.00194 -0.00005 -0.00348
Si4 0.00909 0.00155 -0.00741
Si5 0.00133 -0.00023 0.00044
Si6 0.02909 -0.00116 -0.00324
S1 0.00068 -0.00362 0.00193
S2 -0.00163 0.00220 0.00071
S3 0.01997 0.00167 0.03172
S4 0.00000 -0.00063 0.00025
S5 -0.00008 0.00194 -0.00122
S6 -0.00039 0.00286 0.00028
S7 -0.00297 -0.00059 -0.00204
S8 0.02177 -0.00090 -0.02597
S9 0.00054 -0.00539 0.00081
S10 -0.00165 -0.00133 0.00104
S11 0.00288 0.00135 0.00154
S12 -0.00037 -0.00020 0.00165
S13 -0.00696 -0.00179 -0.00137
S14 0.00169 0.00015 -0.00236
S15 -0.00185 0.00008 -0.00049
S16 -0.00064 -0.00436 -0.00509
S17 -0.00004 0.00035 0.00354
S18 -0.00101 -0.00118 -0.00032
Mn1 0.00733 0.00077 -0.00077
Mn2 0.00412 0.00119 -0.00180
Mn3 0.00039 0.00117 -0.00170
Mn4 -0.08325 0.00329 0.01244

Mn4 moved by -0.01500 0.00002 0.00010
O1 0.00034 -0.00255 0.00228
O2 -0.00177 0.00039 0.00120
Si1 0.00199 0.00219 -0.00071
Si2 -0.00473 -0.00215 0.00087
Si3 -0.00306 0.00016 -0.00168
Si4 -0.00324 0.00133 0.00662
Si5 0.00022 -0.00110 -0.00015
Si6 -0.03332 0.00173 -0.00206
S1 -0.00254 -0.00020 0.00133
S2 0.00617 0.00287 0.00027
S3 -0.02199 -0.00370 -0.02848
S4 -0.00021 0.00057 -0.00160
S5 -0.00058 -0.00339 -0.00191
S6 -0.00128 -0.00155 -0.00109
S7 -0.00209 -0.00086 -0.00207
S8 -0.02116 0.00213 0.03158
S9 0.00343 0.00429 0.00064
S10 -0.00106 -0.00101 0.00093
S11 0.00309 0.00138 0.00119
S12 -0.00018 0.00030 0.00074
S13 0.00576 0.00071 -0.00088
S14 0.00130 -0.00005 -0.00211
S15 -0.00001 0.00042 0.00020
S16 -0.00632 0.00127 0.00244
S17 -0.00002 0.00033 0.00319
S18 -0.00075 -0.00071 0.00039
Mn1 -0.00951 -0.00075 0.00113
Mn2 0.00460 0.00143 -0.00153
Mn3 -0.00364 -0.00119 0.00307
Mn4 0.09055 -0.00231 -0.01380

Mn4 moved by 0.00461 0.01427 -0.00007
O1 -0.00124 -0.00755 -0.00201
O2 -0.00026 -0.00130 -0.00261
Si1 0.00195 0.00378 0.00203
Si2 0.01496 0.02130 0.00739
Si3 -0.00178 0.00128 -0.00345
Si4 -0.00100 -0.00012 0.00321
Si5 0.00082 0.00008 0.00230
Si6 0.00871 -0.00218 0.00069
S1 -0.00315 -0.00160 0.00165
S2 -0.00206 0.00148 -0.00039
S3 0.00602 0.00085 0.00934
S4 -0.00039 -0.00015 -0.00042
S5 -0.00024 -0.00217 -0.00058
S6 -0.00716 0.03410 -0.01308
S7 -0.00245 -0.00076 -0.00219
S8 0.00573 0.00116 -0.00768
S9 -0.00115 0.01737 -0.00303
S10 -0.00176 -0.00095 0.00076
S11 0.00307 0.00078 0.00127
S12 -0.00016 -0.00063 0.00278
S13 -0.00230 0.00266 -0.00070
S14 0.00186 -0.00002 -0.00196
S15 -0.00147 -0.00034 -0.00109
S16 -0.00290 0.00468 0.00661
S17 -0.00059 -0.00014 0.00410
S18 -0.00070 -0.00091 -0.00058
Mn1 0.00203 -0.00067 0.00027
Mn2 0.00403 0.00124 -0.00203
Mn3 0.00163 -0.00459 -0.00727
Mn4 -0.02003 -0.06668 0.00666

Mn4 moved by -0.00461 -0.01427 0.00007
O1 0.00128 0.00120 0.00570
O2 -0.00271 -0.00017 0.00390
Si1 0.00263 0.00244 -0.00273
Si2 -0.01695 -0.01900 -0.00714
Si3 -0.00324 -0.00119 -0.00171
Si4 0.00679 0.00272 -0.00411
Si5 0.00074 -0.00141 -0.00203
Si6 -0.01301 0.00298 -0.00579
S1 0.00126 -0.00217 0.00158
S2 0.00667 0.00351 0.00139
S3 -0.00638 -0.00274 -0.00419
S4 0.00018 0.00010 -0.00093
S5 -0.00036 0.00079 -0.00253
S6 0.00517 -0.03625 0.01322
S7 -0.00261 -0.00068 -0.00191
S8 -0.00676 -0.00017 0.01524
S9 0.00470 -0.01696 0.00423
S10 -0.00095 -0.00140 0.00122
S11 0.00290 0.00196 0.00146
S12 -0.00039 0.00075 -0.00041
S13 0.00121 -0.00369 -0.00152
S14 0.00113 0.00012 -0.00250
S15 -0.00040 0.00084 0.00080
S16 -0.00408 -0.00786 -0.00928
S17 0.00054 0.00082 0.00262
S18 -0.00106 -0.00099 0.00065
Mn1 -0.00422 0.00068 0.00011
Mn2 0.00470 0.00138 -0.00130
Mn3 -0.00497 0.00466 0.00866
Mn4 0.02818 0.06971 -0.01271

Mn4 moved by 0.00051 0.00317 0.01465
O1 0.00001 -0.00380 0.00359
O2 0.00427 -0.00404 -0.00421
Si1 0.00348 0.00262 -0.00056
Si2 -0.00461 0.00594 -0.00292
Si3 -0.00313 0.00114 0.00025
Si4 -0.01951 0.01280 -0.00543
Si5 0.00120 0.00000 0.00654
Si6 -0.00061 0.01085 -0.02701
S1 -0.00114 -0.00200 0.00590
S2 0.00367 -0.00106 0.00313
S3 0.03153 -0.00204 0.03824
S4 -0.00078 0.00006 -0.00251
S5 0.00105 0.00212 -0.00082
S6 0.00021 -0.00295 0.00500
S7 -0.00264 0.00041 -0.00301
S8 -0.03147 -0.00152 0.03751
S9 0.00290 -0.00599 -0.00024
S10 -0.00225 -0.00099 0.00080
S11 0.00301 0.00092 0.00055
S12 -0.00045 0.00112 -0.00012
S13 0.00204 0.00117 0.00801
S14 0.00223 0.00085 -0.00108
S15 -0.00145 -0.00066 -0.00325
S16 -0.00004 0.01034 0.04160
S17 0.00033 0.00100 0.00201
S18 -0.00045 -0.00105 -0.00185
Mn1 -0.00069 -0.00601 0.00739
Mn2 0.00440 0.00106 0.00018
Mn3 -0.00514 -0.01042 0.00316
Mn4 0.01404 -0.00985 -0.11083

Mn4 moved by -0.00051 -0.00317 -0.01465
O1 0.00003 -0.00258 0.00001
O2 -0.00722 0.00255 0.00550
Si1 0.00110 0.00359 -0.00008
Si2 0.00267 -0.00351 0.00323
Si3 -0.00189 -0.00103 -0.00540
Si4 0.02508 -0.00999 0.00448
Si5 0.00036 -0.00134 -0.00624
Si6 -0.00364 -0.01023 0.02197
S1 -0.00070 -0.00182 -0.00261
S2 0.00090 0.00611 -0.00216
S3 -0.03372 0.00018 -0.03425
S4 0.00056 -0.00012 0.00115
S5 -0.00169 -0.00355 -0.00232
S6 -0.00187 0.00439 -0.00588
S7 -0.00242 -0.00186 -0.00110
S8 0.03198 0.00288 -0.03081
S9 0.00102 0.00475 0.00173
S10 -0.00046 -0.00135 0.00117
S11 0.00296 0.00181 0.00217
S12 -0.00010 -0.00099 0.00250
S13 -0.00311 -0.00219 -0.01021
S14 0.00075 -0.00075 -0.00338
S15 -0.00042 0.00115 0.00296
S16 -0.00756 -0.01249 -0.04105
S17 -0.00039 -0.00032 0.00472
S18 -0.00131 -0.00084 0.00192
Mn1 -0.00149 0.00603 -0.00702
Mn2 0.00432 0.00156 -0.00350
Mn3 0.00179 0.01037 -0.00183
Mn4 -0.00551 0.00959 0.10432
```

### The stretched cell

Its vectors, as rows in Å, are:

```
 7.0466   0.0216   0.0097
 2.9438   8.9275  -0.0050
 0.4812   2.4005  11.0401
```

It returned this stress in GPa, positive in tension:

```
 0.2066   0.0005  -0.0019
 0.0005   0.2034  -0.0017
-0.0019  -0.0017   0.2059
```

So its pressure is -0.2075 GPa from the relaxed cell's 0.0022, at a volume +1.20% from it. The largest force left on an atom is 5.0 meV/Å. Its displaced cells returned these forces in eV/Å, with the shifts in Å:

```
at rest
O1 0.00004 -0.00323 0.00181
O2 -0.00162 -0.00070 0.00050
Si1 0.00224 0.00318 -0.00032
Si2 -0.00095 0.00109 0.00004
Si3 -0.00240 0.00003 -0.00251
Si4 0.00292 0.00146 -0.00039
Si5 0.00092 -0.00076 0.00003
Si6 -0.00194 0.00032 -0.00247
S1 -0.00083 -0.00192 0.00166
S2 0.00207 0.00246 0.00040
S3 -0.00035 -0.00112 0.00240
S4 -0.00020 0.00007 -0.00066
S5 -0.00026 -0.00067 -0.00149
S6 -0.00080 0.00051 -0.00018
S7 -0.00225 -0.00070 -0.00183
S8 -0.00099 0.00049 0.00340
S9 0.00189 -0.00048 0.00065
S10 -0.00091 -0.00117 0.00089
S11 0.00256 0.00128 0.00129
S12 -0.00027 0.00005 0.00109
S13 -0.00052 -0.00052 -0.00112
S14 0.00119 0.00004 -0.00204
S15 -0.00081 0.00027 -0.00008
S16 -0.00332 -0.00142 -0.00101
S17 -0.00038 0.00024 0.00290
S18 -0.00094 -0.00097 -0.00001
Mn1 -0.00110 0.00001 0.00027
Mn2 0.00457 0.00143 -0.00142
Mn3 -0.00168 0.00004 0.00070
Mn4 0.00410 0.00068 -0.00250

O1 moved by 0.01500 0.00005 0.00002
O1 -0.13971 0.05907 0.24001
O2 -0.00113 -0.00190 -0.00325
Si1 0.06200 -0.02150 -0.10293
Si2 0.05542 -0.02674 -0.09429
Si3 -0.00301 0.00144 -0.00299
Si4 0.00452 0.00244 0.00170
Si5 0.00217 -0.00092 0.00386
Si6 0.00136 0.01334 -0.00480
S1 -0.00114 -0.00151 0.00075
S2 0.01646 -0.01660 -0.01299
S3 -0.00086 -0.00335 0.00398
S4 -0.00296 0.00111 0.00228
S5 -0.00074 0.00387 -0.00843
S6 -0.00491 0.00369 0.00581
S7 0.01446 -0.01420 -0.02437
S8 -0.00092 -0.00200 0.00533
S9 -0.00007 -0.00043 -0.00113
S10 -0.00585 0.00127 -0.00508
S11 0.00244 0.00137 0.00137
S12 -0.00129 -0.00008 0.00033
S13 -0.00232 -0.00240 -0.00231
S14 0.00531 0.00044 -0.00205
S15 -0.00203 -0.00173 -0.00148
S16 -0.00350 -0.00025 -0.00207
S17 0.00043 0.00045 0.00136
S18 -0.00276 -0.00195 -0.00115
Mn1 0.00047 0.00594 -0.00253
Mn2 0.00510 0.00324 0.00484
Mn3 -0.00067 -0.00152 0.00246
Mn4 0.00374 -0.00059 -0.00224

O1 moved by -0.01500 -0.00005 -0.00002
O1 0.13972 -0.06539 -0.23571
O2 -0.00211 0.00050 0.00426
Si1 -0.05882 0.02725 0.10008
Si2 -0.05590 0.02940 0.09595
Si3 -0.00179 -0.00138 -0.00208
Si4 0.00130 0.00048 -0.00247
Si5 -0.00028 -0.00061 -0.00379
Si6 -0.00529 -0.01277 -0.00012
S1 -0.00050 -0.00233 0.00257
S2 -0.01269 0.02185 0.01405
S3 0.00018 0.00112 0.00081
S4 0.00254 -0.00095 -0.00349
S5 0.00032 -0.00519 0.00538
S6 0.00334 -0.00271 -0.00626
S7 -0.01852 0.01250 0.02033
S8 -0.00107 0.00300 0.00145
S9 0.00378 -0.00060 0.00246
S10 0.00396 -0.00365 0.00701
S11 0.00267 0.00122 0.00122
S12 0.00075 0.00019 0.00184
S13 0.00129 0.00138 0.00008
S14 -0.00300 -0.00035 -0.00207
S15 0.00039 0.00226 0.00131
S16 -0.00313 -0.00262 0.00005
S17 -0.00118 0.00003 0.00444
S18 0.00087 0.00004 0.00112
Mn1 -0.00265 -0.00588 0.00307
Mn2 0.00405 -0.00038 -0.00764
Mn3 -0.00271 0.00160 -0.00105
Mn4 0.00447 0.00199 -0.00278

O1 moved by 0.00470 0.01425 -0.00001
O1 0.01583 -0.08203 -0.09415
O2 -0.00253 0.00031 0.00077
Si1 -0.00169 0.03762 0.03528
Si2 -0.00846 0.03981 0.04745
Si3 -0.00004 0.00216 -0.01322
Si4 0.00388 -0.00137 0.00008
Si5 0.00373 -0.00273 -0.00017
Si6 -0.00020 -0.00278 -0.00300
S1 -0.00048 -0.00003 0.00092
S2 -0.00442 0.00116 0.00457
S3 -0.00094 0.00073 0.00183
S4 -0.00188 0.00624 0.02324
S5 0.00490 0.00195 -0.01384
S6 -0.00234 0.00710 0.01890
S7 -0.00611 -0.00412 0.00097
S8 -0.00118 0.00184 0.00248
S9 -0.00096 -0.00197 -0.00082
S10 -0.00275 -0.00085 -0.01433
S11 0.00077 0.00477 0.00359
S12 -0.00086 -0.00185 0.00410
S13 -0.00069 0.00038 -0.00090
S14 0.00438 -0.00021 -0.00080
S15 -0.00138 0.00041 0.00003
S16 -0.00367 0.00097 -0.00114
S17 -0.00033 -0.00096 0.00536
S18 -0.00185 -0.00025 -0.00089
Mn1 0.00131 -0.00299 0.00142
Mn2 0.00362 0.00082 -0.00240
Mn3 0.00097 -0.00031 -0.00325
Mn4 0.00337 -0.00382 -0.00211

O1 moved by -0.00470 -0.01425 0.00001
O1 -0.01531 0.07592 0.09718
O2 -0.00071 -0.00172 0.00024
Si1 0.00564 -0.03009 -0.03389
Si2 0.00677 -0.03898 -0.04878
Si3 -0.00478 -0.00211 0.00822
Si4 0.00197 0.00430 -0.00086
Si5 -0.00189 0.00123 0.00024
Si6 -0.00365 0.00350 -0.00197
S1 -0.00116 -0.00383 0.00242
S2 0.00858 0.00363 -0.00383
S3 0.00024 -0.00295 0.00297
S4 0.00145 -0.00628 -0.02488
S5 -0.00541 -0.00326 0.01092
S6 0.00082 -0.00601 -0.01901
S7 0.00157 0.00279 -0.00452
S8 -0.00079 -0.00087 0.00432
S9 0.00465 0.00094 0.00214
S10 0.00091 -0.00149 0.01603
S11 0.00435 -0.00222 -0.00102
S12 0.00034 0.00196 -0.00193
S13 -0.00036 -0.00142 -0.00134
S14 -0.00200 0.00029 -0.00327
S15 -0.00025 0.00013 -0.00018
S16 -0.00297 -0.00381 -0.00088
S17 -0.00044 0.00144 0.00043
S18 -0.00004 -0.00168 0.00088
Mn1 -0.00353 0.00301 -0.00086
Mn2 0.00552 0.00202 -0.00048
Mn3 -0.00432 0.00038 0.00464
Mn4 0.00482 0.00519 -0.00290

O1 moved by 0.00064 0.00318 0.01464
O1 0.24119 -0.19962 -0.76615
O2 -0.00651 0.00062 0.01275
Si1 -0.09597 0.07615 0.30573
Si2 -0.10123 0.09767 0.33204
Si3 0.00022 0.00434 -0.02144
Si4 0.00537 0.00046 -0.00844
Si5 0.00572 0.00266 -0.00840
Si6 -0.00392 -0.01469 -0.00009
S1 -0.00484 -0.00298 0.00317
S2 -0.01436 0.01889 0.00786
S3 -0.00173 0.00251 -0.00168
S4 -0.00150 0.01506 0.03245
S5 -0.01146 -0.01477 0.02159
S6 -0.00016 0.02115 0.03074
S7 -0.01917 0.01032 0.01082
S8 -0.00001 0.00500 -0.00166
S9 0.01047 0.00192 0.00513
S10 0.00011 -0.01301 0.02785
S11 0.00030 0.00571 0.00628
S12 0.00002 -0.00293 0.00789
S13 0.00009 0.00144 0.00038
S14 -0.00565 0.00238 0.00083
S15 -0.00074 0.00051 0.00100
S16 -0.00508 0.00018 0.00330
S17 -0.00096 -0.00201 0.00965
S18 -0.00055 -0.00409 0.00126
Mn1 0.00057 -0.00951 0.00915
Mn2 0.00326 -0.00037 -0.00861
Mn3 0.00305 0.00113 -0.01357
Mn4 0.00349 -0.00413 0.00019

O1 moved by -0.00064 -0.00318 -0.01464
O1 -0.24197 0.19140 0.76971
O2 0.00327 -0.00203 -0.01176
Si1 0.11403 -0.07764 -0.33802
Si2 0.08666 -0.08575 -0.30024
Si3 -0.00505 -0.00434 0.01648
Si4 0.00050 0.00246 0.00769
Si5 -0.00391 -0.00417 0.00846
Si6 0.00004 0.01537 -0.00484
S1 0.00313 -0.00084 0.00015
S2 0.01839 -0.01400 -0.00715
S3 0.00104 -0.00476 0.00645
S4 0.00103 -0.01543 -0.03424
S5 0.01079 0.01308 -0.02421
S6 -0.00127 -0.01969 -0.03054
S7 0.01477 -0.01173 -0.01431
S8 -0.00196 -0.00401 0.00844
S9 -0.00664 -0.00286 -0.00381
S10 -0.00182 0.01097 -0.02644
S11 0.00484 -0.00318 -0.00374
S12 -0.00054 0.00304 -0.00575
S13 -0.00115 -0.00248 -0.00263
S14 0.00799 -0.00227 -0.00498
S15 -0.00088 0.00005 -0.00114
S16 -0.00158 -0.00300 -0.00531
S17 0.00018 0.00250 -0.00387
S18 -0.00134 0.00216 -0.00127
Mn1 -0.00279 0.00952 -0.00866
Mn2 0.00588 0.00320 0.00573
Mn3 -0.00637 -0.00105 0.01495
Mn4 0.00471 0.00545 -0.00514

O2 moved by 0.01500 0.00005 0.00002
O1 0.00053 -0.00435 -0.00296
O2 -0.17483 0.08230 0.24999
Si1 0.00427 0.00394 0.00262
Si2 0.00005 0.00034 0.00367
Si3 -0.00095 0.01426 -0.00321
Si4 0.09970 -0.07372 -0.12080
Si5 0.05542 0.00503 -0.08642
Si6 -0.00247 0.00115 -0.00327
S1 0.00141 -0.00245 -0.01097
S2 0.00192 0.00285 0.00030
S3 -0.00108 -0.00152 0.00179
S4 -0.00216 -0.00228 -0.00228
S5 0.00027 0.00009 -0.00144
S6 -0.00211 -0.00119 -0.00124
S7 -0.00300 -0.00002 -0.00291
S8 -0.00031 0.00077 0.00210
S9 -0.00061 0.00030 -0.00080
S10 -0.00119 -0.00130 0.00067
S11 0.01981 -0.01250 -0.01745
S12 -0.00095 -0.00321 0.00211
S13 -0.00387 0.00166 0.00243
S14 0.00147 0.00247 -0.00379
S15 -0.00536 0.00174 0.00528
S16 0.01073 -0.01867 -0.01617
S17 0.00019 -0.00163 0.00444
S18 -0.00655 -0.00166 -0.00396
Mn1 -0.00010 -0.00096 0.00261
Mn2 0.00429 0.00124 -0.00103
Mn3 0.00089 0.00543 -0.00251
Mn4 0.00457 0.00192 0.00318

O2 moved by -0.01500 -0.00005 -0.00002
O1 -0.00045 -0.00211 0.00657
O2 0.16993 -0.08068 -0.24486
Si1 0.00019 0.00239 -0.00324
Si2 -0.00190 0.00182 -0.00356
Si3 -0.00387 -0.01428 -0.00180
Si4 -0.09359 0.07348 0.11484
Si5 -0.05217 -0.00643 0.08763
Si6 -0.00141 -0.00049 -0.00173
S1 -0.00319 -0.00132 0.01413
S2 0.00221 0.00210 0.00051
S3 0.00038 -0.00072 0.00299
S4 0.00178 0.00243 0.00096
S5 -0.00078 -0.00142 -0.00153
S6 0.00050 0.00220 0.00086
S7 -0.00149 -0.00139 -0.00075
S8 -0.00166 0.00022 0.00468
S9 0.00438 -0.00123 0.00212
S10 -0.00065 -0.00106 0.00111
S11 -0.01508 0.01529 0.02036
S12 0.00043 0.00331 0.00007
S13 0.00278 -0.00261 -0.00451
S14 0.00094 -0.00235 -0.00032
S15 0.00376 -0.00122 -0.00550
S16 -0.01698 0.01539 0.01388
S17 -0.00096 0.00212 0.00137
S18 0.00474 -0.00020 0.00383
Mn1 -0.00212 0.00099 -0.00205
Mn2 0.00485 0.00162 -0.00184
Mn3 -0.00421 -0.00532 0.00389
Mn4 0.00364 -0.00055 -0.00812

O2 moved by 0.00470 0.01425 -0.00001
O1 -0.00094 -0.00220 0.00134
O2 0.02104 -0.12449 -0.04524
Si1 0.00353 0.00021 0.00001
Si2 0.00179 -0.00143 0.00151
Si3 0.00005 0.00060 -0.00490
Si4 -0.03974 0.08555 0.08866
Si5 0.02451 0.03043 -0.04916
Si6 -0.00082 0.00192 -0.01373
S1 0.00386 -0.00473 -0.00798
S2 0.00070 0.00602 0.00227
S3 -0.00117 -0.00279 0.00509
S4 -0.00058 0.00027 -0.00019
S5 0.00030 0.00018 -0.00055
S6 -0.00127 0.00112 -0.00035
S7 -0.00291 0.00106 -0.00178
S8 -0.00060 -0.00053 0.00543
S9 -0.00069 -0.00054 -0.00185
S10 -0.00243 -0.00054 0.00164
S11 -0.00078 -0.00370 0.00259
S12 -0.00184 0.00241 0.00191
S13 -0.00303 0.00972 0.02138
S14 0.00483 0.00371 -0.00453
S15 -0.00115 0.00267 0.01679
S16 -0.00835 -0.00327 0.00211
S17 -0.00041 0.00107 0.00261
S18 -0.00239 0.00228 -0.01630
Mn1 0.00089 -0.00048 -0.00276
Mn2 0.00354 -0.00227 -0.00259
Mn3 0.00083 -0.00309 0.00241
Mn4 0.00324 0.00086 -0.00384

O2 moved by -0.00470 -0.01425 0.00001
O1 0.00103 -0.00427 0.00227
O2 -0.02635 0.12121 0.04943
Si1 0.00094 0.00615 -0.00064
Si2 -0.00370 0.00361 -0.00142
Si3 -0.00484 -0.00047 -0.00014
Si4 0.04688 -0.08136 -0.09071
Si5 -0.02192 -0.03092 0.04740
Si6 -0.00308 -0.00130 0.00887
S1 -0.00556 0.00094 0.01130
S2 0.00345 -0.00114 -0.00149
S3 0.00049 0.00057 -0.00032
S4 0.00018 -0.00014 -0.00114
S5 -0.00081 -0.00151 -0.00243
S6 -0.00032 -0.00008 0.00000
S7 -0.00159 -0.00248 -0.00188
S8 -0.00138 0.00153 0.00133
S9 0.00450 -0.00043 0.00316
S10 0.00061 -0.00182 0.00013
S11 0.00595 0.00622 -0.00009
S12 0.00128 -0.00228 0.00029
S13 0.00196 -0.01107 -0.02408
S14 -0.00250 -0.00364 0.00047
S15 -0.00042 -0.00217 -0.01690
S16 0.00171 0.00051 -0.00407
S17 -0.00035 -0.00060 0.00321
S18 0.00058 -0.00435 0.01659
Mn1 -0.00310 0.00050 0.00333
Mn2 0.00560 0.00512 -0.00028
Mn3 -0.00420 0.00316 -0.00102
Mn4 0.00496 0.00051 -0.00118

O2 moved by 0.00064 0.00318 0.01464
O1 -0.00389 -0.00146 0.01394
O2 0.25008 -0.15169 -0.66569
Si1 0.00310 0.00318 -0.00874
Si2 0.00381 0.00388 -0.00812
Si3 -0.00301 -0.01389 -0.00281
Si4 -0.11825 0.13559 0.24073
Si5 -0.08536 -0.01156 0.32330
Si6 -0.00026 0.00347 -0.01897
S1 -0.01727 0.00197 0.02208
S2 0.00078 0.00619 0.00495
S3 0.00010 -0.00299 0.00952
S4 0.00066 0.00194 0.00129
S5 -0.00215 -0.00276 -0.00181
S6 -0.00134 -0.00006 0.00022
S7 -0.00309 0.00086 0.00162
S8 -0.00210 -0.00139 0.00898
S9 0.00614 -0.00153 0.00710
S10 0.00042 -0.00070 0.00230
S11 -0.01540 0.01097 0.01288
S12 -0.00125 0.00474 -0.00141
S13 -0.00319 0.01828 0.02300
S14 0.00026 -0.00451 -0.00155
S15 -0.00001 0.01417 0.03589
S16 -0.01359 0.00862 0.00067
S17 0.00039 0.00337 -0.00106
S18 -0.00537 -0.01023 0.01252
Mn1 0.00293 0.00021 -0.01334
Mn2 0.00432 -0.00437 0.00002
Mn3 -0.00093 -0.00780 0.00974
Mn4 0.00348 -0.00247 -0.00725

O2 moved by -0.00064 -0.00318 -0.01464
O1 0.00396 -0.00498 -0.01030
O2 -0.25648 0.16620 0.65619
Si1 0.00141 0.00313 0.00811
Si2 -0.00571 -0.00173 0.00820
Si3 -0.00181 0.01388 -0.00220
Si4 0.13821 -0.14606 -0.26052
Si5 0.07628 0.00775 -0.29403
Si6 -0.00362 -0.00283 0.01400
S1 0.01597 -0.00574 -0.01933
S2 0.00337 -0.00129 -0.00417
S3 -0.00079 0.00073 -0.00474
S4 -0.00107 -0.00180 -0.00262
S5 0.00164 0.00146 -0.00117
S6 -0.00023 0.00113 -0.00056
S7 -0.00142 -0.00223 -0.00527
S8 0.00011 0.00237 -0.00217
S9 -0.00233 0.00063 -0.00589
S10 -0.00226 -0.00164 -0.00050
S11 0.02020 -0.00839 -0.01021
S12 0.00072 -0.00462 0.00355
S13 0.00210 -0.01978 -0.02532
S14 0.00218 0.00464 -0.00258
S15 -0.00142 -0.01332 -0.03518
S16 0.00678 -0.01132 -0.00236
S17 -0.00114 -0.00287 0.00684
S18 0.00337 0.00804 -0.01260
Mn1 -0.00508 -0.00018 0.01382
Mn2 0.00482 0.00716 -0.00282
Mn3 -0.00246 0.00782 -0.00834
Mn4 0.00469 0.00384 0.00215

Si1 moved by 0.01500 0.00005 0.00002
O1 0.06112 -0.02672 -0.10143
O2 0.00042 -0.00003 0.00116
Si1 -0.33135 0.04244 0.08431
Si2 0.01127 -0.00591 -0.02501
Si3 -0.00292 -0.00342 0.02329
Si4 0.00298 0.00006 0.00049
Si5 -0.01010 -0.00014 -0.00436
Si6 -0.00404 -0.00163 -0.00090
S1 -0.00163 -0.00156 0.00183
S2 0.00052 0.00419 0.00121
S3 -0.00123 0.00185 -0.00022
S4 0.06244 0.05687 0.00425
S5 -0.00244 -0.00263 0.00087
S6 -0.00062 0.00404 0.00456
S7 0.17527 -0.03021 0.02187
S8 0.00068 0.00098 0.00295
S9 0.00430 0.00023 0.00059
S10 0.01646 -0.00530 0.00280
S11 0.00586 -0.00527 -0.00421
S12 0.00596 0.00179 0.00057
S13 -0.00044 -0.00026 -0.00157
S14 0.01122 -0.01324 0.00387
S15 0.00414 0.00790 0.00519
S16 -0.00408 -0.00059 -0.00153
S17 -0.00467 0.00124 0.00152
S18 0.00393 0.00055 0.00252
Mn1 -0.01551 -0.01982 0.00040
Mn2 0.00919 -0.00656 -0.02358
Mn3 -0.00110 0.00083 -0.00026
Mn4 0.00439 0.00029 -0.00118

Si1 moved by -0.01500 -0.00005 -0.00002
O1 -0.05970 0.02065 0.10677
O2 -0.00367 -0.00139 -0.00007
Si1 0.32204 -0.02841 -0.08742
Si2 -0.01291 0.00802 0.02496
Si3 -0.00194 0.00349 -0.02824
Si4 0.00290 0.00284 -0.00131
Si5 0.01188 -0.00131 0.00437
Si6 0.00015 0.00225 -0.00403
S1 -0.00006 -0.00227 0.00148
S2 0.00356 0.00075 -0.00041
S3 0.00051 -0.00406 0.00498
S4 -0.06387 -0.05945 -0.00641
S5 0.00188 0.00124 -0.00377
S6 -0.00097 -0.00295 -0.00482
S7 -0.16703 0.02446 -0.02458
S8 -0.00265 0.00002 0.00382
S9 -0.00047 -0.00117 0.00071
S10 -0.01766 0.00222 -0.00056
S11 -0.00068 0.00777 0.00678
S12 -0.00644 -0.00171 0.00164
S13 -0.00060 -0.00077 -0.00067
S14 -0.00871 0.01330 -0.00770
S15 -0.00574 -0.00732 -0.00528
S16 -0.00258 -0.00224 -0.00048
S17 0.00388 -0.00075 0.00430
S18 -0.00593 -0.00261 -0.00264
Mn1 0.01321 0.01974 0.00019
Mn2 0.00002 0.00935 0.02059
Mn3 -0.00223 -0.00075 0.00162
Mn4 0.00381 0.00106 -0.00381

Si1 moved by 0.00470 0.01425 -0.00001
O1 -0.00393 0.03024 0.03411
O2 -0.00024 -0.00370 0.00141
Si1 -0.06166 -0.28912 0.00848
Si2 -0.00343 0.00569 0.01210
Si3 -0.00748 0.00634 0.04183
Si4 0.00229 0.00272 -0.00153
Si5 -0.00540 0.01416 0.00004
Si6 -0.00488 0.00108 -0.00183
S1 -0.00069 -0.00265 0.00221
S2 0.00280 0.00127 -0.00074
S3 0.00065 -0.00162 0.00180
S4 0.07792 0.10047 -0.00022
S5 0.00067 0.00106 -0.00411
S6 -0.00084 0.00022 -0.00139
S7 0.01135 0.02382 -0.00347
S8 -0.00015 -0.00243 0.00573
S9 0.00181 -0.00036 -0.00090
S10 0.00945 0.11860 -0.07458
S11 0.00718 -0.01072 -0.00430
S12 0.00343 0.00421 -0.00513
S13 -0.00028 0.00005 -0.00105
S14 -0.02257 0.00077 -0.00004
S15 0.00140 -0.00250 -0.00133
S16 -0.00333 -0.00143 -0.00002
S17 -0.00269 0.00337 -0.00622
S18 0.00741 -0.00792 0.00925
Mn1 -0.01832 0.01139 -0.00605
Mn2 0.00632 0.00103 -0.00235
Mn3 -0.00191 -0.00506 0.00093
Mn4 0.00513 0.00103 -0.00265

Si1 moved by -0.00470 -0.01425 0.00001
O1 0.00471 -0.03789 -0.03324
O2 -0.00299 0.00229 -0.00038
Si1 0.07406 0.29924 0.00108
Si2 0.00160 -0.00367 -0.01230
Si3 0.00267 -0.00644 -0.04717
Si4 0.00357 0.00023 0.00073
Si5 0.00723 -0.01563 -0.00004
Si6 0.00101 -0.00053 -0.00308
S1 -0.00099 -0.00120 0.00111
S2 0.00126 0.00374 0.00157
S3 -0.00135 -0.00060 0.00296
S4 -0.08425 -0.10787 -0.00373
S5 -0.00122 -0.00244 0.00120
S6 -0.00073 0.00087 0.00110
S7 -0.01709 -0.02489 -0.00035
S8 -0.00184 0.00345 0.00101
S9 0.00200 -0.00059 0.00221
S10 -0.01261 -0.11605 0.07186
S11 -0.00200 0.01323 0.00687
S12 -0.00401 -0.00411 0.00734
S13 -0.00077 -0.00107 -0.00119
S14 0.02468 -0.00071 -0.00403
S15 -0.00305 0.00303 0.00118
S16 -0.00332 -0.00142 -0.00199
S17 0.00197 -0.00289 0.01211
S18 -0.00925 0.00605 -0.00917
Mn1 0.01628 -0.01147 0.00665
Mn2 0.00279 0.00185 -0.00039
Mn3 -0.00142 0.00515 0.00042
Mn4 0.00306 0.00033 -0.00234

Si1 moved by 0.00064 0.00318 0.01464
O1 -0.10923 0.07770 0.33943
O2 0.00152 -0.00200 -0.00776
Si1 0.08909 -0.09224 -0.50404
Si2 -0.02830 0.02228 0.07987
Si3 0.00345 0.00961 0.01568
Si4 0.00173 0.00127 0.00577
Si5 -0.00259 -0.00201 0.00617
Si6 -0.00146 0.01092 -0.00331
S1 0.00099 -0.00053 0.00063
S2 0.01113 -0.00785 -0.00376
S3 0.00061 -0.00383 0.00489
S4 0.02884 0.03292 0.02409
S5 0.00436 0.00499 -0.00811
S6 -0.00208 -0.00840 -0.01317
S7 0.00701 0.00009 0.02602
S8 -0.00122 -0.00265 0.00722
S9 -0.00260 -0.00179 -0.00211
S10 0.00375 -0.05260 0.05523
S11 0.00260 0.00094 0.00040
S12 0.00026 0.00124 -0.00519
S13 -0.00106 -0.00174 -0.00244
S14 0.00268 0.00576 -0.00469
S15 0.00058 0.00184 0.00075
S16 -0.00254 -0.00144 -0.00390
S17 -0.00220 0.00123 -0.00121
S18 -0.00028 -0.00104 -0.00234
Mn1 -0.00616 0.00290 -0.00895
Mn2 -0.00061 0.00304 -0.00247
Mn3 -0.00295 -0.00182 0.01066
Mn4 0.00467 0.00318 -0.00335

Si1 moved by -0.00064 -0.00318 -0.01464
O1 0.09599 -0.07632 -0.30405
O2 -0.00473 0.00061 0.00871
Si1 -0.06820 0.09022 0.47034
Si2 0.02583 -0.01986 -0.07882
Si3 -0.00847 -0.00980 -0.02057
Si4 0.00409 0.00165 -0.00651
Si5 0.00441 0.00046 -0.00607
Si6 -0.00243 -0.01027 -0.00163
S1 -0.00266 -0.00330 0.00269
S2 -0.00699 0.01278 0.00455
S3 -0.00129 0.00157 -0.00009
S4 -0.03024 -0.03401 -0.02532
S5 -0.00484 -0.00635 0.00515
S6 0.00053 0.00939 0.01277
S7 -0.01283 -0.00113 -0.02956
S8 -0.00077 0.00364 -0.00043
S9 0.00639 0.00083 0.00338
S10 -0.00579 0.05156 -0.05325
S11 0.00256 0.00161 0.00213
S12 -0.00075 -0.00105 0.00737
S13 0.00002 0.00071 0.00021
S14 -0.00025 -0.00583 0.00056
S15 -0.00221 -0.00128 -0.00092
S16 -0.00409 -0.00142 0.00187
S17 0.00147 -0.00072 0.00696
S18 -0.00161 -0.00082 0.00236
Mn1 0.00395 -0.00276 0.00945
Mn2 0.00986 -0.00024 -0.00034
Mn3 -0.00045 0.00193 -0.00926
Mn4 0.00353 -0.00179 -0.00166

Si2 moved by 0.01500 0.00005 0.00002
O1 0.05502 -0.02958 -0.09067
O2 -0.00065 0.00186 0.00474
Si1 0.01422 -0.00342 -0.02690
Si2 -0.34403 -0.00432 0.03979
Si3 -0.00484 -0.00102 -0.00307
Si4 -0.00731 -0.00072 -0.00338
Si5 0.00234 -0.00174 -0.00236
Si6 -0.01252 -0.04784 -0.00189
S1 0.00170 0.00000 0.00188
S2 0.15181 -0.01338 0.01001
S3 0.00717 0.00407 0.00183
S4 -0.00027 0.00264 0.00255
S5 0.01562 -0.00443 -0.00046
S6 0.11681 0.06258 0.05707
S7 -0.00425 0.00075 -0.00100
S8 -0.00634 0.00952 0.00119
S9 0.00878 0.00686 0.00063
S10 0.00059 -0.00322 0.00415
S11 0.00210 0.00308 0.00192
S12 -0.00091 0.00176 -0.00225
S13 0.00712 0.00580 0.00403
S14 -0.00160 0.00057 0.00122
S15 -0.00081 0.00102 -0.00020
S16 0.00070 -0.00887 -0.00191
S17 0.00124 0.00046 0.00249
S18 -0.00083 -0.00103 -0.00149
Mn1 -0.00159 -0.00300 0.00304
Mn2 0.00544 0.00098 -0.00109
Mn3 -0.01273 0.00405 0.00973
Mn4 0.00805 0.01657 -0.00960

Si2 moved by -0.01500 -0.00005 -0.00002
O1 -0.05628 0.02288 0.09331
O2 -0.00258 -0.00328 -0.00380
Si1 -0.00997 0.00982 0.02636
Si2 0.35031 -0.00309 -0.04090
Si3 0.00003 0.00104 -0.00188
Si4 0.01321 0.00371 0.00264
Si5 -0.00053 0.00021 0.00247
Si6 0.00858 0.04878 -0.00311
S1 -0.00342 -0.00384 0.00146
S2 -0.15836 0.02263 -0.01002
S3 -0.00789 -0.00639 0.00302
S4 -0.00012 -0.00255 -0.00398
S5 -0.01601 0.00405 -0.00301
S6 -0.11451 -0.05723 -0.05379
S7 -0.00018 -0.00218 -0.00266
S8 0.00438 -0.00850 0.00558
S9 -0.00488 -0.00781 0.00056
S10 -0.00241 0.00092 -0.00245
S11 0.00303 -0.00053 0.00064
S12 0.00037 -0.00164 0.00438
S13 -0.00821 -0.00699 -0.00632
S14 0.00402 -0.00050 -0.00526
S15 -0.00081 -0.00048 0.00004
S16 -0.00738 0.00601 -0.00015
S17 -0.00199 0.00004 0.00328
S18 -0.00107 -0.00089 0.00146
Mn1 -0.00063 0.00305 -0.00252
Mn2 0.00372 0.00188 -0.00174
Mn3 0.00937 -0.00396 -0.00823
Mn4 0.00021 -0.01516 0.00461

Si2 moved by 0.00470 0.01425 -0.00001
O1 -0.00947 0.03745 0.05335
O2 -0.00200 -0.00217 0.00507
Si1 -0.00063 0.00803 0.01068
Si2 -0.11259 -0.28550 -0.06710
Si3 -0.00531 -0.00292 0.00014
Si4 0.00099 0.01384 -0.00705
Si5 0.00042 -0.00128 -0.00253
Si6 -0.01803 0.00751 -0.00412
S1 -0.00953 -0.00922 0.00570
S2 0.01999 0.02456 0.00137
S3 0.00111 -0.00759 0.00471
S4 0.00046 0.00002 -0.00220
S5 -0.00409 0.08978 -0.07015
S6 0.10783 0.08409 0.05537
S7 -0.00085 -0.00176 -0.00373
S8 -0.00152 0.00032 0.00314
S9 0.03050 0.01690 0.01149
S10 -0.00118 0.00056 -0.00275
S11 0.00298 0.00209 0.00154
S12 -0.00034 0.00285 -0.00418
S13 0.00130 -0.00529 -0.00100
S14 0.00164 -0.00073 -0.00287
S15 -0.00043 0.00104 0.00041
S16 -0.00307 -0.01010 -0.00022
S17 0.00101 0.00183 0.00119
S18 -0.00096 -0.00063 0.00037
Mn1 -0.00322 0.00279 0.00063
Mn2 0.00580 0.00165 0.00048
Mn3 -0.00931 0.00756 0.01640
Mn4 0.00854 0.02430 -0.00417

Si2 moved by -0.00470 -0.01425 0.00001
O1 0.00925 -0.04249 -0.04772
O2 -0.00120 0.00079 -0.00412
Si1 0.00505 -0.00153 -0.01103
Si2 0.10419 0.28946 0.05542
Si3 0.00049 0.00295 -0.00512
Si4 0.00482 -0.01098 0.00637
Si5 0.00140 -0.00027 0.00262
Si6 0.01393 -0.00709 -0.00073
S1 0.00782 0.00544 -0.00242
S2 -0.01474 -0.01990 -0.00046
S3 -0.00167 0.00533 0.00009
S4 -0.00085 0.00008 0.00081
S5 0.00378 -0.09731 0.07233
S6 -0.10359 -0.07974 -0.05121
S7 -0.00356 0.00027 0.00001
S8 -0.00049 0.00073 0.00364
S9 -0.02697 -0.01798 -0.01040
S10 -0.00064 -0.00287 0.00445
S11 0.00215 0.00047 0.00102
S12 -0.00021 -0.00273 0.00629
S13 -0.00231 0.00433 -0.00125
S14 0.00076 0.00079 -0.00119
S15 -0.00119 -0.00050 -0.00056
S16 -0.00356 0.00726 -0.00188
S17 -0.00175 -0.00136 0.00458
S18 -0.00093 -0.00128 -0.00040
Mn1 0.00098 -0.00269 -0.00017
Mn2 0.00336 0.00122 -0.00329
Mn3 0.00594 -0.00746 -0.01493
Mn4 -0.00025 -0.02292 -0.00075

Si2 moved by 0.00064 0.00318 0.01464
O1 -0.09110 0.08217 0.30244
O2 0.00180 -0.00076 -0.00696
Si1 -0.02306 0.02496 0.07830
Si2 0.01569 -0.13585 -0.50071
Si3 -0.00328 -0.00250 0.00896
Si4 -0.00064 0.00305 0.00527
Si5 -0.00120 -0.00444 0.00556
Si6 -0.00547 -0.00122 -0.00161
S1 0.00404 -0.00353 0.00089
S2 0.01015 0.01015 0.01459
S3 0.00334 -0.00135 0.00661
S4 -0.00043 -0.00520 -0.01288
S5 0.00076 -0.04942 0.05338
S6 0.08106 0.05407 0.06937
S7 0.00748 -0.00828 -0.01053
S8 -0.00373 -0.00337 0.00759
S9 -0.00171 0.01170 -0.00669
S10 -0.00354 0.00333 -0.00926
S11 0.00335 -0.00009 -0.00098
S12 -0.00116 0.00192 -0.00402
S13 0.00161 -0.00014 -0.00101
S14 0.00576 -0.00357 0.00023
S15 -0.00096 0.00006 -0.00106
S16 -0.00152 -0.00555 -0.00448
S17 0.00064 0.00234 -0.00313
S18 -0.00093 0.00221 -0.00154
Mn1 -0.00191 0.00851 -0.00488
Mn2 0.00494 0.00297 0.00496
Mn3 -0.00433 0.00447 0.01873
Mn4 0.00434 0.01338 -0.00715

Si2 moved by -0.00064 -0.00318 -0.01464
O1 0.10368 -0.09844 -0.33075
O2 -0.00505 -0.00064 0.00800
Si1 0.02801 -0.01892 -0.07987
Si2 -0.03605 0.14620 0.53226
Si3 -0.00152 0.00252 -0.01400
Si4 0.00650 -0.00012 -0.00606
Si5 0.00305 0.00294 -0.00552
Si6 0.00156 0.00175 -0.00336
S1 -0.00574 -0.00033 0.00241
S2 -0.00479 -0.00566 -0.01375
S3 -0.00399 -0.00088 -0.00183
S4 0.00002 0.00536 0.01158
S5 -0.00112 0.04718 -0.05655
S6 -0.07844 -0.05001 -0.06822
S7 -0.01195 0.00688 0.00688
S8 0.00173 0.00441 -0.00084
S9 0.00543 -0.01252 0.00797
S10 0.00174 -0.00566 0.01106
S11 0.00177 0.00266 0.00356
S12 0.00061 -0.00180 0.00616
S13 -0.00266 -0.00090 -0.00122
S14 -0.00339 0.00367 -0.00430
S15 -0.00066 0.00048 0.00091
S16 -0.00514 0.00269 0.00247
S17 -0.00139 -0.00185 0.00891
S18 -0.00097 -0.00416 0.00152
Mn1 -0.00029 -0.00849 0.00544
Mn2 0.00420 -0.00013 -0.00779
Mn3 0.00099 -0.00426 -0.01726
Mn4 0.00389 -0.01196 0.00219

Si3 moved by 0.01500 0.00005 0.00002
O1 -0.00057 -0.00049 0.00399
O2 -0.00010 0.00138 -0.00068
Si1 0.00168 -0.00199 0.00697
Si2 -0.00339 -0.00119 -0.00029
Si3 -0.31670 -0.03166 0.01044
Si4 0.00006 0.00067 -0.00116
Si5 -0.00487 -0.01815 0.00314
Si6 -0.00276 0.00063 -0.00119
S1 -0.00081 -0.00212 0.00167
S2 0.00288 0.00270 0.00010
S3 0.00032 -0.00125 0.00234
S4 0.02200 0.00499 -0.01478
S5 -0.00072 -0.00095 -0.00255
S6 0.00221 0.00131 0.00188
S7 -0.00114 0.00028 -0.00426
S8 -0.00120 -0.00007 0.00353
S9 0.00330 -0.00034 0.00103
S10 0.00098 -0.00216 0.00024
S11 0.03179 0.02491 -0.00024
S12 0.13222 0.06194 -0.06530
S13 0.00011 0.00148 -0.00272
S14 -0.00018 -0.00009 -0.00397
S15 -0.00332 0.00220 -0.00132
S16 -0.00110 -0.00262 0.00008
S17 0.12392 -0.03864 0.06261
S18 0.00191 -0.00168 0.00119
Mn1 -0.00233 0.00089 0.00235
Mn2 0.03812 0.00146 -0.00100
Mn3 -0.02687 -0.00267 0.00113
Mn4 0.00459 0.00121 -0.00326

Si3 moved by -0.01500 -0.00005 -0.00002
O1 0.00067 -0.00588 -0.00026
O2 -0.00309 -0.00278 0.00167
Si1 0.00259 0.00823 -0.00761
Si2 0.00148 0.00332 0.00031
Si3 0.31206 0.02243 -0.00509
Si4 0.00578 0.00226 0.00038
Si5 0.00643 0.01655 -0.00315
Si6 -0.00114 0.00000 -0.00376
S1 -0.00085 -0.00172 0.00165
S2 0.00127 0.00222 0.00070
S3 -0.00100 -0.00099 0.00245
S4 -0.02206 -0.00490 0.01262
S5 0.00020 -0.00038 -0.00040
S6 -0.00379 -0.00028 -0.00216
S7 -0.00332 -0.00172 0.00059
S8 -0.00076 0.00105 0.00327
S9 0.00049 -0.00062 0.00026
S10 -0.00278 -0.00017 0.00152
S11 -0.02636 -0.02142 0.00281
S12 -0.12647 -0.05712 0.06282
S13 -0.00113 -0.00253 0.00051
S14 0.00258 0.00017 -0.00013
S15 0.00174 -0.00158 0.00117
S16 -0.00554 -0.00025 -0.00210
S17 -0.13146 0.04272 -0.06171
S18 -0.00377 -0.00029 -0.00119
Mn1 0.00008 -0.00085 -0.00177
Mn2 -0.02897 0.00153 -0.00187
Mn3 0.02351 0.00281 0.00022
Mn4 0.00362 0.00017 -0.00175

Si3 moved by 0.00470 0.01425 -0.00001
O1 0.00117 -0.00063 0.00632
O2 0.01235 -0.00395 -0.01302
Si1 -0.00127 0.00890 0.00997
Si2 -0.00267 -0.00224 -0.00191
Si3 -0.12872 -0.28160 0.05423
Si4 -0.00020 0.00377 0.00698
Si5 -0.05074 0.01091 0.00425
Si6 -0.00157 0.00224 -0.00143
S1 -0.00054 -0.00163 0.00062
S2 0.00245 0.00213 0.00067
S3 -0.00001 -0.00174 0.00280
S4 0.00809 0.01993 -0.00302
S5 -0.00046 -0.00036 -0.00099
S6 0.00053 0.00060 0.00304
S7 -0.00159 -0.00087 -0.00448
S8 -0.00167 0.00082 0.00309
S9 0.00211 -0.00022 0.00044
S10 0.00213 -0.00329 0.00060
S11 0.04329 0.14710 0.01055
S12 0.10154 0.07495 -0.06081
S13 -0.00064 -0.00139 -0.00261
S14 -0.00101 -0.00093 -0.00356
S15 0.00794 0.00769 0.00275
S16 -0.00227 -0.00421 -0.00191
S17 -0.00127 0.02351 -0.00865
S18 0.00376 -0.00541 0.00200
Mn1 0.00092 -0.00430 -0.00303
Mn2 0.01599 -0.00525 0.01121
Mn3 -0.01175 0.01338 -0.01204
Mn4 0.00413 0.00206 -0.00207

Si3 moved by -0.00470 -0.01425 0.00001
O1 -0.00109 -0.00574 -0.00262
O2 -0.01573 0.00264 0.01416
Si1 0.00569 -0.00279 -0.01048
Si2 0.00078 0.00441 0.00196
Si3 0.11797 0.29263 -0.05508
Si4 0.00605 -0.00089 -0.00785
Si5 0.05289 -0.01263 -0.00419
Si6 -0.00232 -0.00161 -0.00352
S1 -0.00113 -0.00221 0.00272
S2 0.00170 0.00279 0.00012
S3 -0.00067 -0.00050 0.00199
S4 -0.00834 -0.01992 0.00096
S5 -0.00006 -0.00098 -0.00198
S6 -0.00211 0.00043 -0.00337
S7 -0.00285 -0.00052 0.00081
S8 -0.00031 0.00016 0.00371
S9 0.00169 -0.00074 0.00085
S10 -0.00393 0.00098 0.00115
S11 -0.03870 -0.15654 -0.00859
S12 -0.09673 -0.07292 0.05954
S13 -0.00039 0.00037 0.00039
S14 0.00337 0.00101 -0.00056
S15 -0.00962 -0.00716 -0.00296
S16 -0.00436 0.00137 -0.00008
S17 0.00140 -0.02368 0.01504
S18 -0.00563 0.00347 -0.00195
Mn1 -0.00318 0.00440 0.00355
Mn2 -0.00672 0.00816 -0.01406
Mn3 0.00830 -0.01330 0.01330
Mn4 0.00407 -0.00069 -0.00295

Si3 moved by 0.00064 0.00318 0.01464
O1 -0.00007 -0.01357 -0.01380
O2 0.00081 -0.00372 -0.00231
Si1 0.02652 0.04219 0.01081
Si2 -0.00187 0.00332 0.01048
Si3 -0.01263 -0.01152 -0.26033
Si4 0.00341 0.00175 0.00332
Si5 -0.01270 0.00556 0.00227
Si6 0.00049 0.00089 0.00189
S1 -0.00101 -0.00081 0.00008
S2 0.00156 0.00233 -0.00066
S3 -0.00093 -0.00055 0.00091
S4 -0.02309 0.00530 0.12395
S5 -0.00086 -0.00018 -0.00217
S6 -0.00048 -0.00031 -0.00376
S7 -0.01328 -0.00447 0.00229
S8 -0.00180 0.00317 -0.00073
S9 0.00216 -0.00053 0.00163
S10 -0.00040 -0.00894 0.00311
S11 0.00968 0.04186 0.01803
S12 -0.04143 -0.02412 0.05266
S13 -0.00173 -0.00050 -0.00437
S14 -0.00210 0.00028 -0.00321
S15 -0.00015 0.00182 0.00592
S16 -0.00333 -0.00038 -0.00282
S17 0.05366 -0.02306 0.06285
S18 0.00179 -0.00352 0.00027
Mn1 0.01138 -0.00961 0.00391
Mn2 0.00596 0.00766 -0.02200
Mn3 -0.00269 -0.01065 0.01119
Mn4 0.00313 0.00033 0.00057

Si3 moved by -0.00064 -0.00318 -0.01464
O1 0.00017 0.00723 0.01748
O2 -0.00403 0.00231 0.00329
Si1 -0.02202 -0.03571 -0.01113
Si2 -0.00001 -0.00114 -0.01042
Si3 0.00966 0.00844 0.24355
Si4 0.00244 0.00116 -0.00409
Si5 0.01442 -0.00703 -0.00219
Si6 -0.00436 -0.00025 -0.00680
S1 -0.00066 -0.00302 0.00324
S2 0.00258 0.00258 0.00145
S3 0.00023 -0.00168 0.00387
S4 0.02199 -0.00389 -0.11474
S5 0.00037 -0.00115 -0.00081
S6 -0.00110 0.00133 0.00341
S7 0.00874 0.00302 -0.00598
S8 -0.00019 -0.00216 0.00749
S9 0.00161 -0.00042 -0.00034
S10 -0.00141 0.00654 -0.00134
S11 -0.00448 -0.03895 -0.01499
S12 0.04124 0.02465 -0.04991
S13 0.00068 -0.00052 0.00211
S14 0.00446 -0.00022 -0.00089
S15 -0.00146 -0.00126 -0.00603
S16 -0.00332 -0.00245 0.00078
S17 -0.05598 0.02453 -0.05717
S18 -0.00365 0.00153 -0.00024
Mn1 -0.01351 0.00958 -0.00333
Mn2 0.00317 -0.00486 0.01906
Mn3 -0.00067 0.01077 -0.00974
Mn4 0.00507 0.00104 -0.00556

Si4 moved by 0.01500 0.00005 0.00002
O1 0.00165 -0.00277 0.00414
O2 0.09489 -0.07638 -0.11486
Si1 0.00229 0.00249 -0.00138
Si2 -0.01125 0.00250 -0.00349
Si3 -0.00526 -0.00230 -0.00138
Si4 -0.36409 0.09896 0.09528
Si5 0.01543 -0.00512 -0.03366
Si6 -0.00217 0.00160 0.02475
S1 0.02082 -0.01358 0.01570
S2 0.00498 -0.00526 -0.00442
S3 0.00434 -0.00005 0.00081
S4 0.00022 0.00054 -0.00101
S5 0.00169 0.00123 -0.00229
S6 0.00488 0.00694 0.00399
S7 -0.00226 -0.00032 -0.00084
S8 -0.00467 0.00107 0.00119
S9 0.01034 0.00287 -0.01115
S10 -0.00027 -0.00058 0.00066
S11 0.00055 0.00362 0.00248
S12 -0.00099 0.00383 -0.00149
S13 0.06631 0.05072 -0.00243
S14 -0.00076 -0.00098 -0.00031
S15 -0.00055 0.00375 0.00662
S16 0.16830 -0.04755 0.04530
S17 0.00105 0.00023 0.00281
S18 0.00049 -0.00304 0.00203
Mn1 -0.00068 -0.00104 -0.00134
Mn2 0.00542 0.00009 -0.00072
Mn3 -0.01982 -0.01605 -0.00030
Mn4 0.00913 -0.00544 -0.02469

Si4 moved by -0.01500 -0.00005 -0.00002
O1 -0.00158 -0.00369 -0.00048
O2 -0.09841 0.07793 0.12076
Si1 0.00221 0.00386 0.00072
Si2 0.00929 -0.00030 0.00351
Si3 0.00046 0.00235 -0.00364
Si4 0.36090 -0.08984 -0.10415
Si5 -0.01337 0.00367 0.03374
Si6 -0.00179 -0.00095 -0.02971
S1 -0.02252 0.00903 -0.01153
S2 -0.00079 0.01013 0.00522
S3 -0.00502 -0.00221 0.00400
S4 -0.00061 -0.00041 -0.00032
S5 -0.00213 -0.00258 -0.00063
S6 -0.00645 -0.00584 -0.00429
S7 -0.00224 -0.00109 -0.00281
S8 0.00268 -0.00008 0.00561
S9 -0.00655 -0.00389 0.01230
S10 -0.00154 -0.00177 0.00112
S11 0.00451 -0.00106 0.00009
S12 0.00044 -0.00370 0.00364
S13 -0.06894 -0.05470 -0.00045
S14 0.00313 0.00106 -0.00377
S15 -0.00107 -0.00317 -0.00668
S16 -0.16414 0.03930 -0.04423
S17 -0.00179 0.00026 0.00298
S18 -0.00238 0.00108 -0.00202
Mn1 -0.00150 0.00107 0.00186
Mn2 0.00372 0.00274 -0.00212
Mn3 0.01638 0.01604 0.00174
Mn4 -0.00090 0.00674 0.01953

Si4 moved by 0.00470 0.01425 -0.00001
O1 0.00148 -0.00623 0.00223
O2 -0.04212 0.08105 0.08036
Si1 0.00092 0.00465 -0.00115
Si2 -0.00631 0.01465 -0.00230
Si3 -0.00404 0.00182 -0.00240
Si4 -0.01591 -0.29874 -0.02976
Si5 -0.00540 -0.00144 0.01808
Si6 -0.00604 0.01138 0.04256
S1 -0.00872 0.09284 -0.06002
S2 0.00588 -0.00756 -0.00381
S3 0.00338 0.00334 -0.00508
S4 -0.00002 0.00037 -0.00050
S5 -0.00607 -0.00528 -0.00537
S6 0.00081 -0.00456 -0.00129
S7 -0.00142 -0.00134 -0.00053
S8 -0.00418 0.00373 -0.00646
S9 0.02360 -0.00278 -0.00151
S10 -0.00009 -0.00224 0.00098
S11 0.00588 -0.00065 -0.00122
S12 0.00068 -0.00076 0.00139
S13 0.07403 0.08393 -0.00781
S14 0.00017 0.00212 -0.00222
S15 -0.00086 -0.00140 -0.00408
S16 -0.00604 0.02501 -0.00570
S17 -0.00064 -0.00241 0.00523
S18 0.00002 0.00039 -0.00279
Mn1 -0.00289 -0.00463 0.00156
Mn2 0.00538 0.00218 -0.00189
Mn3 -0.01656 0.01505 -0.00841
Mn4 0.00507 -0.00250 0.00189

Si4 moved by -0.00470 -0.01425 0.00001
O1 -0.00140 -0.00024 0.00142
O2 0.03772 -0.08361 -0.07851
Si1 0.00355 0.00171 0.00050
Si2 0.00440 -0.01245 0.00234
Si3 -0.00074 -0.00187 -0.00262
Si4 0.03018 0.30627 0.03470
Si5 0.00730 -0.00013 -0.01828
Si6 0.00208 -0.01094 -0.04766
S1 0.00658 -0.09358 0.05922
S2 -0.00168 0.01241 0.00457
S3 -0.00409 -0.00554 0.00990
S4 -0.00038 -0.00022 -0.00082
S5 0.00556 0.00391 0.00236
S6 -0.00242 0.00556 0.00093
S7 -0.00307 -0.00007 -0.00312
S8 0.00224 -0.00272 0.01332
S9 -0.01958 0.00187 0.00278
S10 -0.00172 -0.00011 0.00081
S11 -0.00085 0.00328 0.00385
S12 -0.00121 0.00088 0.00077
S13 -0.08103 -0.09188 0.00366
S14 0.00221 -0.00206 -0.00187
S15 -0.00075 0.00198 0.00400
S16 -0.00171 -0.02719 0.00329
S17 -0.00014 0.00290 0.00054
S18 -0.00192 -0.00234 0.00278
Mn1 0.00071 0.00468 -0.00107
Mn2 0.00375 0.00066 -0.00095
Mn3 0.01335 -0.01510 0.00990
Mn4 0.00309 0.00391 -0.00675

Si4 moved by 0.00064 0.00318 0.01464
O1 0.00237 -0.00411 -0.00630
O2 -0.13606 0.15725 0.25826
Si1 0.00281 0.00206 0.00596
Si2 -0.00481 -0.00184 0.00671
Si3 -0.00346 0.00837 -0.00049
Si4 0.11406 -0.14275 -0.44648
Si5 -0.02643 0.00906 0.07306
Si6 0.00474 0.00962 0.00879
S1 0.01021 -0.05602 0.05902
S2 0.00216 0.00362 -0.00033
S3 -0.00042 -0.00132 -0.00376
S4 -0.00096 -0.00114 -0.00268
S5 0.00568 0.00554 -0.00287
S6 0.00194 0.00444 0.00202
S7 -0.00226 -0.00051 -0.00464
S8 -0.00163 0.00068 0.00018
S9 -0.01641 -0.00588 0.01260
S10 -0.00276 -0.00083 0.00008
S11 0.00984 -0.00518 -0.00364
S12 0.00054 -0.00272 0.00144
S13 0.02310 0.02196 0.02541
S14 0.00404 0.00296 -0.00093
S15 -0.00199 -0.00632 -0.01183
S16 0.02478 -0.00627 0.03737
S17 -0.00032 -0.00208 0.00561
S18 -0.00128 0.00160 -0.00811
Mn1 -0.00132 -0.00150 0.01044
Mn2 0.00502 0.00457 -0.00050
Mn3 -0.00805 0.00042 -0.00804
Mn4 -0.00310 0.00631 -0.00635

Si4 moved by -0.00064 -0.00318 -0.01464
O1 -0.00228 -0.00235 0.00988
O2 0.11898 -0.14518 -0.23840
Si1 0.00165 0.00426 -0.00657
Si2 0.00288 0.00403 -0.00661
Si3 -0.00133 -0.00835 -0.00454
Si4 -0.09235 0.12957 0.42780
Si5 0.02764 -0.01018 -0.07242
Si6 -0.00881 -0.00914 -0.01356
S1 -0.01190 0.05483 -0.05704
S2 0.00201 0.00124 0.00108
S3 -0.00022 -0.00087 0.00854
S4 0.00057 0.00128 0.00136
S5 -0.00623 -0.00691 -0.00009
S6 -0.00351 -0.00340 -0.00238
S7 -0.00222 -0.00091 0.00098
S8 -0.00032 0.00033 0.00656
S9 0.02034 0.00496 -0.01138
S10 0.00094 -0.00151 0.00170
S11 -0.00479 0.00777 0.00627
S12 -0.00106 0.00282 0.00075
S13 -0.02478 -0.02361 -0.02751
S14 -0.00162 -0.00287 -0.00312
S15 0.00040 0.00682 0.01166
S16 -0.03225 0.00370 -0.03965
S17 -0.00046 0.00256 0.00020
S18 -0.00059 -0.00352 0.00799
Mn1 -0.00091 0.00155 -0.00989
Mn2 0.00412 -0.00170 -0.00236
Mn3 0.00468 -0.00024 0.00940
Mn4 0.01141 -0.00498 0.00135

Si5 moved by 0.01500 0.00005 0.00002
O1 0.00126 -0.00069 0.00611
O2 0.05151 0.00605 -0.08586
Si1 -0.00871 0.00024 -0.00276
Si2 0.00047 0.00009 -0.00197
Si3 -0.00798 -0.05249 -0.00471
Si4 0.01717 -0.00991 -0.02605
Si5 -0.35666 -0.02184 0.03939
Si6 -0.00416 -0.00052 -0.00257
S1 -0.00270 -0.00164 0.00218
S2 0.00180 0.00399 0.00089
S3 -0.00105 0.00057 -0.00099
S4 0.00733 0.00838 0.00563
S5 -0.00110 -0.00114 -0.00098
S6 -0.00078 0.00141 -0.00051
S7 0.00318 -0.00725 -0.00321
S8 0.00057 0.00077 0.00283
S9 0.00334 -0.00010 0.00086
S10 0.00037 -0.00407 0.00258
S11 0.17089 -0.01220 -0.00448
S12 0.00707 0.00633 0.00083
S13 -0.00101 0.00247 0.00093
S14 0.00418 -0.00465 0.00038
S15 0.11044 0.04572 0.06681
S16 -0.00651 0.00142 0.00007
S17 -0.00759 0.00808 0.00152
S18 0.02015 0.01562 0.00015
Mn1 -0.01135 0.00329 0.00973
Mn2 0.00765 0.01438 -0.00836
Mn3 -0.00239 -0.00278 0.00373
Mn4 0.00461 0.00048 -0.00219

Si5 moved by -0.01500 -0.00005 -0.00002
O1 -0.00117 -0.00580 -0.00254
O2 -0.05607 -0.00732 0.08611
Si1 0.01325 0.00620 0.00215
Si2 -0.00240 0.00208 0.00208
Si3 0.00308 0.05289 -0.00036
Si4 -0.01164 0.01294 0.02534
Si5 0.36897 0.01165 -0.04342
Si6 0.00028 0.00114 -0.00231
S1 0.00109 -0.00221 0.00110
S2 0.00235 0.00091 -0.00010
S3 0.00034 -0.00279 0.00574
S4 -0.00776 -0.00841 -0.00703
S5 0.00059 -0.00019 -0.00199
S6 -0.00080 -0.00037 0.00015
S7 -0.00770 0.00581 -0.00046
S8 -0.00255 0.00023 0.00393
S9 0.00043 -0.00086 0.00041
S10 -0.00216 0.00172 -0.00082
S11 -0.17828 0.01891 0.00793
S12 -0.00762 -0.00629 0.00139
S13 -0.00002 -0.00355 -0.00324
S14 -0.00193 0.00470 -0.00440
S15 -0.10859 -0.04189 -0.06279
S16 -0.00006 -0.00430 -0.00208
S17 0.00685 -0.00761 0.00427
S18 -0.02182 -0.01664 -0.00036
Mn1 0.00918 -0.00325 -0.00908
Mn2 0.00155 -0.01148 0.00552
Mn3 -0.00099 0.00288 -0.00235
Mn4 0.00360 0.00089 -0.00281

Si5 moved by 0.00470 0.01425 -0.00001
O1 0.00028 -0.00435 0.00689
O2 0.02022 0.02982 -0.04140
Si1 -0.00070 0.01688 -0.00548
Si2 -0.00142 0.00056 -0.00408
Si3 -0.02075 0.00064 -0.00008
Si4 0.00323 -0.00133 0.00101
Si5 -0.12991 -0.26149 -0.01722
Si6 -0.00373 -0.00134 -0.00134
S1 -0.00078 -0.00172 0.00102
S2 0.00235 0.00363 0.00195
S3 0.00000 0.00135 -0.00142
S4 0.00219 -0.00162 -0.00082
S5 -0.00052 -0.00119 -0.00121
S6 -0.00030 0.00132 0.00040
S7 0.00003 -0.00943 -0.00173
S8 -0.00010 0.00164 0.00184
S9 0.00230 -0.00023 0.00051
S10 0.00884 -0.00877 0.00296
S11 0.02967 0.02514 0.00149
S12 0.00338 -0.00481 0.00189
S13 0.00011 0.00122 -0.00059
S14 -0.01392 -0.00390 -0.01814
S15 0.08629 0.05575 0.05773
S16 -0.00392 0.00025 -0.00119
S17 -0.00169 -0.00003 0.00202
S18 0.01662 0.12942 0.00033
Mn1 -0.00729 0.00630 0.01376
Mn2 0.01109 0.02151 -0.00040
Mn3 -0.00619 0.00357 0.00317
Mn4 0.00463 0.00119 -0.00188

Si5 moved by -0.00470 -0.01425 0.00001
O1 -0.00018 -0.00210 -0.00332
O2 -0.02437 -0.03214 0.04473
Si1 0.00513 -0.01066 0.00490
Si2 -0.00048 0.00158 0.00421
Si3 0.01576 -0.00077 -0.00491
Si4 0.00251 0.00442 -0.00150
Si5 0.12752 0.26939 0.00897
Si6 -0.00016 0.00199 -0.00356
S1 -0.00086 -0.00212 0.00227
S2 0.00180 0.00127 -0.00120
S3 -0.00070 -0.00359 0.00617
S4 -0.00256 0.00181 -0.00051
S5 0.00001 -0.00013 -0.00176
S6 -0.00129 -0.00029 -0.00076
S7 -0.00452 0.00805 -0.00195
S8 -0.00186 -0.00065 0.00494
S9 0.00148 -0.00073 0.00077
S10 -0.01080 0.00650 -0.00120
S11 -0.02328 -0.02290 0.00105
S12 -0.00381 0.00486 0.00028
S13 -0.00116 -0.00231 -0.00169
S14 0.01669 0.00405 0.01451
S15 -0.08406 -0.05388 -0.05411
S16 -0.00265 -0.00318 -0.00087
S17 0.00095 0.00051 0.00376
S18 -0.01874 -0.14093 0.00127
Mn1 0.00510 -0.00627 -0.01319
Mn2 -0.00183 -0.01853 -0.00238
Mn3 0.00280 -0.00345 -0.00184
Mn4 0.00357 0.00020 -0.00309

Si5 moved by 0.00064 0.00318 0.01464
O1 0.00380 -0.00500 -0.00543
O2 -0.07827 -0.01419 0.29550
Si1 -0.00238 0.00779 0.00457
Si2 -0.00344 -0.00087 0.00521
Si3 -0.00329 0.00490 -0.00057
Si4 -0.03022 0.03078 0.06788
Si5 0.01450 -0.09011 -0.48666
Si6 -0.00231 -0.00200 0.00959
S1 0.00203 -0.00184 -0.00370
S2 0.00249 0.00106 -0.00176
S3 -0.00101 0.00061 -0.00315
S4 0.00132 -0.00077 -0.00121
S5 0.00126 0.00013 -0.00159
S6 -0.00081 0.00046 -0.00071
S7 0.00035 -0.00546 -0.00510
S8 0.00037 0.00261 -0.00261
S9 -0.00068 0.00008 -0.00046
S10 0.00054 -0.00192 -0.00077
S11 -0.00536 0.01156 0.01479
S12 0.00108 -0.00267 0.00522
S13 -0.00042 -0.00758 -0.01316
S14 0.00254 -0.01473 0.00883
S15 0.08826 0.04780 0.08574
S16 0.00620 -0.01085 -0.00666
S17 -0.00351 -0.00378 0.00739
S18 0.00352 0.02204 0.01740
Mn1 -0.00389 0.00357 0.01998
Mn2 0.00371 0.01715 -0.00601
Mn3 -0.00076 0.00834 -0.00599
Mn4 0.00438 0.00287 0.00344

Si5 moved by -0.00064 -0.00318 -0.01464
O1 -0.00374 -0.00145 0.00909
O2 0.08577 0.01511 -0.32410
Si1 0.00687 -0.00143 -0.00523
Si2 0.00157 0.00303 -0.00515
Si3 -0.00154 -0.00497 -0.00451
Si4 0.03660 -0.02784 -0.06960
Si5 -0.03061 0.08223 0.51461
Si6 -0.00157 0.00262 -0.01459
S1 -0.00368 -0.00202 0.00698
S2 0.00165 0.00387 0.00256
S3 0.00029 -0.00284 0.00792
S4 -0.00172 0.00092 -0.00009
S5 -0.00177 -0.00146 -0.00137
S6 -0.00078 0.00057 0.00035
S7 -0.00486 0.00403 0.00146
S8 -0.00234 -0.00162 0.00938
S9 0.00448 -0.00104 0.00171
S10 -0.00233 -0.00044 0.00257
S11 0.01176 -0.00932 -0.01248
S12 -0.00159 0.00278 -0.00305
S13 -0.00065 0.00659 0.01102
S14 -0.00005 0.01481 -0.01291
S15 -0.08449 -0.04393 -0.08268
S16 -0.01287 0.00802 0.00468
S17 0.00271 0.00430 -0.00162
S18 -0.00551 -0.02306 -0.01775
Mn1 0.00174 -0.00344 -0.01937
Mn2 0.00547 -0.01422 0.00319
Mn3 -0.00259 -0.00830 0.00743
Mn4 0.00381 -0.00150 -0.00845

Si6 moved by 0.01500 0.00005 0.00002
O1 0.00343 -0.00253 -0.00056
O2 -0.00214 0.00070 0.00199
Si1 0.00014 0.00077 0.00082
Si2 -0.01174 -0.01225 -0.00023
Si3 -0.00322 0.00069 -0.00014
Si4 0.00267 -0.00271 0.00750
Si5 -0.00131 -0.00193 -0.00003
Si6 -0.32224 -0.02202 0.01929
S1 -0.00263 -0.00207 0.00004
S2 0.03470 0.03116 0.00025
S3 0.13857 0.04474 -0.07724
S4 -0.00013 0.00184 -0.00353
S5 0.00081 -0.00643 -0.00065
S6 -0.00276 0.00207 -0.00139
S7 -0.00036 -0.00151 -0.00182
S8 0.12637 -0.04184 0.06246
S9 0.00572 0.00285 0.00246
S10 -0.00019 -0.00032 0.00069
S11 0.00337 0.00123 0.00081
S12 0.00034 0.00015 0.00064
S13 0.01959 0.00308 -0.01322
S14 0.00048 -0.00085 -0.00234
S15 0.00199 0.00094 0.00156
S16 -0.00129 -0.00071 -0.00262
S17 -0.00077 0.00012 0.00239
S18 -0.00077 -0.00009 0.00081
Mn1 -0.02670 -0.00061 0.00233
Mn2 0.00500 0.00199 -0.00151
Mn3 -0.00249 0.00101 0.00294
Mn4 0.03558 0.00253 -0.00170

Si6 moved by -0.01500 -0.00005 -0.00002
O1 -0.00330 -0.00392 0.00417
O2 -0.00108 -0.00201 -0.00088
Si1 0.00433 0.00559 -0.00147
Si2 0.00958 0.01433 0.00026
Si3 -0.00159 -0.00065 -0.00490
Si4 0.00296 0.00554 -0.00827
Si5 0.00313 0.00038 0.00001
Si6 0.31808 0.01419 -0.01293
S1 0.00096 -0.00175 0.00327
S2 -0.03014 -0.02537 0.00046
S3 -0.13251 -0.04320 0.07637
S4 -0.00023 -0.00172 0.00224
S5 -0.00127 0.00508 -0.00228
S6 0.00121 -0.00095 0.00102
S7 -0.00413 0.00008 -0.00183
S8 -0.13521 0.04670 -0.06049
S9 -0.00193 -0.00389 -0.00120
S10 -0.00161 -0.00204 0.00109
S11 0.00176 0.00134 0.00177
S12 -0.00086 -0.00004 0.00153
S13 -0.02033 -0.00424 0.01018
S14 0.00188 0.00095 -0.00170
S15 -0.00360 -0.00039 -0.00164
S16 -0.00532 -0.00217 0.00058
S17 0.00002 0.00035 0.00343
S18 -0.00111 -0.00184 -0.00083
Mn1 0.02450 0.00068 -0.00182
Mn2 0.00415 0.00088 -0.00134
Mn3 -0.00094 -0.00090 -0.00151
Mn4 -0.02736 -0.00101 -0.00330

Si6 moved by 0.00470 0.01425 -0.00001
O1 0.01346 -0.01021 -0.01244
O2 -0.00101 0.00114 0.00373
Si1 -0.00028 0.00383 0.01005
Si2 -0.05002 0.01922 -0.00433
Si3 -0.00236 0.00205 -0.00163
Si4 0.00398 0.01079 0.00889
Si5 -0.00055 -0.00253 -0.00191
Si6 -0.12034 -0.27369 0.05472
S1 -0.00364 -0.00333 0.00187
S2 0.04862 0.15736 0.00232
S3 0.08794 0.05144 -0.05866
S4 -0.00029 -0.00023 -0.00264
S5 0.00316 -0.01241 0.00037
S6 0.00702 0.00723 0.00315
S7 -0.00092 -0.00334 -0.00287
S8 -0.00428 0.02611 -0.00924
S9 0.00756 0.00095 0.00340
S10 0.00008 0.00011 -0.00042
S11 0.00307 0.00056 0.00149
S12 -0.00020 -0.00050 0.00133
S13 0.00507 0.01949 0.00644
S14 0.00006 -0.00202 0.00107
S15 0.00014 0.00048 0.00233
S16 -0.00450 -0.00242 -0.00175
S17 -0.00060 0.00036 0.00246
S18 -0.00135 0.00104 -0.00145
Mn1 -0.00907 0.01217 -0.01236
Mn2 0.00459 0.00272 -0.00110
Mn3 0.00189 -0.00517 -0.00158
Mn4 0.01277 -0.00117 0.00876

Si6 moved by -0.00470 -0.01425 0.00001
O1 -0.01350 0.00384 0.01619
O2 -0.00222 -0.00245 -0.00266
Si1 0.00475 0.00250 -0.01081
Si2 0.04845 -0.01730 0.00446
Si3 -0.00244 -0.00202 -0.00340
Si4 0.00179 -0.00809 -0.00949
Si5 0.00240 0.00101 0.00193
Si6 0.11303 0.28778 -0.05757
S1 0.00197 -0.00043 0.00143
S2 -0.04566 -0.16531 -0.00125
S3 -0.08502 -0.05324 0.06077
S4 -0.00010 0.00038 0.00133
S5 -0.00371 0.01109 -0.00333
S6 -0.00868 -0.00623 -0.00358
S7 -0.00357 0.00194 -0.00075
S8 0.00314 -0.02581 0.01656
S9 -0.00377 -0.00196 -0.00213
S10 -0.00188 -0.00246 0.00222
S11 0.00205 0.00202 0.00109
S12 -0.00033 0.00061 0.00085
S13 -0.00604 -0.02070 -0.00898
S14 0.00231 0.00213 -0.00511
S15 -0.00176 0.00007 -0.00246
S16 -0.00208 -0.00042 -0.00027
S17 -0.00017 0.00012 0.00335
S18 -0.00054 -0.00298 0.00143
Mn1 0.00680 -0.01216 0.01277
Mn2 0.00456 0.00013 -0.00176
Mn3 -0.00530 0.00533 0.00296
Mn4 -0.00447 0.00259 -0.01377

Si6 moved by 0.00064 0.00318 0.01464
O1 0.00069 -0.00460 0.00107
O2 -0.00216 -0.01169 -0.01280
Si1 0.00326 0.00351 0.00107
Si2 -0.01114 0.00362 0.00032
Si3 -0.00112 0.00113 0.00178
Si4 0.02966 0.04141 0.00343
Si5 0.00051 0.00007 0.01143
Si6 -0.00314 -0.01222 -0.25874
S1 -0.00546 -0.00489 0.00767
S2 0.01060 0.03632 0.01192
S3 -0.05529 -0.02343 0.06612
S4 -0.00145 -0.00052 -0.00374
S5 0.00167 -0.00262 -0.00053
S6 -0.00143 0.00263 0.00533
S7 -0.00224 0.00046 -0.00334
S8 0.05175 -0.02261 0.06064
S9 0.00438 -0.00239 0.00096
S10 -0.00182 -0.00139 0.00053
S11 0.00247 0.00062 0.00022
S12 -0.00068 0.00072 -0.00060
S13 -0.02206 0.01380 0.11763
S14 0.00261 0.00168 0.00036
S15 -0.00099 -0.00075 -0.00401
S16 -0.01461 -0.00441 0.00052
S17 -0.00070 0.00240 -0.00080
S18 -0.00189 -0.00018 -0.00265
Mn1 -0.00135 -0.01075 0.01218
Mn2 0.00388 0.00124 0.00153
Mn3 0.01015 -0.01110 0.00702
Mn4 0.00590 0.00393 -0.02454

Si6 moved by -0.00064 -0.00318 -0.01464
O1 -0.00058 -0.00188 0.00249
O2 -0.00106 0.01037 0.01382
Si1 0.00121 0.00281 -0.00166
Si2 0.00909 -0.00140 -0.00027
Si3 -0.00367 -0.00108 -0.00678
Si4 -0.02378 -0.03834 -0.00394
Si5 0.00134 -0.00159 -0.01139
Si6 -0.00044 0.00771 0.24289
S1 0.00377 0.00103 -0.00433
S2 -0.00629 -0.03063 -0.01072
S3 0.05595 0.02209 -0.06126
S4 0.00105 0.00066 0.00239
S5 -0.00215 0.00125 -0.00239
S6 -0.00015 -0.00157 -0.00565
S7 -0.00225 -0.00186 -0.00033
S8 -0.05506 0.02454 -0.05381
S9 -0.00058 0.00135 0.00029
S10 0.00000 -0.00093 0.00124
S11 0.00265 0.00194 0.00235
S12 0.00015 -0.00060 0.00277
S13 0.02058 -0.01241 -0.10973
S14 -0.00024 -0.00163 -0.00443
S15 -0.00063 0.00128 0.00387
S16 0.00792 0.00153 -0.00257
S17 -0.00007 -0.00190 0.00658
S18 0.00001 -0.00176 0.00264
Mn1 -0.00086 0.01086 -0.01161
Mn2 0.00526 0.00161 -0.00437
Mn3 -0.01344 0.01113 -0.00557
Mn4 0.00230 -0.00260 0.01947

S1 moved by 0.01500 0.00005 0.00002
O1 -0.00029 -0.00277 -0.00234
O2 0.00073 0.00348 -0.01741
Si1 0.00146 0.00359 0.00149
Si2 0.00168 -0.00889 0.00710
Si3 -0.00237 0.00033 -0.00276
Si4 0.02445 -0.01323 0.01282
Si5 -0.00096 -0.00008 0.00289
Si6 -0.00373 -0.00204 -0.00658
S1 -0.18633 0.03934 0.05799
S2 0.00172 0.00599 -0.00022
S3 -0.00132 -0.00003 0.00391
S4 -0.00004 0.00002 -0.00091
S5 0.03511 0.01395 0.00637
S6 -0.00053 0.00254 0.00013
S7 -0.00192 -0.00130 -0.00140
S8 0.00091 0.00038 0.00383
S9 0.12367 -0.03937 -0.06050
S10 -0.00093 -0.00103 0.00057
S11 0.00301 0.00092 0.00119
S12 -0.00005 -0.00024 0.00147
S13 -0.00133 0.00755 -0.00425
S14 0.00143 0.00016 -0.00216
S15 -0.00079 -0.00011 -0.00066
S16 -0.00116 -0.00824 0.00077
S17 -0.00065 0.00053 0.00328
S18 -0.00093 -0.00053 -0.00052
Mn1 -0.00190 -0.00042 -0.00075
Mn2 0.00463 0.00161 -0.00152
Mn3 0.00067 0.00015 0.00037
Mn4 0.00578 -0.00220 -0.00220

S1 moved by -0.01500 -0.00005 -0.00002
O1 0.00035 -0.00370 0.00599
O2 -0.00385 -0.00486 0.01856
Si1 0.00304 0.00275 -0.00214
Si2 -0.00349 0.01111 -0.00704
Si3 -0.00241 -0.00028 -0.00226
Si4 -0.01891 0.01671 -0.01426
Si5 0.00284 -0.00142 -0.00282
Si6 -0.00016 0.00271 0.00169
S1 0.17437 -0.04143 -0.04939
S2 0.00242 -0.00108 0.00101
S3 0.00068 -0.00214 0.00091
S4 -0.00036 0.00012 -0.00041
S5 -0.03482 -0.01531 -0.00942
S6 -0.00108 -0.00145 -0.00048
S7 -0.00258 -0.00011 -0.00226
S8 -0.00290 0.00058 0.00295
S9 -0.11046 0.03631 0.05700
S10 -0.00089 -0.00132 0.00121
S11 0.00212 0.00165 0.00139
S12 -0.00049 0.00035 0.00071
S13 0.00029 -0.00872 0.00202
S14 0.00095 -0.00007 -0.00193
S15 -0.00084 0.00065 0.00052
S16 -0.00537 0.00530 -0.00276
S17 -0.00011 -0.00006 0.00252
S18 -0.00097 -0.00141 0.00050
Mn1 -0.00029 0.00047 0.00131
Mn2 0.00451 0.00125 -0.00132
Mn3 -0.00402 -0.00007 0.00101
Mn4 0.00246 0.00347 -0.00282

S1 moved by 0.00470 0.01425 -0.00001
O1 0.00032 -0.00130 -0.00092
O2 -0.00142 -0.00208 -0.00068
Si1 0.00233 0.00247 0.00176
Si2 0.00171 -0.00998 0.00231
Si3 -0.00258 0.00047 -0.00159
Si4 -0.00114 0.09223 -0.06853
Si5 0.00061 -0.00044 0.00096
Si6 -0.00264 -0.00182 -0.00631
S1 -0.01871 -0.12936 0.08682
S2 0.00270 0.00772 -0.00058
S3 -0.00181 0.00313 0.00618
S4 -0.00026 -0.00026 -0.00162
S5 0.01684 0.00394 -0.00180
S6 -0.00012 0.00427 0.00072
S7 -0.00241 -0.00062 -0.00338
S8 -0.00194 0.00090 0.00458
S9 0.00601 0.01704 -0.00758
S10 -0.00120 -0.00066 0.00054
S11 0.00277 0.00101 0.00123
S12 -0.00009 0.00038 0.00027
S13 0.00236 0.00850 -0.00589
S14 0.00139 -0.00020 -0.00201
S15 -0.00085 0.00009 -0.00019
S16 -0.00625 0.00246 -0.00480
S17 -0.00040 0.00077 0.00254
S18 -0.00096 -0.00071 -0.00014
Mn1 -0.00107 0.00193 0.00050
Mn2 0.00462 0.00176 -0.00081
Mn3 -0.00094 -0.00217 0.00107
Mn4 0.00313 0.00053 -0.00267

S1 moved by -0.00470 -0.01425 0.00001
O1 -0.00025 -0.00514 0.00458
O2 -0.00181 0.00061 0.00194
Si1 0.00215 0.00387 -0.00241
Si2 -0.00359 0.01215 -0.00229
Si3 -0.00222 -0.00044 -0.00344
Si4 0.00715 -0.09187 0.07197
Si5 0.00126 -0.00108 -0.00095
Si6 -0.00123 0.00247 0.00142
S1 0.01703 0.12803 -0.08816
S2 0.00150 -0.00268 0.00132
S3 0.00115 -0.00545 -0.00150
S4 -0.00014 0.00039 0.00030
S5 -0.01732 -0.00554 -0.00134
S6 -0.00147 -0.00327 -0.00108
S7 -0.00209 -0.00080 -0.00028
S8 -0.00005 0.00009 0.00221
S9 -0.00243 -0.01739 0.00926
S10 -0.00062 -0.00169 0.00124
S11 0.00235 0.00157 0.00135
S12 -0.00044 -0.00027 0.00190
S13 -0.00358 -0.00979 0.00375
S14 0.00099 0.00028 -0.00208
S15 -0.00078 0.00046 0.00006
S16 -0.00029 -0.00532 0.00283
S17 -0.00035 -0.00028 0.00325
S18 -0.00093 -0.00124 0.00013
Mn1 -0.00114 -0.00190 -0.00002
Mn2 0.00452 0.00109 -0.00203
Mn3 -0.00243 0.00226 0.00034
Mn4 0.00507 0.00085 -0.00230

S1 moved by 0.00064 0.00318 0.01464
O1 -0.00076 -0.00329 0.00296
O2 -0.01404 -0.00704 0.02345
Si1 0.00244 0.00352 -0.00105
Si2 -0.00023 0.00302 -0.00130
Si3 -0.00243 -0.00097 -0.00364
Si4 0.01461 -0.04444 0.05584
Si5 0.00142 -0.00152 -0.00498
Si6 -0.00362 0.00065 0.00268
S1 0.05209 0.04228 -0.12258
S2 0.00205 0.00168 -0.00078
S3 -0.00111 0.00533 0.00408
S4 -0.00014 0.00033 0.00033
S5 0.00000 -0.01193 -0.01440
S6 -0.00167 -0.00144 -0.00110
S7 -0.00231 -0.00147 0.00055
S8 -0.00183 0.00088 0.00244
S9 -0.04999 0.02495 0.05251
S10 -0.00059 -0.00137 0.00106
S11 0.00189 0.00204 0.00173
S12 -0.00022 -0.00047 0.00169
S13 -0.00017 -0.00166 -0.00348
S14 0.00085 -0.00036 -0.00221
S15 -0.00065 0.00079 0.00100
S16 -0.00106 -0.01310 0.00214
S17 -0.00023 0.00000 0.00300
S18 -0.00086 -0.00122 0.00098
Mn1 -0.00151 0.00027 -0.00180
Mn2 0.00452 0.00104 -0.00196
Mn3 -0.00050 0.00280 0.00119
Mn4 0.00406 0.00069 0.00164

S1 moved by -0.00064 -0.00318 -0.01464
O1 0.00086 -0.00317 0.00065
O2 0.01054 0.00549 -0.02198
Si1 0.00201 0.00284 0.00042
Si2 -0.00166 -0.00081 0.00138
Si3 -0.00238 0.00101 -0.00138
Si4 -0.00913 0.04488 -0.05548
Si5 0.00039 0.00002 0.00511
Si6 -0.00023 -0.00003 -0.00762
S1 -0.05450 -0.04314 0.12478
S2 0.00208 0.00321 0.00159
S3 0.00043 -0.00774 0.00066
S4 -0.00025 -0.00020 -0.00166
S5 -0.00074 0.01069 0.01137
S6 0.00008 0.00249 0.00074
S7 -0.00219 0.00009 -0.00428
S8 -0.00013 0.00012 0.00434
S9 0.05529 -0.02614 -0.05151
S10 -0.00123 -0.00098 0.00072
S11 0.00324 0.00053 0.00085
S12 -0.00030 0.00057 0.00049
S13 -0.00087 0.00056 0.00123
S14 0.00153 0.00045 -0.00187
S15 -0.00098 -0.00025 -0.00116
S16 -0.00555 0.01018 -0.00417
S17 -0.00052 0.00048 0.00281
S18 -0.00103 -0.00072 -0.00101
Mn1 -0.00068 -0.00028 0.00231
Mn2 0.00463 0.00181 -0.00089
Mn3 -0.00287 -0.00271 0.00018
Mn4 0.00414 0.00072 -0.00664

S2 moved by 0.01500 0.00005 0.00002
O1 0.01479 -0.01504 -0.01317
O2 -0.00176 -0.00212 -0.00052
Si1 0.00071 0.00448 0.00875
Si2 0.15935 -0.03390 0.00852
Si3 -0.00159 0.00016 -0.00310
Si4 0.00584 0.00451 -0.00110
Si5 0.00065 -0.00037 0.00040
Si6 0.03012 0.03954 -0.00366
S1 -0.00118 -0.00116 0.00149
S2 -0.22491 0.02405 -0.00726
S3 -0.00125 0.00858 -0.00045
S4 -0.00015 -0.00070 -0.00030
S5 0.00205 -0.00441 -0.00042
S6 0.01542 0.00348 0.00669
S7 -0.00088 -0.00079 -0.00234
S8 0.00356 -0.01814 0.00872
S9 0.00220 -0.00162 0.00040
S10 -0.00174 -0.00075 0.00048
S11 0.00264 0.00090 0.00134
S12 -0.00046 -0.00043 0.00208
S13 -0.00636 -0.00325 -0.00175
S14 0.00193 -0.00004 -0.00318
S15 -0.00108 -0.00002 -0.00002
S16 -0.00471 -0.00070 -0.00063
S17 -0.00067 0.00018 0.00325
S18 -0.00096 -0.00099 0.00027
Mn1 0.00312 0.00116 -0.00087
Mn2 0.00443 0.00160 -0.00143
Mn3 0.00082 -0.00145 -0.00183
Mn4 0.00007 -0.00277 -0.00037

S2 moved by -0.01500 -0.00005 -0.00002
O1 -0.01432 0.00827 0.01646
O2 -0.00149 0.00066 0.00148
Si1 0.00376 0.00186 -0.00930
Si2 -0.15091 0.03174 -0.00763
Si3 -0.00320 -0.00009 -0.00192
Si4 0.00015 -0.00150 0.00030
Si5 0.00119 -0.00113 -0.00030
Si6 -0.03465 -0.03940 -0.00122
S1 -0.00048 -0.00268 0.00183
S2 0.21862 -0.01373 0.00742
S3 0.00048 -0.01080 0.00520
S4 -0.00025 0.00083 -0.00104
S5 -0.00260 0.00292 -0.00256
S6 -0.01667 -0.00235 -0.00684
S7 -0.00360 -0.00065 -0.00134
S8 -0.00547 0.01923 -0.00202
S9 0.00163 0.00061 0.00094
S10 -0.00009 -0.00158 0.00130
S11 0.00249 0.00166 0.00124
S12 -0.00007 0.00053 0.00010
S13 0.00520 0.00199 -0.00060
S14 0.00046 0.00012 -0.00090
S15 -0.00055 0.00055 -0.00013
S16 -0.00196 -0.00215 -0.00138
S17 -0.00009 0.00030 0.00255
S18 -0.00093 -0.00095 -0.00027
Mn1 -0.00533 -0.00110 0.00139
Mn2 0.00471 0.00126 -0.00141
Mn3 -0.00413 0.00150 0.00322
Mn4 0.00814 0.00411 -0.00458

S2 moved by 0.00470 0.01425 -0.00001
O1 -0.01375 -0.00198 0.01301
O2 -0.00132 0.00235 0.00309
Si1 0.00343 0.00179 -0.00728
Si2 0.03014 0.01866 0.00490
Si3 -0.00192 -0.00035 -0.00274
Si4 -0.00351 -0.00522 0.00252
Si5 0.00231 0.00007 -0.00145
Si6 0.03510 0.17145 -0.00476
S1 0.00238 0.00235 -0.00014
S2 -0.04889 -0.24100 -0.00331
S3 0.00594 0.01400 -0.00168
S4 -0.00007 0.00071 -0.00026
S5 -0.01078 0.01882 -0.00636
S6 0.00485 -0.00267 0.00181
S7 -0.00282 0.00123 -0.00032
S8 -0.00541 0.00586 0.00292
S9 -0.00426 -0.00055 -0.00451
S10 -0.00104 -0.00177 0.00178
S11 0.00215 0.00160 0.00130
S12 -0.00040 0.00005 0.00139
S13 0.00538 0.01618 0.00722
S14 0.00126 0.00141 -0.00311
S15 -0.00104 0.00036 -0.00029
S16 -0.00188 0.00000 -0.00146
S17 -0.00064 0.00020 0.00298
S18 -0.00087 -0.00195 0.00021
Mn1 0.00096 -0.00279 0.00222
Mn2 0.00441 0.00086 -0.00179
Mn3 -0.00221 0.00141 -0.00074
Mn4 0.00250 -0.00108 -0.00514

S2 moved by -0.00470 -0.01425 0.00001
O1 0.01365 -0.00427 -0.00918
O2 -0.00191 -0.00370 -0.00202
Si1 0.00108 0.00454 0.00648
Si2 -0.03271 -0.01653 -0.00486
Si3 -0.00288 0.00038 -0.00229
Si4 0.00926 0.00804 -0.00328
Si5 -0.00044 -0.00157 0.00148
Si6 -0.03790 -0.15823 -0.00050
S1 -0.00409 -0.00631 0.00352
S2 0.05272 0.23279 0.00410
S3 -0.00641 -0.01586 0.00635
S4 -0.00033 -0.00056 -0.00105
S5 0.01034 -0.02022 0.00346
S6 -0.00651 0.00360 -0.00220
S7 -0.00172 -0.00263 -0.00333
S8 0.00331 -0.00469 0.00381
S9 0.00807 -0.00063 0.00586
S10 -0.00078 -0.00058 0.00002
S11 0.00297 0.00097 0.00128
S12 -0.00014 0.00006 0.00078
S13 -0.00636 -0.01687 -0.00919
S14 0.00111 -0.00131 -0.00098
S15 -0.00059 0.00018 0.00013
S16 -0.00473 -0.00285 -0.00055
S17 -0.00012 0.00028 0.00282
S18 -0.00102 0.00000 -0.00021
Mn1 -0.00314 0.00278 -0.00166
Mn2 0.00473 0.00199 -0.00106
Mn3 -0.00117 -0.00129 0.00216
Mn4 0.00569 0.00249 0.00010

S2 moved by 0.00064 0.00318 0.01464
O1 -0.01657 0.00599 0.01088
O2 -0.00166 0.00200 0.00525
Si1 0.00334 0.00138 -0.00599
Si2 0.01097 0.00373 0.01503
Si3 -0.00261 0.00031 -0.00367
Si4 -0.00329 -0.00285 0.00039
Si5 0.00172 0.00085 -0.00281
Si6 0.00502 0.03765 0.00777
S1 -0.00067 -0.00173 0.00025
S2 -0.00961 -0.05242 -0.03466
S3 -0.00314 -0.00616 0.00057
S4 0.00010 0.00048 0.00035
S5 0.00131 -0.00208 -0.00370
S6 0.00724 0.00088 -0.00048
S7 -0.00292 0.00061 -0.00016
S8 0.00116 -0.00254 0.00182
S9 0.00143 -0.00092 -0.00005
S10 -0.00206 -0.00121 0.00163
S11 0.00251 0.00122 0.00155
S12 -0.00007 -0.00015 0.00157
S13 0.00631 0.01666 0.00509
S14 0.00112 0.00049 -0.00147
S15 -0.00080 0.00032 0.00050
S16 -0.00233 -0.00079 -0.00106
S17 -0.00031 -0.00025 0.00374
S18 -0.00044 -0.00232 0.00250
Mn1 -0.00130 -0.00017 0.00000
Mn2 0.00462 0.00118 -0.00240
Mn3 -0.00307 0.00047 -0.00203
Mn4 0.00403 -0.00064 -0.00041

S2 moved by -0.00064 -0.00318 -0.01464
O1 0.01684 -0.01253 -0.00728
O2 -0.00157 -0.00337 -0.00422
Si1 0.00113 0.00498 0.00533
Si2 -0.01407 -0.00141 -0.01520
Si3 -0.00220 -0.00027 -0.00135
Si4 0.00911 0.00579 -0.00115
Si5 0.00012 -0.00240 0.00286
Si6 -0.00927 -0.03760 -0.01319
S1 -0.00095 -0.00207 0.00305
S2 0.01512 0.05747 0.03633
S3 0.00244 0.00384 0.00426
S4 -0.00049 -0.00034 -0.00168
S5 -0.00190 0.00077 0.00073
S6 -0.00879 0.00016 0.00007
S7 -0.00158 -0.00204 -0.00351
S8 -0.00312 0.00360 0.00490
S9 0.00235 -0.00006 0.00136
S10 0.00030 -0.00114 0.00015
S11 0.00261 0.00136 0.00102
S12 -0.00046 0.00026 0.00061
S13 -0.00731 -0.01741 -0.00719
S14 0.00127 -0.00040 -0.00269
S15 -0.00083 0.00022 -0.00064
S16 -0.00432 -0.00206 -0.00096
S17 -0.00044 0.00073 0.00207
S18 -0.00147 0.00042 -0.00260
Mn1 -0.00093 0.00020 0.00053
Mn2 0.00453 0.00167 -0.00046
Mn3 -0.00030 -0.00039 0.00343
Mn4 0.00419 0.00202 -0.00458

S3 moved by 0.01500 0.00005 0.00002
O1 -0.00048 -0.00368 0.00050
O2 -0.00235 -0.00133 0.00115
Si1 0.00135 0.00451 0.00040
Si2 0.00662 0.00003 0.00374
Si3 -0.00174 0.00015 -0.00316
Si4 0.00762 0.00384 -0.00121
Si5 0.00020 -0.00017 -0.00074
Si6 0.13017 0.04487 -0.07263
S1 -0.00184 -0.00315 0.00117
S2 0.00124 0.00928 -0.00392
S3 -0.22802 -0.04766 0.03999
S4 0.00000 -0.00044 -0.00001
S5 -0.00042 0.00493 -0.00194
S6 -0.00014 -0.00420 0.00380
S7 -0.00227 -0.00152 -0.00128
S8 0.04192 0.00359 -0.00534
S9 0.00560 0.00228 0.00239
S10 -0.00115 -0.00187 0.00021
S11 0.00246 0.00104 0.00154
S12 -0.00015 -0.00023 0.00167
S13 -0.00095 -0.00045 -0.00770
S14 0.00274 0.00055 -0.00062
S15 -0.00152 -0.00042 0.00310
S16 -0.00466 -0.00136 0.00028
S17 -0.00074 0.00018 0.00327
S18 -0.00114 -0.00040 0.00042
Mn1 0.01669 -0.00916 0.00680
Mn2 0.00449 0.00158 -0.00180
Mn3 0.00047 -0.00048 -0.00047
Mn4 0.02599 -0.00033 0.03040

S3 moved by -0.01500 -0.00005 -0.00002
O1 0.00056 -0.00279 0.00309
O2 -0.00089 -0.00006 -0.00011
Si1 0.00309 0.00184 -0.00103
Si2 -0.00846 0.00210 -0.00357
Si3 -0.00306 -0.00010 -0.00186
Si4 -0.00173 -0.00094 0.00045
Si5 0.00159 -0.00137 0.00079
Si6 -0.14089 -0.04802 0.07338
S1 0.00013 -0.00073 0.00209
S2 0.00295 -0.00437 0.00472
S3 0.23402 0.04865 -0.04234
S4 -0.00038 0.00057 -0.00131
S5 -0.00006 -0.00617 -0.00100
S6 -0.00147 0.00519 -0.00411
S7 -0.00221 0.00007 -0.00236
S8 -0.04472 -0.00261 0.01226
S9 -0.00179 -0.00322 -0.00110
S10 -0.00066 -0.00049 0.00157
S11 0.00268 0.00153 0.00104
S12 -0.00037 0.00033 0.00051
S13 -0.00003 -0.00058 0.00548
S14 -0.00035 -0.00049 -0.00347
S15 -0.00005 0.00096 -0.00315
S16 -0.00201 -0.00148 -0.00229
S17 -0.00003 0.00029 0.00255
S18 -0.00074 -0.00152 -0.00043
Mn1 -0.01966 0.00992 -0.00688
Mn2 0.00465 0.00128 -0.00105
Mn3 -0.00382 0.00055 0.00184
Mn4 -0.01630 0.00165 -0.03371

S3 moved by 0.00470 0.01425 -0.00001
O1 -0.00225 -0.00083 0.00446
O2 -0.00222 -0.00246 -0.00075
Si1 0.00478 0.00215 -0.00252
Si2 0.00637 -0.00737 0.00253
Si3 -0.00231 -0.00051 -0.00204
Si4 0.00540 0.00636 -0.00180
Si5 0.00229 0.00138 0.00098
Si6 0.08035 0.05320 -0.05638
S1 -0.00018 0.00171 0.00703
S2 0.01084 0.01631 -0.00870
S3 -0.11621 -0.08746 0.05973
S4 -0.00074 0.00025 -0.00073
S5 -0.00042 0.00534 -0.00189
S6 -0.00361 0.00532 -0.00484
S7 -0.00411 0.00213 -0.00300
S8 0.00898 -0.00392 0.00183
S9 0.00555 0.00359 0.00407
S10 -0.00128 -0.00076 0.00160
S11 0.00218 0.00124 0.00121
S12 -0.00050 0.00049 0.00042
S13 -0.00004 -0.00356 -0.00467
S14 0.00238 0.00074 -0.00083
S15 -0.00268 -0.00080 -0.00262
S16 -0.00377 -0.00215 -0.00073
S17 -0.00028 0.00061 0.00240
S18 -0.00107 -0.00046 0.00083
Mn1 -0.00334 0.00707 -0.00308
Mn2 0.00436 0.00093 -0.00042
Mn3 -0.00113 0.00012 0.00246
Mn4 0.01265 0.00133 0.00545

S3 moved by -0.00470 -0.01425 0.00001
O1 0.00234 -0.00564 -0.00088
O2 -0.00102 0.00105 0.00177
Si1 -0.00030 0.00419 0.00190
Si2 -0.00832 0.00948 -0.00238
Si3 -0.00249 0.00056 -0.00299
Si4 0.00045 -0.00336 0.00102
Si5 -0.00045 -0.00289 -0.00092
Si6 -0.08791 -0.05303 0.05412
S1 -0.00152 -0.00545 -0.00357
S2 -0.00696 -0.01174 0.00969
S3 0.11956 0.08582 -0.05787
S4 0.00035 -0.00011 -0.00059
S5 -0.00004 -0.00654 -0.00106
S6 0.00209 -0.00426 0.00453
S7 -0.00040 -0.00352 -0.00067
S8 -0.01095 0.00499 0.00497
S9 -0.00166 -0.00449 -0.00268
S10 -0.00054 -0.00158 0.00018
S11 0.00294 0.00133 0.00137
S12 -0.00003 -0.00039 0.00176
S13 -0.00096 0.00256 0.00238
S14 -0.00003 -0.00069 -0.00332
S15 0.00105 0.00132 0.00252
S16 -0.00288 -0.00071 -0.00131
S17 -0.00048 -0.00013 0.00341
S18 -0.00083 -0.00148 -0.00086
Mn1 0.00098 -0.00707 0.00349
Mn2 0.00479 0.00193 -0.00242
Mn3 -0.00222 -0.00007 -0.00107
Mn4 -0.00456 -0.00011 -0.01052

S3 moved by 0.00064 0.00318 0.01464
O1 0.00109 -0.00378 -0.00144
O2 -0.00233 0.00191 0.00670
Si1 0.00028 0.00316 0.00170
Si2 -0.00009 0.00180 0.00417
Si3 -0.00245 0.00033 -0.00396
Si4 0.00181 -0.00475 -0.00518
Si5 -0.00202 -0.00313 -0.00452
Si6 -0.06250 -0.02621 0.06212
S1 0.00080 0.00243 0.00376
S2 0.00135 0.00219 -0.00259
S3 0.01982 0.02844 -0.12241
S4 0.00048 0.00002 0.00009
S5 -0.00073 0.00018 -0.00330
S6 0.00093 -0.00410 0.00171
S7 -0.00119 -0.00245 -0.00120
S8 0.00643 0.00059 -0.00542
S9 0.00415 0.00613 0.00471
S10 0.00019 -0.00036 0.00125
S11 0.00333 0.00129 0.00163
S12 0.00013 -0.00062 0.00224
S13 -0.00864 -0.00168 0.00996
S14 0.00127 0.00036 0.00075
S15 0.00297 0.00028 0.01087
S16 -0.00219 -0.00102 0.00057
S17 -0.00065 -0.00045 0.00423
S18 -0.00030 -0.00005 0.00158
Mn1 0.00040 -0.00298 0.00325
Mn2 0.00481 0.00257 -0.00285
Mn3 -0.00258 0.00230 -0.00227
Mn4 0.03543 -0.00241 0.03383

S3 moved by -0.00064 -0.00318 -0.01464
O1 -0.00102 -0.00268 0.00509
O2 -0.00090 -0.00331 -0.00572
Si1 0.00419 0.00320 -0.00237
Si2 -0.00178 0.00036 -0.00410
Si3 -0.00235 -0.00029 -0.00107
Si4 0.00401 0.00761 0.00443
Si5 0.00388 0.00161 0.00457
Si6 0.05719 0.02584 -0.06705
S1 -0.00246 -0.00616 -0.00042
S2 0.00282 0.00274 0.00333
S3 -0.02055 -0.02967 0.12639
S4 -0.00086 0.00011 -0.00141
S5 0.00021 -0.00154 0.00034
S6 -0.00250 0.00508 -0.00208
S7 -0.00331 0.00103 -0.00244
S8 -0.00825 0.00042 0.01222
S9 -0.00034 -0.00697 -0.00344
S10 -0.00201 -0.00202 0.00051
S11 0.00179 0.00128 0.00094
S12 -0.00066 0.00073 -0.00007
S13 0.00739 0.00061 -0.01192
S14 0.00108 -0.00031 -0.00492
S15 -0.00464 0.00032 -0.01126
S16 -0.00443 -0.00182 -0.00258
S17 -0.00011 0.00093 0.00158
S18 -0.00160 -0.00191 -0.00163
Mn1 -0.00273 0.00316 -0.00278
Mn2 0.00434 0.00028 -0.00001
Mn3 -0.00079 -0.00220 0.00368
Mn4 -0.02560 0.00358 -0.03783

S4 moved by 0.01500 0.00005 0.00002
O1 -0.00271 -0.00398 0.00088
O2 -0.00359 -0.00045 0.00143
Si1 0.06579 0.06943 0.01379
Si2 -0.00102 0.00179 -0.00038
Si3 0.01932 0.00143 -0.02633
Si4 0.00334 0.00152 -0.00121
Si5 0.00851 -0.00078 0.00125
Si6 -0.00189 0.00020 -0.00374
S1 -0.00067 -0.00204 0.00174
S2 0.00212 0.00258 0.00068
S3 -0.00016 -0.00175 0.00321
S4 -0.10834 -0.08074 -0.00731
S5 -0.00015 -0.00062 -0.00131
S6 -0.00135 0.00030 -0.00010
S7 0.02020 0.00919 0.00222
S8 -0.00211 -0.00140 0.00584
S9 0.00155 -0.00071 0.00021
S10 0.00066 0.00023 0.00069
S11 -0.00429 0.00798 0.00663
S12 -0.00053 0.00156 -0.00764
S13 -0.00043 -0.00071 -0.00034
S14 0.00015 -0.00256 -0.00097
S15 -0.00005 -0.00179 -0.00237
S16 -0.00343 -0.00151 -0.00061
S17 0.00203 -0.00251 0.01687
S18 -0.00193 -0.00073 -0.00091
Mn1 0.00445 0.00208 -0.00080
Mn2 -0.00131 0.00227 0.00196
Mn3 0.00166 0.00135 -0.00032
Mn4 0.00422 0.00039 -0.00306

S4 moved by -0.01500 -0.00005 -0.00002
O1 0.00278 -0.00240 0.00271
O2 0.00037 -0.00095 -0.00042
Si1 -0.06046 -0.06028 -0.01331
Si2 -0.00089 0.00037 0.00045
Si3 -0.02479 -0.00142 0.02198
Si4 0.00250 0.00141 0.00043
Si5 -0.00665 -0.00076 -0.00121
Si6 -0.00200 0.00044 -0.00121
S1 -0.00100 -0.00180 0.00159
S2 0.00203 0.00234 0.00012
S3 -0.00053 -0.00048 0.00157
S4 0.10673 0.07802 0.00398
S5 -0.00036 -0.00071 -0.00167
S6 -0.00023 0.00073 -0.00026
S7 -0.02425 -0.01036 -0.00569
S8 0.00014 0.00240 0.00093
S9 0.00225 -0.00025 0.00107
S10 -0.00256 -0.00271 0.00110
S11 0.00956 -0.00534 -0.00396
S12 -0.00005 -0.00144 0.00979
S13 -0.00061 -0.00032 -0.00189
S14 0.00220 0.00271 -0.00311
S15 -0.00156 0.00230 0.00219
S16 -0.00321 -0.00134 -0.00141
S17 -0.00276 0.00304 -0.01123
S18 0.00005 -0.00121 0.00091
Mn1 -0.00620 -0.00231 0.00155
Mn2 0.01056 0.00059 -0.00474
Mn3 -0.00504 -0.00127 0.00169
Mn4 0.00398 0.00099 -0.00195

S4 moved by 0.00470 0.01425 -0.00001
O1 0.00016 0.00261 0.01515
O2 -0.00448 0.00033 0.00250
Si1 0.07979 0.11305 0.01685
Si2 0.00150 0.00044 -0.00518
Si3 0.00911 0.01887 -0.00972
Si4 0.00350 0.00163 -0.00188
Si5 0.01129 -0.00514 0.00018
Si6 -0.00022 -0.00059 -0.00332
S1 -0.00083 -0.00227 0.00201
S2 0.00135 0.00338 0.00073
S3 -0.00077 -0.00098 0.00255
S4 -0.11184 -0.17345 -0.03838
S5 -0.00049 -0.00094 -0.00115
S6 -0.00090 0.00139 0.00077
S7 0.01103 0.00145 0.00006
S8 -0.00253 0.00353 -0.00019
S9 0.00191 -0.00047 0.00052
S10 0.00311 0.01479 -0.00014
S11 -0.00412 0.02073 0.01848
S12 0.00085 -0.00214 -0.00456
S13 -0.00066 -0.00069 -0.00084
S14 0.00501 -0.00002 -0.00187
S15 -0.00354 0.00105 0.00051
S16 -0.00335 -0.00132 -0.00061
S17 -0.00074 -0.00430 0.00695
S18 -0.00205 0.00056 -0.00173
Mn1 0.00295 0.00335 0.00384
Mn2 0.00132 0.00411 0.00032
Mn3 0.00007 0.00045 0.00073
Mn4 0.00357 0.00060 -0.00260

S4 moved by -0.00470 -0.01425 0.00001
O1 0.00001 -0.00875 -0.01117
O2 0.00124 -0.00171 -0.00149
Si1 -0.06964 -0.09951 -0.01457
Si2 -0.00339 0.00169 0.00517
Si3 -0.01400 -0.01877 0.00515
Si4 0.00234 0.00130 0.00109
Si5 -0.00940 0.00354 -0.00014
Si6 -0.00365 0.00121 -0.00162
S1 -0.00084 -0.00158 0.00131
S2 0.00278 0.00155 0.00007
S3 0.00007 -0.00125 0.00224
S4 0.10525 0.16580 0.03344
S5 -0.00003 -0.00040 -0.00181
S6 -0.00068 -0.00034 -0.00110
S7 -0.01525 -0.00289 -0.00370
S8 0.00057 -0.00255 0.00701
S9 0.00188 -0.00048 0.00076
S10 -0.00487 -0.01667 0.00183
S11 0.00928 -0.01836 -0.01614
S12 -0.00140 0.00218 0.00676
S13 -0.00038 -0.00035 -0.00139
S14 -0.00259 0.00018 -0.00223
S15 0.00188 -0.00050 -0.00067
S16 -0.00329 -0.00153 -0.00141
S17 0.00005 0.00476 -0.00100
S18 0.00016 -0.00247 0.00171
Mn1 -0.00511 -0.00330 -0.00326
Mn2 0.00782 -0.00126 -0.00309
Mn3 -0.00343 -0.00033 0.00064
Mn4 0.00463 0.00078 -0.00241

S4 moved by 0.00064 0.00318 0.01464
O1 0.00291 0.02222 0.03305
O2 -0.00378 0.00053 0.00273
Si1 0.02286 0.02589 0.02726
Si2 0.00281 -0.00167 -0.01288
Si3 -0.01360 0.00614 0.11085
Si4 0.00270 0.00177 -0.00276
Si5 0.00918 -0.00392 -0.00032
Si6 -0.00437 -0.00100 -0.00531
S1 -0.00108 -0.00290 0.00294
S2 0.00226 0.00295 0.00140
S3 0.00018 -0.00134 0.00318
S4 -0.02750 -0.07118 -0.20203
S5 -0.00025 -0.00148 -0.00052
S6 -0.00008 0.00245 0.00454
S7 0.01210 0.00407 -0.00800
S8 0.00037 -0.00370 0.00801
S9 0.00155 0.00016 0.00170
S10 -0.00196 -0.00104 -0.00199
S11 -0.00009 0.01590 0.01184
S12 -0.00687 -0.00368 0.01089
S13 0.00025 -0.00064 0.00080
S14 0.00184 0.00041 -0.00149
S15 -0.00217 0.00032 -0.00202
S16 -0.00305 -0.00194 0.00034
S17 0.00524 -0.00277 0.01629
S18 -0.00152 0.00031 -0.00069
Mn1 -0.00529 0.00691 0.00278
Mn2 0.00379 0.00232 0.00732
Mn3 -0.00137 0.00424 -0.00361
Mn4 0.00492 0.00065 -0.00427

S4 moved by -0.00064 -0.00318 -0.01464
O1 -0.00269 -0.02809 -0.02897
O2 0.00056 -0.00194 -0.00172
Si1 -0.01739 -0.01821 -0.02794
Si2 -0.00470 0.00387 0.01301
Si3 0.00956 -0.00722 -0.12599
Si4 0.00314 0.00115 0.00199
Si5 -0.00741 0.00242 0.00037
Si6 0.00049 0.00163 0.00040
S1 -0.00060 -0.00094 0.00039
S2 0.00187 0.00196 -0.00061
S3 -0.00088 -0.00088 0.00159
S4 0.02532 0.07094 0.21125
S5 -0.00026 0.00014 -0.00245
S6 -0.00150 -0.00142 -0.00489
S7 -0.01662 -0.00553 0.00424
S8 -0.00235 0.00466 -0.00124
S9 0.00220 -0.00111 -0.00034
S10 0.00011 -0.00138 0.00378
S11 0.00523 -0.01374 -0.00956
S12 0.00648 0.00387 -0.00890
S13 -0.00130 -0.00039 -0.00306
S14 0.00053 -0.00033 -0.00261
S15 0.00052 0.00022 0.00190
S16 -0.00360 -0.00090 -0.00237
S17 -0.00616 0.00335 -0.01086
S18 -0.00036 -0.00226 0.00069
Mn1 0.00315 -0.00691 -0.00217
Mn2 0.00538 0.00053 -0.01026
Mn3 -0.00201 -0.00421 0.00504
Mn4 0.00327 0.00072 -0.00071

S5 moved by 0.01500 0.00005 0.00002
O1 -0.00054 0.00235 -0.01076
O2 -0.00107 -0.00029 -0.00157
Si1 0.00007 0.00488 0.00410
Si2 0.01490 -0.00848 0.00251
Si3 -0.00286 -0.00005 -0.00312
Si4 0.00483 -0.00533 0.00710
Si5 0.00007 -0.00075 0.00162
Si6 -0.00094 0.00358 -0.00127
S1 0.03383 0.00445 -0.00110
S2 0.00440 -0.00932 0.00449
S3 -0.00051 -0.00127 0.00195
S4 -0.00009 -0.00021 -0.00060
S5 -0.13164 -0.04556 -0.06637
S6 0.00408 0.01510 -0.00039
S7 -0.00191 -0.00113 -0.00173
S8 0.00059 -0.00157 0.00321
S9 0.07506 0.04113 0.06486
S10 -0.00102 -0.00075 -0.00001
S11 0.00307 0.00090 0.00144
S12 -0.00006 -0.00009 0.00115
S13 -0.00092 0.00110 -0.00211
S14 0.00162 -0.00014 -0.00229
S15 -0.00074 0.00018 -0.00011
S16 -0.00539 0.00030 -0.00077
S17 -0.00081 0.00019 0.00314
S18 -0.00097 -0.00078 -0.00001
Mn1 -0.00148 0.00039 -0.00078
Mn2 0.00485 0.00160 -0.00158
Mn3 -0.00076 -0.00088 0.00017
Mn4 0.00438 0.00043 -0.00118

S5 moved by -0.01500 -0.00005 -0.00002
O1 0.00050 -0.00882 0.01444
O2 -0.00213 -0.00111 0.00255
Si1 0.00442 0.00145 -0.00479
Si2 -0.01675 0.00983 -0.00187
Si3 -0.00193 0.00007 -0.00193
Si4 0.00098 0.00821 -0.00791
Si5 0.00176 -0.00075 -0.00156
Si6 -0.00296 -0.00291 -0.00367
S1 -0.03617 -0.00846 0.00410
S2 -0.00028 0.01435 -0.00373
S3 -0.00019 -0.00101 0.00284
S4 -0.00030 0.00035 -0.00072
S5 0.13594 0.04840 0.06734
S6 -0.00562 -0.01393 0.00004
S7 -0.00259 -0.00028 -0.00192
S8 -0.00259 0.00258 0.00358
S9 -0.07529 -0.04546 -0.06765
S10 -0.00080 -0.00160 0.00180
S11 0.00206 0.00167 0.00115
S12 -0.00046 0.00020 0.00104
S13 -0.00012 -0.00216 -0.00014
S14 0.00076 0.00023 -0.00180
S15 -0.00088 0.00036 -0.00004
S16 -0.00127 -0.00317 -0.00126
S17 0.00005 0.00028 0.00264
S18 -0.00092 -0.00116 0.00000
Mn1 -0.00072 -0.00037 0.00132
Mn2 0.00428 0.00125 -0.00127
Mn3 -0.00259 0.00097 0.00123
Mn4 0.00382 0.00098 -0.00382

S5 moved by 0.00470 0.01425 -0.00001
O1 0.00417 -0.00031 -0.01621
O2 -0.00074 0.00003 -0.00234
Si1 -0.00029 0.00607 0.00615
Si2 -0.00010 0.09603 -0.06908
Si3 -0.00282 0.00041 -0.00230
Si4 0.00531 -0.00580 0.00902
Si5 0.00021 -0.00114 0.00140
Si6 -0.00706 -0.00864 -0.00157
S1 0.02389 0.00025 -0.01076
S2 -0.00080 0.01947 -0.00411
S3 0.00486 0.00302 0.00195
S4 -0.00012 -0.00031 -0.00137
S5 -0.08416 -0.18598 0.02837
S6 0.00562 0.01330 0.00135
S7 -0.00178 -0.00147 -0.00198
S8 -0.00142 0.00464 0.00265
S9 0.05076 0.05560 0.06020
S10 -0.00098 -0.00062 -0.00046
S11 0.00281 0.00105 0.00115
S12 -0.00017 -0.00004 0.00102
S13 0.00001 0.00296 -0.00195
S14 0.00162 -0.00031 -0.00171
S15 -0.00078 0.00016 -0.00012
S16 -0.00447 0.00118 -0.00163
S17 -0.00088 0.00074 0.00404
S18 -0.00101 -0.00051 -0.00027
Mn1 -0.00207 0.00097 -0.00141
Mn2 0.00482 0.00176 -0.00125
Mn3 -0.00108 -0.00057 0.00031
Mn4 0.00664 -0.00194 0.00092

S5 moved by -0.00470 -0.01425 0.00001
O1 -0.00414 -0.00617 0.01968
O2 -0.00250 -0.00144 0.00338
Si1 0.00477 0.00027 -0.00680
Si2 -0.00156 -0.08798 0.06452
Si3 -0.00198 -0.00035 -0.00272
Si4 0.00049 0.00880 -0.00988
Si5 0.00165 -0.00038 -0.00134
Si6 0.00317 0.00922 -0.00336
S1 -0.02581 -0.00409 0.01410
S2 0.00479 -0.01445 0.00476
S3 -0.00554 -0.00530 0.00284
S4 -0.00028 0.00044 0.00004
S5 0.08770 0.18025 -0.02313
S6 -0.00699 -0.01195 -0.00167
S7 -0.00272 0.00005 -0.00167
S8 -0.00059 -0.00367 0.00413
S9 -0.05091 -0.05834 -0.06214
S10 -0.00083 -0.00173 0.00224
S11 0.00231 0.00152 0.00142
S12 -0.00036 0.00015 0.00115
S13 -0.00105 -0.00399 -0.00030
S14 0.00076 0.00039 -0.00237
S15 -0.00085 0.00038 -0.00003
S16 -0.00220 -0.00414 -0.00037
S17 0.00011 -0.00027 0.00178
S18 -0.00087 -0.00142 0.00026
Mn1 -0.00012 -0.00093 0.00194
Mn2 0.00432 0.00110 -0.00159
Mn3 -0.00229 0.00065 0.00109
Mn4 0.00153 0.00337 -0.00597

S5 moved by 0.00064 0.00318 0.01464
O1 -0.00567 -0.01309 0.02347
O2 -0.00139 0.00038 -0.00056
Si1 0.00404 0.00030 -0.00501
Si2 0.00013 -0.05100 0.05603
Si3 -0.00353 0.00097 -0.00327
Si4 0.00259 -0.00364 0.00095
Si5 0.00130 -0.00072 0.00011
Si6 -0.00231 -0.00009 -0.00174
S1 0.01138 -0.00441 -0.01354
S2 0.00245 0.00111 -0.00176
S3 0.00036 -0.00046 0.00057
S4 -0.00001 0.00028 0.00008
S5 -0.07862 0.00794 -0.15899
S6 0.00415 0.01200 -0.00242
S7 -0.00258 -0.00031 -0.00161
S8 -0.00014 0.00135 0.00249
S9 0.06611 0.04996 0.10118
S10 -0.00063 -0.00186 0.00239
S11 0.00255 0.00117 0.00145
S12 -0.00024 -0.00041 0.00126
S13 -0.00016 -0.00033 -0.00095
S14 0.00065 0.00030 -0.00215
S15 -0.00087 0.00024 -0.00015
S16 -0.00476 -0.00098 0.00027
S17 -0.00059 0.00105 0.00562
S18 -0.00093 -0.00106 -0.00001
Mn1 -0.00141 -0.00094 0.00045
Mn2 0.00506 0.00141 -0.00202
Mn3 -0.00182 -0.00001 -0.00093
Mn4 0.00492 0.00086 -0.00123

S5 moved by -0.00064 -0.00318 -0.01464
O1 0.00593 0.00689 -0.02016
O2 -0.00184 -0.00182 0.00167
Si1 0.00048 0.00606 0.00429
Si2 -0.00208 0.05458 -0.05583
Si3 -0.00128 -0.00091 -0.00176
Si4 0.00321 0.00668 -0.00177
Si5 0.00058 -0.00079 -0.00011
Si6 -0.00154 0.00080 -0.00315
S1 -0.01328 0.00056 0.01711
S2 0.00171 0.00368 0.00262
S3 -0.00106 -0.00178 0.00422
S4 -0.00039 -0.00014 -0.00139
S5 0.08285 -0.00841 0.15871
S6 -0.00572 -0.01097 0.00200
S7 -0.00193 -0.00110 -0.00204
S8 -0.00183 -0.00039 0.00430
S9 -0.06700 -0.05346 -0.10271
S10 -0.00119 -0.00049 -0.00062
S11 0.00257 0.00140 0.00114
S12 -0.00029 0.00051 0.00092
S13 -0.00088 -0.00073 -0.00131
S14 0.00173 -0.00021 -0.00194
S15 -0.00076 0.00030 0.00001
S16 -0.00190 -0.00190 -0.00230
S17 -0.00018 -0.00053 0.00026
S18 -0.00096 -0.00088 0.00001
Mn1 -0.00077 0.00096 0.00008
Mn2 0.00409 0.00145 -0.00083
Mn3 -0.00155 0.00011 0.00233
Mn4 0.00327 0.00051 -0.00376

S6 moved by 0.01500 0.00005 0.00002
O1 -0.00405 -0.00346 0.00276
O2 -0.00293 -0.00077 0.00001
Si1 0.00245 0.00305 -0.00169
Si2 0.11281 0.07237 0.05900
Si3 0.00061 0.00042 -0.00241
Si4 0.00859 0.00128 0.00221
Si5 0.00094 -0.00024 -0.00010
Si6 -0.00399 0.00923 -0.00498
S1 -0.00055 -0.00129 0.00061
S2 0.01796 0.00311 0.00766
S3 0.00035 -0.00433 0.00482
S4 -0.00076 0.00014 0.00009
S5 0.00460 0.00434 0.00227
S6 -0.15308 -0.07502 -0.05365
S7 -0.00208 -0.00046 -0.00132
S8 0.00336 0.00274 0.00048
S9 0.00056 0.00283 0.00043
S10 -0.00106 -0.00118 0.00113
S11 0.00230 0.00109 0.00132
S12 -0.00136 -0.00174 0.00527
S13 0.00049 -0.00378 -0.00161
S14 0.00141 0.00015 -0.00257
S15 -0.00052 0.00021 0.00004
S16 -0.00798 0.00332 0.00073
S17 -0.00011 0.00063 0.00124
S18 -0.00101 -0.00113 0.00030
Mn1 -0.00225 -0.00070 0.00053
Mn2 0.00348 0.00135 -0.00171
Mn3 0.01699 -0.00590 -0.02090
Mn4 0.00486 -0.00628 0.00005

S6 moved by -0.01500 -0.00005 -0.00002
O1 0.00417 -0.00295 0.00094
O2 -0.00031 -0.00063 0.00101
Si1 0.00206 0.00330 0.00104
Si2 -0.11842 -0.07474 -0.06285
Si3 -0.00540 -0.00038 -0.00259
Si4 -0.00278 0.00166 -0.00299
Si5 0.00091 -0.00128 0.00016
Si6 0.00002 -0.00867 0.00002
S1 -0.00111 -0.00255 0.00271
S2 -0.01415 0.00174 -0.00707
S3 -0.00098 0.00208 -0.00001
S4 0.00036 0.00000 -0.00141
S5 -0.00515 -0.00582 -0.00527
S6 0.15551 0.08086 0.05672
S7 -0.00242 -0.00096 -0.00234
S8 -0.00529 -0.00169 0.00626
S9 0.00325 -0.00384 0.00088
S10 -0.00076 -0.00116 0.00065
S11 0.00282 0.00148 0.00125
S12 0.00075 0.00186 -0.00316
S13 -0.00153 0.00278 -0.00061
S14 0.00097 -0.00007 -0.00150
S15 -0.00111 0.00033 -0.00020
S16 0.00129 -0.00627 -0.00279
S17 -0.00064 -0.00015 0.00456
S18 -0.00088 -0.00080 -0.00032
Mn1 0.00003 0.00073 0.00002
Mn2 0.00567 0.00150 -0.00113
Mn3 -0.02030 0.00622 0.02296
Mn4 0.00343 0.00742 -0.00496

S6 moved by 0.00470 0.01425 -0.00001
O1 0.00170 0.00223 0.02046
O2 -0.00365 0.00041 -0.00039
Si1 0.00562 0.00172 -0.00920
Si2 0.08896 0.08553 0.05116
Si3 -0.00072 -0.00004 -0.00326
Si4 0.01079 -0.00562 0.00549
Si5 0.00178 -0.00007 -0.00022
Si6 -0.00119 0.00940 -0.00266
S1 0.00113 0.00140 -0.00135
S2 0.00988 -0.00134 0.00382
S3 -0.00461 0.00411 -0.00248
S4 -0.00058 0.00102 0.00124
S5 0.01483 0.00883 0.00844
S6 -0.11957 -0.16575 -0.06851
S7 -0.00283 0.00032 -0.00103
S8 0.00284 0.00317 0.00004
S9 -0.00133 0.00772 -0.00125
S10 -0.00066 -0.00182 0.00196
S11 0.00212 0.00162 0.00143
S12 -0.00164 -0.00195 0.00148
S13 -0.00236 0.00080 -0.00184
S14 0.00089 0.00052 -0.00266
S15 -0.00082 0.00030 -0.00041
S16 -0.00840 0.01363 0.00568
S17 -0.00021 0.00022 0.00225
S18 -0.00106 -0.00138 0.00048
Mn1 -0.00066 -0.00334 0.00149
Mn2 0.00406 0.00076 -0.00212
Mn3 -0.00071 0.00602 0.00418
Mn4 0.00640 0.03157 -0.01221

S6 moved by -0.00470 -0.01425 0.00001
O1 -0.00170 -0.00872 -0.01706
O2 0.00039 -0.00181 0.00143
Si1 -0.00116 0.00464 0.00858
Si2 -0.09655 -0.08686 -0.05565
Si3 -0.00411 0.00004 -0.00173
Si4 -0.00491 0.00859 -0.00629
Si5 0.00008 -0.00145 0.00027
Si6 -0.00275 -0.00871 -0.00232
S1 -0.00283 -0.00527 0.00467
S2 -0.00571 0.00633 -0.00300
S3 0.00391 -0.00639 0.00727
S4 0.00019 -0.00089 -0.00259
S5 -0.01569 -0.01052 -0.01154
S6 0.12385 0.16754 0.07406
S7 -0.00166 -0.00173 -0.00263
S8 -0.00476 -0.00214 0.00670
S9 0.00509 -0.00889 0.00259
S10 -0.00116 -0.00053 -0.00019
S11 0.00300 0.00096 0.00115
S12 0.00106 0.00209 0.00056
S13 0.00135 -0.00188 -0.00038
S14 0.00150 -0.00043 -0.00142
S15 -0.00081 0.00025 0.00026
S16 0.00172 -0.01632 -0.00756
S17 -0.00053 0.00027 0.00352
S18 -0.00083 -0.00055 -0.00050
Mn1 -0.00156 0.00335 -0.00093
Mn2 0.00510 0.00209 -0.00070
Mn3 -0.00255 -0.00595 -0.00285
Mn4 0.00202 -0.02714 0.00631

S6 moved by 0.00064 0.00318 0.01464
O1 0.00620 0.01534 0.03222
O2 -0.00307 -0.00029 0.00071
Si1 0.00757 0.00005 -0.01479
Si2 0.06849 0.05384 0.06800
Si3 -0.00014 0.00265 -0.00692
Si4 0.00858 -0.00259 0.00343
Si5 0.00078 0.00009 -0.00069
Si6 -0.00291 0.00595 0.00228
S1 -0.00011 -0.00036 -0.00010
S2 0.00994 0.00149 0.00045
S3 0.00257 -0.00595 0.00431
S4 -0.00020 0.00121 0.00424
S5 0.00280 0.00297 -0.00190
S6 -0.07431 -0.08899 -0.14712
S7 -0.00321 0.00000 0.00038
S8 -0.00077 -0.00058 0.00254
S9 0.00051 0.00019 -0.00045
S10 -0.00036 -0.00188 0.00232
S11 0.00247 0.00110 0.00195
S12 0.00319 -0.00420 0.01470
S13 -0.00319 0.00129 -0.00372
S14 0.00043 0.00044 -0.00305
S15 -0.00062 -0.00002 0.00109
S16 -0.00668 0.01095 0.00217
S17 -0.00195 -0.00094 0.00621
S18 -0.00095 -0.00143 0.00086
Mn1 -0.00184 0.00005 -0.00175
Mn2 0.00385 0.00122 -0.00418
Mn3 -0.02234 0.01355 0.03301
Mn4 0.00526 -0.00516 0.00379

S6 moved by -0.00064 -0.00318 -0.01464
O1 -0.00639 -0.02231 -0.02925
O2 -0.00018 -0.00111 0.00029
Si1 -0.00315 0.00630 0.01423
Si2 -0.07448 -0.05471 -0.06934
Si3 -0.00466 -0.00260 0.00191
Si4 -0.00271 0.00552 -0.00418
Si5 0.00106 -0.00161 0.00076
Si6 -0.00098 -0.00532 -0.00719
S1 -0.00157 -0.00347 0.00341
S2 -0.00587 0.00347 0.00040
S3 -0.00325 0.00372 0.00051
S4 -0.00020 -0.00109 -0.00558
S5 -0.00332 -0.00432 -0.00105
S6 0.07865 0.09268 0.14592
S7 -0.00127 -0.00142 -0.00403
S8 -0.00125 0.00153 0.00428
S9 0.00328 -0.00115 0.00176
S10 -0.00146 -0.00046 -0.00055
S11 0.00266 0.00146 0.00062
S12 -0.00365 0.00424 -0.01226
S13 0.00215 -0.00232 0.00147
S14 0.00196 -0.00035 -0.00104
S15 -0.00100 0.00056 -0.00123
S16 0.00001 -0.01366 -0.00416
S17 0.00119 0.00142 -0.00040
S18 -0.00093 -0.00050 -0.00088
Mn1 -0.00036 0.00001 0.00225
Mn2 0.00529 0.00163 0.00134
Mn3 0.01749 -0.01249 -0.02947
Mn4 0.00293 0.00634 -0.00856

S7 moved by 0.01500 0.00005 0.00002
O1 0.01628 -0.01259 -0.01401
O2 -0.00237 -0.00114 -0.00021
Si1 0.16721 -0.03603 0.01102
Si2 -0.00299 0.00318 0.00955
Si3 -0.00133 0.00031 -0.01383
Si4 0.00291 0.00233 -0.00060
Si5 0.00629 -0.00019 0.00230
Si6 -0.00006 0.00107 -0.00270
S1 -0.00051 -0.00219 0.00163
S2 0.00343 0.00145 -0.00011
S3 -0.00039 -0.00304 0.00389
S4 0.02176 0.00646 0.01154
S5 0.00008 -0.00029 -0.00191
S6 -0.00062 -0.00015 -0.00103
S7 -0.23087 0.03384 -0.00758
S8 -0.00142 0.00061 0.00332
S9 0.00148 -0.00064 0.00094
S10 0.00533 -0.00221 0.00202
S11 0.00131 0.00219 0.00215
S12 -0.00170 -0.00026 0.00296
S13 -0.00070 -0.00065 -0.00103
S14 0.00192 -0.00003 -0.00311
S15 -0.00512 -0.00362 -0.00322
S16 -0.00313 -0.00179 -0.00079
S17 0.00299 -0.00081 0.00297
S18 -0.00109 -0.00283 0.00088
Mn1 0.01225 0.01522 -0.00255
Mn2 0.00748 0.00142 -0.00084
Mn3 -0.00201 -0.00049 0.00101
Mn4 0.00363 0.00089 -0.00266

S7 moved by -0.01500 -0.00005 -0.00002
O1 -0.01666 0.00639 0.01797
O2 -0.00086 -0.00025 0.00123
Si1 -0.17522 0.04680 -0.01247
Si2 0.00111 -0.00102 -0.00954
Si3 -0.00354 -0.00026 0.00895
Si4 0.00293 0.00058 -0.00018
Si5 -0.00454 -0.00136 -0.00227
Si6 -0.00382 -0.00046 -0.00222
S1 -0.00117 -0.00163 0.00166
S2 0.00070 0.00349 0.00093
S3 -0.00033 0.00083 0.00088
S4 -0.02269 -0.00659 -0.01312
S5 -0.00060 -0.00105 -0.00105
S6 -0.00097 0.00119 0.00068
S7 0.23985 -0.03980 0.00444
S8 -0.00054 0.00040 0.00345
S9 0.00234 -0.00032 0.00037
S10 -0.00723 0.00000 -0.00029
S11 0.00384 0.00037 0.00042
S12 0.00123 0.00037 -0.00076
S13 -0.00034 -0.00037 -0.00121
S14 0.00052 0.00015 -0.00100
S15 0.00351 0.00430 0.00318
S16 -0.00352 -0.00105 -0.00123
S17 -0.00374 0.00130 0.00278
S18 -0.00080 0.00091 -0.00090
Mn1 -0.01438 -0.01546 0.00313
Mn2 0.00169 0.00149 -0.00187
Mn3 -0.00135 0.00057 0.00038
Mn4 0.00457 0.00049 -0.00233

S7 moved by 0.00470 0.01425 -0.00001
O1 -0.00744 -0.00550 0.00786
O2 -0.00122 0.00072 0.00141
Si1 0.03038 0.02307 -0.00198
Si2 -0.00019 0.00026 -0.00404
Si3 -0.00111 -0.00038 -0.00965
Si4 0.00329 0.00098 -0.00011
Si5 -0.00353 -0.00728 -0.00214
Si6 -0.00211 -0.00183 -0.00086
S1 -0.00130 -0.00173 0.00085
S2 0.00244 0.00409 0.00111
S3 -0.00112 0.00134 0.00054
S4 0.01595 0.00123 0.00763
S5 -0.00056 -0.00117 -0.00109
S6 -0.00051 0.00125 0.00003
S7 -0.04086 -0.07566 -0.02316
S8 -0.00049 0.00197 0.00225
S9 0.00216 -0.00014 0.00064
S10 -0.01228 -0.00181 0.00178
S11 0.00277 0.00293 0.00218
S12 -0.00140 -0.00123 0.00177
S13 -0.00056 -0.00038 -0.00163
S14 0.00353 0.00151 -0.00429
S15 0.00121 0.01065 0.00798
S16 -0.00334 -0.00128 -0.00133
S17 0.00057 -0.00066 0.00398
S18 -0.00116 0.00381 -0.00230
Mn1 0.01244 0.03258 -0.00292
Mn2 0.00205 0.01161 0.01570
Mn3 -0.00165 0.00039 0.00124
Mn4 0.00404 0.00066 -0.00145

S7 moved by -0.00470 -0.01425 0.00001
O1 0.00757 -0.00101 -0.00431
O2 -0.00203 -0.00212 -0.00040
Si1 -0.02478 -0.01682 0.00158
Si2 -0.00171 0.00190 0.00418
Si3 -0.00372 0.00041 0.00464
Si4 0.00256 0.00195 -0.00067
Si5 0.00542 0.00575 0.00220
Si6 -0.00178 0.00248 -0.00408
S1 -0.00037 -0.00211 0.00246
S2 0.00173 0.00083 -0.00030
S3 0.00042 -0.00359 0.00425
S4 -0.01650 -0.00109 -0.00901
S5 0.00004 -0.00016 -0.00188
S6 -0.00108 -0.00022 -0.00038
S7 0.03612 0.07723 0.01892
S8 -0.00148 -0.00098 0.00453
S9 0.00163 -0.00082 0.00066
S10 0.01047 -0.00054 0.00001
S11 0.00235 -0.00035 0.00040
S12 0.00090 0.00135 0.00044
S13 -0.00048 -0.00065 -0.00060
S14 -0.00112 -0.00141 0.00016
S15 -0.00280 -0.01025 -0.00822
S16 -0.00331 -0.00157 -0.00070
S17 -0.00132 0.00114 0.00182
S18 -0.00074 -0.00572 0.00226
Mn1 -0.01564 -0.03550 0.00389
Mn2 0.00721 -0.00854 -0.01842
Mn3 -0.00171 -0.00030 0.00014
Mn4 0.00416 0.00072 -0.00356

S7 moved by 0.00064 0.00318 0.01464
O1 -0.02407 0.00660 0.01495
O2 -0.00257 0.00003 0.00413
Si1 0.02691 -0.00039 0.02784
Si2 0.00010 -0.00135 -0.00938
Si3 -0.00449 -0.00201 0.00082
Si4 0.00397 0.00235 -0.00339
Si5 -0.00156 -0.00168 -0.00386
Si6 -0.00202 -0.00127 -0.00337
S1 -0.00052 -0.00362 0.00429
S2 0.00163 0.00457 0.00191
S3 0.00001 -0.00188 0.00283
S4 0.00674 0.00082 -0.00550
S5 -0.00024 -0.00098 -0.00113
S6 -0.00024 0.00136 0.00192
S7 -0.01106 -0.03798 -0.10285
S8 -0.00134 -0.00002 0.00357
S9 0.00148 -0.00060 0.00168
S10 0.00023 -0.00051 -0.00136
S11 0.00305 0.00174 0.00108
S12 0.00379 0.00084 0.00516
S13 -0.00017 -0.00035 -0.00008
S14 0.00304 -0.00150 -0.00160
S15 0.00093 0.00775 0.00373
S16 -0.00316 -0.00225 0.00011
S17 -0.00112 0.00045 0.00330
S18 -0.00143 -0.00057 -0.00010
Mn1 0.00068 0.00900 0.00606
Mn2 -0.00065 0.01856 0.05474
Mn3 -0.00206 0.00238 -0.00227
Mn4 0.00415 0.00049 -0.00323

S7 moved by -0.00064 -0.00318 -0.01464
O1 0.02393 -0.01300 -0.01134
O2 -0.00068 -0.00143 -0.00312
Si1 -0.02132 0.00653 -0.02827
Si2 -0.00201 0.00353 0.00951
Si3 -0.00028 0.00205 -0.00592
Si4 0.00189 0.00058 0.00262
Si5 0.00343 0.00016 0.00392
Si6 -0.00186 0.00191 -0.00157
S1 -0.00113 -0.00026 -0.00090
S2 0.00254 0.00036 -0.00109
S3 -0.00071 -0.00035 0.00196
S4 -0.00703 -0.00066 0.00432
S5 -0.00027 -0.00035 -0.00184
S6 -0.00135 -0.00033 -0.00229
S7 0.00452 0.03791 0.10252
S8 -0.00064 0.00101 0.00322
S9 0.00231 -0.00037 -0.00037
S10 -0.00201 -0.00182 0.00316
S11 0.00206 0.00083 0.00150
S12 -0.00434 -0.00075 -0.00304
S13 -0.00087 -0.00068 -0.00216
S14 -0.00067 0.00159 -0.00249
S15 -0.00254 -0.00728 -0.00392
S16 -0.00348 -0.00060 -0.00213
S17 0.00035 0.00001 0.00253
S18 -0.00045 -0.00137 0.00010
Mn1 -0.00274 -0.00873 -0.00552
Mn2 0.01060 -0.01706 -0.06130
Mn3 -0.00129 -0.00231 0.00366
Mn4 0.00405 0.00087 -0.00177

S8 moved by 0.01500 0.00005 0.00002
O1 0.00011 -0.00346 0.00284
O2 -0.00095 -0.00051 -0.00068
Si1 0.00389 0.00353 -0.00069
Si2 -0.00623 0.00232 -0.00277
Si3 -0.00261 -0.00062 -0.00320
Si4 -0.00072 -0.00070 -0.00045
Si5 0.00248 -0.00035 0.00124
Si6 0.13229 -0.04864 0.05928
S1 0.00105 -0.00352 0.00107
S2 0.00648 -0.00358 0.00371
S3 0.04337 -0.00495 0.00887
S4 -0.00130 -0.00121 0.00107
S5 0.00132 -0.00160 -0.00049
S6 0.00350 0.00306 -0.00068
S7 -0.00269 -0.00005 -0.00231
S8 -0.24137 0.04546 -0.02277
S9 0.00493 -0.00225 -0.00065
S10 -0.00084 -0.00211 0.00080
S11 0.00220 0.00130 0.00134
S12 -0.00068 0.00020 0.00092
S13 0.00239 -0.00180 0.00621
S14 0.00145 0.00056 -0.00168
S15 -0.00070 0.00030 -0.00163
S16 -0.00133 -0.00147 -0.00160
S17 0.00015 0.00021 0.00302
S18 -0.00083 -0.00124 -0.00011
Mn1 0.02584 0.01811 -0.01691
Mn2 0.00453 0.00081 -0.00073
Mn3 -0.00338 0.00043 0.00169
Mn4 0.02765 0.00176 -0.03475

S8 moved by -0.01500 -0.00005 -0.00002
O1 -0.00003 -0.00302 0.00075
O2 -0.00230 -0.00089 0.00172
Si1 0.00056 0.00286 0.00007
Si2 0.00444 -0.00011 0.00290
Si3 -0.00217 0.00067 -0.00185
Si4 0.00662 0.00365 -0.00036
Si5 -0.00064 -0.00118 -0.00122
Si6 -0.12932 0.04531 -0.05925
S1 -0.00277 -0.00028 0.00227
S2 -0.00248 0.00851 -0.00289
S3 -0.04327 0.00265 -0.00403
S4 0.00096 0.00130 -0.00235
S5 -0.00184 0.00029 -0.00250
S6 -0.00515 -0.00209 0.00035
S7 -0.00180 -0.00139 -0.00133
S8 0.23285 -0.04118 0.02358
S9 -0.00120 0.00129 0.00195
S10 -0.00098 -0.00023 0.00098
S11 0.00293 0.00126 0.00124
S12 0.00015 -0.00010 0.00127
S13 -0.00352 0.00074 -0.00846
S14 0.00094 -0.00048 -0.00240
S15 -0.00094 0.00024 0.00151
S16 -0.00535 -0.00139 -0.00041
S17 -0.00092 0.00026 0.00280
S18 -0.00107 -0.00070 0.00009
Mn1 -0.02721 -0.01714 0.01651
Mn2 0.00461 0.00205 -0.00213
Mn3 0.00005 -0.00036 -0.00032
Mn4 -0.02114 -0.00056 0.03152

S8 moved by 0.00470 0.01425 -0.00001
O1 -0.00232 -0.00116 0.00616
O2 -0.00114 -0.00178 -0.00149
Si1 0.00324 0.00017 -0.00284
Si2 0.00597 -0.00158 -0.00434
Si3 -0.00300 0.00033 -0.00021
Si4 0.00232 0.00388 -0.00092
Si5 0.00166 0.00044 0.00225
Si6 -0.00342 0.02575 -0.01393
S1 -0.00034 -0.00199 0.00176
S2 -0.01422 0.01163 -0.00317
S3 0.01619 -0.00776 0.00555
S4 -0.00237 0.00333 -0.00492
S5 -0.00175 0.00385 -0.00128
S6 0.00264 0.00327 -0.00186
S7 -0.00228 0.00096 -0.00281
S8 -0.03436 -0.05788 0.05469
S9 -0.00037 -0.00010 0.00103
S10 -0.00126 -0.00072 0.00116
S11 0.00247 0.00111 0.00087
S12 -0.00040 0.00054 0.00019
S13 -0.00136 -0.00506 0.00041
S14 0.00148 0.00022 -0.00279
S15 -0.00061 0.00006 -0.00163
S16 -0.00313 -0.00189 -0.00140
S17 -0.00024 0.00065 0.00165
S18 -0.00090 -0.00129 0.00006
Mn1 0.02358 0.02192 -0.01788
Mn2 0.00460 0.00092 -0.00031
Mn3 -0.00229 -0.00009 0.00294
Mn4 0.01164 0.00228 -0.01694

S8 moved by -0.00470 -0.01425 0.00001
O1 0.00240 -0.00530 -0.00254
O2 -0.00210 0.00035 0.00247
Si1 0.00126 0.00616 0.00221
Si2 -0.00783 0.00372 0.00445
Si3 -0.00180 -0.00028 -0.00480
Si4 0.00355 -0.00087 0.00014
Si5 0.00018 -0.00194 -0.00216
Si6 -0.00112 -0.02448 0.00856
S1 -0.00134 -0.00185 0.00157
S2 0.01849 -0.00683 0.00401
S3 -0.01687 0.00548 -0.00078
S4 0.00195 -0.00316 0.00357
S5 0.00123 -0.00517 -0.00168
S6 -0.00428 -0.00227 0.00155
S7 -0.00220 -0.00234 -0.00087
S8 0.03167 0.05736 -0.04617
S9 0.00414 -0.00089 0.00028
S10 -0.00056 -0.00162 0.00062
S11 0.00266 0.00146 0.00170
S12 -0.00013 -0.00043 0.00199
S13 0.00021 0.00402 -0.00276
S14 0.00091 -0.00014 -0.00130
S15 -0.00102 0.00048 0.00147
S16 -0.00352 -0.00096 -0.00063
S17 -0.00051 -0.00017 0.00416
S18 -0.00099 -0.00064 -0.00008
Mn1 -0.02447 -0.02109 0.01714
Mn2 0.00454 0.00193 -0.00252
Mn3 -0.00104 0.00014 -0.00153
Mn4 -0.00340 -0.00067 0.01194

S8 moved by 0.00064 0.00318 0.01464
O1 0.00141 -0.00433 -0.00202
O2 -0.00281 0.00159 0.00517
Si1 0.00197 0.00507 0.00239
Si2 -0.00139 0.00092 0.00333
Si3 -0.00239 -0.00025 -0.00601
Si4 0.00075 -0.00745 -0.00152
Si5 0.00052 -0.00192 -0.00516
Si6 0.05495 -0.02635 0.05515
S1 -0.00034 -0.00082 0.00049
S2 0.00352 0.00251 -0.00180
S3 -0.00650 -0.00126 -0.00577
S4 0.00175 -0.00364 0.00382
S5 -0.00081 -0.00033 -0.00221
S6 -0.00296 -0.00143 -0.00077
S7 -0.00230 -0.00152 -0.00160
S8 -0.02475 0.04621 -0.10182
S9 -0.00036 0.00227 0.00225
S10 -0.00075 -0.00131 0.00068
S11 0.00277 0.00133 0.00208
S12 -0.00010 -0.00067 0.00245
S13 0.01411 -0.00162 0.01398
S14 0.00031 -0.00042 -0.00196
S15 -0.00196 0.00026 0.00297
S16 -0.00190 -0.00020 -0.00085
S17 -0.00037 -0.00090 0.00533
S18 -0.00067 -0.00107 0.00068
Mn1 -0.00926 -0.00740 0.00808
Mn2 0.00470 0.00221 -0.00286
Mn3 -0.00412 0.00383 -0.00236
Mn4 -0.02298 -0.00327 0.02783

S8 moved by -0.00064 -0.00318 -0.01464
O1 -0.00134 -0.00212 0.00567
O2 -0.00043 -0.00299 -0.00418
Si1 0.00250 0.00128 -0.00307
Si2 -0.00047 0.00126 -0.00328
Si3 -0.00241 0.00030 0.00100
Si4 0.00508 0.01030 0.00080
Si5 0.00133 0.00041 0.00525
Si6 -0.05735 0.02587 -0.06016
S1 -0.00131 -0.00303 0.00281
S2 0.00058 0.00243 0.00257
S3 0.00566 -0.00093 0.01059
S4 -0.00216 0.00382 -0.00518
S5 0.00029 -0.00099 -0.00076
S6 0.00137 0.00246 0.00038
S7 -0.00219 0.00010 -0.00205
S8 0.02220 -0.04413 0.10798
S9 0.00415 -0.00322 -0.00099
S10 -0.00106 -0.00104 0.00110
S11 0.00236 0.00124 0.00048
S12 -0.00042 0.00078 -0.00028
S13 -0.01489 0.00054 -0.01588
S14 0.00208 0.00052 -0.00213
S15 0.00036 0.00029 -0.00315
S16 -0.00473 -0.00263 -0.00118
S17 -0.00039 0.00138 0.00047
S18 -0.00122 -0.00086 -0.00070
Mn1 0.00726 0.00765 -0.00759
Mn2 0.00445 0.00063 0.00001
Mn3 0.00074 -0.00373 0.00377
Mn4 0.02998 0.00441 -0.03234

S9 moved by 0.01500 0.00005 0.00002
O1 -0.00188 -0.00554 0.01118
O2 -0.00412 -0.00262 0.00550
Si1 0.00463 0.00228 -0.00484
Si2 0.00592 0.02922 -0.00990
Si3 -0.00098 -0.00022 -0.00225
Si4 0.01113 0.02144 -0.02386
Si5 0.00239 -0.00080 -0.00270
Si6 0.00189 0.00502 -0.00108
S1 0.11139 -0.03513 -0.04734
S2 0.00236 -0.00418 0.00135
S3 0.00334 0.00145 0.00398
S4 -0.00055 0.00019 -0.00100
S5 0.07709 0.02996 0.05930
S6 -0.00208 -0.00229 -0.00091
S7 -0.00269 -0.00029 -0.00232
S8 0.00211 -0.00292 0.00166
S9 -0.21232 -0.02761 0.00464
S10 -0.00089 -0.00176 0.00182
S11 0.00182 0.00173 0.00143
S12 -0.00072 -0.00020 0.00111
S13 -0.00146 -0.00286 -0.00052
S14 0.00093 0.00020 -0.00222
S15 -0.00091 0.00043 0.00021
S16 -0.00193 -0.00677 0.00360
S17 -0.00010 -0.00035 0.00168
S18 -0.00101 -0.00129 0.00047
Mn1 0.00107 0.00018 0.00194
Mn2 0.00387 0.00120 -0.00124
Mn3 -0.00098 0.00264 0.00121
Mn4 0.00270 -0.00114 -0.00090

S9 moved by -0.01500 -0.00005 -0.00002
O1 0.00199 -0.00091 -0.00755
O2 0.00087 0.00121 -0.00424
Si1 -0.00016 0.00407 0.00420
Si2 -0.00764 -0.02697 0.01017
Si3 -0.00379 0.00025 -0.00279
Si4 -0.00569 -0.01844 0.02320
Si5 -0.00053 -0.00070 0.00269
Si6 -0.00575 -0.00440 -0.00378
S1 -0.12270 0.03314 0.05568
S2 0.00176 0.00901 -0.00055
S3 -0.00405 -0.00374 0.00077
S4 0.00015 -0.00006 -0.00032
S5 -0.07336 -0.02812 -0.05848
S6 0.00057 0.00356 0.00053
S7 -0.00183 -0.00112 -0.00133
S8 -0.00404 0.00386 0.00505
S9 0.22167 0.02151 -0.01245
S10 -0.00093 -0.00059 -0.00004
S11 0.00329 0.00085 0.00116
S12 0.00019 0.00031 0.00107
S13 0.00039 0.00172 -0.00175
S14 0.00145 -0.00011 -0.00187
S15 -0.00072 0.00012 -0.00034
S16 -0.00466 0.00401 -0.00574
S17 -0.00066 0.00082 0.00411
S18 -0.00088 -0.00065 -0.00047
Mn1 -0.00327 -0.00016 -0.00146
Mn2 0.00526 0.00165 -0.00161
Mn3 -0.00237 -0.00258 0.00015
Mn4 0.00546 0.00248 -0.00403

S9 moved by 0.00470 0.01425 -0.00001
O1 -0.00046 -0.00541 0.00738
O2 -0.00168 -0.00162 0.00108
Si1 0.00366 0.00279 -0.00302
Si2 0.00815 0.02507 0.00525
Si3 -0.00182 0.00017 -0.00254
Si4 0.00877 0.00452 -0.01250
Si5 0.00175 -0.00064 -0.00035
Si6 0.00239 0.00212 -0.00395
S1 -0.00002 0.01621 0.00553
S2 0.00111 0.00092 0.00020
S3 0.00343 0.00290 0.00834
S4 -0.00053 0.00019 -0.00015
S5 0.06617 0.05263 0.05758
S6 0.00199 0.00697 -0.00150
S7 -0.00253 -0.00019 -0.00217
S8 -0.00174 0.00042 0.00539
S9 -0.09134 -0.12374 -0.05045
S10 -0.00092 -0.00145 0.00142
S11 0.00219 0.00150 0.00129
S12 -0.00074 -0.00006 0.00130
S13 -0.00098 0.00013 0.00083
S14 0.00097 0.00026 -0.00174
S15 -0.00101 0.00015 -0.00043
S16 0.00157 0.00319 -0.00892
S17 -0.00038 -0.00009 0.00244
S18 -0.00083 -0.00125 -0.00017
Mn1 0.00030 -0.00094 0.00211
Mn2 0.00423 0.00127 -0.00131
Mn3 -0.00151 -0.00123 -0.00098
Mn4 -0.00019 0.01522 -0.00995

S9 moved by -0.00470 -0.01425 0.00001
O1 0.00059 -0.00101 -0.00375
O2 -0.00158 0.00016 0.00008
Si1 0.00082 0.00355 0.00237
Si2 -0.00990 -0.02282 -0.00482
Si3 -0.00297 -0.00012 -0.00250
Si4 -0.00296 -0.00118 0.01159
Si5 0.00011 -0.00087 0.00033
Si6 -0.00641 -0.00162 -0.00071
S1 -0.00139 -0.02056 -0.00228
S2 0.00303 0.00427 0.00052
S3 -0.00406 -0.00510 -0.00378
S4 0.00014 -0.00005 -0.00115
S5 -0.06258 -0.05237 -0.05715
S6 -0.00347 -0.00571 0.00108
S7 -0.00196 -0.00123 -0.00148
S8 -0.00030 0.00064 0.00139
S9 0.09028 0.12214 0.04764
S10 -0.00089 -0.00090 0.00037
S11 0.00293 0.00107 0.00130
S12 0.00021 0.00016 0.00089
S13 -0.00003 -0.00112 -0.00313
S14 0.00140 -0.00018 -0.00234
S15 -0.00062 0.00040 0.00030
S16 -0.00817 -0.00616 0.00714
S17 -0.00038 0.00056 0.00337
S18 -0.00106 -0.00068 0.00017
Mn1 -0.00252 0.00104 -0.00161
Mn2 0.00491 0.00159 -0.00155
Mn3 -0.00182 0.00132 0.00236
Mn4 0.00864 -0.01523 0.00534

S9 moved by 0.00064 0.00318 0.01464
O1 -0.00177 -0.00461 0.00753
O2 -0.00299 -0.00296 0.00757
Si1 0.00244 0.00155 -0.00319
Si2 0.00094 0.01693 -0.00832
Si3 -0.00193 -0.00027 -0.00151
Si4 -0.00759 0.00318 0.00967
Si5 0.00130 -0.00094 -0.00104
Si6 0.00069 0.00286 -0.00307
S1 -0.06228 0.01357 0.05637
S2 0.00160 -0.00301 0.00078
S3 0.00208 0.00259 0.00704
S4 -0.00067 0.00011 0.00047
S5 0.07891 0.05359 0.10129
S6 -0.00034 0.00016 -0.00113
S7 -0.00204 -0.00070 -0.00086
S8 -0.00249 0.00136 0.00539
S9 -0.00513 -0.08246 -0.17853
S10 -0.00086 -0.00108 0.00132
S11 0.00245 0.00131 0.00169
S12 -0.00028 0.00042 0.00073
S13 -0.00143 -0.00052 -0.00173
S14 0.00118 -0.00005 -0.00223
S15 -0.00079 0.00037 0.00007
S16 -0.00486 -0.00308 0.00302
S17 -0.00089 0.00053 0.00230
S18 -0.00105 -0.00116 0.00042
Mn1 -0.00012 0.00025 -0.00032
Mn2 0.00447 0.00133 -0.00122
Mn3 -0.00173 -0.00048 0.00184
Mn4 0.00318 0.00124 -0.00434

S9 moved by -0.00064 -0.00318 -0.01464
O1 0.00187 -0.00188 -0.00395
O2 -0.00025 0.00153 -0.00641
Si1 0.00205 0.00483 0.00256
Si2 -0.00275 -0.01472 0.00842
Si3 -0.00285 0.00031 -0.00357
Si4 0.01319 -0.00017 -0.01053
Si5 0.00056 -0.00057 0.00107
Si6 -0.00462 -0.00222 -0.00181
S1 0.05866 -0.01714 -0.05275
S2 0.00254 0.00787 0.00001
S3 -0.00278 -0.00487 -0.00232
S4 0.00030 0.00003 -0.00183
S5 -0.07463 -0.05171 -0.10129
S6 -0.00121 0.00097 0.00077
S7 -0.00248 -0.00071 -0.00281
S8 0.00055 -0.00039 0.00140
S9 0.00621 0.07795 0.17660
S10 -0.00095 -0.00127 0.00046
S11 0.00267 0.00126 0.00089
S12 -0.00025 -0.00033 0.00147
S13 0.00037 -0.00057 -0.00053
S14 0.00120 0.00014 -0.00185
S15 -0.00083 0.00018 -0.00020
S16 -0.00181 0.00009 -0.00495
S17 0.00013 -0.00006 0.00351
S18 -0.00084 -0.00077 -0.00042
Mn1 -0.00209 -0.00022 0.00084
Mn2 0.00467 0.00153 -0.00164
Mn3 -0.00163 0.00057 -0.00046
Mn4 0.00502 0.00033 -0.00070

S10 moved by 0.01500 0.00005 0.00002
O1 -0.00486 -0.00351 0.00302
O2 -0.00189 -0.00223 0.00224
Si1 0.01921 0.00976 0.00200
Si2 0.00056 0.00032 -0.00253
Si3 -0.00051 0.00259 -0.00265
Si4 0.00357 0.00210 -0.00246
Si5 0.00214 0.00919 -0.00068
Si6 -0.00123 0.00113 -0.00362
S1 -0.00085 -0.00222 0.00205
S2 0.00125 0.00258 -0.00081
S3 -0.00060 -0.00144 0.00359
S4 0.00136 0.00374 -0.00260
S5 -0.00037 -0.00071 -0.00119
S6 -0.00095 0.00082 0.00032
S7 0.00419 -0.01489 0.00218
S8 -0.00092 0.00010 0.00364
S9 0.00191 -0.00050 0.00070
S10 -0.17911 0.00935 0.03035
S11 0.00246 -0.00075 0.00104
S12 -0.00142 -0.00253 -0.00053
S13 -0.00065 -0.00044 -0.00035
S14 0.13393 -0.00970 -0.06125
S15 -0.00192 -0.00160 -0.00198
S16 -0.00389 -0.00157 0.00000
S17 -0.00038 0.00055 0.00255
S18 0.02122 -0.00350 0.02858
Mn1 0.00084 0.00255 0.00049
Mn2 0.00342 0.00161 0.00118
Mn3 -0.00033 -0.00116 0.00005
Mn4 0.00381 0.00034 -0.00332

S10 moved by -0.01500 -0.00005 -0.00002
O1 0.00495 -0.00285 0.00047
O2 -0.00136 0.00078 -0.00120
Si1 -0.01484 -0.00283 -0.00337
Si2 -0.00245 0.00188 0.00267
Si3 -0.00425 -0.00255 -0.00236
Si4 0.00230 0.00081 0.00166
Si5 -0.00031 -0.01063 0.00080
Si6 -0.00266 -0.00047 -0.00134
S1 -0.00082 -0.00162 0.00127
S2 0.00289 0.00232 0.00158
S3 -0.00010 -0.00083 0.00118
S4 -0.00186 -0.00371 0.00129
S5 -0.00015 -0.00062 -0.00179
S6 -0.00065 0.00020 -0.00068
S7 -0.00844 0.01323 -0.00568
S8 -0.00106 0.00089 0.00316
S9 0.00187 -0.00046 0.00060
S10 0.18935 -0.01326 -0.03069
S11 0.00266 0.00330 0.00153
S12 0.00085 0.00264 0.00270
S13 -0.00040 -0.00060 -0.00188
S14 -0.14285 0.01115 0.06013
S15 0.00027 0.00214 0.00184
S16 -0.00276 -0.00128 -0.00200
S17 -0.00038 -0.00007 0.00325
S18 -0.02386 0.00142 -0.02883
Mn1 -0.00303 -0.00251 0.00003
Mn2 0.00570 0.00125 -0.00400
Mn3 -0.00301 0.00123 0.00133
Mn4 0.00439 0.00103 -0.00169

S10 moved by 0.00470 0.01425 -0.00001
O1 0.00088 -0.00376 -0.00945
O2 -0.00183 -0.00050 0.00137
Si1 0.00440 0.12125 -0.07338
Si2 -0.00246 0.00322 0.00320
Si3 -0.00275 -0.00100 -0.00959
Si4 0.00370 0.00040 -0.00046
Si5 -0.00141 -0.00435 0.00065
Si6 -0.00090 0.00160 -0.00331
S1 -0.00070 -0.00154 0.00149
S2 0.00221 0.00177 0.00013
S3 -0.00109 -0.00058 0.00349
S4 0.00162 0.01623 -0.00443
S5 0.00012 -0.00026 -0.00217
S6 -0.00085 -0.00003 -0.00057
S7 -0.00133 -0.00538 0.00012
S8 -0.00186 0.00112 0.00322
S9 0.00134 -0.00058 0.00080
S10 -0.04823 -0.14742 0.10331
S11 0.00179 0.00488 0.00230
S12 -0.00181 0.00081 0.00377
S13 -0.00070 -0.00079 -0.00118
S14 0.04519 0.01061 -0.02019
S15 -0.00108 0.00138 -0.00011
S16 -0.00350 -0.00118 -0.00189
S17 -0.00018 -0.00030 0.00405
S18 0.00167 0.00094 -0.00061
Mn1 0.00150 -0.00116 0.00181
Mn2 0.00435 0.00229 -0.00142
Mn3 -0.00194 0.00152 0.00170
Mn4 0.00384 0.00083 -0.00264

S10 moved by -0.00470 -0.01425 0.00001
O1 -0.00076 -0.00265 0.01312
O2 -0.00142 -0.00091 -0.00034
Si1 0.00143 -0.11969 0.07753
Si2 0.00056 -0.00103 -0.00308
Si3 -0.00206 0.00104 0.00467
Si4 0.00217 0.00250 -0.00032
Si5 0.00328 0.00290 -0.00061
Si6 -0.00297 -0.00093 -0.00164
S1 -0.00097 -0.00228 0.00183
S2 0.00193 0.00314 0.00067
S3 0.00038 -0.00164 0.00133
S4 -0.00209 -0.01665 0.00322
S5 -0.00063 -0.00107 -0.00081
S6 -0.00074 0.00106 0.00021
S7 -0.00319 0.00400 -0.00384
S8 -0.00011 -0.00013 0.00358
S9 0.00244 -0.00038 0.00049
S10 0.04497 0.14978 -0.10663
S11 0.00335 -0.00234 0.00024
S12 0.00130 -0.00070 -0.00161
S13 -0.00035 -0.00024 -0.00104
S14 -0.04274 -0.01003 0.01611
S15 -0.00057 -0.00082 -0.00006
S16 -0.00316 -0.00167 -0.00014
S17 -0.00058 0.00079 0.00176
S18 -0.00345 -0.00288 0.00078
Mn1 -0.00373 0.00117 -0.00127
Mn2 0.00480 0.00055 -0.00143
Mn3 -0.00141 -0.00143 -0.00034
Mn4 0.00435 0.00054 -0.00237

S10 moved by 0.00064 0.00318 0.01464
O1 -0.00558 -0.01717 0.02987
O2 -0.00187 0.00024 0.00186
Si1 0.00401 -0.04661 0.05330
Si2 0.00193 -0.00321 -0.00845
Si3 -0.00316 -0.00037 -0.00186
Si4 0.00285 0.00137 -0.00117
Si5 0.00201 -0.00027 -0.00189
Si6 -0.00192 -0.00071 -0.00268
S1 -0.00111 -0.00209 0.00185
S2 0.00172 0.00334 0.00090
S3 -0.00118 -0.00002 0.00282
S4 0.00000 0.00275 -0.00415
S5 -0.00106 -0.00167 0.00014
S6 -0.00058 0.00142 0.00092
S7 -0.00108 -0.00086 -0.00389
S8 -0.00127 0.00095 0.00307
S9 0.00267 -0.00026 0.00102
S10 0.02307 0.06426 -0.10317
S11 0.00255 -0.00002 0.00095
S12 -0.00207 0.00354 0.00377
S13 -0.00044 -0.00052 -0.00106
S14 -0.03538 -0.00071 0.03586
S15 -0.00069 -0.00038 -0.00020
S16 -0.00336 -0.00169 0.00015
S17 -0.00025 -0.00013 0.00315
S18 0.01409 -0.00360 -0.00763
Mn1 -0.00101 -0.00023 0.00146
Mn2 0.00484 0.00191 -0.00053
Mn3 -0.00187 0.00025 -0.00179
Mn4 0.00411 0.00047 -0.00262

S10 moved by -0.00064 -0.00318 -0.01464
O1 0.00559 0.01035 -0.02576
O2 -0.00136 -0.00164 -0.00088
Si1 0.00072 0.05144 -0.05411
Si2 -0.00381 0.00535 0.00854
Si3 -0.00166 0.00038 -0.00322
Si4 0.00299 0.00156 0.00042
Si5 -0.00019 -0.00128 0.00197
Si6 -0.00196 0.00136 -0.00224
S1 -0.00055 -0.00175 0.00147
S2 0.00242 0.00158 -0.00012
S3 0.00047 -0.00217 0.00201
S4 -0.00036 -0.00250 0.00280
S5 0.00054 0.00033 -0.00310
S6 -0.00101 -0.00039 -0.00129
S7 -0.00340 -0.00060 0.00029
S8 -0.00071 0.00004 0.00371
S9 0.00111 -0.00070 0.00028
S10 -0.02545 -0.06477 0.10520
S11 0.00257 0.00262 0.00165
S12 0.00162 -0.00349 -0.00162
S13 -0.00061 -0.00052 -0.00119
S14 0.03812 0.00058 -0.04043
S15 -0.00095 0.00096 0.00006
S16 -0.00328 -0.00115 -0.00222
S17 -0.00050 0.00061 0.00266
S18 -0.01607 0.00185 0.00754
Mn1 -0.00117 0.00026 -0.00093
Mn2 0.00431 0.00093 -0.00232
Mn3 -0.00150 -0.00016 0.00322
Mn4 0.00408 0.00091 -0.00238

S11 moved by 0.01500 0.00005 0.00002
O1 -0.00007 -0.00509 -0.00012
O2 0.01604 -0.01011 -0.01662
Si1 0.00553 0.00695 -0.00126
Si2 -0.00141 0.00168 0.00076
Si3 0.02637 0.03381 -0.00377
Si4 0.00093 0.00566 0.00627
Si5 0.18163 -0.03247 -0.01033
Si6 -0.00113 0.00059 -0.00265
S1 -0.00039 -0.00184 0.00093
S2 0.00215 0.00200 0.00044
S3 -0.00046 -0.00148 0.00327
S4 -0.00713 -0.00474 -0.00207
S5 0.00025 -0.00057 -0.00154
S6 -0.00105 0.00013 -0.00019
S7 -0.00352 -0.00005 -0.00141
S8 -0.00136 0.00052 0.00362
S9 0.00115 -0.00063 0.00060
S10 -0.00100 -0.00195 0.00106
S11 -0.24527 0.02445 0.01799
S12 -0.00129 0.00823 -0.00017
S13 -0.00050 -0.00158 -0.00118
S14 0.00094 0.00033 -0.00131
S15 0.01653 0.00321 0.00592
S16 -0.00157 -0.00142 -0.00068
S17 0.00578 -0.01854 0.00775
S18 0.00058 -0.00541 -0.00100
Mn1 0.00141 -0.00164 -0.00247
Mn2 0.00084 -0.00256 0.00063
Mn3 0.00203 0.00173 -0.00005
Mn4 0.00399 0.00081 -0.00243

S11 moved by -0.01500 -0.00005 -0.00002
O1 0.00014 -0.00142 0.00368
O2 -0.01882 0.00852 0.01722
Si1 -0.00093 -0.00050 0.00061
Si2 -0.00049 0.00050 -0.00064
Si3 -0.03171 -0.03437 -0.00122
Si4 0.00491 -0.00272 -0.00700
Si5 -0.16764 0.02684 0.00947
Si6 -0.00274 0.00006 -0.00228
S1 -0.00127 -0.00199 0.00237
S2 0.00200 0.00290 0.00036
S3 -0.00024 -0.00076 0.00152
S4 0.00664 0.00464 0.00061
S5 -0.00076 -0.00076 -0.00143
S6 -0.00054 0.00088 -0.00018
S7 -0.00099 -0.00135 -0.00225
S8 -0.00062 0.00048 0.00317
S9 0.00262 -0.00033 0.00070
S10 -0.00079 -0.00041 0.00074
S11 0.23782 -0.01675 -0.01408
S12 0.00071 -0.00811 0.00232
S13 -0.00055 0.00054 -0.00108
S14 0.00140 -0.00026 -0.00286
S15 -0.01778 -0.00255 -0.00587
S16 -0.00506 -0.00147 -0.00138
S17 -0.00648 0.01914 -0.00203
S18 -0.00240 0.00331 0.00109
Mn1 -0.00355 0.00164 0.00299
Mn2 0.00833 0.00535 -0.00343
Mn3 -0.00540 -0.00161 0.00142
Mn4 0.00421 0.00056 -0.00257

S11 moved by 0.00470 0.01425 -0.00001
O1 0.00006 -0.00031 0.00480
O2 -0.00947 -0.00415 0.00543
Si1 -0.00293 -0.00562 0.00150
Si2 0.00063 0.00152 -0.00121
Si3 0.02840 0.16113 0.00428
Si4 0.00455 0.00004 -0.00417
Si5 0.04034 0.01877 0.00145
Si6 -0.00174 -0.00031 -0.00301
S1 -0.00105 -0.00205 0.00222
S2 0.00173 0.00275 0.00026
S3 -0.00062 -0.00120 0.00267
S4 0.00389 0.01619 0.00938
S5 -0.00046 -0.00076 -0.00157
S6 -0.00107 0.00079 -0.00043
S7 -0.00177 0.00085 -0.00158
S8 -0.00108 0.00032 0.00355
S9 0.00208 -0.00045 0.00063
S10 -0.00287 0.00281 -0.00117
S11 -0.05249 -0.21938 -0.01795
S12 0.00459 0.01445 -0.00126
S13 -0.00018 0.00031 -0.00055
S14 0.00237 0.00159 0.00008
S15 0.00393 -0.00362 0.00194
S16 -0.00261 0.00055 0.00090
S17 -0.00583 0.00597 0.00297
S18 -0.01414 0.00958 -0.00360
Mn1 -0.00169 0.00166 -0.00098
Mn2 0.00213 0.00180 -0.00425
Mn3 0.00125 -0.00339 0.00242
Mn4 0.00405 0.00015 -0.00275

S11 moved by -0.00470 -0.01425 0.00001
O1 0.00002 -0.00611 -0.00112
O2 0.00597 0.00290 -0.00418
Si1 0.00735 0.01190 -0.00212
Si2 -0.00251 0.00066 0.00127
Si3 -0.03283 -0.14935 -0.00876
Si4 0.00133 0.00281 0.00328
Si5 -0.03937 -0.02044 -0.00135
Si6 -0.00214 0.00094 -0.00193
S1 -0.00063 -0.00178 0.00111
S2 0.00241 0.00217 0.00053
S3 -0.00008 -0.00104 0.00211
S4 -0.00428 -0.01578 -0.01044
S5 -0.00006 -0.00058 -0.00140
S6 -0.00053 0.00024 0.00007
S7 -0.00270 -0.00227 -0.00207
S8 -0.00089 0.00067 0.00324
S9 0.00171 -0.00051 0.00068
S10 0.00105 -0.00519 0.00297
S11 0.05834 0.20971 0.01953
S12 -0.00494 -0.01397 0.00337
S13 -0.00087 -0.00133 -0.00168
S14 0.00001 -0.00154 -0.00420
S15 -0.00563 0.00405 -0.00212
S16 -0.00410 -0.00339 -0.00295
S17 0.00494 -0.00532 0.00282
S18 0.01237 -0.01161 0.00368
Mn1 -0.00052 -0.00160 0.00154
Mn2 0.00700 0.00110 0.00136
Mn3 -0.00458 0.00343 -0.00100
Mn4 0.00415 0.00121 -0.00225

S11 moved by 0.00064 0.00318 0.01464
O1 0.00011 -0.00016 0.00705
O2 -0.02219 0.00625 0.01273
Si1 -0.00438 -0.00285 0.00035
Si2 0.00005 0.00122 -0.00258
Si3 0.00197 0.04399 0.01305
Si4 0.00452 -0.00196 -0.00577
Si5 -0.00165 0.00672 0.01408
Si6 -0.00238 0.00053 -0.00371
S1 -0.00099 -0.00198 0.00225
S2 0.00204 0.00254 0.00063
S3 -0.00016 -0.00129 0.00280
S4 0.00603 0.02008 0.00868
S5 -0.00018 -0.00087 -0.00132
S6 -0.00082 0.00072 0.00041
S7 -0.00126 0.00026 -0.00217
S8 -0.00095 0.00001 0.00432
S9 0.00209 -0.00052 0.00105
S10 -0.00157 0.00088 -0.00016
S11 0.01317 -0.07180 -0.04115
S12 -0.00200 -0.00334 -0.00150
S13 -0.00013 0.00004 -0.00005
S14 0.00157 0.00083 -0.00167
S15 0.00779 0.00129 -0.00090
S16 -0.00323 0.00077 0.00107
S17 0.00214 -0.00171 0.00038
S18 -0.00402 0.00028 -0.00318
Mn1 -0.00274 0.00048 -0.00216
Mn2 0.00472 -0.00048 0.00032
Mn3 -0.00179 -0.00035 0.00051
Mn4 0.00425 0.00041 -0.00335

S11 moved by -0.00064 -0.00318 -0.01464
O1 -0.00002 -0.00627 -0.00337
O2 0.01921 -0.00766 -0.01180
Si1 0.00880 0.00923 -0.00098
Si2 -0.00193 0.00094 0.00264
Si3 -0.00704 -0.04418 -0.01861
Si4 0.00133 0.00488 0.00498
Si5 0.00227 -0.00816 -0.01392
Si6 -0.00150 0.00010 -0.00123
S1 -0.00068 -0.00186 0.00107
S2 0.00210 0.00238 0.00017
S3 -0.00053 -0.00095 0.00199
S4 -0.00640 -0.01956 -0.00978
S5 -0.00034 -0.00046 -0.00167
S6 -0.00077 0.00031 -0.00076
S7 -0.00323 -0.00167 -0.00149
S8 -0.00102 0.00098 0.00248
S9 0.00170 -0.00044 0.00024
S10 -0.00022 -0.00323 0.00194
S11 -0.00684 0.07417 0.04400
S12 0.00147 0.00337 0.00370
S13 -0.00091 -0.00107 -0.00218
S14 0.00084 -0.00079 -0.00244
S15 -0.00941 -0.00074 0.00072
S16 -0.00344 -0.00366 -0.00313
S17 -0.00287 0.00221 0.00538
S18 0.00213 -0.00216 0.00329
Mn1 0.00053 -0.00045 0.00269
Mn2 0.00444 0.00333 -0.00315
Mn3 -0.00159 0.00043 0.00088
Mn4 0.00395 0.00096 -0.00166

S12 moved by 0.01500 0.00005 0.00002
O1 -0.00099 -0.00351 0.00222
O2 -0.00232 -0.00211 -0.00017
Si1 0.00847 0.00504 -0.00047
Si2 -0.00161 0.00121 -0.00087
Si3 0.12372 0.05952 -0.06163
Si4 0.00219 0.00269 0.00019
Si5 0.00832 0.00058 0.00082
Si6 -0.00134 0.00019 -0.00289
S1 -0.00061 -0.00181 0.00166
S2 0.00188 0.00238 0.00062
S3 -0.00023 -0.00140 0.00286
S4 -0.00040 0.00131 -0.00775
S5 -0.00006 -0.00063 -0.00148
S6 -0.00182 -0.00056 0.00367
S7 -0.00374 -0.00143 0.00258
S8 -0.00140 0.00049 0.00358
S9 0.00144 -0.00083 0.00074
S10 -0.00203 -0.00244 -0.00068
S11 0.00160 0.00668 -0.00164
S12 -0.23124 -0.04881 0.01835
S13 -0.00031 -0.00101 -0.00070
S14 0.00083 -0.00014 -0.00137
S15 -0.00027 -0.00465 0.00249
S16 -0.00348 -0.00278 -0.00029
S17 0.04537 0.00489 -0.00337
S18 -0.00163 -0.00047 -0.00010
Mn1 0.00108 0.00083 -0.00092
Mn2 0.03858 -0.00573 0.03881
Mn3 0.01597 -0.00839 0.00848
Mn4 0.00404 0.00088 -0.00271

S12 moved by -0.01500 -0.00005 -0.00002
O1 0.00105 -0.00292 0.00143
O2 -0.00093 0.00071 0.00116
Si1 -0.00393 0.00129 -0.00013
Si2 -0.00033 0.00092 0.00095
Si3 -0.13494 -0.06422 0.06131
Si4 0.00362 0.00024 -0.00096
Si5 -0.00640 -0.00211 -0.00069
Si6 -0.00254 0.00045 -0.00205
S1 -0.00105 -0.00203 0.00166
S2 0.00227 0.00253 0.00018
S3 -0.00045 -0.00084 0.00194
S4 0.00008 -0.00118 0.00644
S5 -0.00046 -0.00070 -0.00150
S6 0.00029 0.00159 -0.00391
S7 -0.00080 0.00002 -0.00621
S8 -0.00058 0.00049 0.00322
S9 0.00235 -0.00013 0.00057
S10 0.00025 0.00006 0.00242
S11 0.00358 -0.00408 0.00420
S12 0.23640 0.05376 -0.02257
S13 -0.00071 -0.00003 -0.00153
S14 0.00153 0.00022 -0.00274
S15 -0.00138 0.00514 -0.00260
S16 -0.00314 -0.00013 -0.00170
S17 -0.04699 -0.00453 0.00924
S18 -0.00025 -0.00147 0.00009
Mn1 -0.00326 -0.00079 0.00143
Mn2 -0.02729 0.00808 -0.03957
Mn3 -0.02015 0.00916 -0.00777
Mn4 0.00417 0.00051 -0.00230

S12 moved by 0.00470 0.01425 -0.00001
O1 -0.00039 -0.00519 -0.00056
O2 -0.00494 0.00222 0.00423
Si1 0.00581 0.00740 -0.00011
Si2 0.00045 0.00340 0.00100
Si3 0.09183 0.07375 -0.05828
Si4 0.00629 -0.00017 -0.00262
Si5 0.00919 -0.00716 -0.00115
Si6 -0.00166 -0.00031 -0.00183
S1 -0.00105 -0.00146 0.00107
S2 0.00156 0.00258 0.00025
S3 -0.00058 -0.00068 0.00178
S4 0.00118 -0.00215 -0.00606
S5 -0.00034 -0.00071 -0.00191
S6 -0.00283 -0.00130 -0.00268
S7 -0.00301 -0.00213 0.00058
S8 -0.00098 0.00093 0.00264
S9 0.00151 -0.00062 0.00106
S10 -0.00374 0.00000 0.00361
S11 0.00986 0.01444 -0.00568
S12 -0.11894 -0.09432 0.07163
S13 -0.00099 -0.00017 -0.00125
S14 0.00252 0.00126 -0.00040
S15 -0.00469 0.00297 -0.00360
S16 -0.00543 0.00207 -0.00252
S17 0.01253 -0.00396 0.00191
S18 -0.00184 0.00009 -0.00095
Mn1 -0.00018 0.00052 0.00254
Mn2 0.00739 0.00367 0.00059
Mn3 -0.00239 0.00484 -0.00193
Mn4 0.00384 0.00017 -0.00137

S12 moved by -0.00470 -0.01425 0.00001
O1 0.00048 -0.00127 0.00419
O2 0.00172 -0.00364 -0.00326
Si1 -0.00137 -0.00101 -0.00053
Si2 -0.00236 -0.00123 -0.00092
Si3 -0.10199 -0.07559 0.05670
Si4 -0.00043 0.00307 0.00185
Si5 -0.00743 0.00562 0.00125
Si6 -0.00222 0.00095 -0.00310
S1 -0.00062 -0.00237 0.00224
S2 0.00259 0.00234 0.00054
S3 -0.00011 -0.00156 0.00301
S4 -0.00155 0.00234 0.00472
S5 -0.00018 -0.00062 -0.00106
S6 0.00124 0.00230 0.00239
S7 -0.00149 0.00070 -0.00426
S8 -0.00100 0.00006 0.00415
S9 0.00228 -0.00034 0.00024
S10 0.00189 -0.00234 -0.00179
S11 -0.00497 -0.01223 0.00841
S12 0.12453 0.09662 -0.07286
S13 -0.00005 -0.00087 -0.00099
S14 -0.00014 -0.00117 -0.00366
S15 0.00314 -0.00245 0.00349
S16 -0.00124 -0.00488 0.00047
S17 -0.01335 0.00450 0.00392
S18 -0.00004 -0.00201 0.00092
Mn1 -0.00201 -0.00051 -0.00201
Mn2 0.00141 -0.00081 -0.00371
Mn3 -0.00106 -0.00482 0.00326
Mn4 0.00435 0.00121 -0.00362

S12 moved by 0.00064 0.00318 0.01464
O1 -0.00078 -0.00031 0.00738
O2 -0.00135 0.00049 -0.00125
Si1 0.00237 -0.00220 -0.00515
Si2 -0.00383 -0.00272 -0.00373
Si3 -0.04697 -0.02647 0.04904
Si4 0.00119 0.00221 -0.00070
Si5 0.00231 -0.00131 0.00368
Si6 -0.00233 0.00057 -0.00407
S1 -0.00052 -0.00278 0.00232
S2 0.00293 0.00248 0.00080
S3 0.00016 -0.00189 0.00356
S4 -0.00850 -0.00351 0.00936
S5 -0.00023 -0.00076 -0.00139
S6 0.00286 -0.00068 0.01250
S7 -0.00054 -0.00092 0.00263
S8 -0.00114 -0.00027 0.00478
S9 0.00184 -0.00030 0.00031
S10 -0.00311 0.00245 0.00360
S11 0.00306 0.00216 -0.00235
S12 -0.00156 0.04809 -0.10480
S13 0.00023 -0.00075 -0.00006
S14 0.00223 0.00043 -0.00130
S15 0.00039 -0.00258 0.00004
S16 -0.00217 -0.00363 0.00006
S17 0.00942 0.00080 -0.00551
S18 -0.00114 -0.00089 -0.00078
Mn1 -0.00204 0.00279 -0.00172
Mn2 0.04081 -0.00886 0.03310
Mn3 0.00191 -0.00367 0.00358
Mn4 0.00451 0.00202 -0.00395

S12 moved by -0.00064 -0.00318 -0.01464
O1 0.00086 -0.00616 -0.00378
O2 -0.00190 -0.00190 0.00229
Si1 0.00210 0.00852 0.00454
Si2 0.00195 0.00490 0.00381
Si3 0.04173 0.02595 -0.05458
Si4 0.00467 0.00071 -0.00009
Si5 -0.00043 -0.00023 -0.00363
Si6 -0.00155 0.00007 -0.00087
S1 -0.00115 -0.00105 0.00100
S2 0.00121 0.00243 0.00000
S3 -0.00086 -0.00035 0.00122
S4 0.00791 0.00356 -0.01046
S5 -0.00029 -0.00057 -0.00157
S6 -0.00449 0.00180 -0.01314
S7 -0.00391 -0.00050 -0.00621
S8 -0.00083 0.00126 0.00201
S9 0.00195 -0.00066 0.00098
S10 0.00126 -0.00473 -0.00178
S11 0.00210 0.00045 0.00488
S12 0.00020 -0.04726 0.10688
S13 -0.00127 -0.00028 -0.00217
S14 0.00015 -0.00033 -0.00277
S15 -0.00201 0.00312 -0.00021
S16 -0.00449 0.00078 -0.00208
S17 -0.01006 -0.00027 0.01139
S18 -0.00075 -0.00105 0.00076
Mn1 -0.00016 -0.00275 0.00227
Mn2 -0.03019 0.01124 -0.03539
Mn3 -0.00543 0.00393 -0.00223
Mn4 0.00369 -0.00065 -0.00106

S13 moved by 0.01500 0.00005 0.00002
O1 -0.00177 -0.00280 0.00244
O2 -0.00492 -0.00214 -0.00168
Si1 0.00231 0.00341 -0.00094
Si2 0.00675 0.00042 0.00202
Si3 -0.00177 -0.00032 -0.00371
Si4 0.07113 0.06260 0.00884
Si5 0.00043 0.00006 -0.00005
Si6 0.01771 -0.00032 -0.02448
S1 -0.00167 0.00148 0.00131
S2 -0.00367 0.01065 0.00595
S3 -0.00082 -0.00050 -0.00592
S4 -0.00011 -0.00011 0.00017
S5 -0.00067 0.00002 -0.00125
S6 0.00023 -0.00179 -0.00247
S7 -0.00243 -0.00069 -0.00146
S8 0.00197 -0.00128 0.01842
S9 0.00097 -0.00066 -0.00020
S10 -0.00103 -0.00132 0.00101
S11 0.00258 0.00165 0.00161
S12 -0.00007 -0.00051 0.00196
S13 -0.11804 -0.07523 -0.00955
S14 0.00148 0.00001 -0.00265
S15 -0.00121 0.00011 0.00004
S16 0.02145 0.00698 0.00609
S17 -0.00136 -0.00082 0.00428
S18 -0.00116 -0.00105 0.00045
Mn1 0.00230 0.00111 -0.00098
Mn2 0.00451 0.00115 -0.00200
Mn3 0.00825 -0.00104 0.00182
Mn4 -0.00136 0.00093 0.00093

S13 moved by -0.01500 -0.00005 -0.00002
O1 0.00186 -0.00366 0.00119
O2 0.00169 0.00080 0.00263
Si1 0.00215 0.00295 0.00028
Si2 -0.00864 0.00173 -0.00197
Si3 -0.00303 0.00036 -0.00132
Si4 -0.06405 -0.05656 -0.00864
Si5 0.00140 -0.00161 0.00010
Si6 -0.02228 0.00104 0.02022
S1 -0.00007 -0.00534 0.00202
S2 0.00797 -0.00569 -0.00508
S3 0.00009 -0.00173 0.01070
S4 -0.00029 0.00025 -0.00149
S5 0.00013 -0.00138 -0.00172
S6 -0.00179 0.00278 0.00210
S7 -0.00206 -0.00073 -0.00219
S8 -0.00392 0.00232 -0.01184
S9 0.00283 -0.00029 0.00149
S10 -0.00078 -0.00103 0.00076
S11 0.00254 0.00093 0.00097
S12 -0.00047 0.00062 0.00021
S13 0.11532 0.07110 0.00529
S14 0.00087 0.00009 -0.00141
S15 -0.00041 0.00044 -0.00018
S16 -0.02763 -0.00962 -0.00784
S17 0.00061 0.00132 0.00150
S18 -0.00070 -0.00090 -0.00046
Mn1 -0.00453 -0.00109 0.00149
Mn2 0.00464 0.00171 -0.00085
Mn3 -0.01112 0.00075 -0.00007
Mn4 0.00966 0.00044 -0.00588

S13 moved by 0.00470 0.01425 -0.00001
O1 -0.00233 -0.00159 0.00366
O2 -0.00063 0.00877 0.01632
Si1 0.00250 0.00373 -0.00182
Si2 0.00755 -0.00597 0.00225
Si3 -0.00029 -0.00160 -0.00263
Si4 0.07673 0.09479 0.00782
Si5 0.00364 0.00030 -0.00722
Si6 0.00774 0.01910 -0.00111
S1 0.00674 0.00589 -0.00139
S2 -0.00230 0.02222 0.01489
S3 -0.00043 -0.00402 -0.00064
S4 -0.00035 -0.00010 -0.00049
S5 0.00117 0.00253 -0.00193
S6 -0.00361 0.00217 0.00048
S7 -0.00244 -0.00052 -0.00159
S8 -0.00123 -0.00421 0.00811
S9 -0.00060 0.00083 0.00022
S10 -0.00087 -0.00152 0.00099
S11 0.00155 0.00255 0.00172
S12 -0.00067 0.00038 0.00104
S13 -0.10927 -0.15658 -0.04424
S14 0.00092 0.00039 -0.00234
S15 -0.00063 0.00123 0.00167
S16 0.01125 -0.00084 0.00272
S17 -0.00139 0.00326 -0.00053
S18 -0.00060 -0.00162 0.00138
Mn1 0.00061 0.00056 -0.00003
Mn2 0.00390 0.00113 -0.00118
Mn3 0.00191 0.00456 0.00430
Mn4 0.00143 0.00418 -0.00048

S13 moved by -0.00470 -0.01425 0.00001
O1 0.00241 -0.00485 -0.00005
O2 -0.00250 -0.00975 -0.01487
Si1 0.00197 0.00263 0.00117
Si2 -0.00943 0.00805 -0.00217
Si3 -0.00450 0.00163 -0.00239
Si4 -0.06527 -0.08534 -0.00658
Si5 -0.00177 -0.00185 0.00717
Si6 -0.01160 -0.01837 -0.00375
S1 -0.00817 -0.00944 0.00453
S2 0.00645 -0.01759 -0.01434
S3 -0.00030 0.00175 0.00549
S4 -0.00004 0.00023 -0.00083
S5 -0.00167 -0.00384 -0.00104
S6 0.00200 -0.00113 -0.00085
S7 -0.00206 -0.00090 -0.00206
S8 -0.00067 0.00520 -0.00115
S9 0.00432 -0.00174 0.00108
S10 -0.00094 -0.00083 0.00079
S11 0.00356 0.00003 0.00086
S12 0.00014 -0.00027 0.00113
S13 0.10182 0.14857 0.03952
S14 0.00144 -0.00031 -0.00175
S15 -0.00098 -0.00067 -0.00178
S16 -0.01763 -0.00209 -0.00470
S17 0.00065 -0.00279 0.00636
S18 -0.00127 -0.00032 -0.00138
Mn1 -0.00280 -0.00049 0.00053
Mn2 0.00524 0.00172 -0.00167
Mn3 -0.00517 -0.00446 -0.00285
Mn4 0.00677 -0.00280 -0.00445

S13 moved by 0.00064 0.00318 0.01464
O1 -0.00161 -0.00227 0.00364
O2 0.00202 0.02396 0.02331
Si1 0.00186 0.00351 -0.00199
Si2 0.00577 -0.00199 0.00068
Si3 -0.00351 -0.00135 -0.00544
Si4 0.01627 0.01478 0.02867
Si5 0.00360 -0.00065 -0.01372
Si6 -0.01170 0.01525 0.10522
S1 -0.00220 -0.00426 -0.00034
S2 0.00066 0.01515 0.00770
S3 -0.00672 -0.00325 0.01337
S4 0.00052 0.00008 0.00123
S5 -0.00089 -0.00052 -0.00125
S6 -0.00194 0.00035 -0.00240
S7 -0.00220 -0.00122 -0.00063
S8 0.00591 -0.00119 0.01859
S9 0.00196 0.00164 -0.00045
S10 -0.00015 -0.00156 0.00101
S11 0.00228 0.00216 0.00231
S12 0.00004 -0.00012 0.00215
S13 -0.02835 -0.07286 -0.19022
S14 -0.00030 0.00026 -0.00185
S15 0.00012 0.00167 0.00445
S16 0.01420 0.00317 -0.00629
S17 -0.00026 -0.00233 0.00620
S18 0.00014 -0.00213 0.00436
Mn1 -0.00058 0.00406 -0.00444
Mn2 0.00517 0.00134 -0.00323
Mn3 -0.00358 0.00643 0.00265
Mn4 0.00350 0.00188 0.00673

S13 moved by -0.00064 -0.00318 -0.01464
O1 0.00169 -0.00419 -0.00001
O2 -0.00517 -0.02485 -0.02213
Si1 0.00262 0.00285 0.00135
Si2 -0.00772 0.00419 -0.00062
Si3 -0.00128 0.00140 0.00044
Si4 -0.00975 -0.01104 -0.02950
Si5 -0.00175 -0.00085 0.01381
Si6 0.00832 -0.01688 -0.11987
S1 0.00051 0.00041 0.00368
S2 0.00348 -0.01058 -0.00712
S3 0.00618 0.00106 -0.00882
S4 -0.00092 0.00007 -0.00258
S5 0.00037 -0.00084 -0.00171
S6 0.00033 0.00068 0.00207
S7 -0.00229 -0.00019 -0.00303
S8 -0.00809 0.00225 -0.01221
S9 0.00182 -0.00261 0.00175
S10 -0.00167 -0.00078 0.00077
S11 0.00283 0.00041 0.00026
S12 -0.00058 0.00024 0.00002
S13 0.02611 0.07313 0.19839
S14 0.00267 -0.00016 -0.00217
S15 -0.00174 -0.00114 -0.00460
S16 -0.02084 -0.00605 0.00412
S17 -0.00051 0.00280 -0.00041
S18 -0.00201 0.00018 -0.00429
Mn1 -0.00164 -0.00408 0.00501
Mn2 0.00398 0.00152 0.00040
Mn3 0.00031 -0.00642 -0.00121
Mn4 0.00473 -0.00054 -0.01181

S14 moved by 0.01500 0.00005 0.00002
O1 0.00426 -0.00123 -0.00582
O2 -0.00132 0.00310 -0.00136
Si1 0.01247 -0.02521 0.00678
Si2 -0.00376 0.00247 0.00454
Si3 -0.00379 -0.00186 -0.00540
Si4 0.00094 0.00105 0.00271
Si5 0.00399 -0.01805 0.00491
Si6 -0.00264 -0.00062 -0.00074
S1 -0.00059 -0.00179 0.00127
S2 0.00280 0.00229 0.00030
S3 0.00121 -0.00036 0.00226
S4 -0.00129 0.00445 -0.00090
S5 0.00017 -0.00035 -0.00213
S6 -0.00057 0.00012 -0.00089
S7 -0.00150 0.00140 -0.00037
S8 -0.00074 0.00071 0.00244
S9 0.00163 -0.00062 0.00068
S10 0.14305 -0.00114 -0.04416
S11 0.00232 0.00262 0.00138
S12 -0.00063 0.00161 0.00185
S13 -0.00021 -0.00090 -0.00259
S14 -0.20197 0.03218 -0.01848
S15 0.00040 0.00468 0.00044
S16 -0.00213 -0.00151 -0.00134
S17 0.00041 -0.00083 0.00320
S18 0.04230 -0.00628 0.05393
Mn1 -0.00059 0.00011 0.00006
Mn2 0.00539 0.00188 -0.00148
Mn3 -0.00389 0.00107 0.00076
Mn4 0.00429 0.00101 -0.00185

S14 moved by -0.01500 -0.00005 -0.00002
O1 -0.00406 -0.00519 0.00936
O2 -0.00185 -0.00447 0.00230
Si1 -0.00756 0.03113 -0.00763
Si2 0.00187 -0.00030 -0.00445
Si3 -0.00104 0.00186 0.00040
Si4 0.00485 0.00189 -0.00346
Si5 -0.00219 0.01629 -0.00488
Si6 -0.00123 0.00128 -0.00416
S1 -0.00107 -0.00205 0.00205
S2 0.00134 0.00261 0.00044
S3 -0.00189 -0.00188 0.00252
S4 0.00081 -0.00424 -0.00045
S5 -0.00068 -0.00098 -0.00085
S6 -0.00102 0.00091 0.00053
S7 -0.00288 -0.00305 -0.00313
S8 -0.00126 0.00028 0.00436
S9 0.00215 -0.00034 0.00062
S10 -0.13362 -0.00253 0.04346
S11 0.00279 -0.00004 0.00120
S12 0.00008 -0.00144 0.00034
S13 -0.00083 -0.00015 0.00032
S14 0.19387 -0.03035 0.02010
S15 -0.00200 -0.00415 -0.00056
S16 -0.00450 -0.00134 -0.00065
S17 -0.00115 0.00132 0.00260
S18 -0.04554 0.00458 -0.05700
Mn1 -0.00158 -0.00004 0.00047
Mn2 0.00375 0.00099 -0.00130
Mn3 0.00051 -0.00100 0.00060
Mn4 0.00391 0.00036 -0.00315

S14 moved by 0.00470 0.01425 -0.00001
O1 0.00168 -0.00300 0.00174
O2 0.00073 0.00339 -0.00522
Si1 -0.00718 -0.00070 0.00713
Si2 -0.00134 0.00061 -0.00189
Si3 -0.00296 -0.00148 -0.00299
Si4 0.00135 0.00372 0.00293
Si5 -0.00255 -0.00866 -0.01201
Si6 -0.00304 -0.00182 0.00014
S1 -0.00065 -0.00216 0.00120
S2 0.00223 0.00379 0.00055
S3 0.00063 -0.00033 0.00251
S4 -0.00297 0.00207 -0.00040
S5 -0.00030 -0.00087 -0.00137
S6 -0.00062 0.00083 -0.00012
S7 -0.00214 0.00146 -0.00320
S8 -0.00040 0.00058 0.00259
S9 0.00196 -0.00035 0.00052
S10 0.03213 0.01243 -0.01586
S11 0.00277 0.00318 0.00177
S12 -0.00056 0.00181 0.00143
S13 -0.00046 -0.00027 -0.00146
S14 -0.03078 -0.04012 0.00706
S15 -0.00031 0.01104 -0.00334
S16 -0.00304 -0.00174 -0.00137
S17 -0.00014 0.00025 0.00236
S18 0.00965 0.01466 0.02089
Mn1 -0.00081 0.00082 -0.00063
Mn2 0.00438 0.00029 -0.00188
Mn3 -0.00151 -0.00012 0.00044
Mn4 0.00425 0.00067 -0.00154

S14 moved by -0.00470 -0.01425 0.00001
O1 -0.00167 -0.00349 0.00185
O2 -0.00400 -0.00481 0.00630
Si1 0.01179 0.00713 -0.00762
Si2 -0.00060 0.00160 0.00197
Si3 -0.00186 0.00154 -0.00207
Si4 0.00453 -0.00084 -0.00370
Si5 0.00434 0.00710 0.01218
Si6 -0.00090 0.00237 -0.00500
S1 -0.00102 -0.00168 0.00211
S2 0.00193 0.00112 0.00033
S3 -0.00132 -0.00190 0.00223
S4 0.00270 -0.00210 -0.00088
S5 -0.00021 -0.00048 -0.00160
S6 -0.00096 0.00020 -0.00025
S7 -0.00239 -0.00291 -0.00043
S8 -0.00155 0.00041 0.00416
S9 0.00183 -0.00060 0.00078
S10 -0.03472 -0.01517 0.01793
S11 0.00236 -0.00060 0.00080
S12 0.00001 -0.00168 0.00075
S13 -0.00058 -0.00076 -0.00081
S14 0.03351 0.04016 -0.01249
S15 -0.00127 -0.00985 0.00299
S16 -0.00360 -0.00110 -0.00069
S17 -0.00062 0.00023 0.00343
S18 -0.01118 -0.01656 -0.01998
Mn1 -0.00141 -0.00074 0.00113
Mn2 0.00477 0.00252 -0.00100
Mn3 -0.00187 0.00021 0.00100
Mn4 0.00396 0.00069 -0.00342

S14 moved by 0.00064 0.00318 0.01464
O1 0.00034 -0.00197 0.00477
O2 -0.00273 -0.00189 0.00021
Si1 0.00541 0.00337 -0.00186
Si2 0.00229 -0.00102 0.00201
Si3 -0.00437 -0.00122 -0.00339
Si4 0.00430 0.00126 0.00148
Si5 0.00227 -0.01952 0.01166
Si6 -0.00249 0.00322 -0.00020
S1 -0.00091 -0.00191 0.00138
S2 0.00095 0.00203 0.00124
S3 0.00124 -0.00011 0.00508
S4 0.00025 0.00025 -0.00005
S5 -0.00053 -0.00029 -0.00162
S6 -0.00129 0.00013 -0.00103
S7 -0.00325 -0.00226 -0.00125
S8 -0.00051 -0.00039 0.00351
S9 0.00174 -0.00008 0.00036
S10 -0.05623 0.00287 0.03901
S11 0.00335 0.00367 0.00133
S12 0.00034 0.00186 0.00154
S13 -0.00113 -0.00057 -0.00096
S14 -0.01646 0.00531 -0.21398
S15 0.00053 0.00636 -0.00019
S16 -0.00306 -0.00127 -0.00252
S17 -0.00005 -0.00066 0.00191
S18 0.06356 -0.00092 0.15278
Mn1 -0.00082 0.00107 -0.00213
Mn2 0.00566 0.00108 -0.00137
Mn3 -0.00241 0.00058 0.00361
Mn4 0.00401 0.00098 -0.00133

S14 moved by -0.00064 -0.00318 -0.01464
O1 -0.00019 -0.00452 -0.00089
O2 -0.00039 0.00051 0.00064
Si1 -0.00110 0.00320 0.00106
Si2 -0.00403 0.00309 -0.00197
Si3 -0.00045 0.00120 -0.00160
Si4 0.00153 0.00169 -0.00220
Si5 -0.00075 0.01817 -0.01183
Si6 -0.00140 -0.00246 -0.00465
S1 -0.00075 -0.00194 0.00193
S2 0.00314 0.00288 -0.00044
S3 -0.00188 -0.00207 -0.00019
S4 -0.00064 -0.00012 -0.00127
S5 0.00000 -0.00103 -0.00134
S6 -0.00032 0.00090 0.00067
S7 -0.00121 0.00079 -0.00238
S8 -0.00146 0.00135 0.00328
S9 0.00204 -0.00087 0.00093
S10 0.05498 -0.00509 -0.03691
S11 0.00174 -0.00100 0.00126
S12 -0.00088 -0.00174 0.00064
S13 0.00007 -0.00049 -0.00131
S14 0.02444 -0.00720 0.21934
S15 -0.00215 -0.00594 0.00009
S16 -0.00359 -0.00158 0.00050
S17 -0.00074 0.00120 0.00387
S18 -0.07135 0.00041 -0.16252
Mn1 -0.00138 -0.00101 0.00263
Mn2 0.00347 0.00179 -0.00147
Mn3 -0.00093 -0.00052 -0.00222
Mn4 0.00419 0.00039 -0.00365

S15 moved by 0.01500 0.00005 0.00002
O1 -0.00117 -0.00342 0.00199
O2 -0.00615 0.00046 0.00130
Si1 0.00717 0.00388 0.00075
Si2 -0.00095 0.00149 -0.00020
Si3 -0.00499 0.01009 -0.00393
Si4 0.00322 0.00130 -0.00163
Si5 0.10876 0.05140 0.07004
Si6 0.00087 0.00040 -0.00278
S1 -0.00081 -0.00196 0.00184
S2 0.00181 0.00231 0.00046
S3 -0.00112 -0.00284 0.00669
S4 0.00056 -0.00302 -0.00139
S5 -0.00019 -0.00066 -0.00154
S6 -0.00050 0.00041 0.00002
S7 -0.00660 0.00283 -0.00063
S8 -0.00087 0.00067 0.00216
S9 0.00180 -0.00065 0.00071
S10 -0.00200 -0.00108 0.00105
S11 0.01954 0.00064 0.00939
S12 0.00031 -0.00425 0.00323
S13 -0.00093 -0.00019 -0.00021
S14 0.00241 0.00021 -0.00075
S15 -0.14421 -0.05497 -0.06300
S16 -0.00311 -0.00123 -0.00040
S17 0.00427 0.00362 -0.00021
S18 -0.00026 0.00436 0.00130
Mn1 0.01674 -0.00631 -0.02311
Mn2 0.00594 -0.00301 0.00123
Mn3 -0.00267 -0.00087 0.00060
Mn4 0.00317 0.00040 -0.00296

S15 moved by -0.01500 -0.00005 -0.00002
O1 0.00126 -0.00304 0.00164
O2 0.00295 -0.00183 -0.00023
Si1 -0.00276 0.00249 -0.00140
Si2 -0.00094 0.00068 0.00029
Si3 0.00012 -0.01014 -0.00111
Si4 0.00266 0.00162 0.00085
Si5 -0.11019 -0.05638 -0.07445
Si6 -0.00473 0.00023 -0.00213
S1 -0.00086 -0.00187 0.00148
S2 0.00233 0.00260 0.00034
S3 0.00035 0.00061 -0.00195
S4 -0.00095 0.00318 0.00009
S5 -0.00033 -0.00068 -0.00143
S6 -0.00109 0.00062 -0.00039
S7 0.00209 -0.00435 -0.00306
S8 -0.00110 0.00033 0.00462
S9 0.00199 -0.00030 0.00059
S10 0.00020 -0.00128 0.00074
S11 -0.01479 0.00190 -0.00702
S12 -0.00079 0.00435 -0.00103
S13 -0.00012 -0.00084 -0.00203
S14 -0.00002 -0.00007 -0.00337
S15 0.14598 0.05924 0.06694
S16 -0.00354 -0.00162 -0.00163
S17 -0.00499 -0.00308 0.00597
S18 -0.00161 -0.00640 -0.00133
Mn1 -0.01877 0.00652 0.02423
Mn2 0.00333 0.00557 -0.00399
Mn3 -0.00070 0.00096 0.00079
Mn4 0.00503 0.00097 -0.00203

S15 moved by 0.00470 0.01425 -0.00001
O1 -0.00224 -0.00252 0.00201
O2 -0.00169 0.00163 0.01354
Si1 0.01104 -0.00174 0.00234
Si2 -0.00023 0.00175 -0.00039
Si3 -0.00145 0.01005 -0.00304
Si4 0.00631 -0.00136 -0.00668
Si5 0.07469 0.05654 0.05449
Si6 -0.00044 0.00032 -0.00357
S1 -0.00119 -0.00200 0.00225
S2 0.00172 0.00259 0.00044
S3 -0.00125 -0.00249 0.00387
S4 -0.00188 0.00050 -0.00106
S5 -0.00032 -0.00075 -0.00151
S6 -0.00076 0.00053 -0.00041
S7 -0.00743 0.01218 0.00353
S8 -0.00091 0.00034 0.00303
S9 0.00201 -0.00071 0.00079
S10 -0.00303 0.00053 0.00000
S11 0.01069 -0.00362 0.00576
S12 -0.00475 0.00295 -0.00173
S13 -0.00080 0.00058 0.00031
S14 0.00568 0.00896 0.00219
S15 -0.09803 -0.15743 -0.06787
S16 -0.00394 -0.00042 -0.00012
S17 0.00352 0.00437 -0.00025
S18 0.00738 0.01760 0.00034
Mn1 -0.00062 0.00549 0.00516
Mn2 0.00492 0.04947 -0.01170
Mn3 -0.00062 -0.00340 0.00167
Mn4 0.00365 0.00006 -0.00337

S15 moved by -0.00470 -0.01425 0.00001
O1 0.00231 -0.00393 0.00163
O2 -0.00159 -0.00300 -0.01260
Si1 -0.00653 0.00811 -0.00297
Si2 -0.00166 0.00042 0.00046
Si3 -0.00340 -0.00994 -0.00201
Si4 -0.00046 0.00429 0.00592
Si5 -0.07650 -0.05942 -0.05825
Si6 -0.00346 0.00029 -0.00134
S1 -0.00048 -0.00184 0.00107
S2 0.00242 0.00233 0.00036
S3 0.00052 0.00027 0.00081
S4 0.00153 -0.00039 -0.00026
S5 -0.00019 -0.00059 -0.00146
S6 -0.00083 0.00051 0.00004
S7 0.00289 -0.01344 -0.00708
S8 -0.00104 0.00066 0.00374
S9 0.00178 -0.00025 0.00051
S10 0.00122 -0.00291 0.00179
S11 -0.00553 0.00625 -0.00316
S12 0.00422 -0.00285 0.00391
S13 -0.00024 -0.00161 -0.00256
S14 -0.00338 -0.00927 -0.00628
S15 0.10008 0.15636 0.07272
S16 -0.00270 -0.00242 -0.00191
S17 -0.00422 -0.00385 0.00601
S18 -0.00946 -0.02011 -0.00041
Mn1 -0.00144 -0.00550 -0.00478
Mn2 0.00435 -0.04293 0.00799
Mn3 -0.00275 0.00346 -0.00025
Mn4 0.00456 0.00131 -0.00162

S15 moved by 0.00064 0.00318 0.01464
O1 -0.00180 -0.00251 0.00285
O2 0.00350 0.01524 0.03487
Si1 0.00920 -0.00091 0.00152
Si2 -0.00091 0.00175 -0.00114
Si3 -0.00335 0.00532 0.00273
Si4 0.01016 -0.00545 -0.01240
Si5 0.07525 0.04585 0.08260
Si6 -0.00011 0.00227 -0.00713
S1 -0.00149 -0.00187 0.00288
S2 0.00206 0.00225 0.00102
S3 0.00255 -0.00505 0.01445
S4 -0.00282 0.00160 -0.00290
S5 -0.00031 -0.00072 -0.00156
S6 -0.00068 0.00014 0.00101
S7 -0.00645 0.01150 0.00127
S8 -0.00251 -0.00063 0.00672
S9 0.00219 -0.00099 0.00090
S10 -0.00322 -0.00020 0.00051
S11 0.00962 0.00042 0.00099
S12 0.00123 -0.00367 0.00140
S13 -0.00048 0.00145 0.00332
S14 0.00266 -0.00132 -0.00056
S15 -0.07839 -0.08346 -0.17349
S16 -0.00432 -0.00038 0.00088
S17 -0.00068 -0.00057 0.00204
S18 0.00452 0.00673 -0.00009
Mn1 -0.02312 0.01634 0.03808
Mn2 0.00586 -0.00232 0.00587
Mn3 -0.00192 -0.00058 -0.00111
Mn4 0.00377 -0.00022 -0.00551

S15 moved by -0.00064 -0.00318 -0.01464
O1 0.00187 -0.00396 0.00076
O2 -0.00707 -0.01700 -0.03477
Si1 -0.00469 0.00728 -0.00214
Si2 -0.00099 0.00041 0.00123
Si3 -0.00146 -0.00529 -0.00772
Si4 -0.00440 0.00842 0.01167
Si5 -0.07867 -0.05062 -0.08561
Si6 -0.00376 -0.00162 0.00221
S1 -0.00017 -0.00197 0.00044
S2 0.00209 0.00265 -0.00023
S3 -0.00319 0.00275 -0.00944
S4 0.00243 -0.00145 0.00155
S5 -0.00020 -0.00061 -0.00141
S6 -0.00091 0.00089 -0.00136
S7 0.00193 -0.01278 -0.00490
S8 0.00053 0.00163 0.00008
S9 0.00159 0.00003 0.00039
S10 0.00140 -0.00214 0.00127
S11 -0.00457 0.00221 0.00165
S12 -0.00173 0.00374 0.00081
S13 -0.00057 -0.00251 -0.00556
S14 -0.00029 0.00145 -0.00354
S15 0.08404 0.08676 0.17404
S16 -0.00231 -0.00248 -0.00290
S17 -0.00013 0.00100 0.00381
S18 -0.00643 -0.00877 0.00013
Mn1 0.01937 -0.01525 -0.03497
Mn2 0.00329 0.00492 -0.00848
Mn3 -0.00144 0.00070 0.00247
Mn4 0.00443 0.00159 0.00051

S16 moved by 0.01500 0.00005 0.00002
O1 -0.00013 -0.00353 0.00010
O2 0.01203 -0.01041 -0.00828
Si1 0.00148 0.00342 0.00045
Si2 0.00301 -0.00002 0.00192
Si3 -0.00018 0.00036 -0.00268
Si4 0.16386 -0.05281 0.03257
Si5 -0.00231 -0.00033 0.00977
Si6 0.00005 -0.00163 -0.01361
S1 0.00128 -0.00571 0.00465
S2 0.00071 0.00441 0.00105
S3 -0.00166 -0.00115 0.00361
S4 -0.00030 0.00008 -0.00038
S5 -0.00231 -0.00117 -0.00275
S6 -0.00539 -0.00316 -0.00249
S7 -0.00206 -0.00078 -0.00165
S8 0.00103 0.00004 0.00483
S9 0.00324 0.00417 -0.00196
S10 -0.00147 -0.00116 0.00087
S11 0.00430 0.00152 0.00130
S12 -0.00045 -0.00207 0.00273
S13 0.02373 0.00649 0.01405
S14 0.00237 -0.00005 -0.00180
S15 -0.00059 -0.00045 -0.00095
S16 -0.22502 0.04175 -0.04161
S17 -0.00093 0.00026 0.00291
S18 -0.00046 -0.00067 -0.00190
Mn1 -0.00137 0.00001 0.00026
Mn2 0.00398 0.00162 -0.00179
Mn3 0.01593 0.02044 -0.00168
Mn4 0.00762 0.00055 0.00245

S16 moved by -0.01500 -0.00005 -0.00002
O1 0.00023 -0.00292 0.00352
O2 -0.01562 0.00930 0.00944
Si1 0.00299 0.00292 -0.00109
Si2 -0.00502 0.00216 -0.00188
Si3 -0.00461 -0.00036 -0.00232
Si4 -0.16870 0.06129 -0.03630
Si5 0.00415 -0.00115 -0.00980
Si6 -0.00402 0.00229 0.00880
S1 -0.00291 0.00193 -0.00136
S2 0.00346 0.00049 -0.00026
S3 0.00099 -0.00108 0.00118
S4 -0.00009 0.00007 -0.00095
S5 0.00180 -0.00014 -0.00023
S6 0.00382 0.00434 0.00224
S7 -0.00244 -0.00063 -0.00200
S8 -0.00299 0.00096 0.00190
S9 0.00055 -0.00521 0.00333
S10 -0.00034 -0.00118 0.00090
S11 0.00081 0.00108 0.00131
S12 -0.00012 0.00222 -0.00058
S13 -0.02534 -0.00778 -0.01662
S14 0.00000 0.00014 -0.00228
S15 -0.00103 0.00100 0.00080
S16 0.22995 -0.04990 0.04247
S17 0.00019 0.00024 0.00288
S18 -0.00143 -0.00127 0.00189
Mn1 -0.00084 0.00000 0.00027
Mn2 0.00516 0.00123 -0.00105
Mn3 -0.01926 -0.02091 0.00312
Mn4 0.00065 0.00087 -0.00734

S16 moved by 0.00470 0.01425 -0.00001
O1 0.00110 -0.00130 0.00231
O2 -0.01346 -0.00037 0.00736
Si1 0.00278 0.00300 -0.00006
Si2 -0.00671 -0.00563 -0.00169
Si3 -0.00283 -0.00227 -0.00099
Si4 0.01419 0.02306 -0.00114
Si5 0.00263 0.00018 -0.00633
Si6 -0.00061 -0.00153 -0.00863
S1 -0.00663 0.00289 -0.00978
S2 0.00232 0.00428 0.00093
S3 -0.00070 -0.00187 0.00333
S4 -0.00031 0.00020 -0.00110
S5 0.00074 0.00132 -0.00199
S6 0.00227 0.01273 0.00786
S7 -0.00254 -0.00047 -0.00262
S8 -0.00040 -0.00010 0.00513
S9 -0.00281 0.00739 -0.00293
S10 -0.00122 -0.00088 0.00056
S11 0.00314 0.00332 0.00302
S12 -0.00158 0.00326 -0.00133
S13 0.01497 -0.00024 0.00823
S14 0.00149 -0.00028 -0.00175
S15 -0.00056 0.00098 0.00045
S16 -0.03050 -0.09675 -0.00667
S17 0.00004 0.00103 0.00197
S18 -0.00056 -0.00139 -0.00040
Mn1 -0.00067 0.00068 0.00057
Mn2 0.00478 0.00123 -0.00026
Mn3 0.01869 0.03966 -0.00264
Mn4 0.00294 0.00788 0.00856

S16 moved by -0.00470 -0.01425 0.00001
O1 -0.00102 -0.00516 0.00128
O2 0.01020 -0.00108 -0.00639
Si1 0.00169 0.00337 -0.00058
Si2 0.00484 0.00777 0.00175
Si3 -0.00198 0.00233 -0.00404
Si4 -0.00733 -0.02062 0.00074
Si5 -0.00079 -0.00171 0.00646
Si6 -0.00328 0.00216 0.00369
S1 0.00491 -0.00672 0.01301
S2 0.00182 0.00065 -0.00013
S3 0.00001 -0.00037 0.00148
S4 -0.00008 -0.00007 -0.00023
S5 -0.00125 -0.00259 -0.00103
S6 -0.00384 -0.01187 -0.00832
S7 -0.00196 -0.00094 -0.00104
S8 -0.00158 0.00109 0.00165
S9 0.00661 -0.00828 0.00414
S10 -0.00059 -0.00148 0.00121
S11 0.00201 -0.00074 -0.00042
S12 0.00105 -0.00317 0.00351
S13 -0.01613 -0.00076 -0.01051
S14 0.00090 0.00037 -0.00234
S15 -0.00107 -0.00044 -0.00061
S16 0.02439 0.09753 0.00408
S17 -0.00079 -0.00055 0.00383
S18 -0.00133 -0.00054 0.00039
Mn1 -0.00154 -0.00064 -0.00004
Mn2 0.00436 0.00163 -0.00259
Mn3 -0.02358 -0.04281 0.00451
Mn4 0.00533 -0.00638 -0.01345

S16 moved by 0.00064 0.00318 0.01464
O1 -0.00076 -0.00258 0.00629
O2 -0.01936 0.00768 0.00265
Si1 0.00187 0.00431 -0.00341
Si2 -0.00320 0.00074 -0.00409
Si3 -0.00148 -0.00179 -0.00373
Si4 0.04477 -0.01114 0.03948
Si5 0.00245 -0.00108 -0.00723
Si6 -0.00324 -0.00029 -0.00190
S1 -0.00046 -0.00520 0.00308
S2 0.00253 0.00223 0.00056
S3 0.00086 -0.00140 0.00410
S4 0.00017 0.00038 0.00051
S5 0.00026 -0.00095 -0.00012
S6 0.00172 0.00957 0.00341
S7 -0.00210 -0.00105 -0.00081
S8 -0.00150 0.00017 0.00399
S9 0.00538 -0.00857 0.00581
S10 0.00002 -0.00234 0.00224
S11 0.00300 0.00362 0.00336
S12 0.00013 -0.00094 0.00193
S13 0.00911 0.00093 -0.00521
S14 0.00089 -0.00027 -0.00343
S15 -0.00017 0.00118 0.00178
S16 -0.04482 -0.01622 -0.09247
S17 -0.00068 0.00007 0.00288
S18 -0.00256 -0.00083 0.00234
Mn1 -0.00129 0.00130 -0.00266
Mn2 0.00441 0.00099 -0.00231
Mn3 0.00270 0.01031 0.00509
Mn4 0.00136 0.01115 0.03787

S16 moved by -0.00064 -0.00318 -0.01464
O1 0.00083 -0.00388 -0.00265
O2 0.01609 -0.00906 -0.00174
Si1 0.00260 0.00205 0.00275
Si2 0.00132 0.00142 0.00416
Si3 -0.00331 0.00184 -0.00130
Si4 -0.03825 0.01396 -0.03970
Si5 -0.00061 -0.00045 0.00737
Si6 -0.00060 0.00091 -0.00309
S1 -0.00122 0.00143 0.00024
S2 0.00161 0.00270 0.00024
S3 -0.00156 -0.00084 0.00066
S4 -0.00056 -0.00025 -0.00183
S5 -0.00079 -0.00039 -0.00285
S6 -0.00330 -0.00864 -0.00380
S7 -0.00239 -0.00037 -0.00284
S8 -0.00050 0.00081 0.00283
S9 -0.00160 0.00772 -0.00458
S10 -0.00183 -0.00003 -0.00043
S11 0.00217 -0.00102 -0.00076
S12 -0.00067 0.00104 0.00025
S13 -0.01010 -0.00194 0.00313
S14 0.00149 0.00035 -0.00067
S15 -0.00146 -0.00064 -0.00193
S16 0.03675 0.01394 0.09282
S17 -0.00008 0.00041 0.00293
S18 0.00064 -0.00110 -0.00233
Mn1 -0.00091 -0.00127 0.00318
Mn2 0.00474 0.00187 -0.00054
Mn3 -0.00587 -0.00995 -0.00362
Mn4 0.00735 -0.01066 -0.04592

S17 moved by 0.01500 0.00005 0.00002
O1 0.00084 -0.00343 0.00126
O2 -0.00105 -0.00094 0.00130
Si1 -0.00200 0.00212 -0.00179
Si2 0.00066 0.00201 0.00079
Si3 0.12869 -0.04526 0.06010
Si4 0.00434 0.00074 -0.00021
Si5 -0.00622 0.00027 -0.00306
Si6 -0.00232 0.00022 -0.00276
S1 -0.00110 -0.00185 0.00180
S2 0.00179 0.00228 0.00052
S3 -0.00070 -0.00089 0.00209
S4 0.00217 -0.00115 0.00533
S5 -0.00068 -0.00103 -0.00158
S6 -0.00054 0.00059 -0.00180
S7 0.00109 -0.00082 -0.00268
S8 -0.00045 0.00046 0.00339
S9 0.00216 -0.00057 0.00013
S10 -0.00092 -0.00097 0.00097
S11 0.00859 -0.00639 0.00526
S12 0.04632 -0.00155 0.00946
S13 -0.00149 -0.00128 -0.00077
S14 0.00197 0.00004 -0.00172
S15 0.00378 0.00279 -0.00110
S16 -0.00388 -0.00081 -0.00143
S17 -0.23848 0.03555 -0.02157
S18 -0.00049 -0.00385 0.00047
Mn1 -0.00266 -0.00013 0.00161
Mn2 0.03387 0.00418 -0.03856
Mn3 0.02266 0.01959 -0.01347
Mn4 0.00409 0.00008 -0.00199

S17 moved by -0.01500 -0.00005 -0.00002
O1 -0.00078 -0.00302 0.00240
O2 -0.00219 -0.00050 -0.00032
Si1 0.00654 0.00422 0.00114
Si2 -0.00256 0.00016 -0.00074
Si3 -0.12671 0.04164 -0.06008
Si4 0.00150 0.00222 -0.00054
Si5 0.00818 -0.00169 0.00312
Si6 -0.00154 0.00041 -0.00220
S1 -0.00055 -0.00199 0.00151
S2 0.00236 0.00264 0.00028
S3 0.00001 -0.00135 0.00271
S4 -0.00263 0.00128 -0.00668
S5 0.00017 -0.00028 -0.00137
S6 -0.00106 0.00044 0.00147
S7 -0.00564 -0.00060 -0.00093
S8 -0.00153 0.00053 0.00341
S9 0.00160 -0.00039 0.00117
S10 -0.00091 -0.00138 0.00080
S11 -0.00361 0.00892 -0.00264
S12 -0.04604 0.00167 -0.00715
S13 0.00049 0.00020 -0.00143
S14 0.00042 0.00005 -0.00235
S15 -0.00548 -0.00232 0.00099
S16 -0.00276 -0.00206 -0.00059
S17 0.23153 -0.03199 0.02079
S18 -0.00139 0.00183 -0.00051
Mn1 0.00049 0.00016 -0.00110
Mn2 -0.02663 -0.00155 0.03773
Mn3 -0.02536 -0.01856 0.01412
Mn4 0.00410 0.00129 -0.00303

S17 moved by 0.00470 0.01425 -0.00001
O1 0.00050 -0.00458 -0.00031
O2 -0.00323 0.00066 0.00356
Si1 0.00185 0.00571 -0.00048
Si2 -0.00025 0.00292 0.00201
Si3 -0.00147 0.02302 -0.01336
Si4 0.00337 -0.00144 -0.00202
Si5 0.00614 -0.00319 -0.00457
Si6 -0.00217 0.00044 -0.00049
S1 -0.00064 -0.00146 0.00136
S2 0.00193 0.00238 -0.00004
S3 -0.00051 -0.00066 0.00154
S4 -0.00212 -0.00397 -0.00091
S5 -0.00043 -0.00027 -0.00087
S6 -0.00034 0.00039 -0.00183
S7 -0.00219 -0.00131 -0.00172
S8 -0.00084 0.00090 0.00219
S9 0.00142 -0.00065 0.00084
S10 -0.00061 -0.00176 0.00068
S11 -0.01338 0.01039 -0.00109
S12 0.01871 -0.00618 0.00526
S13 -0.00186 0.00263 -0.00421
S14 0.00040 0.00039 -0.00289
S15 0.00378 0.00411 -0.00194
S16 -0.00349 -0.00044 -0.00149
S17 -0.04218 -0.06632 0.05425
S18 -0.00417 0.00971 0.00217
Mn1 -0.00125 -0.00012 0.00253
Mn2 0.01499 0.00369 -0.01937
Mn3 0.02400 0.02500 -0.01721
Mn4 0.00406 0.00002 -0.00159

S17 moved by -0.00470 -0.01425 0.00001
O1 -0.00041 -0.00191 0.00390
O2 -0.00001 -0.00206 -0.00255
Si1 0.00265 0.00071 -0.00016
Si2 -0.00165 -0.00073 -0.00189
Si3 -0.00404 -0.02244 0.00781
Si4 0.00249 0.00434 0.00124
Si5 -0.00426 0.00166 0.00468
Si6 -0.00171 0.00019 -0.00444
S1 -0.00103 -0.00237 0.00195
S2 0.00222 0.00253 0.00082
S3 -0.00018 -0.00157 0.00324
S4 0.00163 0.00412 -0.00053
S5 -0.00008 -0.00106 -0.00212
S6 -0.00125 0.00064 0.00146
S7 -0.00231 -0.00010 -0.00193
S8 -0.00113 0.00010 0.00459
S9 0.00236 -0.00031 0.00047
S10 -0.00120 -0.00060 0.00110
S11 0.01862 -0.00790 0.00370
S12 -0.01918 0.00623 -0.00309
S13 0.00081 -0.00363 0.00195
S14 0.00196 -0.00030 -0.00122
S15 -0.00547 -0.00361 0.00185
S16 -0.00315 -0.00240 -0.00055
S17 0.04062 0.06480 -0.04663
S18 0.00222 -0.01150 -0.00212
Mn1 -0.00092 0.00011 -0.00199
Mn2 -0.00584 -0.00054 0.01655
Mn3 -0.02588 -0.02375 0.01727
Mn4 0.00414 0.00135 -0.00339

S17 moved by 0.00064 0.00318 0.01464
O1 -0.00140 -0.00047 0.00751
O2 -0.00050 -0.00120 -0.00265
Si1 0.00093 -0.00526 -0.00237
Si2 -0.00121 -0.00015 -0.00519
Si3 0.05588 -0.02642 0.05788
Si4 0.00289 0.00327 0.00140
Si5 0.00095 -0.00176 0.00372
Si6 -0.00248 0.00006 -0.00562
S1 -0.00042 -0.00231 0.00178
S2 0.00239 0.00241 0.00112
S3 -0.00002 -0.00166 0.00366
S4 0.01314 -0.00126 0.01235
S5 -0.00004 0.00049 0.00106
S6 -0.00231 0.00038 0.00288
S7 -0.00224 0.00025 -0.00164
S8 -0.00086 -0.00074 0.00583
S9 0.00061 -0.00060 0.00016
S10 -0.00119 -0.00001 0.00082
S11 0.00357 0.00206 -0.00175
S12 -0.00352 -0.00029 -0.00660
S13 0.00057 -0.00377 0.00229
S14 0.00130 -0.00052 -0.00308
S15 -0.00292 -0.00116 -0.00076
S16 -0.00332 -0.00219 -0.00092
S17 -0.02406 0.04396 -0.10422
S18 -0.00134 0.00280 0.00016
Mn1 -0.00363 0.00336 -0.00230
Mn2 -0.02842 -0.00468 0.03216
Mn3 -0.00668 -0.00587 0.00608
Mn4 0.00436 0.00129 -0.00379

S17 moved by -0.00064 -0.00318 -0.01464
O1 0.00148 -0.00597 -0.00390
O2 -0.00275 -0.00020 0.00370
Si1 0.00353 0.01154 0.00177
Si2 -0.00068 0.00232 0.00529
Si3 -0.05900 0.02532 -0.06281
Si4 0.00295 -0.00036 -0.00221
Si5 0.00092 0.00026 -0.00371
Si6 -0.00140 0.00058 0.00069
S1 -0.00126 -0.00153 0.00155
S2 0.00176 0.00250 -0.00033
S3 -0.00068 -0.00057 0.00112
S4 -0.01329 0.00133 -0.01338
S5 -0.00047 -0.00187 -0.00409
S6 0.00075 0.00066 -0.00328
S7 -0.00225 -0.00165 -0.00203
S8 -0.00111 0.00173 0.00095
S9 0.00321 -0.00036 0.00113
S10 -0.00063 -0.00232 0.00095
S11 0.00149 0.00055 0.00429
S12 0.00285 0.00042 0.00878
S13 -0.00161 0.00277 -0.00454
S14 0.00109 0.00062 -0.00099
S15 0.00129 0.00170 0.00058
S16 -0.00332 -0.00067 -0.00110
S17 0.02286 -0.04209 0.10927
S18 -0.00056 -0.00474 -0.00018
Mn1 0.00140 -0.00332 0.00286
Mn2 0.03623 0.00722 -0.03449
Mn3 0.00337 0.00605 -0.00467
Mn4 0.00385 0.00007 -0.00122

S18 moved by 0.01500 0.00005 0.00002
O1 -0.00177 -0.00358 0.00236
O2 -0.00726 -0.00046 -0.00377
Si1 0.00718 0.01030 -0.00138
Si2 -0.00082 0.00103 0.00008
Si3 0.00040 0.00404 -0.00075
Si4 0.00435 0.00200 -0.00096
Si5 0.02180 0.01085 0.00125
Si6 -0.00176 -0.00015 -0.00333
S1 -0.00081 -0.00194 0.00175
S2 0.00206 0.00254 0.00090
S3 -0.00054 -0.00118 0.00307
S4 -0.00118 -0.00076 -0.00103
S5 -0.00029 -0.00073 -0.00146
S6 -0.00086 0.00041 -0.00017
S7 -0.00239 -0.00087 -0.00229
S8 -0.00087 0.00050 0.00367
S9 0.00183 -0.00034 0.00052
S10 0.02177 -0.00591 0.01664
S11 0.00407 -0.01309 0.00121
S12 -0.00095 -0.00066 0.00108
S13 -0.00076 -0.00009 -0.00010
S14 0.04555 -0.00353 0.06748
S15 -0.00016 0.00903 0.00366
S16 -0.00282 -0.00118 -0.00273
S17 0.00009 -0.00325 0.00325
S18 -0.09349 -0.00578 -0.08744
Mn1 0.00016 0.00044 -0.00058
Mn2 0.00422 0.00024 0.00012
Mn3 -0.00072 0.00120 0.00110
Mn4 0.00399 0.00088 -0.00217

S18 moved by -0.01500 -0.00005 -0.00002
O1 0.00186 -0.00288 0.00126
O2 0.00404 -0.00104 0.00484
Si1 -0.00265 -0.00398 0.00080
Si2 -0.00106 0.00114 0.00000
Si3 -0.00525 -0.00397 -0.00431
Si4 0.00149 0.00090 0.00013
Si5 -0.02019 -0.01342 -0.00108
Si6 -0.00212 0.00081 -0.00158
S1 -0.00086 -0.00190 0.00157
S2 0.00208 0.00237 -0.00012
S3 -0.00015 -0.00106 0.00169
S4 0.00080 0.00091 -0.00030
S5 -0.00023 -0.00060 -0.00152
S6 -0.00073 0.00062 -0.00020
S7 -0.00209 -0.00056 -0.00136
S8 -0.00111 0.00048 0.00312
S9 0.00196 -0.00062 0.00078
S10 -0.02336 0.00355 -0.01431
S11 0.00103 0.01577 0.00137
S12 0.00043 0.00078 0.00111
S13 -0.00029 -0.00095 -0.00214
S14 -0.04225 0.00326 -0.06867
S15 -0.00148 -0.00839 -0.00376
S16 -0.00380 -0.00166 0.00069
S17 -0.00082 0.00370 0.00255
S18 0.09055 0.00517 0.08384
Mn1 -0.00235 -0.00041 0.00110
Mn2 0.00496 0.00263 -0.00297
Mn3 -0.00264 -0.00115 0.00028
Mn4 0.00422 0.00049 -0.00283

S18 moved by 0.00470 0.01425 -0.00001
O1 -0.00146 -0.00231 -0.00124
O2 -0.00413 0.00299 -0.01051
Si1 0.00530 -0.00214 0.00084
Si2 -0.00098 0.00142 0.00308
Si3 -0.00217 -0.00295 -0.00350
Si4 0.00141 0.00361 0.00155
Si5 0.02235 0.13786 -0.00760
Si6 -0.00106 0.00192 -0.00236
S1 -0.00042 -0.00179 0.00140
S2 0.00205 0.00151 -0.00057
S3 0.00012 -0.00080 0.00341
S4 -0.00029 0.00127 0.00015
S5 -0.00009 -0.00029 -0.00166
S6 -0.00097 0.00012 -0.00055
S7 -0.00411 0.00459 -0.00265
S8 -0.00121 0.00025 0.00343
S9 0.00157 -0.00062 0.00048
S10 0.00363 0.00006 0.00260
S11 -0.00117 0.00875 0.00001
S12 -0.00002 0.00073 0.00095
S13 -0.00067 -0.00102 -0.00179
S14 0.00954 0.01618 0.01464
S15 0.00452 0.02042 0.00471
S16 -0.00289 -0.00187 -0.00131
S17 -0.00292 0.01051 0.00425
S18 -0.03399 -0.19272 -0.00176
Mn1 0.00026 -0.00150 -0.00241
Mn2 0.00493 -0.00450 -0.00057
Mn3 -0.00097 -0.00055 -0.00054
Mn4 0.00384 0.00086 -0.00250

S18 moved by -0.00470 -0.01425 0.00001
O1 0.00156 -0.00414 0.00485
O2 0.00078 -0.00430 0.01146
Si1 -0.00081 0.00836 -0.00139
Si2 -0.00091 0.00076 -0.00299
Si3 -0.00266 0.00300 -0.00159
Si4 0.00445 -0.00077 -0.00240
Si5 -0.02061 -0.12997 0.00578
Si6 -0.00281 -0.00126 -0.00253
S1 -0.00126 -0.00204 0.00193
S2 0.00209 0.00340 0.00135
S3 -0.00081 -0.00144 0.00136
S4 -0.00011 -0.00109 -0.00147
S5 -0.00043 -0.00104 -0.00132
S6 -0.00062 0.00091 0.00018
S7 -0.00044 -0.00602 -0.00095
S8 -0.00077 0.00073 0.00335
S9 0.00222 -0.00034 0.00083
S10 -0.00576 -0.00235 -0.00085
S11 0.00622 -0.00614 0.00252
S12 -0.00053 -0.00062 0.00124
S13 -0.00038 -0.00002 -0.00046
S14 -0.00745 -0.01630 -0.01935
S15 -0.00598 -0.01939 -0.00476
S16 -0.00377 -0.00097 -0.00070
S17 0.00226 -0.01029 0.00145
S18 0.03278 0.18126 0.00434
Mn1 -0.00244 0.00153 0.00293
Mn2 0.00425 0.00741 -0.00226
Mn3 -0.00241 0.00061 0.00193
Mn4 0.00436 0.00050 -0.00250

S18 moved by 0.00064 0.00318 0.01464
O1 -0.00135 -0.00356 0.00255
O2 -0.00573 -0.01544 0.01422
Si1 0.00530 0.01047 -0.00438
Si2 -0.00239 0.00202 -0.00095
Si3 -0.00125 0.00091 -0.00292
Si4 0.00456 -0.00159 -0.00730
Si5 0.00532 0.02804 0.01615
Si6 -0.00094 -0.00106 -0.00474
S1 -0.00124 -0.00186 0.00261
S2 0.00232 0.00238 0.00267
S3 0.00017 -0.00031 0.00403
S4 -0.00107 -0.00112 -0.00080
S5 -0.00023 -0.00085 -0.00147
S6 -0.00054 0.00083 0.00051
S7 -0.00177 -0.00217 -0.00155
S8 -0.00114 0.00054 0.00406
S9 0.00228 -0.00084 0.00108
S10 0.02770 -0.01086 -0.00581
S11 0.00066 -0.00012 -0.00146
S12 -0.00029 -0.00071 0.00050
S13 -0.00012 0.00063 0.00268
S14 0.05897 0.00664 0.15910
S15 0.00168 0.00448 0.00073
S16 -0.00508 -0.00132 0.00132
S17 -0.00049 0.00468 0.00291
S18 -0.09270 -0.01768 -0.17806
Mn1 -0.00037 -0.00002 0.00015
Mn2 0.00439 0.00036 -0.00048
Mn3 -0.00039 -0.00271 -0.00121
Mn4 0.00373 0.00022 -0.00416

S18 moved by -0.00064 -0.00318 -0.01464
O1 0.00145 -0.00291 0.00108
O2 0.00262 0.01425 -0.01336
Si1 -0.00079 -0.00407 0.00373
Si2 0.00052 0.00014 0.00101
Si3 -0.00352 -0.00084 -0.00209
Si4 0.00133 0.00451 0.00653
Si5 -0.00358 -0.03010 -0.01616
Si6 -0.00295 0.00170 -0.00022
S1 -0.00043 -0.00197 0.00071
S2 0.00181 0.00254 -0.00189
S3 -0.00087 -0.00193 0.00076
S4 0.00068 0.00127 -0.00052
S5 -0.00030 -0.00048 -0.00150
S6 -0.00106 0.00020 -0.00087
S7 -0.00271 0.00071 -0.00207
S8 -0.00084 0.00044 0.00271
S9 0.00150 -0.00012 0.00021
S10 -0.02929 0.00829 0.00756
S11 0.00442 0.00259 0.00400
S12 -0.00026 0.00081 0.00169
S13 -0.00094 -0.00167 -0.00502
S14 -0.05041 -0.00741 -0.15397
S15 -0.00321 -0.00386 -0.00087
S16 -0.00154 -0.00151 -0.00338
S17 -0.00025 -0.00426 0.00290
S18 0.08420 0.01708 0.16920
Mn1 -0.00182 0.00007 0.00038
Mn2 0.00477 0.00256 -0.00237
Mn3 -0.00297 0.00282 0.00263
Mn4 0.00447 0.00116 -0.00082

Mn1 moved by 0.01500 0.00005 0.00002
O1 0.00159 -0.00121 0.00299
O2 -0.00063 0.00106 0.00415
Si1 -0.01205 -0.01024 -0.00192
Si2 -0.00141 -0.00095 -0.00029
Si3 -0.00363 0.00257 0.00964
Si4 0.00334 -0.00058 -0.00016
Si5 -0.00925 -0.00386 -0.00167
Si6 -0.02755 0.00048 -0.00168
S1 -0.00164 -0.00161 0.00120
S2 0.00630 0.00322 -0.00015
S3 0.01818 -0.00971 0.00530
S4 0.00491 0.00266 -0.00580
S5 -0.00064 -0.00157 -0.00161
S6 -0.00194 0.00134 -0.00107
S7 0.01103 0.00985 -0.00293
S8 0.02517 0.01661 -0.00937
S9 0.00406 0.00028 0.00141
S10 0.00102 0.00092 0.00043
S11 0.00503 -0.00014 -0.00018
S12 0.00189 0.00030 -0.00001
S13 0.00289 0.00016 -0.00088
S14 0.00168 0.00020 -0.00181
S15 0.01689 -0.00521 -0.02154
S16 -0.00359 -0.00088 -0.00131
S17 -0.00194 0.00058 0.00033
S18 0.00030 0.00003 0.00046
Mn1 -0.05640 -0.00923 0.03269
Mn2 0.00586 0.00398 -0.00529
Mn3 -0.00221 -0.00040 0.00117
Mn4 0.01274 0.00131 -0.00211

Mn1 moved by -0.01500 -0.00005 -0.00002
O1 -0.00154 -0.00527 0.00061
O2 -0.00263 -0.00247 -0.00316
Si1 0.01670 0.01665 0.00133
Si2 -0.00046 0.00314 0.00039
Si3 -0.00117 -0.00254 -0.01479
Si4 0.00252 0.00351 -0.00061
Si5 0.01120 0.00236 0.00178
Si6 0.02365 0.00026 -0.00333
S1 -0.00002 -0.00223 0.00212
S2 -0.00216 0.00171 0.00093
S3 -0.01817 0.00679 0.00009
S4 -0.00575 -0.00233 0.00434
S5 0.00012 0.00024 -0.00137
S6 0.00034 -0.00034 0.00072
S7 -0.01563 -0.01111 -0.00078
S8 -0.02789 -0.01656 0.01710
S9 -0.00028 -0.00125 -0.00008
S10 -0.00285 -0.00330 0.00135
S11 0.00007 0.00272 0.00277
S12 -0.00244 -0.00020 0.00221
S13 -0.00394 -0.00119 -0.00138
S14 0.00070 -0.00011 -0.00227
S15 -0.01861 0.00560 0.02095
S16 -0.00306 -0.00197 -0.00071
S17 0.00120 -0.00011 0.00549
S18 -0.00219 -0.00197 -0.00048
Mn1 0.05470 0.01061 -0.03301
Mn2 0.00323 -0.00114 0.00248
Mn3 -0.00114 0.00048 0.00022
Mn4 -0.00453 0.00001 -0.00293

Mn1 moved by 0.00470 0.01425 -0.00001
O1 0.00619 -0.00747 -0.00627
O2 -0.00224 -0.00034 0.00191
Si1 -0.02117 0.01665 -0.00110
Si2 -0.00399 0.00415 0.00754
Si3 -0.00193 -0.00380 -0.00702
Si4 0.00206 -0.00351 -0.00081
Si5 0.00083 0.00356 0.00161
Si6 -0.01055 0.01271 -0.01532
S1 -0.00151 0.00024 0.00135
S2 0.00447 -0.00045 0.00068
S3 -0.00369 0.00638 -0.00152
S4 0.00356 0.00351 0.00380
S5 -0.00002 -0.00011 -0.00265
S6 -0.00183 -0.00236 0.00027
S7 0.01688 0.03333 -0.00078
S8 0.02337 0.02125 -0.01165
S9 0.00274 -0.00129 0.00133
S10 0.00211 -0.00246 0.00083
S11 0.00177 0.00297 0.00088
S12 0.00118 0.00040 0.00335
S13 0.00158 -0.00012 0.00283
S14 0.00141 0.00085 -0.00112
S15 -0.00142 0.00618 0.00732
S16 -0.00340 -0.00059 0.00000
S17 -0.00102 0.00028 0.00536
S18 -0.00015 -0.00231 0.00044
Mn1 -0.02757 -0.08709 0.03164
Mn2 0.00702 -0.00336 -0.01301
Mn3 -0.00237 0.00253 -0.00221
Mn4 0.00767 0.00027 -0.00768

Mn1 moved by -0.00470 -0.01425 0.00001
O1 -0.00607 0.00099 0.00987
O2 -0.00101 -0.00108 -0.00095
Si1 0.02547 -0.01019 0.00043
Si2 0.00210 -0.00196 -0.00742
Si3 -0.00286 0.00385 0.00205
Si4 0.00377 0.00643 0.00006
Si5 0.00109 -0.00499 -0.00153
Si6 0.00676 -0.01209 0.01051
S1 -0.00016 -0.00406 0.00196
S2 -0.00034 0.00536 0.00010
S3 0.00308 -0.00857 0.00640
S4 -0.00391 -0.00335 -0.00512
S5 -0.00050 -0.00121 -0.00033
S6 0.00023 0.00336 -0.00062
S7 -0.02042 -0.03172 -0.00335
S8 -0.02667 -0.02111 0.01970
S9 0.00105 0.00031 -0.00004
S10 -0.00392 0.00014 0.00096
S11 0.00334 -0.00042 0.00169
S12 -0.00170 -0.00028 -0.00116
S13 -0.00264 -0.00090 -0.00508
S14 0.00097 -0.00077 -0.00296
S15 -0.00032 -0.00545 -0.00725
S16 -0.00324 -0.00225 -0.00203
S17 0.00025 0.00020 0.00044
S18 -0.00175 0.00036 -0.00045
Mn1 0.02570 0.08462 -0.03222
Mn2 0.00214 0.00617 0.01009
Mn3 -0.00098 -0.00246 0.00360
Mn4 0.00053 0.00106 0.00266

Mn1 moved by 0.00064 0.00318 0.01464
O1 -0.00139 -0.00215 0.00857
O2 0.00051 -0.00456 -0.01215
Si1 -0.00241 -0.00007 -0.00824
Si2 0.00111 0.00136 -0.00346
Si3 -0.00027 -0.00491 0.00058
Si4 0.00113 0.00225 0.00937
Si5 0.01035 0.01111 0.01730
Si6 -0.00112 -0.01054 0.00938
S1 -0.00199 -0.00084 -0.00056
S2 0.00139 0.00413 -0.00025
S3 0.00515 -0.00487 0.00538
S4 -0.00068 0.00480 0.00209
S5 -0.00122 -0.00191 -0.00121
S6 -0.00075 0.00100 -0.00231
S7 -0.00127 0.00358 0.00495
S8 -0.01251 -0.00794 0.01154
S9 0.00370 0.00068 -0.00018
S10 -0.00008 0.00000 0.00175
S11 -0.00034 0.00128 -0.00097
S12 -0.00115 0.00283 -0.00092
S13 -0.00134 -0.00033 -0.00493
S14 0.00103 -0.00062 -0.00403
S15 -0.02390 0.01398 0.03560
S16 -0.00334 -0.00093 -0.00377
S17 0.00084 0.00212 0.00047
S18 -0.00161 -0.00376 0.00054
Mn1 0.02591 0.00418 -0.07416
Mn2 0.00231 -0.00853 0.00060
Mn3 -0.00148 -0.00237 0.00551
Mn4 0.00343 0.00104 0.00351

Mn1 moved by -0.00064 -0.00318 -0.01464
O1 0.00145 -0.00431 -0.00491
O2 -0.00377 0.00316 0.01308
Si1 0.00696 0.00633 0.00757
Si2 -0.00301 0.00086 0.00352
Si3 -0.00458 0.00503 -0.00555
Si4 0.00470 0.00060 -0.01008
Si5 -0.00841 -0.01269 -0.01735
Si6 -0.00275 0.01109 -0.01433
S1 0.00027 -0.00298 0.00384
S2 0.00276 0.00076 0.00105
S3 -0.00571 0.00249 -0.00057
S4 0.00027 -0.00467 -0.00348
S5 0.00069 0.00056 -0.00176
S6 -0.00085 0.00000 0.00197
S7 -0.00333 -0.00522 -0.00863
S8 0.01034 0.00873 -0.00476
S9 0.00013 -0.00165 0.00145
S10 -0.00175 -0.00233 0.00003
S11 0.00548 0.00128 0.00356
S12 0.00063 -0.00274 0.00309
S13 0.00030 -0.00068 0.00270
S14 0.00135 0.00072 -0.00005
S15 0.02375 -0.01449 -0.03835
S16 -0.00331 -0.00190 0.00174
S17 -0.00161 -0.00165 0.00532
S18 -0.00028 0.00184 -0.00056
Mn1 -0.02952 -0.00232 0.07755
Mn2 0.00688 0.01145 -0.00345
Mn3 -0.00189 0.00244 -0.00413
Mn4 0.00477 0.00029 -0.00854

Mn2 moved by 0.01500 0.00005 0.00002
O1 0.00056 -0.00441 0.00068
O2 -0.00190 -0.00172 0.00045
Si1 0.00686 0.00360 -0.00589
Si2 -0.00009 0.00209 0.00018
Si3 0.03114 0.00090 -0.00288
Si4 0.00377 0.00204 -0.00008
Si5 0.00406 0.00510 -0.00221
Si6 -0.00151 0.00020 -0.00316
S1 -0.00077 -0.00188 0.00159
S2 0.00193 0.00233 0.00048
S3 -0.00043 -0.00132 0.00269
S4 -0.00617 -0.00141 -0.00090
S5 0.00003 -0.00049 -0.00104
S6 -0.00189 0.00033 -0.00084
S7 0.00068 -0.00438 -0.00689
S8 -0.00103 0.00055 0.00351
S9 0.00120 -0.00061 0.00061
S10 -0.00205 -0.00104 0.00118
S11 -0.00121 -0.00004 0.00189
S12 0.03158 -0.00737 0.03660
S13 -0.00059 -0.00120 -0.00036
S14 0.00201 -0.00044 -0.00086
S15 0.00046 0.00046 0.00113
S16 -0.00391 -0.00101 -0.00125
S17 0.03085 0.00132 -0.03281
S18 -0.00133 -0.00051 -0.00029
Mn1 0.00026 0.00211 -0.00261
Mn2 -0.10367 0.00531 0.01313
Mn3 0.00727 0.00105 0.00038
Mn4 0.00391 0.00045 -0.00244

Mn2 moved by -0.01500 -0.00005 -0.00002
O1 -0.00053 -0.00205 0.00293
O2 -0.00135 0.00031 0.00053
Si1 -0.00222 0.00289 0.00537
Si2 -0.00180 0.00008 -0.00009
Si3 -0.03594 -0.00089 -0.00242
Si4 0.00208 0.00089 -0.00069
Si5 -0.00208 -0.00661 0.00233
Si6 -0.00236 0.00044 -0.00178
S1 -0.00089 -0.00196 0.00173
S2 0.00221 0.00259 0.00032
S3 -0.00027 -0.00092 0.00211
S4 0.00568 0.00151 -0.00046
S5 -0.00054 -0.00084 -0.00193
S6 0.00030 0.00070 0.00047
S7 -0.00515 0.00286 0.00301
S8 -0.00095 0.00045 0.00328
S9 0.00259 -0.00035 0.00070
S10 0.00022 -0.00133 0.00060
S11 0.00630 0.00263 0.00070
S12 -0.03430 0.00799 -0.03666
S13 -0.00046 0.00017 -0.00188
S14 0.00036 0.00052 -0.00324
S15 -0.00212 0.00044 -0.00138
S16 -0.00273 -0.00184 -0.00078
S17 -0.02965 -0.00061 0.03643
S18 -0.00058 -0.00144 0.00027
Mn1 -0.00238 -0.00210 0.00316
Mn2 0.11291 -0.00340 -0.01111
Mn3 -0.01061 -0.00104 0.00103
Mn4 0.00429 0.00092 -0.00257

Mn2 moved by 0.00470 0.01425 -0.00001
O1 0.00191 -0.00476 -0.00009
O2 -0.00187 -0.00466 -0.00428
Si1 -0.00383 0.00532 -0.00060
Si2 -0.00110 0.00176 0.00153
Si3 0.00807 -0.00632 0.00494
Si4 0.00194 0.00281 0.00253
Si5 0.01407 0.01704 0.01056
Si6 -0.00129 0.00140 -0.00314
S1 -0.00065 -0.00163 0.00119
S2 0.00219 0.00180 0.00031
S3 -0.00023 -0.00172 0.00370
S4 -0.00127 0.00203 -0.00042
S5 0.00000 -0.00034 -0.00143
S6 -0.00121 -0.00018 -0.00045
S7 -0.00147 0.00815 0.01163
S8 -0.00159 0.00020 0.00429
S9 0.00147 -0.00061 0.00057
S10 -0.00112 -0.00030 0.00127
S11 -0.00235 0.00243 -0.00055
S12 0.00367 0.00205 0.00224
S13 -0.00081 -0.00093 -0.00091
S14 0.00189 -0.00137 -0.00175
S15 -0.00474 0.04594 -0.01298
S16 -0.00332 -0.00155 -0.00146
S17 0.01184 0.00161 -0.01417
S18 -0.00218 -0.00648 0.00010
Mn1 0.00177 -0.00488 -0.00921
Mn2 -0.02502 -0.05888 0.00911
Mn3 0.00135 0.00141 0.00016
Mn4 0.00394 0.00064 -0.00270

Mn2 moved by -0.00470 -0.01425 0.00001
O1 -0.00187 -0.00168 0.00371
O2 -0.00138 0.00325 0.00536
Si1 0.00840 0.00094 -0.00002
Si2 -0.00078 0.00042 -0.00144
Si3 -0.01289 0.00653 -0.01005
Si4 0.00394 0.00010 -0.00335
Si5 -0.01228 -0.01858 -0.01050
Si6 -0.00260 -0.00077 -0.00180
S1 -0.00103 -0.00221 0.00213
S2 0.00195 0.00312 0.00048
S3 -0.00047 -0.00051 0.00107
S4 0.00087 -0.00190 -0.00088
S5 -0.00052 -0.00100 -0.00154
S6 -0.00038 0.00121 0.00007
S7 -0.00312 -0.00975 -0.01536
S8 -0.00038 0.00079 0.00249
S9 0.00232 -0.00035 0.00073
S10 -0.00073 -0.00202 0.00050
S11 0.00751 0.00010 0.00314
S12 -0.00378 -0.00195 0.00025
S13 -0.00023 -0.00009 -0.00133
S14 0.00052 0.00144 -0.00232
S15 0.00284 -0.04915 0.01360
S16 -0.00333 -0.00129 -0.00056
S17 -0.01261 -0.00142 0.01990
S18 0.00028 0.00440 -0.00010
Mn1 -0.00398 0.00495 0.00981
Mn2 0.03417 0.06611 -0.01297
Mn3 -0.00469 -0.00141 0.00125
Mn4 0.00426 0.00073 -0.00230

Mn2 moved by 0.00064 0.00318 0.01464
O1 0.00654 -0.00654 -0.00537
O2 -0.00127 -0.00287 0.00110
Si1 -0.02087 0.00979 -0.00165
Si2 -0.00070 0.00305 0.00633
Si3 -0.00057 0.01139 -0.02420
Si4 0.00337 0.00103 0.00132
Si5 -0.00298 0.00632 -0.00252
Si6 -0.00190 0.00094 0.00028
S1 -0.00090 -0.00120 0.00088
S2 0.00209 0.00194 -0.00051
S3 -0.00069 -0.00010 0.00102
S4 0.00299 0.00124 0.00791
S5 -0.00036 -0.00037 -0.00212
S6 -0.00113 -0.00028 -0.00283
S7 -0.00225 0.01953 0.05747
S8 -0.00043 0.00134 0.00192
S9 0.00200 -0.00044 0.00082
S10 0.00162 -0.00182 0.00193
S11 0.00355 -0.00195 0.00328
S12 0.03719 -0.00944 0.03489
S13 -0.00115 -0.00015 -0.00298
S14 0.00123 -0.00068 -0.00187
S15 0.00088 0.00017 0.00631
S16 -0.00368 -0.00014 -0.00226
S17 -0.03513 -0.00547 0.03610
S18 0.00029 -0.00183 0.00082
Mn1 -0.00427 -0.01181 0.00273
Mn2 0.01353 -0.00656 -0.12562
Mn3 -0.00091 -0.00547 0.00749
Mn4 0.00390 0.00039 -0.00067

Mn2 moved by -0.00064 -0.00318 -0.01464
O1 -0.00649 0.00009 0.00899
O2 -0.00197 0.00148 -0.00012
Si1 0.02527 -0.00339 0.00107
Si2 -0.00118 -0.00088 -0.00624
Si3 -0.00424 -0.01138 0.01911
Si4 0.00249 0.00187 -0.00209
Si5 0.00485 -0.00783 0.00268
Si6 -0.00198 -0.00030 -0.00521
S1 -0.00078 -0.00264 0.00244
S2 0.00205 0.00297 0.00131
S3 -0.00001 -0.00213 0.00376
S4 -0.00336 -0.00108 -0.00921
S5 -0.00016 -0.00096 -0.00085
S6 -0.00045 0.00130 0.00246
S7 -0.00318 -0.01961 -0.05728
S8 -0.00154 -0.00035 0.00486
S9 0.00179 -0.00052 0.00048
S10 -0.00341 -0.00054 -0.00015
S11 0.00156 0.00452 -0.00070
S12 -0.03914 0.00999 -0.03323
S13 0.00010 -0.00088 0.00073
S14 0.00114 0.00077 -0.00222
S15 -0.00249 0.00083 -0.00657
S16 -0.00297 -0.00270 0.00023
S17 0.03561 0.00623 -0.03077
S18 -0.00219 -0.00013 -0.00084
Mn1 0.00204 0.01176 -0.00218
Mn2 -0.00318 0.00702 0.11997
Mn3 -0.00245 0.00548 -0.00608
Mn4 0.00430 0.00097 -0.00433

Mn3 moved by 0.01500 0.00005 0.00002
O1 0.00103 -0.00079 0.00603
O2 0.00093 0.00109 0.00077
Si1 0.00281 0.00272 -0.00151
Si2 -0.01192 -0.00325 -0.00119
Si3 -0.02761 -0.00216 -0.00201
Si4 -0.01512 -0.00829 -0.00399
Si5 0.00024 -0.00523 0.00200
Si6 -0.00274 0.00434 0.00871
S1 0.00150 -0.00192 0.00278
S2 0.00454 0.00110 -0.00083
S3 0.00179 -0.00125 0.00142
S4 0.00316 0.00081 -0.00065
S5 0.00065 -0.00033 -0.00174
S6 0.01785 -0.00474 -0.02043
S7 -0.00258 -0.00056 -0.00223
S8 -0.00269 0.00040 0.00101
S9 0.00260 -0.00055 0.00058
S10 0.00043 -0.00189 0.00080
S11 0.00628 0.00312 0.00062
S12 0.01816 -0.00691 0.00582
S13 0.00891 0.00020 -0.00376
S14 -0.00100 0.00095 -0.00290
S15 -0.00181 0.00169 -0.00059
S16 0.01426 0.01535 -0.00100
S17 0.02334 0.01816 -0.00692
S18 0.00001 -0.00053 0.00116
Mn1 -0.00163 -0.00054 0.00062
Mn2 0.01352 0.00164 -0.00110
Mn3 -0.06056 -0.01597 0.02538
Mn4 0.00569 0.00333 -0.00685

Mn3 moved by -0.01500 -0.00005 -0.00002
O1 -0.00097 -0.00568 -0.00243
O2 -0.00418 -0.00251 0.00023
Si1 0.00167 0.00364 0.00088
Si2 0.01010 0.00544 0.00133
Si3 0.02277 0.00229 -0.00307
Si4 0.02111 0.01119 0.00327
Si5 0.00163 0.00375 -0.00192
Si6 -0.00115 -0.00372 -0.01372
S1 -0.00319 -0.00192 0.00054
S2 -0.00041 0.00382 0.00164
S3 -0.00250 -0.00099 0.00338
S4 -0.00355 -0.00067 -0.00070
S5 -0.00118 -0.00100 -0.00123
S6 -0.01944 0.00559 0.01954
S7 -0.00192 -0.00085 -0.00142
S8 0.00073 0.00059 0.00578
S9 0.00119 -0.00040 0.00071
S10 -0.00225 -0.00046 0.00099
S11 -0.00115 -0.00055 0.00194
S12 -0.01796 0.00638 -0.00301
S13 -0.01046 -0.00090 0.00126
S14 0.00340 -0.00088 -0.00119
S15 0.00017 -0.00118 0.00045
S16 -0.02095 -0.01778 -0.00111
S17 -0.02468 -0.01861 0.01348
S18 -0.00191 -0.00141 -0.00119
Mn1 -0.00056 0.00056 -0.00009
Mn2 -0.00436 0.00117 -0.00178
Mn3 0.05749 0.01707 -0.02445
Mn4 0.00248 -0.00198 0.00188

Mn3 moved by 0.00470 0.01425 -0.00001
O1 -0.00113 -0.00233 0.00422
O2 0.00433 -0.00497 -0.00619
Si1 0.00318 -0.00232 -0.00138
Si2 -0.00059 0.00601 0.00234
Si3 -0.01287 0.01351 -0.01567
Si4 -0.01810 0.01859 -0.00493
Si5 -0.00200 0.00224 0.00792
Si6 -0.00125 -0.00397 -0.00858
S1 0.00001 -0.00416 0.00517
S2 0.00143 0.00384 0.00010
S3 -0.00016 -0.00090 0.00424
S4 0.00208 0.00028 0.00340
S5 -0.00085 -0.00088 -0.00151
S6 -0.00078 0.00685 0.00481
S7 -0.00286 -0.00015 0.00023
S8 -0.00116 0.00023 0.00636
S9 0.00459 -0.00261 0.00047
S10 -0.00163 0.00045 0.00071
S11 0.00531 -0.00207 0.00148
S12 -0.00294 0.00559 -0.00249
S13 0.00166 0.00446 0.00334
S14 0.00148 -0.00016 -0.00171
S15 -0.00199 -0.00243 -0.00014
S16 0.02245 0.04018 0.00018
S17 0.02448 0.02379 -0.01023
S18 0.00049 -0.00178 -0.00218
Mn1 -0.00168 0.00247 -0.00252
Mn2 0.00836 0.00256 -0.00693
Mn3 -0.03565 -0.09878 0.03248
Mn4 0.00577 -0.00354 -0.01300

Mn3 moved by -0.00470 -0.01425 0.00001
O1 0.00120 -0.00416 -0.00064
O2 -0.00753 0.00355 0.00719
Si1 0.00129 0.00868 0.00076
Si2 -0.00123 -0.00375 -0.00228
Si3 0.00816 -0.01350 0.01078
Si4 0.02380 -0.01551 0.00409
Si5 0.00386 -0.00375 -0.00782
Si6 -0.00262 0.00462 0.00368
S1 -0.00167 0.00033 -0.00186
S2 0.00270 0.00107 0.00070
S3 -0.00052 -0.00133 0.00054
S4 -0.00250 -0.00014 -0.00474
S5 0.00034 -0.00045 -0.00145
S6 -0.00092 -0.00568 -0.00496
S7 -0.00163 -0.00126 -0.00389
S8 -0.00083 0.00076 0.00043
S9 -0.00082 0.00163 0.00084
S10 -0.00019 -0.00279 0.00107
S11 -0.00021 0.00464 0.00108
S12 0.00243 -0.00540 0.00470
S13 -0.00266 -0.00547 -0.00556
S14 0.00090 0.00025 -0.00237
S15 0.00035 0.00295 -0.00001
S16 -0.02762 -0.03973 -0.00272
S17 -0.02671 -0.02454 0.01736
S18 -0.00236 -0.00016 0.00214
Mn1 -0.00051 -0.00245 0.00305
Mn2 0.00078 0.00025 0.00407
Mn3 0.03228 0.09649 -0.03213
Mn4 0.00244 0.00487 0.00795

Mn3 moved by 0.00064 0.00318 0.01464
O1 0.00149 -0.00773 -0.01113
O2 -0.00352 0.00110 0.00758
Si1 0.00151 0.00249 0.00937
Si2 0.00817 0.01550 0.01528
Si3 -0.00360 -0.01010 0.00781
Si4 -0.00218 -0.00361 -0.00799
Si5 0.00327 0.00167 -0.00546
Si6 0.00038 -0.00376 0.00274
S1 -0.00103 -0.00193 0.00282
S2 -0.00059 0.00211 -0.00210
S3 -0.00148 0.00111 -0.00057
S4 -0.00075 0.00047 -0.00411
S5 -0.00093 -0.00095 -0.00304
S6 -0.02210 0.01230 0.03023
S7 -0.00207 -0.00011 -0.00444
S8 0.00000 0.00241 0.00057
S9 0.00300 -0.00284 0.00215
S10 -0.00174 0.00047 -0.00193
S11 0.00236 0.00246 0.00076
S12 0.00667 -0.00391 0.00389
S13 0.00059 0.00396 0.00106
S14 0.00138 -0.00034 0.00106
S15 -0.00115 0.00063 -0.00208
S16 -0.00062 0.00401 0.00438
S17 -0.00879 -0.00819 0.00892
S18 -0.00023 -0.00260 -0.00217
Mn1 -0.00075 -0.00256 0.00511
Mn2 0.00485 0.00122 0.00422
Mn3 0.01599 0.00464 -0.06229
Mn4 0.00188 -0.00795 -0.00065

Mn3 moved by -0.00064 -0.00318 -0.01464
O1 -0.00143 0.00127 0.01468
O2 0.00026 -0.00251 -0.00654
Si1 0.00298 0.00378 -0.00996
Si2 -0.00999 -0.01341 -0.01530
Si3 -0.00122 0.01009 -0.01287
Si4 0.00810 0.00643 0.00723
Si5 -0.00142 -0.00310 0.00549
Si6 -0.00432 0.00448 -0.00763
S1 -0.00065 -0.00189 0.00048
S2 0.00475 0.00279 0.00291
S3 0.00081 -0.00337 0.00535
S4 0.00036 -0.00032 0.00280
S5 0.00042 -0.00037 0.00008
S6 0.02189 -0.01223 -0.03276
S7 -0.00243 -0.00128 0.00079
S8 -0.00199 -0.00143 0.00619
S9 0.00078 0.00188 -0.00085
S10 -0.00009 -0.00279 0.00365
S11 0.00278 0.00007 0.00182
S12 -0.00702 0.00384 -0.00168
S13 -0.00166 -0.00498 -0.00338
S14 0.00098 0.00042 -0.00510
S15 -0.00049 -0.00012 0.00194
S16 -0.00616 -0.00714 -0.00644
S17 0.00797 0.00857 -0.00318
S18 -0.00162 0.00060 0.00212
Mn1 -0.00145 0.00258 -0.00459
Mn2 0.00429 0.00161 -0.00710
Mn3 -0.02079 -0.00286 0.06618
Mn4 0.00636 0.00937 -0.00434

Mn4 moved by 0.01500 0.00005 0.00002
O1 -0.00033 -0.00389 0.00132
O2 -0.00116 -0.00177 0.00007
Si1 0.00252 0.00417 0.00005
Si2 0.00306 0.00448 -0.00057
Si3 -0.00191 -0.00009 -0.00350
Si4 0.00797 0.00093 -0.00782
Si5 0.00143 -0.00036 0.00024
Si6 0.02954 -0.00101 -0.00187
S1 0.00081 -0.00349 0.00189
S2 -0.00199 0.00212 0.00056
S3 0.02005 0.00102 0.03143
S4 -0.00008 -0.00053 0.00031
S5 0.00000 0.00194 -0.00122
S6 -0.00011 0.00281 0.00046
S7 -0.00272 -0.00062 -0.00177
S8 0.02428 0.00042 -0.02569
S9 0.00056 -0.00469 0.00067
S10 -0.00120 -0.00135 0.00096
S11 0.00245 0.00127 0.00145
S12 -0.00033 -0.00020 0.00157
S13 -0.00607 -0.00152 -0.00129
S14 0.00138 0.00013 -0.00216
S15 -0.00175 0.00009 -0.00035
S16 0.00017 -0.00384 -0.00371
S17 -0.00039 0.00020 0.00318
S18 -0.00106 -0.00120 -0.00033
Mn1 0.00754 0.00089 -0.00098
Mn2 0.00438 0.00132 -0.00159
Mn3 -0.00004 0.00122 -0.00194
Mn4 -0.08703 0.00157 0.01065

Mn4 moved by -0.01500 -0.00005 -0.00002
O1 0.00040 -0.00257 0.00227
O2 -0.00212 0.00036 0.00092
Si1 0.00195 0.00218 -0.00067
Si2 -0.00484 -0.00232 0.00073
Si3 -0.00288 0.00015 -0.00153
Si4 -0.00199 0.00215 0.00718
Si5 0.00042 -0.00115 -0.00016
Si6 -0.03342 0.00157 -0.00333
S1 -0.00250 -0.00035 0.00143
S2 0.00609 0.00283 0.00023
S3 -0.02222 -0.00324 -0.02840
S4 -0.00031 0.00066 -0.00163
S5 -0.00054 -0.00326 -0.00176
S6 -0.00148 -0.00151 -0.00090
S7 -0.00178 -0.00080 -0.00188
S8 -0.02450 0.00073 0.03058
S9 0.00329 0.00362 0.00062
S10 -0.00062 -0.00100 0.00083
S11 0.00267 0.00130 0.00113
S12 -0.00020 0.00030 0.00061
S13 0.00494 0.00044 -0.00097
S14 0.00100 -0.00005 -0.00193
S15 0.00012 0.00044 0.00019
S16 -0.00683 0.00092 0.00149
S17 -0.00037 0.00028 0.00263
S18 -0.00084 -0.00073 0.00032
Mn1 -0.00973 -0.00091 0.00152
Mn2 0.00476 0.00154 -0.00126
Mn3 -0.00325 -0.00117 0.00336
Mn4 0.09476 -0.00040 -0.01162

Mn4 moved by 0.00470 0.01425 -0.00001
O1 -0.00128 -0.00753 -0.00202
O2 -0.00031 -0.00123 -0.00270
Si1 0.00196 0.00396 0.00210
Si2 0.01527 0.02074 0.00746
Si3 -0.00176 0.00119 -0.00345
Si4 -0.00124 -0.00009 0.00331
Si5 0.00089 -0.00007 0.00210
Si6 0.00958 -0.00245 0.00137
S1 -0.00303 -0.00167 0.00166
S2 -0.00244 0.00162 -0.00054
S3 0.00541 0.00064 0.00873
S4 -0.00045 -0.00011 -0.00038
S5 -0.00042 -0.00239 -0.00066
S6 -0.00732 0.03118 -0.01173
S7 -0.00221 -0.00077 -0.00198
S8 0.00773 0.00146 -0.00946
S9 -0.00044 0.01464 -0.00236
S10 -0.00133 -0.00098 0.00066
S11 0.00265 0.00072 0.00119
S12 -0.00011 -0.00060 0.00265
S13 -0.00203 0.00259 -0.00075
S14 0.00155 -0.00004 -0.00179
S15 -0.00137 -0.00032 -0.00092
S16 -0.00244 0.00494 0.00709
S17 -0.00095 -0.00025 0.00371
S18 -0.00079 -0.00093 -0.00060
Mn1 0.00222 -0.00033 0.00035
Mn2 0.00429 0.00142 -0.00175
Mn3 0.00137 -0.00459 -0.00754
Mn4 -0.02300 -0.06075 0.00625

Mn4 moved by -0.00470 -0.01425 0.00001
O1 0.00136 0.00109 0.00570
O2 -0.00295 -0.00015 0.00369
Si1 0.00252 0.00239 -0.00279
Si2 -0.01718 -0.01869 -0.00736
Si3 -0.00304 -0.00116 -0.00157
Si4 0.00716 0.00290 -0.00405
Si5 0.00097 -0.00144 -0.00204
Si6 -0.01350 0.00323 -0.00639
S1 0.00132 -0.00213 0.00163
S2 0.00662 0.00326 0.00136
S3 -0.00587 -0.00275 -0.00375
S4 0.00005 0.00026 -0.00095
S5 -0.00007 0.00113 -0.00231
S6 0.00541 -0.03318 0.01216
S7 -0.00229 -0.00064 -0.00167
S8 -0.00980 -0.00067 0.01626
S9 0.00395 -0.01436 0.00346
S10 -0.00049 -0.00138 0.00113
S11 0.00247 0.00186 0.00138
S12 -0.00042 0.00071 -0.00049
S13 0.00099 -0.00362 -0.00148
S14 0.00083 0.00013 -0.00230
S15 -0.00026 0.00086 0.00075
S16 -0.00425 -0.00793 -0.00927
S17 0.00020 0.00073 0.00209
S18 -0.00110 -0.00101 0.00058
Mn1 -0.00442 0.00029 0.00021
Mn2 0.00486 0.00143 -0.00109
Mn3 -0.00474 0.00473 0.00899
Mn4 0.03168 0.06409 -0.01192

Mn4 moved by 0.00064 0.00318 0.01464
O1 0.00002 -0.00385 0.00353
O2 0.00419 -0.00399 -0.00446
Si1 0.00346 0.00273 -0.00055
Si2 -0.00435 0.00593 -0.00273
Si3 -0.00301 0.00099 0.00025
Si4 -0.01985 0.01276 -0.00478
Si5 0.00120 -0.00009 0.00632
Si6 0.00055 0.01101 -0.02614
S1 -0.00107 -0.00211 0.00586
S2 0.00323 -0.00109 0.00291
S3 0.03079 -0.00278 0.03741
S4 -0.00080 0.00012 -0.00240
S5 0.00097 0.00200 -0.00079
S6 0.00023 -0.00248 0.00537
S7 -0.00239 0.00042 -0.00284
S8 -0.03151 -0.00331 0.03347
S9 0.00301 -0.00562 -0.00005
S10 -0.00179 -0.00100 0.00072
S11 0.00265 0.00088 0.00047
S12 -0.00043 0.00114 -0.00028
S13 0.00261 0.00117 0.00790
S14 0.00190 0.00078 -0.00101
S15 -0.00136 -0.00061 -0.00309
S16 0.00118 0.01032 0.04200
S17 0.00000 0.00089 0.00161
S18 -0.00058 -0.00106 -0.00179
Mn1 -0.00019 -0.00556 0.00752
Mn2 0.00458 0.00120 0.00039
Mn3 -0.00529 -0.01044 0.00299
Mn4 0.01207 -0.00836 -0.10781

Mn4 moved by -0.00064 -0.00318 -0.01464
O1 0.00007 -0.00261 0.00006
O2 -0.00743 0.00258 0.00545
Si1 0.00102 0.00361 -0.00007
Si2 0.00248 -0.00375 0.00290
Si3 -0.00179 -0.00094 -0.00527
Si4 0.02554 -0.00973 0.00400
Si5 0.00066 -0.00142 -0.00624
Si6 -0.00444 -0.01042 0.02116
S1 -0.00060 -0.00173 -0.00252
S2 0.00091 0.00601 -0.00212
S3 -0.03308 0.00073 -0.03359
S4 0.00040 0.00001 0.00107
S5 -0.00149 -0.00331 -0.00220
S6 -0.00181 0.00389 -0.00588
S7 -0.00211 -0.00183 -0.00082
S8 0.03066 0.00453 -0.02714
S9 0.00080 0.00441 0.00139
S10 -0.00003 -0.00135 0.00106
S11 0.00247 0.00169 0.00210
S12 -0.00010 -0.00102 0.00245
S13 -0.00363 -0.00218 -0.01010
S14 0.00048 -0.00069 -0.00307
S15 -0.00027 0.00115 0.00292
S16 -0.00841 -0.01229 -0.04094
S17 -0.00076 -0.00041 0.00420
S18 -0.00131 -0.00088 0.00178
Mn1 -0.00201 0.00552 -0.00697
Mn2 0.00457 0.00165 -0.00323
Mn3 0.00191 0.01045 -0.00160
Mn4 -0.00271 0.00832 0.10121
```

### The modes' shifts

Each relaxed mode's eigenvector was applied to the two cells' dynamical matrices, which gives its frequency in each to first order and keeps the modes paired. The bulk modulus from the two cells is 0.4157/0.02400 = 17.3 GPa. For the highest mode the slope is (1112.32 − 1107.66)/0.4157 = 11.21 cm⁻¹ per GPa, and its Grüneisen parameter, the modulus times the slope over the frequency, is 17.3 × 11.21/1110.0 = 0.17. An error bar is half the difference between the slopes from squeezing and from stretching, so it holds both the noise and the curvature.

| cm⁻¹ | Symmetry | Squeezed | Stretched | Slope (cm⁻¹ per GPa) | Grüneisen parameter | Kinetic energy and motion |
| --- | --- | --- | --- | --- | --- | --- |
| 44.93 | A | 45.35 | 44.69 | 1.59 ± 0.45 | 0.61 | S 65%, Mn 21% |
| 51.12 | A | 51.74 | 50.76 | 2.36 ± 0.61 | 0.80 | S 68%, Mn 18% |
| 55.50 | A | 55.46 | 55.64 | -0.43 ± 0.28 | -0.13 | S 48%, Mn 41% |
| 58.49 | A | 58.93 | 58.33 | 1.45 ± 0.66 | 0.43 | S 72%, Mn 22% |
| 61.09 | A | 61.50 | 60.81 | 1.64 ± 0.33 | 0.46 | S 70%, Mn 20% |
| 66.60 | A | 66.95 | 66.38 | 1.37 ± 0.31 | 0.36 | S 58%, Mn 28% |
| 72.99 | A | 73.77 | 72.38 | 3.35 ± 0.44 | 0.80 | S 61%, Mn 19% |
| 79.52 | A | 79.39 | 79.85 | -1.10 ± 0.46 | -0.24 | S 52%, Mn 37% |
| 82.38 | A | 82.27 | 82.70 | -1.04 ± 0.50 | -0.22 | S 65%, Mn 27% |
| 86.54 | A | 86.83 | 86.52 | 0.75 ± 0.66 | 0.15 | S 58%, Mn 34% |
| 87.51 | A | 87.99 | 87.12 | 2.10 ± 0.22 | 0.41 | S 57%, Mn 37% |
| 93.98 | A | 94.36 | 93.75 | 1.46 ± 0.35 | 0.27 | S 52%, Mn 40% |
| 96.68 | A | 97.12 | 96.35 | 1.86 ± 0.24 | 0.33 | S 52%, Mn 31% |
| 97.46 | A | 97.74 | 97.41 | 0.81 ± 0.57 | 0.14 | S 68%, Mn 26% |
| 102.40 | A | 102.96 | 101.90 | 2.56 ± 0.18 | 0.43 | S 61%, Mn 29% |
| 107.03 | A | 107.45 | 106.78 | 1.60 ± 0.41 | 0.26 | S 50%, Mn 42% |
| 112.28 | A | 113.02 | 111.64 | 3.30 ± 0.24 | 0.51 | S 67%, Mn 23% |
| 115.64 | A | 116.07 | 115.37 | 1.70 ± 0.39 | 0.25 | S 51%, Mn 41% |
| 120.45 | A | 121.09 | 119.90 | 2.86 ± 0.23 | 0.41 | S 72%, Mn 17% |
| 121.12 | A | 121.89 | 120.49 | 3.37 ± 0.35 | 0.48 | S 73%, Mn 16% |
| 126.75 | A | 127.26 | 126.26 | 2.40 ± 0.06 | 0.33 | S 61%, Mn 23% |
| 136.80 | A | 137.46 | 136.18 | 3.08 ± 0.08 | 0.39 | S 62%, Mn 24% |
| 138.07 | A | 139.14 | 137.09 | 4.94 ± 0.22 | 0.62 | S 67%, Mn 18% |
| 144.76 | A | 145.83 | 143.75 | 5.00 ± 0.13 | 0.60 | S 63%, Mn 20%, Si 15% |
| 148.82 | A | 149.65 | 148.00 | 3.95 ± 0.01 | 0.46 | S 63%, Mn 21% |
| 150.55 | A | 151.97 | 149.21 | 6.65 ± 0.18 | 0.76 | S 70%, Mn 17% |
| 154.44 | A | 156.01 | 152.93 | 7.41 ± 0.14 | 0.83 | S 68%, Mn 18% |
| 159.03 | A | 159.47 | 158.66 | 1.96 ± 0.17 | 0.21 | S 60%, Si 19%, Mn 15% |
| 161.34 | A | 162.61 | 160.14 | 5.94 ± 0.14 | 0.64 | S 65%, Si 18%, Mn 15% |
| 171.92 | A | 172.64 | 171.27 | 3.29 ± 0.16 | 0.33 | S 59%, Si 23% |
| 178.98 | A | 179.65 | 178.35 | 3.13 ± 0.13 | 0.30 | S 56%, Mn 28% |
| 185.39 | A | 185.95 | 184.86 | 2.62 ± 0.05 | 0.24 | S 64%, Si 15% |
| 187.30 | A | 188.01 | 186.60 | 3.39 ± 0.04 | 0.31 | S 71%, Si 17% |
| 201.23 | A | 201.39 | 201.08 | 0.75 ± 0.01 | 0.06 | S 62%, Si 19% |
| 204.69 | A | 205.69 | 203.72 | 4.74 ± 0.03 | 0.40 | S 62%, Mn 20% |
| 206.85 | A | 207.69 | 206.07 | 3.90 ± 0.13 | 0.33 | S 79% |
| 213.97 | A | 214.19 | 213.77 | 1.01 ± 0.06 | 0.08 | S 71% |
| 216.98 | A | 217.09 | 216.88 | 0.52 ± 0.05 | 0.04 | S 58%, Mn 18% |
| 225.40 | A | 226.70 | 224.12 | 6.20 ± 0.07 | 0.48 | S 70% |
| 227.35 | A | 228.38 | 226.33 | 4.94 ± 0.01 | 0.38 | S 68% |
| 230.62 | A | 231.83 | 229.35 | 5.98 ± 0.16 | 0.45 | S 63%, Mn 22% |
| 234.95 | A | 235.69 | 234.23 | 3.50 ± 0.05 | 0.26 | S 74% |
| 241.42 | A | 242.61 | 240.26 | 5.65 ± 0.05 | 0.41 | S 71% |
| 244.74 | A | 245.10 | 244.36 | 1.78 ± 0.04 | 0.13 | S 64%, Mn 16% |
| 246.73 | A | 246.95 | 246.41 | 1.30 ± 0.24 | 0.09 | S 60%, Mn 21% |
| 252.47 | A | 253.07 | 251.90 | 2.82 ± 0.05 | 0.19 | S 73% |
| 255.55 | A | 256.94 | 254.19 | 6.62 ± 0.07 | 0.45 | S 74% |
| 264.64 | A | 264.89 | 264.38 | 1.22 ± 0.02 | 0.08 | S 67%, Si 24% |
| 272.35 | A | 272.56 | 271.84 | 1.73 ± 0.74 | 0.11 | S 73%, Mn 17% |
| 275.69 | A | 276.84 | 274.52 | 5.58 ± 0.05 | 0.35 | S 66%, Mn 18% |
| 280.12 | A | 280.35 | 279.86 | 1.20 ± 0.10 | 0.07 | S 73% |
| 284.52 | A | 284.81 | 283.97 | 2.02 ± 0.63 | 0.12 | S 76% |
| 299.52 | A | 299.54 | 299.42 | 0.29 ± 0.19 | 0.02 | S 46%, O 34% |
| 303.95 | A | 305.39 | 302.01 | 8.12 ± 1.24 | 0.46 | S 75%, Mn 22% |
| 312.05 | A | 311.85 | 312.24 | -0.93 ± 0.03 | -0.05 | S 47%, O 38% |
| 320.68 | A | 321.38 | 320.00 | 3.34 ± 0.04 | 0.18 | S 50%, O 40% |
| 322.87 | A | 323.61 | 322.22 | 3.35 ± 0.19 | 0.18 | S 58%, O 30% |
| 339.71 | A | 340.20 | 338.80 | 3.37 ± 1.03 | 0.17 | S 79% |
| 350.59 | A | 352.17 | 348.72 | 8.30 ± 0.68 | 0.41 | S 80% |
| 369.53 | A | 370.30 | 368.70 | 3.85 ± 0.17 | 0.18 | S 91% |
| 379.51 | A | 380.60 | 378.29 | 5.56 ± 0.29 | 0.25 | S 83% |
| 397.52 | A | 398.74 | 396.10 | 6.33 ± 0.48 | 0.28 | S 88% |
| 404.03 | A | 404.88 | 403.07 | 4.37 ± 0.28 | 0.19 | S 86% |
| 411.70 | A | 412.40 | 410.93 | 3.54 ± 0.19 | 0.15 | S 79%, Si 18%; stretches Si–S |
| 427.49 | A | 428.08 | 426.84 | 2.97 ± 0.16 | 0.12 | S 77%, Si 20%; stretches Si–S |
| 437.00 | A | 438.00 | 435.88 | 5.10 ± 0.29 | 0.20 | S 90%; stretches S–S |
| 440.02 | A | 440.44 | 439.51 | 2.22 ± 0.21 | 0.09 | S 86%; stretches S–S |
| 462.22 | A | 462.80 | 461.52 | 3.07 ± 0.31 | 0.11 | S 56%, Si 43%; stretches Si–S |
| 469.66 | A | 469.55 | 469.62 | -0.16 ± 0.34 | -0.01 | S 75%, Si 25%; stretches Si–S and S–S |
| 470.19 | A | 470.55 | 469.73 | 1.96 ± 0.24 | 0.07 | S 81%, Si 19%; stretches S–S and Si–S |
| 491.27 | A | 491.31 | 491.14 | 0.40 ± 0.25 | 0.01 | S 91%; stretches S–S |
| 501.92 | A | 502.33 | 501.40 | 2.24 ± 0.29 | 0.08 | Si 56%, S 41%; stretches Si–S |
| 515.42 | A | 516.30 | 514.42 | 4.51 ± 0.30 | 0.15 | Si 59%, S 38%; stretches Si–S |
| 516.77 | A | 517.39 | 516.04 | 3.24 ± 0.24 | 0.11 | Si 53%, S 47%; stretches Si–S |
| 522.80 | A | 523.79 | 521.72 | 4.97 ± 0.25 | 0.16 | Si 60%, S 39%; stretches Si–S |
| 540.24 | A | 541.11 | 539.20 | 4.62 ± 0.42 | 0.15 | Si 64%, S 35%; stretches Si–S |
| 546.14 | A | 547.36 | 544.77 | 6.24 ± 0.36 | 0.20 | Si 63%, S 36%; stretches Si–S |
| 551.27 | A | 552.88 | 549.55 | 8.02 ± 0.27 | 0.25 | Si 62%, S 37%; stretches Si–S |
| 556.69 | A | 558.52 | 554.74 | 9.11 ± 0.30 | 0.28 | Si 63%, S 37%; stretches Si–S |
| 566.37 | A | 567.70 | 564.94 | 6.65 ± 0.24 | 0.20 | Si 64%, S 35%; stretches Si–S |
| 576.08 | A | 577.48 | 574.58 | 6.98 ± 0.25 | 0.21 | Si 65%, S 34%; stretches Si–S |
| 595.73 | A | 597.46 | 593.87 | 8.63 ± 0.33 | 0.25 | Si 68%, S 31%; stretches Si–S |
| 603.75 | A | 605.47 | 601.91 | 8.56 ± 0.33 | 0.25 | Si 69%, S 30%; stretches Si–S |
| 659.34 | A | 660.39 | 658.27 | 5.09 ± 0.08 | 0.13 | Si 92%; stretches Si–O symmetrically |
| 693.98 | A | 696.45 | 691.32 | 12.34 ± 0.48 | 0.31 | Si 81%; stretches Si–O symmetrically |
| 1058.12 | A | 1056.88 | 1058.95 | -4.99 ± 0.98 | -0.08 | O 79%, Si 21%; stretches Si–O out of phase |
| 1110.02 | A | 1112.32 | 1107.66 | 11.21 ± 0.15 | 0.17 | O 81%, Si 19%; stretches Si–O out of phase |

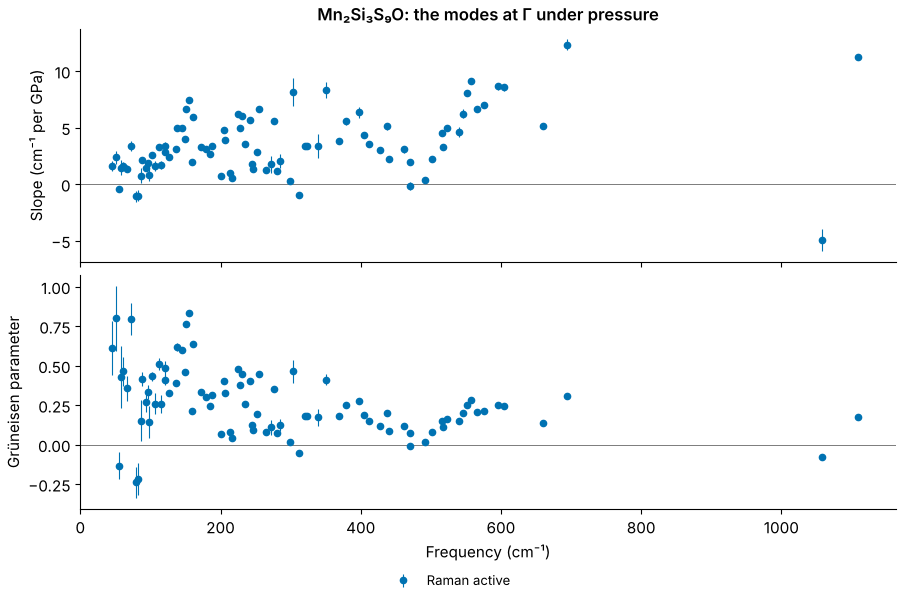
The slope with pressure (top) and the Grüneisen parameter (bottom) of each mode at Γ of polymorph F2 of Mn2Si3S9O. An error bar is half the difference between the slopes from squeezing and from stretching.

The error bars are numerical, and rounded up. They leave out the functional's own error, which is usually the larger, and all effects of temperature.


```
Our DFT code, r²SCAN+rVV10+U with spin, the forces in the squeezed cell: 30 atoms (P1 at rest), 4×3×2 k-points, 500 eV, 4 s (median of 181 runs) on one NVIDIA H100 GPU
Our DFT code, r²SCAN+rVV10+U with spin, the forces in the stretched cell: 30 atoms (P1 at rest), 4×3×2 k-points, 500 eV, 5 s (median of 181 runs) on one NVIDIA H100 GPU
```

## The linear electro-optic effect: polymorph F2 of Mn2Si3S9O

The state of this polymorph that was run is F2-1.

The modes are from r²SCAN+rVV10 with a Hubbard U of 3.3 eV on Mn, and the response to a field from HSE06, in our DFT code. The log of the vibrations tells of the spins and the U.

A field changes the inverse of ε∞ by r times the field, which is the linear electro-optic effect. In a field too fast for the crystal to change its shape, r has two parts. The electrons' is −4d/n⁴ along a principal axis, from the second-harmonic tensor d that was calculated for the second harmonics, in HSE06. In pm/V, with the light's pairs xx, yy, zz, yz, xz and xy as rows and the field along x, y and z as columns, it is:

```
-0.226  -0.112   0.332
 0.047   0.513  -0.032
-0.075  -0.003  -0.339
-0.054  -0.008  -0.022
 0.360  -0.057  -0.045
-0.096   0.060  -0.055
```

The ions' part comes from modes that both carry a dipole p and have a Raman tensor R. A field E moves the mode by p·E/ω², which changes ε∞ by 4πR/V times that. The dipoles and tensors are those calculated for the infrared and Raman spectra. The tensors are from frozen modes in HSE06, in version 0.2.0. Each mode gives the following to r₃₃, the largest entry of the whole, and to its own largest entry, in pm/V:

| cm⁻¹ | Symmetry | Size of p (e/√amu) | Size of R (Å²/√amu) | To r₃₃ | Its largest |
| --- | --- | --- | --- | --- | --- |
| 44.9 | A | 0.0229 | 0.660 | -0.1485 | 0.1485 |
| 51.1 | A | 0.0603 | 0.554 | -0.0195 | 0.2490 |
| 55.5 | A | 0.0710 | 0.502 | -0.1078 | 0.2221 |
| 58.5 | A | 0.1040 | 0.549 | -0.1640 | 0.1784 |
| 61.1 | A | 0.0860 | 0.577 | -0.2956 | 0.2956 |
| 66.6 | A | 0.0460 | 0.319 | 0.0141 | 0.0432 |
| 73.0 | A | 0.0813 | 0.780 | 0.0791 | 0.2192 |
| 79.5 | A | 0.1077 | 0.614 | 0.0421 | 0.1764 |
| 82.4 | A | 0.1613 | 0.887 | 0.0378 | 0.3966 |
| 86.5 | A | 0.1671 | 0.589 | 0.0935 | 0.2824 |
| 87.5 | A | 0.0923 | 0.603 | -0.1156 | 0.1156 |
| 94.0 | A | 0.1525 | 0.640 | -0.1853 | 0.1853 |
| 96.7 | A | 0.0519 | 0.505 | 0.0063 | 0.0466 |
| 97.5 | A | 0.2306 | 1.095 | -0.1955 | 0.2806 |
| 102.4 | A | 0.0354 | 0.344 | 0.0022 | 0.0188 |
| 107.0 | A | 0.1683 | 0.584 | -0.0297 | 0.1199 |
| 112.3 | A | 0.0710 | 0.569 | -0.0098 | 0.0552 |
| 115.6 | A | 0.1566 | 0.791 | 0.0061 | 0.1221 |
| 120.4 | A | 0.0748 | 0.488 | -0.0100 | 0.0421 |
| 121.1 | A | 0.1434 | 0.641 | 0.0426 | 0.0757 |
| 126.7 | A | 0.1209 | 0.308 | 0.0011 | 0.0302 |
| 136.8 | A | 0.1316 | 0.762 | -0.0932 | 0.0932 |
| 138.1 | A | 0.1158 | 0.637 | -0.0462 | 0.0674 |
| 144.8 | A | 0.0581 | 0.812 | -0.0165 | 0.0294 |
| 148.8 | A | 0.1218 | 0.637 | -0.0368 | 0.0414 |
| 150.6 | A | 0.1144 | 1.007 | -0.0145 | 0.1066 |
| 154.4 | A | 0.1252 | 0.954 | 0.0044 | 0.0864 |
| 159.0 | A | 0.1284 | 0.497 | -0.0089 | 0.0280 |
| 161.3 | A | 0.0751 | 0.931 | 0.0207 | 0.0341 |
| 171.9 | A | 0.0848 | 0.879 | 0.0061 | 0.0357 |
| 179.0 | A | 0.3635 | 1.567 | 0.0782 | 0.2745 |
| 185.4 | A | 0.0324 | 1.271 | 0.0001 | 0.0233 |
| 187.3 | A | 0.1558 | 1.467 | 0.0644 | 0.1548 |
| 201.2 | A | 0.0811 | 1.256 | -0.0094 | 0.0483 |
| 204.7 | A | 0.1768 | 0.542 | -0.0001 | 0.0372 |
| 206.9 | A | 0.2795 | 1.544 | -0.0096 | 0.1672 |
| 214.0 | A | 0.0966 | 0.989 | 0.0082 | 0.0297 |
| 217.0 | A | 0.1579 | 1.035 | 0.0178 | 0.0667 |
| 225.4 | A | 0.2147 | 1.141 | -0.0037 | 0.0828 |
| 227.4 | A | 0.1129 | 0.741 | -0.0029 | 0.0248 |
| 230.6 | A | 0.1996 | 0.551 | 0.0050 | 0.0340 |
| 234.9 | A | 0.1277 | 0.958 | -0.0072 | 0.0338 |
| 241.4 | A | 0.3716 | 0.813 | 0.0104 | 0.0685 |
| 244.7 | A | 0.3417 | 1.600 | 0.0251 | 0.1502 |
| 246.7 | A | 0.4102 | 1.885 | -0.0153 | 0.2470 |
| 252.5 | A | 0.1651 | 1.088 | -0.0405 | 0.0405 |
| 255.5 | A | 0.0850 | 1.149 | -0.0131 | 0.0213 |
| 264.6 | A | 0.3245 | 1.369 | 0.0758 | 0.0807 |
| 272.4 | A | 0.2468 | 0.764 | 0.0256 | 0.0397 |
| 275.7 | A | 0.6138 | 1.171 | 0.0225 | 0.1293 |
| 280.1 | A | 0.2516 | 0.964 | -0.0082 | 0.0402 |
| 284.5 | A | 0.4193 | 1.201 | 0.0073 | 0.1341 |
| 299.5 | A | 0.4570 | 2.482 | -0.1173 | 0.2536 |
| 304.0 | A | 0.5016 | 0.622 | -0.0122 | 0.0525 |
| 312.0 | A | 0.2479 | 1.430 | -0.0224 | 0.0646 |
| 320.7 | A | 0.0937 | 0.674 | 0.0080 | 0.0103 |
| 322.9 | A | 0.1809 | 2.091 | 0.0064 | 0.0528 |
| 339.7 | A | 0.2925 | 1.931 | -0.1218 | 0.1218 |
| 350.6 | A | 0.3703 | 2.558 | -0.1994 | 0.1994 |
| 369.5 | A | 0.1352 | 3.005 | 0.0264 | 0.0472 |
| 379.5 | A | 0.1615 | 5.017 | 0.0814 | 0.1012 |
| 397.5 | A | 0.1654 | 1.748 | 0.0137 | 0.0316 |
| 404.0 | A | 0.2033 | 0.970 | -0.0007 | 0.0297 |
| 411.7 | A | 0.5405 | 2.414 | 0.1324 | 0.1441 |
| 427.5 | A | 0.1834 | 1.384 | 0.0067 | 0.0153 |
| 437.0 | A | 0.6586 | 2.502 | -0.0041 | 0.2172 |
| 440.0 | A | 0.7325 | 2.302 | 0.0009 | 0.1002 |
| 462.2 | A | 0.7815 | 2.177 | 0.0324 | 0.1277 |
| 469.7 | A | 0.1053 | 2.821 | 0.0017 | 0.0241 |
| 470.2 | A | 0.1640 | 5.572 | 0.0050 | 0.0752 |
| 491.3 | A | 0.4228 | 3.389 | -0.1091 | 0.1199 |
| 501.9 | A | 0.7039 | 1.122 | 0.0025 | 0.0520 |
| 515.4 | A | 0.3276 | 1.304 | 0.0041 | 0.0249 |
| 516.8 | A | 0.7633 | 1.270 | 0.0147 | 0.0481 |
| 522.8 | A | 0.6734 | 0.814 | 0.0005 | 0.0479 |
| 540.2 | A | 0.4903 | 2.068 | -0.0262 | 0.0585 |
| 546.1 | A | 0.3856 | 1.226 | -0.0051 | 0.0293 |
| 551.3 | A | 0.5980 | 1.660 | 0.0000 | 0.0376 |
| 556.7 | A | 0.2236 | 1.221 | 0.0003 | 0.0114 |
| 566.4 | A | 0.7801 | 0.816 | 0.0292 | 0.0292 |
| 576.1 | A | 0.0771 | 1.101 | 0.0001 | 0.0032 |
| 595.7 | A | 0.3822 | 0.714 | -0.0014 | 0.0116 |
| 603.8 | A | 0.9783 | 1.342 | -0.0012 | 0.0639 |
| 659.3 | A | 0.2991 | 1.690 | 0.0002 | 0.0148 |
| 694.0 | A | 0.2447 | 1.622 | -0.0062 | 0.0091 |
| 1058.1 | A | 1.6859 | 1.279 | -0.0043 | 0.0278 |
| 1110.0 | A | 1.1447 | 0.921 | 0.0058 | 0.0127 |

Together with the electrons' part, the tensor at zero strain is:

```
-1.229  -0.477   0.650
 0.184   0.060  -0.066
-0.025  -0.095  -1.509
-0.331  -0.254  -0.329
 0.541  -0.170  -0.314
-0.459   0.148  -0.310
```

So r₃₃ is -0.339 from the electrons plus -1.170 from the ions, or -1.509 pm/V. The estimate for d gives an error of 0.014, an error of 1.38 Å² in each atom's Raman slopes 0.362, the tests of the frequencies 0.001 and the error of ε∞ 0.031, which is 0.364 in quadrature. A slow field also strains the crystal, which adds a part that isn't included. The light's frequency is taken as zero.

The entries depend on the axes, which are the Cartesian ones of the relaxed cell. Over all directions the largest coefficient is 1.66, with the light polarised along (-0.17, -0.26, -0.95) and the field along (-0.04, -0.16, -0.99).

### A check with other Raman tensors

The tensors above were kept so that r agrees with the Raman spectrum. Averaged over the symmetry, they are these slopes of the cell's polarisability in Å², for a shift of one atom of each site along each axis, as xx, yy, zz, yz, xz and xy:

```
O1 x -0.925 0.663 -0.186 -0.094 -0.242 0.452
O1 y 0.022 1.782 -0.169 -0.097 -0.390 0.565
O1 z 0.581 -0.376 0.647 -0.180 -0.244 -2.078
O2 x -0.116 -0.539 -1.020 -1.138 0.857 -0.259
O2 y 0.857 2.830 4.745 1.722 -1.455 -0.838
O2 z 1.355 1.576 -2.626 2.117 -0.485 1.549
Si1 x 0.068 -1.685 0.595 0.696 0.648 -0.263
Si1 y 2.536 -0.093 0.512 0.190 1.211 -0.263
Si1 z 0.435 0.379 -2.427 -0.855 1.473 1.855
Si2 x 2.427 0.846 -1.166 1.013 0.584 -1.310
Si2 y -1.652 -7.742 -0.274 -1.149 0.447 -2.541
Si2 z -2.217 -0.528 0.718 3.175 -0.773 1.026
Si3 x -0.632 1.191 0.160 -0.176 -3.058 0.078
Si3 y -2.005 0.940 -2.062 1.182 -0.664 -0.338
Si3 z 1.926 1.760 0.470 -1.360 0.185 -0.809
Si4 x -2.496 -3.051 0.452 1.345 0.164 -0.809
Si4 y 3.422 3.790 -1.061 0.179 1.092 0.982
Si4 z -0.790 -1.890 -0.346 -1.549 1.804 -0.826
Si5 x 0.297 0.640 -1.764 1.243 0.309 0.247
Si5 y 1.116 3.746 -1.255 -1.422 1.374 -0.483
Si5 z -2.040 -3.448 0.481 0.383 -1.309 0.028
Si6 x 0.156 -1.244 0.013 -1.716 -4.036 -2.125
Si6 y -1.990 1.856 -1.422 -0.572 -0.433 0.246
Si6 z 3.267 3.473 -0.085 -1.073 0.069 0.240
S1 x -20.975 -5.217 -3.612 -1.679 -0.476 2.540
S1 y 5.264 8.293 2.655 -1.864 -0.135 -3.240
S1 z 0.949 -1.184 -1.615 2.334 -4.024 -0.027
S2 x -9.964 -7.645 -2.811 -0.246 -0.064 -1.387
S2 y -1.340 -12.612 -1.999 1.311 -0.196 -3.172
S2 z 0.495 -0.079 -3.946 -1.301 -1.242 -0.467
S3 x 8.045 6.092 3.008 1.803 2.206 2.759
S3 y 2.892 2.215 1.077 -1.099 1.815 2.149
S3 z -2.111 -2.943 -10.164 0.039 -0.437 0.643
S4 x -7.586 -2.692 -3.156 -0.305 1.585 -0.674
S4 y -3.415 -4.973 -3.575 1.506 -1.108 0.048
S4 z 2.508 1.054 7.897 -2.965 -2.193 -0.972
S5 x 14.979 8.236 1.337 1.506 1.858 2.474
S5 y -0.081 6.401 -0.357 5.052 1.032 7.520
S5 z 4.287 8.076 7.218 -0.450 3.426 1.367
S6 x 10.596 4.925 3.028 -1.215 -1.006 1.460
S6 y 0.898 3.618 1.423 -0.912 -0.193 2.698
S6 z 0.097 0.639 6.522 0.391 2.273 -0.256
S7 x 11.608 6.070 4.776 -0.524 1.310 0.140
S7 y 1.777 -0.241 -0.362 1.833 -0.390 3.150
S7 z 1.505 1.968 4.357 -0.187 4.380 -0.140
S8 x -13.116 -3.433 -2.761 -0.037 2.871 1.537
S8 y 1.356 1.912 2.927 -2.593 -0.656 -1.614
S8 z -0.755 -3.255 -7.077 2.090 -1.823 0.068
S9 x 6.173 -3.348 1.657 -0.825 -4.366 -5.743
S9 y -7.594 -13.022 -1.734 -5.747 -1.270 -2.917
S9 z -8.128 -8.741 -8.595 -1.511 0.004 -1.756
S10 x 10.961 1.476 3.579 -1.283 0.528 0.643
S10 y 2.115 7.992 1.595 -0.417 -0.435 2.218
S10 z -2.066 -3.537 -3.063 0.643 2.442 -1.685
S11 x -10.965 -5.276 -3.317 -0.688 -0.707 -2.317
S11 y -3.744 -7.077 -2.047 -0.731 -0.646 -1.852
S11 z 0.976 0.630 -1.975 -1.450 -2.783 -0.565
S12 x 8.276 1.222 1.910 0.257 1.172 0.205
S12 y 2.521 2.866 3.693 -2.128 1.348 0.126
S12 z -2.575 -3.110 -8.932 3.048 -0.366 0.799
S13 x -8.618 -1.650 -2.713 -0.165 0.671 -0.970
S13 y -3.078 -4.460 -2.753 1.220 -0.938 -2.104
S13 z 1.534 1.200 10.190 -1.839 -0.662 -0.861
S14 x -7.001 -0.152 -1.453 1.282 0.733 -0.666
S14 y -1.208 1.485 1.246 3.204 0.465 -1.360
S14 z 1.116 0.976 14.281 3.609 -2.788 2.767
S15 x 8.613 4.926 2.855 -1.214 -0.781 0.264
S15 y 1.795 -0.327 0.599 -0.474 -0.557 1.557
S15 z 0.416 2.480 6.691 -0.320 1.357 -0.914
S16 x 7.298 6.501 5.337 0.295 1.102 1.724
S16 y -0.546 -1.645 -0.319 2.062 0.560 2.261
S16 z 2.668 1.736 4.533 1.047 2.704 0.859
S17 x -11.469 -3.508 -2.333 0.130 2.233 0.034
S17 y 0.502 4.386 1.851 -2.848 -0.370 -1.650
S17 z -0.571 -2.986 -7.872 2.155 -2.294 0.288
S18 x -7.820 -3.447 -1.824 0.735 -1.522 -0.574
S18 y -4.447 -15.014 -2.091 -2.225 -0.324 -1.631
S18 z 1.138 0.438 -12.560 -4.251 0.246 -1.033
Mn1 x -0.723 -0.536 0.404 0.708 -0.206 -0.377
Mn1 y 1.137 3.484 -0.897 -0.246 0.994 -0.061
Mn1 z -0.058 -0.300 0.473 -1.003 1.304 1.070
Mn2 x 6.816 1.031 0.192 0.025 -1.431 2.591
Mn2 y 1.827 3.074 0.108 1.820 -0.051 1.730
Mn2 z -2.322 2.150 2.346 -0.006 0.212 -0.724
Mn3 x -0.510 -0.233 -1.111 -0.156 0.414 -0.396
Mn3 y 0.641 2.495 -0.214 0.998 -0.459 -0.672
Mn3 z 0.160 1.170 2.170 -0.375 -0.463 0.275
Mn4 x 6.604 -0.162 -0.075 0.422 -1.350 0.723
Mn4 y 0.418 4.041 0.159 2.246 0.333 -0.513
Mn4 z -1.780 2.670 2.288 -0.353 0.007 0.279
```

With them the tensor at zero strain, in pm/V, is:

```
-1.252  -0.501   0.656
 0.207   0.022  -0.075
-0.021  -0.103  -1.522
-0.336  -0.253  -0.341
 0.537  -0.166  -0.317
-0.465   0.148  -0.314
```

So they differ from the spectrum's by 5.2% in root mean square, have an estimated error of 5.4% of their largest entry, and give r₃₃ = -1.52, which is 0.8% from the first value; the whole tensor moves by 2.4% in root mean square, and its largest over all directions becomes 1.68.

The error bars are numerical, and rounded up. They leave out the functional's own error, which is usually the larger, and all effects of temperature.

For polymorph F2 of Mn2Si3S9O, the program warns that its third-order run isn't converged in its k-points, as a finer mesh didn't fit in the GPU's memory, and that the Raman and second-harmonic tensors of that run may each be off by about 5%.

## Photoelasticity: polymorph F2 of Mn2Si3S9O

The state of this polymorph that was run is F2-1.

The modes are from r²SCAN+rVV10 with a Hubbard U of 3.3 eV on Mn, and the response to a field from HSE06, in our DFT code. The log of the vibrations tells of the spins and the U.

A strain changes the refractive indices. The photoelastic tensor p is the slope of the inverse of ε∞ against the strain.

The relaxed cell was strained in each of the six ways, in both senses, with the atoms held at their fractional places. The stress in GPa, positive in tension, and the forces in eV/Å are from r²SCAN+rVV10 with a Hubbard U of 3.3 eV on Mn on a mesh of 4×3×3 k-points. ε∞ is from HSE06 on a mesh of 3×2×2. Shears are engineering strains, and tensors are listed as xx, yy, zz, yz, xz and xy. Our DFT code returned:

```
strain xx +1%
stress 1.6298 0.3180 0.3991 0.0064 0.0170 -0.0444
ε∞ 4.191956 4.286113 3.871114 -0.211191 0.133577 -0.068729
O1 0.00322 -0.00223 0.00939
O2 0.02692 -0.04301 -0.01965
Si1 0.10599 -0.07636 0.01155
Si2 -0.06466 0.10633 -0.00141
Si3 0.00552 0.10494 -0.10831
Si4 0.10050 -0.08032 0.06420
Si5 -0.08949 0.10773 0.04630
Si6 0.00724 0.09515 -0.12586
S1 0.21836 -0.03332 -0.04722
S2 0.25548 -0.05531 -0.00140
S3 -0.18573 -0.04001 0.11427
S4 0.11042 0.07095 0.01840
S5 -0.14390 -0.05496 -0.07655
S6 -0.15529 -0.08231 -0.06056
S7 -0.29881 0.05751 -0.00927
S8 0.18059 -0.02989 0.08501
S9 -0.07242 0.08495 0.13392
S10 -0.21598 0.01005 0.02766
S11 0.28390 -0.05774 -0.03584
S12 -0.16268 -0.07464 0.09904
S13 0.12127 0.07627 0.01917
S14 0.16513 -0.03123 -0.11313
S15 -0.14357 -0.05064 -0.07062
S16 -0.28429 0.05660 -0.03836
S17 0.17225 -0.02387 0.09777
S18 0.07512 0.00377 0.09784
Mn1 0.00752 -0.02806 0.01171
Mn2 -0.02281 0.00699 -0.07777
Mn3 0.01576 -0.02169 0.00850
Mn4 -0.01556 0.00432 -0.05876

strain xx -1%
stress -1.7413 -0.3378 -0.4215 -0.0067 -0.0197 0.0611
ε∞ 4.197580 4.318240 3.904900 -0.217656 0.133327 -0.067000
O1 -0.00322 -0.00443 -0.00589
O2 -0.03035 0.04396 0.02036
Si1 -0.12356 0.09242 -0.01307
Si2 0.08021 -0.11689 -0.00051
Si3 -0.00745 -0.11486 0.11823
Si4 -0.11232 0.09204 -0.07168
Si5 0.11178 -0.12014 -0.05024
Si6 -0.00881 -0.10350 0.13808
S1 -0.23821 0.03374 0.05664
S2 -0.27552 0.06609 -0.00155
S3 0.19556 0.04163 -0.12064
S4 -0.11389 -0.07257 -0.02257
S5 0.14940 0.05712 0.07680
S6 0.15745 0.08746 0.06492
S7 0.32307 -0.06701 0.00923
S8 -0.18891 0.03323 -0.09122
S9 0.08799 -0.09255 -0.14352
S10 0.23903 -0.01554 -0.02994
S11 -0.30838 0.06735 0.03814
S12 0.17114 0.08054 -0.10643
S13 -0.12396 -0.07953 -0.02331
S14 -0.18633 0.03410 0.11533
S15 0.14571 0.05481 0.07634
S16 0.30138 -0.06700 0.04431
S17 -0.17873 0.02658 -0.10527
S18 -0.07840 -0.00574 -0.09956
Mn1 -0.00606 0.03166 -0.01383
Mn2 0.02360 -0.00585 0.08639
Mn3 -0.01651 0.02539 -0.00937
Mn4 0.01430 -0.00252 0.06386

strain yy +1%
stress 0.3193 1.2862 0.3853 -0.0856 0.0355 0.0678
ε∞ 4.169728 4.298519 3.865427 -0.212288 0.132223 -0.069896
O1 0.00031 -0.01713 -0.01984
O2 0.05182 -0.10303 -0.09254
Si1 -0.03655 0.03608 -0.08782
Si2 -0.00292 -0.04956 0.09657
Si3 0.01527 -0.14107 -0.04006
Si4 -0.04642 0.02519 -0.01895
Si5 -0.01391 -0.11759 0.07482
Si6 -0.01002 -0.15655 -0.01283
S1 0.01904 -0.13995 0.07225
S2 0.05423 0.23292 0.00871
S3 -0.02812 -0.00666 0.03400
S4 0.06789 0.10057 0.01966
S5 -0.02657 0.12073 -0.11684
S6 -0.06904 0.01873 -0.04718
S7 -0.04043 -0.07027 -0.01947
S8 0.03931 -0.02471 0.01252
S9 0.03466 0.03403 0.03316
S10 0.01307 -0.18421 0.10157
S11 0.03383 0.24103 0.01657
S12 -0.05505 -0.04249 0.02973
S13 0.06850 0.06702 0.01258
S14 0.00638 0.01345 -0.01458
S15 -0.04219 0.04161 -0.02645
S16 -0.06162 -0.04979 -0.03966
S17 0.04507 -0.00848 0.01225
S18 0.00777 0.22163 -0.03472
Mn1 0.00409 0.02405 0.00212
Mn2 -0.01323 -0.07040 0.02624
Mn3 0.00484 0.02761 -0.00184
Mn4 -0.02000 -0.02274 0.02003

strain yy -1%
stress -0.3364 -1.3824 -0.4031 0.0988 -0.0390 -0.0771
ε∞ 4.218774 4.306918 3.910564 -0.216541 0.134596 -0.065689
O1 0.00017 0.01105 0.02373
O2 -0.05569 0.10416 0.09508
Si1 0.04713 -0.03181 0.09821
Si2 0.00244 0.05880 -0.10520
Si3 -0.01754 0.16745 0.04050
Si4 0.05592 -0.02074 0.02138
Si5 0.01674 0.13644 -0.07772
Si6 0.01139 0.18443 0.01229
S1 -0.02026 0.14196 -0.07549
S2 -0.05598 -0.25745 -0.00951
S3 0.02911 0.00448 -0.03277
S4 -0.07341 -0.10925 -0.02406
S5 0.02515 -0.13241 0.12100
S6 0.06845 -0.02531 0.05039
S7 0.04118 0.07748 0.01747
S8 -0.04017 0.02504 -0.01101
S9 -0.03288 -0.03222 -0.03121
S10 -0.01747 0.19260 -0.10734
S11 -0.03479 -0.26769 -0.01747
S12 0.05811 0.04351 -0.02986
S13 -0.07322 -0.07405 -0.01615
S14 -0.00380 -0.01548 0.00988
S15 0.04043 -0.04820 0.02904
S16 0.06215 0.05521 0.04090
S17 -0.04427 0.00687 -0.01087
S18 -0.00952 -0.24530 0.04161
Mn1 -0.00599 -0.02902 -0.00371
Mn2 0.01412 0.08326 -0.02749
Mn3 -0.00852 -0.03128 0.00110
Mn4 0.02105 0.02748 -0.02272

strain zz +1%
stress 0.3972 0.3847 1.5185 0.0319 -0.1371 -0.0202
ε∞ 4.169636 4.279698 3.881036 -0.213869 0.131269 -0.067606
O1 0.00348 0.01918 0.00398
O2 0.00529 -0.11996 0.17331
Si1 -0.12899 0.10967 0.32778
Si2 0.16926 -0.12387 -0.28645
Si3 -0.01916 0.08619 0.06178
Si4 -0.10975 0.15339 0.17495
Si5 0.19981 0.01373 -0.31308
Si6 0.00181 0.09359 0.03909
S1 0.01998 -0.08835 0.07177
S2 0.00218 0.01420 -0.00284
S3 -0.04052 -0.02460 0.08032
S4 0.02291 -0.00834 -0.19168
S5 -0.03921 0.05162 -0.15611
S6 -0.06506 0.00057 0.00431
S7 0.00507 -0.03202 -0.08782
S8 0.03379 -0.01522 0.09504
S9 -0.00573 0.00112 0.14165
S10 -0.04216 -0.07449 0.11379
S11 0.00287 0.02118 0.00622
S12 -0.02019 -0.02366 0.07163
S13 0.02075 -0.02217 -0.19386
S14 -0.05195 0.03010 -0.21683
S15 -0.08786 -0.00330 -0.02760
S16 -0.00250 -0.00809 -0.09208
S17 0.02705 -0.02469 0.09953
S18 0.09651 0.00276 0.15707
Mn1 0.01644 -0.03518 -0.03682
Mn2 -0.01551 0.02261 0.01926
Mn3 0.01620 -0.02882 -0.03587
Mn4 -0.01481 0.01285 -0.00044

strain zz -1%
stress -0.4234 -0.4037 -1.6196 -0.0441 0.1530 0.0268
ε∞ 4.218947 4.324404 3.895737 -0.214727 0.135511 -0.067996
O1 -0.00458 -0.02811 0.00051
O2 -0.00568 0.12858 -0.19986
Si1 0.14642 -0.11525 -0.35958
Si2 -0.18321 0.13694 0.31652
Si3 0.01878 -0.09045 -0.08473
Si4 0.12250 -0.16616 -0.18497
Si5 -0.21413 -0.01898 0.35129
Si6 -0.00215 -0.09896 -0.05808
S1 -0.02061 0.09213 -0.07448
S2 -0.00088 -0.01292 0.00374
S3 0.04194 0.02371 -0.07830
S4 -0.02359 0.01223 0.21308
S5 0.03981 -0.05547 0.15498
S6 0.06588 0.00031 -0.01006
S7 -0.00892 0.03472 0.09408
S8 -0.03401 0.01498 -0.09564
S9 0.00783 -0.00255 -0.14178
S10 0.04097 0.07544 -0.11437
S11 -0.00170 -0.02052 -0.00542
S12 0.02213 0.02374 -0.07085
S13 -0.02004 0.02726 0.21283
S14 0.06435 -0.03262 0.22650
S15 0.09097 0.00497 0.02445
S16 -0.00193 0.00757 0.10074
S17 -0.02511 0.02536 -0.10033
S18 -0.10766 -0.00323 -0.16979
Mn1 -0.01897 0.04074 0.04088
Mn2 0.01666 -0.02431 -0.02496
Mn3 -0.02023 0.03453 0.03941
Mn4 0.01517 -0.01369 -0.00580

strain yz +2%
stress 0.0028 -0.2049 0.0590 0.9839 -0.0321 0.0876
ε∞ 4.196636 4.301081 3.883094 -0.195107 0.133060 -0.064653
O1 0.00292 -0.00807 0.02336
O2 0.13474 -0.13528 -0.31782
Si1 -0.08287 -0.14857 0.26837
Si2 0.16313 0.14721 -0.27245
Si3 -0.00970 -0.10724 0.17236
Si4 -0.17517 -0.03609 0.36304
Si5 0.07050 0.10484 0.03798
Si6 -0.01281 -0.05612 0.18202
S1 0.04525 0.17047 -0.24926
S2 0.00604 0.04793 0.03315
S3 0.10629 0.08428 -0.06410
S4 0.02414 -0.00055 0.02297
S5 -0.07082 -0.30094 0.12902
S6 -0.12239 -0.12664 -0.04206
S7 0.01662 -0.04623 -0.06042
S8 -0.10891 0.03725 -0.02821
S9 0.03993 0.13617 0.05239
S10 -0.01785 0.23474 -0.20755
S11 0.01252 0.05268 0.04975
S12 0.09398 0.09075 -0.07261
S13 0.01287 -0.00563 -0.00841
S14 0.02320 -0.08249 0.06552
S15 -0.12434 -0.07978 -0.04735
S16 0.03554 -0.08702 0.02322
S17 -0.09870 0.03888 -0.05409
S18 0.00641 -0.04981 0.07069
Mn1 0.01912 0.03408 -0.09812
Mn2 -0.00343 0.03568 0.06644
Mn3 0.02183 0.02845 -0.07846
Mn4 -0.00804 0.02705 0.04065

strain yz -2%
stress -0.0233 0.1634 -0.0923 -0.9771 0.0338 -0.0911
ε∞ 4.192772 4.305343 3.894480 -0.233200 0.133865 -0.070698
O1 -0.00021 0.00297 -0.02102
O2 -0.15004 0.15172 0.33808
Si1 0.09450 0.13947 -0.26081
Si2 -0.17224 -0.13254 0.26678
Si3 0.00413 0.10370 -0.17237
Si4 0.19159 0.00993 -0.36451
Si5 -0.07544 -0.10795 -0.04259
Si6 0.01095 0.05273 -0.18259
S1 -0.04559 -0.15031 0.23248
S2 -0.00447 -0.04851 -0.03585
S3 -0.10046 -0.08772 0.06798
S4 -0.02780 0.00171 -0.02812
S5 0.07498 0.28184 -0.11644
S6 0.12882 0.12591 0.04556
S7 -0.02034 0.04712 0.06202
S8 0.10363 -0.03999 0.03254
S9 -0.04297 -0.13530 -0.05724
S10 0.01156 -0.21540 0.19538
S11 -0.00873 -0.05522 -0.05107
S12 -0.08630 -0.09139 0.07139
S13 -0.01366 0.00555 0.00823
S14 -0.02055 0.07921 -0.07020
S15 0.13124 0.08179 0.04960
S16 -0.03880 0.08400 -0.01727
S17 0.09569 -0.04322 0.05853
S18 -0.00937 0.04279 -0.06916
Mn1 -0.01966 -0.02759 0.09738
Mn2 0.00573 -0.03142 -0.07037
Mn3 -0.02420 -0.02075 0.07891
Mn4 0.00803 -0.02315 -0.04522

strain xz +2%
stress 0.0092 0.0630 -0.3154 -0.0352 1.0044 -0.0227
ε∞ 4.198562 4.306688 3.892176 -0.214260 0.149567 -0.066024
O1 -0.00252 0.00989 0.01630
O2 -0.04718 0.16061 0.05274
Si1 0.06876 -0.12439 -0.29912
Si2 -0.02560 0.13891 0.35569
Si3 -0.20163 -0.00011 -0.00782
Si4 0.17538 -0.24016 -0.23991
Si5 0.05915 0.05303 0.39839
Si6 -0.23203 0.00001 0.03448
S1 -0.06694 0.01897 0.06566
S2 0.00332 0.00999 0.04936
S3 0.26065 0.11276 -0.10979
S4 -0.00665 0.04361 0.07606
S5 -0.15392 -0.04489 -0.09310
S6 -0.12396 -0.12790 -0.18429
S7 -0.04685 0.02138 -0.02975
S8 0.19270 -0.10669 0.07838
S9 0.25659 0.04768 -0.02461
S10 0.07821 0.01695 -0.05539
S11 -0.07046 0.01474 0.04924
S12 0.23162 0.09799 -0.07179
S13 0.00322 0.04024 0.06517
S14 -0.16455 0.01132 -0.10402
S15 -0.14750 -0.11806 -0.22430
S16 -0.13113 0.05712 -0.05598
S17 0.22384 -0.10140 0.06061
S18 0.13744 -0.01016 0.17619
Mn1 0.01559 0.01425 0.03152
Mn2 -0.16112 -0.00467 -0.02812
Mn3 -0.00092 0.02045 0.04221
Mn4 -0.12351 -0.01146 -0.02401

strain xz -2%
stress -0.0645 -0.0858 0.2640 0.0307 -1.0080 0.0227
ε∞ 4.192255 4.298603 3.885540 -0.214497 0.117552 -0.069247
O1 0.00179 -0.01533 -0.01144
O2 0.04095 -0.14884 -0.05026
Si1 -0.06195 0.12543 0.28379
Si2 0.01573 -0.14204 -0.34653
Si3 0.20030 -0.01433 0.01919
Si4 -0.16939 0.23240 0.22047
Si5 -0.07059 -0.06619 -0.39199
Si6 0.22701 -0.01341 -0.01965
S1 0.04910 -0.01782 -0.05924
S2 -0.00309 -0.00712 -0.04916
S3 -0.25331 -0.10737 0.09380
S4 0.00666 -0.04563 -0.07501
S5 0.16728 0.05172 0.09717
S6 0.13449 0.13531 0.18415
S7 0.04521 -0.02444 0.02668
S8 -0.19878 0.11151 -0.09071
S9 -0.24937 -0.05953 0.01344
S10 -0.07706 -0.01854 0.06203
S11 0.06955 -0.01176 -0.04677
S12 -0.22886 -0.08889 0.05774
S13 -0.00280 -0.04223 -0.06267
S14 0.17613 -0.01396 0.11756
S15 0.16108 0.12724 0.23058
S16 0.13293 -0.06259 0.05549
S17 -0.22700 0.10784 -0.07536
S18 -0.15339 0.01095 -0.19761
Mn1 -0.01568 -0.00505 -0.03011
Mn2 0.16197 0.00238 0.04468
Mn3 -0.00218 -0.01169 -0.03896
Mn4 0.12329 0.01199 0.03871

strain xy +2%
stress -0.1269 0.1275 -0.0561 0.0903 -0.0270 0.8833
ε∞ 4.196730 4.303955 3.888679 -0.212455 0.135317 -0.046908
O1 0.00909 -0.02249 -0.01195
O2 -0.11338 0.09185 0.14337
Si1 -0.12250 -0.09389 -0.08643
Si2 0.17657 0.02543 0.17120
Si3 0.16735 0.02988 -0.00307
Si4 -0.10158 -0.12391 -0.17916
Si5 0.18269 -0.01232 0.07571
Si6 0.15623 -0.03477 0.00892
S1 -0.09684 0.07625 -0.00548
S2 -0.07224 0.17807 -0.00333
S3 -0.09223 -0.09038 0.09962
S4 0.16421 0.17946 0.03882
S5 -0.02838 -0.10442 -0.05030
S6 -0.16768 -0.18032 -0.12754
S7 0.12521 -0.11918 0.00491
S8 -0.09880 0.10683 -0.09551
S9 0.12911 0.07179 0.06977
S10 -0.03314 -0.02038 0.01459
S11 -0.05561 0.12440 0.01947
S12 -0.17636 -0.13239 0.08327
S13 0.13862 0.17563 0.02296
S14 -0.03329 0.04387 0.01858
S15 -0.11405 -0.11597 -0.13730
S16 0.14095 -0.16073 0.03493
S17 -0.09672 0.10913 -0.08469
S18 0.05568 0.04102 -0.03100
Mn1 -0.04188 0.00345 0.00947
Mn2 0.02346 -0.03505 -0.00024
Mn3 -0.03562 0.01908 0.01122
Mn4 0.01113 -0.02992 -0.01080

strain xy -2%
stress 0.0830 -0.1622 0.0375 -0.0884 0.0184 -0.8903
ε∞ 4.192975 4.302143 3.887647 -0.216393 0.131528 -0.088565
O1 -0.00739 0.01614 0.01464
O2 0.10403 -0.08784 -0.13491
Si1 0.12550 0.11737 0.08966
Si2 -0.17823 -0.03748 -0.17778
Si3 -0.17592 -0.03654 0.01339
Si4 0.10694 0.14197 0.16925
Si5 -0.17957 0.00393 -0.08104
Si6 -0.15696 0.03255 -0.00054
S1 0.09204 -0.07714 0.00746
S2 0.06354 -0.17327 0.00445
S3 0.09962 0.08863 -0.10137
S4 -0.17529 -0.19383 -0.04577
S5 0.03789 0.10428 0.05530
S6 0.17912 0.19182 0.13604
S7 -0.11477 0.11747 -0.00681
S8 0.08792 -0.10760 0.09477
S9 -0.13457 -0.07710 -0.07377
S10 0.03102 0.01982 -0.01322
S11 0.05035 -0.12151 -0.01501
S12 0.19025 0.13778 -0.08992
S13 -0.15155 -0.19029 -0.02837
S14 0.03568 -0.04186 -0.02234
S15 0.11938 0.12058 0.14446
S16 -0.12463 0.15711 -0.03321
S17 0.08699 -0.11052 0.08437
S18 -0.05388 -0.04823 0.02840
Mn1 0.04277 0.00037 -0.01488
Mn2 -0.02284 0.03846 0.00146
Mn3 0.03434 -0.01603 -0.01434
Mn4 -0.01177 0.03094 0.00963
```

For the strain xx, ε∞ xx has the slope (4.191956 − 4.197580)/0.02 = -0.2812. The slope of the inverse is −ε∞⁻¹ (slope) ε∞⁻¹. Here and for the indices, ε∞ is the unstrained one of the permittivity's run, from a mesh of 3×3×2, whose xx, yy, zz, yz, xz and xy are 4.2014, 4.3406, 3.8908, -0.2143, 0.1329, -0.0584. With the light's pairs xx, yy, zz, yz, xz and xy as rows and the strains as columns, and averaged over the symmetry, p with the atoms held is:

```
 0.016   0.139   0.139  -0.006  -0.006  -0.006
 0.084   0.022   0.119   0.000  -0.011  -0.004
 0.111   0.149   0.048   0.013  -0.008  -0.002
-0.009  -0.004   0.006  -0.055  -0.002  -0.004
-0.005  -0.002   0.007   0.000  -0.049  -0.009
 0.006   0.014   0.003  -0.007  -0.007  -0.058
```

The strain's forces shift the atoms by the inverse of the force constants times those forces, and the Raman tensors turn the shifts into a further change of ε∞, 4π/V times their product. That adds:

```
 0.280   0.098   0.095  -0.020   0.020   0.027
 0.126   0.136   0.077   0.002   0.020   0.028
 0.143   0.103   0.168   0.026   0.033   0.001
 0.025   0.034   0.005   0.031   0.013   0.006
 0.007   0.001  -0.005   0.009   0.025   0.013
 0.024   0.014   0.010   0.012   0.003   0.042
```

So the whole tensor is:

```
 0.296   0.237   0.234  -0.026   0.014   0.020
 0.211   0.158   0.196   0.002   0.009   0.023
 0.254   0.252   0.217   0.038   0.026  -0.001
 0.016   0.030   0.012  -0.025   0.011   0.002
 0.002  -0.001   0.002   0.009  -0.023   0.004
 0.031   0.028   0.012   0.006  -0.004  -0.015
```

The strain zz was repeated from a mesh of 3×3×2, which returned these values of ε∞ for its two senses:

```
4.177374 4.318393 3.884461 -0.213952 0.130824 -0.058443
4.226877 4.364386 3.899286 -0.214745 0.135051 -0.058491
```

Its largest entry is p₁₁ = 0.296. The tests of the frequencies move the ions' part by up to 0.0002, and an error of 7% in every Raman tensor, half of the largest change that the finer mesh made in a tensor's square, by up to 0.0193. That repeat moves its column by up to 0.0035. In quadrature, and rounded up, that is ±0.020. The cutoff and the size of the strains weren't tested.

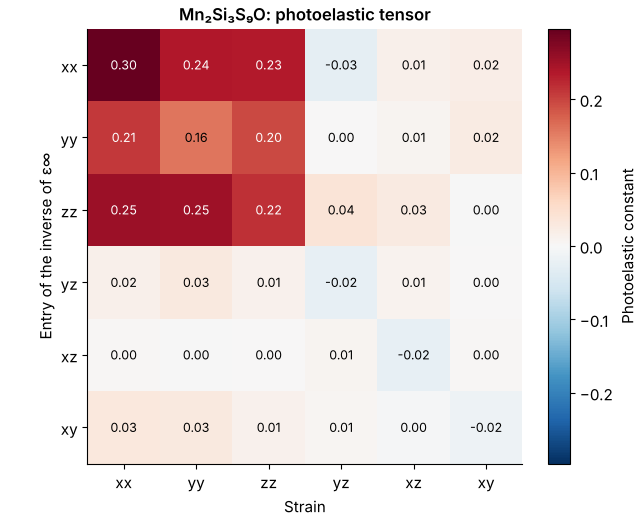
The photoelastic constants of polymorph F2 of Mn2Si3S9O, with the atoms free: the change of each entry of the inverse of ε∞ for each strain.

The same stresses and forces give the elastic constants in GPa, with the atoms free:

```
35.6  11.1   7.9  -0.8  -8.6  -3.9
11.1  50.3  19.5  -1.6  -2.4  -3.4
 7.9  19.5  46.8   1.2  -1.1  -4.5
-0.8  -1.6   1.2  19.2  -3.2   0.4
-8.6  -2.4  -1.1  -3.2   9.4  -0.2
-3.9  -3.4  -4.5   0.4  -0.2  11.2
```

Their inverse gives the strains for a pressure of 1 GPa as -3.3153, -1.0522, -1.4025, -0.7252, -3.7444, -2.0602%. Through p, ε∞ then changes by 0.28785, 0.22839 and 0.22988 along x, y and z, and over 2n that is 0.07022, 0.05481 and 0.05827 in the index for each GPa.

Sound bends light in proportion to n⁶p²/ρv³. The density ρ is 2415 kg/m³, and the speed v of a compression along each axis, taken as √(C/ρ) with that axis's own constant, is 3840, 4561 and 4401 m/s. With the light's polarisation as rows and the sound's direction as columns, the figures in 10⁻¹⁵ s³/kg are:

```
47.63  18.14  19.70
26.53   8.94  15.29
27.70  16.27  13.44
```

That leaves out the coupling to shear waves along an axis of low symmetry.

The error bars are numerical, and rounded up. They leave out the functional's own error, which is usually the larger, and all effects of temperature.


These are this log's own runs. The modes and the unstrained crystal's tensors are from those of the earlier logs, whose wall times name their builds.

```
Our DFT code, r²SCAN+rVV10+U with spin, the stress and forces of a strained cell: 30 atoms (P1 at rest), 4×3×3 k-points, 500 eV, 24 s (median of 12 runs) on one NVIDIA H100 GPU
Our DFT code, HSE06 with spin, ε∞ of a strained cell: 30 atoms (P1 at rest), 3×2×2 k-points, 500 eV, 129 s (median of 12 runs) on one NVIDIA H100 GPU
Our DFT code, HSE06 with spin, ε∞ of a strained cell, from a finer mesh: 30 atoms (P1 at rest), 3×3×2 k-points, 500 eV, 178 s (median of 2 runs) on one NVIDIA H100 GPU
```

## Thermal expansion and heat capacity of polymorph F2

The phonons here are calculated in the learned interatomic potential that was used for the structure search.

A harmonic crystal doesn't expand. A real one does because its frequencies change with strain, so that straining it can lower the phonons' free energy at the cost of some elastic energy. Two routes are taken. The first expands to first order about the static structure, which gives every direction. The second finds the least of the free energy over several volumes, which also gives the bulk modulus against temperature, but it keeps the static shape of the cell at each volume. Neither includes the change of frequency that the phonons' own amplitudes bring.

Polymorph F2's values are those of ordering F2-1 (P1, 30 atoms) alone. It stands for 100% of the weight at 300 K, which is its own and that of any other orderings that weren't calculated and are assigned to it. It is periodic, so disorder among the sites isn't included.

### Polymorph F2

The ordering (P1, 30 atoms) was taken from DFT and relaxed again in the learned potential, since phonons need a structure at rest in the forces that are used. Its volume went from 22.582 to 22.594 Å³ per atom, a change of 0.1%, and the furthest that an atom moved within the cell was 0.056 Å. The conventional cell is then a = 6.981, b = 9.323 and c = 11.236 Å, with α = 77.7°, β = 87.8° and γ = 71.6°.

The force constants come from moving each of the 30 atoms of the primitive cell by ±0.02 Å along three axes, in a supercell of 1800 atoms whose shortest repeat is 36.6 Å. On a mesh of 10×8×6 wave vectors, which avoids Γ, the frequencies reach 33.97 THz and average 8.84 THz. The lowest is 0.24 THz, so none is imaginary.

The mesh's modes are spread as follows, per atom of the crystal. Each mode is divided among the elements by their shares of its kinetic energy.

| Frequency (THz) | All | O | Si | S | Mn |
| --- | --- | --- | --- | --- | --- |
| 0.00 to 1.13 | 0.0599 | 0.0030 | 0.0090 | 0.0369 | 0.0109 |
| 1.13 to 2.26 | 0.2696 | 0.0108 | 0.0243 | 0.1651 | 0.0694 |
| 2.26 to 3.40 | 0.3046 | 0.0071 | 0.0237 | 0.1813 | 0.0925 |
| 3.40 to 4.53 | 0.2851 | 0.0085 | 0.0294 | 0.1837 | 0.0635 |
| 4.53 to 5.66 | 0.2463 | 0.0089 | 0.0388 | 0.1513 | 0.0473 |
| 5.66 to 6.79 | 0.2365 | 0.0130 | 0.0313 | 0.1598 | 0.0325 |
| 6.79 to 7.93 | 0.2597 | 0.0167 | 0.0322 | 0.1757 | 0.0351 |
| 7.93 to 9.06 | 0.1717 | 0.0101 | 0.0165 | 0.1212 | 0.0238 |
| 9.06 to 10.19 | 0.1681 | 0.0475 | 0.0130 | 0.0934 | 0.0141 |
| 10.19 to 11.32 | 0.0986 | 0.0049 | 0.0043 | 0.0818 | 0.0076 |
| 11.32 to 12.46 | 0.1000 | 0.0058 | 0.0057 | 0.0866 | 0.0019 |
| 12.46 to 13.59 | 0.0667 | 0.0021 | 0.0119 | 0.0524 | 0.0002 |
| 13.59 to 14.72 | 0.1654 | 0.0004 | 0.0366 | 0.1282 | 0.0002 |
| 14.72 to 15.85 | 0.0974 | 0.0013 | 0.0381 | 0.0578 | 0.0001 |
| 15.85 to 16.99 | 0.1575 | 0.0010 | 0.0967 | 0.0595 | 0.0004 |
| 16.99 to 18.12 | 0.1131 | 0.0003 | 0.0723 | 0.0401 | 0.0003 |
| 18.12 to 19.25 | 0.0667 | 0.0003 | 0.0455 | 0.0207 | 0.0001 |
| 19.25 to 20.38 | 0.0333 | 0.0001 | 0.0303 | 0.0029 | 0.0000 |
| 20.38 to 21.52 | 0.0333 | 0.0048 | 0.0270 | 0.0015 | 0.0000 |
| 31.71 to 32.84 | 0.0333 | 0.0264 | 0.0069 | 0.0001 | 0.0000 |
| 32.84 to 33.97 | 0.0333 | 0.0270 | 0.0062 | 0.0001 | 0.0000 |

#### Heat capacity and entropy

With x = hν/kT, a mode adds k·x²eˣ/(eˣ − 1)² to the heat capacity, k[x/(eˣ − 1) − ln(1 − e⁻ˣ)] to the entropy, and hν/2 + kT ln(1 − e⁻ˣ) to the free energy. These are averaged over the mesh, and given per atom. The mean square frequency is 119.67 THz², which corresponds to a Debye temperature of (h/k)·√(5⟨ν²⟩/3) = 678 K.

| T (K) | Free energy (meV) | Energy (meV) | Entropy (k) | Cv (k) | Cv (J/(g K)) |
| --- | --- | --- | --- | --- | --- |
| 0 | 54.85 | 54.85 | 0.0000 | 0.0000 | 0.0000 |
| 30 | 54.74 | 55.11 | 0.1429 | 0.2998 | 0.0750 |
| 40 | 54.58 | 55.44 | 0.2518 | 0.4652 | 0.1163 |
| 50 | 54.31 | 55.91 | 0.3731 | 0.6263 | 0.1566 |
| 75 | 53.16 | 57.67 | 0.6982 | 0.9920 | 0.2481 |
| 100 | 51.30 | 60.15 | 1.0269 | 1.2984 | 0.3247 |
| 125 | 48.74 | 63.22 | 1.3448 | 1.5529 | 0.3884 |
| 150 | 45.51 | 66.81 | 1.6473 | 1.7649 | 0.4414 |
| 200 | 37.20 | 75.15 | 2.2020 | 2.0874 | 0.5221 |
| 250 | 26.63 | 84.65 | 2.6932 | 2.3098 | 0.5777 |
| 300 | 14.07 | 94.96 | 3.1289 | 2.4651 | 0.6165 |
| 350 | −0.27 | 105.83 | 3.5177 | 2.5760 | 0.6442 |
| 400 | −16.19 | 117.11 | 3.8672 | 2.6571 | 0.6645 |
| 450 | −33.54 | 128.70 | 4.1839 | 2.7178 | 0.6797 |
| 500 | −52.20 | 140.51 | 4.4727 | 2.7642 | 0.6913 |
| 600 | −93.00 | 164.63 | 4.9829 | 2.8290 | 0.7075 |
| 700 | −137.88 | 189.20 | 5.4223 | 2.8709 | 0.7180 |
| 800 | −186.30 | 214.07 | 5.8077 | 2.8993 | 0.7251 |
| 900 | −237.85 | 239.15 | 6.1504 | 2.9193 | 0.7301 |
| 1000 | −292.20 | 264.37 | 6.4588 | 2.9340 | 0.7338 |

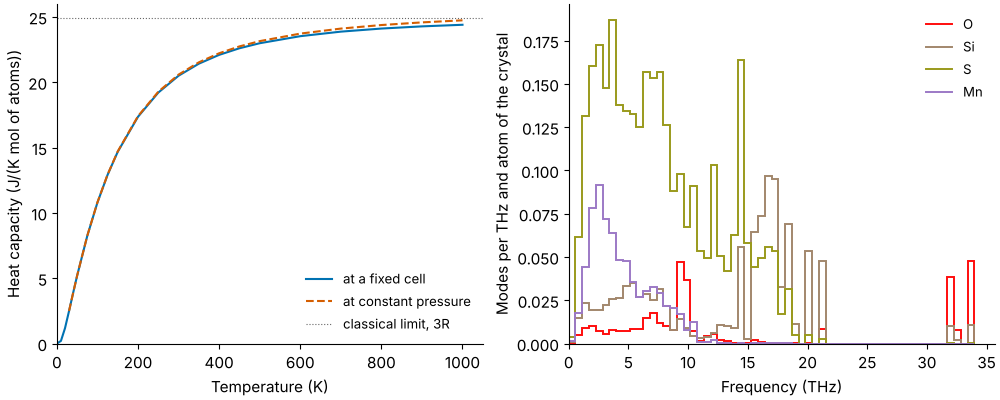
The lattice's heat capacity in F2 (left), and the density of the phonons from which it comes, divided among the elements by their shares of each mode's kinetic energy (right).

#### Stiffness

The cell was strained by ±0.6% in each of the six Voigt directions, with shears as engineering strains, and its atoms were relaxed each time. x, y and z are the Cartesian axes in which the conventional cell's unit vectors are a = (1.000, 0.000, 0.000), b = (0.315, 0.949, 0.000), c = (0.038, 0.212, 0.977). Stresses are in GPa, and positive in tension.

| Strain | xx | yy | zz | yz | xz | xy | Energy (meV/atom) | Largest shift (Å) |
| --- | --- | --- | --- | --- | --- | --- | --- | --- |
| +xx | 0.210 | 0.068 | 0.049 | −0.007 | −0.049 | −0.020 | 0.093 | 0.021 |
| −xx | −0.218 | −0.070 | −0.050 | 0.007 | 0.051 | 0.022 | 0.095 | 0.021 |
| +yy | 0.067 | 0.301 | 0.117 | −0.008 | −0.013 | −0.020 | 0.132 | 0.029 |
| −yy | −0.070 | −0.312 | −0.122 | 0.010 | 0.015 | 0.019 | 0.135 | 0.029 |
| +zz | 0.050 | 0.118 | 0.283 | 0.008 | −0.009 | −0.028 | 0.124 | 0.022 |
| −zz | −0.050 | −0.122 | −0.291 | −0.006 | 0.007 | 0.029 | 0.126 | 0.022 |
| +yz | −0.007 | −0.009 | 0.007 | 0.118 | −0.021 | 0.002 | 0.054 | 0.016 |
| −yz | 0.007 | 0.010 | −0.007 | −0.117 | 0.021 | −0.003 | 0.053 | 0.016 |
| +xz | −0.049 | −0.014 | −0.008 | −0.021 | 0.058 | −0.003 | 0.028 | 0.014 |
| −xz | 0.050 | 0.014 | 0.008 | 0.022 | −0.058 | 0.002 | 0.028 | 0.013 |
| +xy | −0.021 | −0.020 | −0.029 | 0.002 | −0.002 | 0.067 | 0.032 | 0.012 |
| −xy | 0.021 | 0.019 | 0.028 | −0.002 | 0.002 | −0.068 | 0.032 | 0.012 |

Each column of the stiffness is the difference between two such stresses over 0.012. So C₁₁ = (0.210 − (−0.218))/0.012 = 35.7 GPa. Making the matrix symmetric and giving it the relaxed structure's symmetry changes no entry by more than 0.1 GPa.

| C (GPa) | xx | yy | zz | yz | xz | xy |
| --- | --- | --- | --- | --- | --- | --- |
| xx | 35.7 | 11.4 | 8.3 | −1.2 | −8.3 | −3.5 |
| yy | 11.4 | 51.1 | 19.9 | −1.5 | −2.3 | −3.2 |
| zz | 8.3 | 19.9 | 47.8 | 1.2 | −1.4 | −4.8 |
| yz | −1.2 | −1.5 | 1.2 | 19.7 | −3.6 | 0.4 |
| xz | −8.3 | −2.3 | −1.4 | −3.6 | 9.7 | −0.4 |
| xy | −3.5 | −3.2 | −4.8 | 0.4 | −0.4 | 11.3 |

Its least eigenvalue is 5.9 GPa, so it resists every strain. Its inverse is the compliance S, and one over the sum of S's upper left nine entries is the static bulk modulus under even pressure, 17.9 GPa.

#### Grüneisen parameters

The force constants were calculated again in each of the twelve strained cells. A mode with eigenvector e and angular frequency ω then has γᵢ = −⟨e|∂D/∂εᵢ|e⟩/(2ω²) = −∂ln ω/∂εᵢ, where D is the dynamical matrix, and its volume parameter is the mean of γ along x, y and z. The optical modes at Γ are these. Modes within 0.005 THz share their mean. No separate long-range electric term is added to the phonons, so the splitting of longitudinal from transverse optical modes is missing at Γ and rough near it.

| Mode | THz | Mostly | γ xx | γ yy | γ zz | γ volume |
| --- | --- | --- | --- | --- | --- | --- |
| 4 | 1.35 | S 65% | 0.13 | 0.98 | 0.62 | 0.57 |
| 5 | 1.56 | S 71% | 0.63 | 1.38 | −0.01 | 0.66 |
| 6 | 1.72 | S 57% | −0.25 | 0.59 | 0.22 | 0.18 |
| 7 | 1.77 | S 69% | −0.78 | 0.20 | 0.15 | −0.14 |
| 8 | 1.85 | S 70% | −0.50 | −0.27 | 2.12 | 0.45 |
| 9 | 2.02 | S 54% | −0.31 | 0.67 | 0.85 | 0.40 |
| 10 | 2.21 | S 64% | 0.25 | 1.00 | 1.22 | 0.83 |
| 11 | 2.42 | S 49% | −0.38 | 0.28 | −0.20 | −0.10 |
| 12 | 2.53 | S 67% | −0.98 | 0.15 | 0.22 | −0.21 |
| 13 | 2.64 | S 57% | −0.21 | 0.28 | 1.07 | 0.38 |
| 14 | 2.67 | S 58% | −0.14 | 0.81 | 0.50 | 0.39 |
| 15 | 2.84 | S 52% | 0.16 | 0.50 | −0.02 | 0.21 |
| 16 | 2.93 | S 57% | 0.05 | 0.49 | 0.92 | 0.49 |
| 17 | 2.96 | S 62% | −0.04 | 1.22 | −0.04 | 0.38 |
| 18 | 3.12 | S 60% | 0.21 | 0.61 | 0.89 | 0.57 |
| 19 | 3.27 | S 53% | −0.36 | 1.16 | 0.41 | 0.40 |
| 20 | 3.43 | S 68% | 0.22 | 1.91 | 0.12 | 0.75 |
| 21 | 3.53 | S 53% | −0.11 | 0.85 | 0.13 | 0.29 |
| 22 | 3.65 | S 67% | 0.15 | 0.66 | 0.16 | 0.32 |
| 23 | 3.69 | S 76% | 0.36 | 0.52 | 0.79 | 0.56 |
| 24 | 3.86 | S 63% | 0.21 | 0.40 | 0.62 | 0.41 |
| 25 | 4.14 | S 62% | 0.26 | 0.37 | 0.88 | 0.50 |
| 26 | 4.18 | S 66% | 0.30 | 1.07 | 0.89 | 0.75 |
| 27 | 4.37 | S 61% | 0.62 | 0.72 | 0.66 | 0.67 |
| 28 | 4.51 | S 68% | 0.64 | 0.46 | 1.03 | 0.71 |
| 29 | 4.55 | S 61% | 0.41 | 1.07 | 0.44 | 0.64 |
| 30 | 4.67 | S 72% | 0.71 | 1.21 | 0.69 | 0.87 |
| 31 | 4.85 | S 60% | 0.00 | 0.69 | 0.36 | 0.35 |
| 32 | 4.90 | S 63% | 0.33 | 0.63 | 0.75 | 0.57 |
| 33 | 5.21 | S 57% | 0.35 | 0.63 | 0.36 | 0.45 |
| 34 | 5.41 | S 55% | 0.15 | 0.61 | 0.30 | 0.35 |
| 35 | 5.64 | S 66% | 0.29 | 0.77 | 0.12 | 0.39 |
| 36 | 5.66 | S 70% | 0.29 | 0.64 | 0.31 | 0.41 |
| 37 | 6.10 | S 64% | 0.23 | 0.43 | 0.29 | 0.32 |
| 38 | 6.19 | S 63% | 0.39 | 0.63 | 0.49 | 0.50 |
| 39 | 6.24 | S 77% | 0.38 | 0.86 | 0.33 | 0.52 |
| 40 | 6.51 | S 70% | 0.08 | 0.11 | 0.36 | 0.18 |
| 41 | 6.62 | S 60% | 0.27 | 0.16 | 0.33 | 0.25 |
| 42 | 6.82 | S 71% | 0.41 | 1.13 | 0.19 | 0.57 |
| 43 | 6.89 | S 69% | 0.28 | 0.84 | 0.75 | 0.63 |
| 44 | 7.03 | S 59% | 0.69 | 0.22 | 0.62 | 0.51 |
| 45 | 7.13 | S 77% | 0.25 | 0.66 | 0.17 | 0.36 |
| 46 | 7.34 | S 72% | 0.49 | 0.79 | 0.49 | 0.59 |
| 47 | 7.43 | S 59% | 0.21 | 0.44 | 0.32 | 0.32 |
| 48 | 7.52 | S 61% | 0.17 | 0.63 | 0.40 | 0.40 |
| 49 | 7.64 | S 73% | 0.14 | 0.53 | 0.10 | 0.26 |
| 50 | 7.79 | S 74% | 0.23 | 0.84 | 0.33 | 0.47 |
| 51 | 8.04 | S 67% | 0.15 | 0.16 | 0.14 | 0.15 |
| 52 | 8.30 | S 71% | 0.43 | 0.43 | 0.58 | 0.48 |
| 53 | 8.36 | S 67% | 0.60 | 0.42 | 0.69 | 0.57 |
| 54 | 8.51 | S 73% | 0.19 | 0.53 | 0.32 | 0.35 |
| 55 | 8.69 | S 76% | 0.54 | 0.09 | 0.66 | 0.43 |
| 56 | 9.16 | S 47% | 0.00 | 0.12 | 0.34 | 0.15 |
| 57 | 9.24 | S 74% | 1.10 | 0.57 | 1.14 | 0.94 |
| 58 | 9.50 | S 46% | −0.06 | −0.07 | 0.19 | 0.02 |
| 59 | 9.71 | S 52% | 0.36 | 0.13 | 0.23 | 0.24 |
| 60 | 9.82 | S 56% | 0.25 | 0.26 | 0.26 | 0.26 |
| 61 | 10.35 | S 79% | 0.70 | 0.05 | 0.31 | 0.35 |
| 62 | 10.64 | S 80% | 0.88 | 0.22 | 0.55 | 0.55 |
| 63 | 11.28 | S 91% | 0.19 | 0.34 | 0.21 | 0.25 |
| 64 | 11.57 | S 83% | 0.26 | 0.36 | 0.37 | 0.33 |
| 65 | 12.09 | S 89% | 0.38 | 0.27 | 0.47 | 0.38 |
| 66 | 12.38 | S 87% | 0.11 | 0.40 | 0.46 | 0.33 |
| 67 | 12.63 | S 79% | 0.14 | 0.37 | 0.23 | 0.25 |
| 68 | 13.13 | S 78% | 0.10 | 0.27 | 0.16 | 0.18 |
| 69 | 13.95 | S 87% | 0.05 | 0.46 | 0.18 | 0.23 |
| 70 | 14.12 | S 71% | 0.01 | 0.33 | 0.23 | 0.19 |
| 71 | 14.40 | S 64% | −0.09 | 0.29 | 0.31 | 0.17 |
| 72 | 14.59 | S 87% | 0.04 | 0.16 | 0.10 | 0.10 |
| 73 | 14.62 | S 79% | 0.02 | 0.19 | 0.08 | 0.10 |
| 74 | 15.22 | S 96% | −0.03 | −0.06 | 0.29 | 0.07 |
| 75 | 15.51 | Si 62% | 0.21 | 0.38 | 0.09 | 0.23 |
| 76 | 15.80 | Si 58% | 0.00 | 0.40 | 0.34 | 0.25 |
| 77 | 15.91 | Si 53% | 0.15 | 0.38 | 0.04 | 0.19 |
| 78 | 16.02 | Si 61% | 0.08 | 0.31 | 0.30 | 0.23 |
| 79 | 16.54 | Si 64% | 0.18 | 0.19 | 0.13 | 0.17 |
| 80 | 16.71 | Si 63% | 0.21 | 0.37 | 0.15 | 0.24 |
| 81 | 16.88 | Si 62% | 0.19 | 0.42 | 0.22 | 0.28 |
| 82 | 17.05 | Si 63% | 0.26 | 0.40 | 0.29 | 0.32 |
| 83 | 17.36 | Si 65% | 0.11 | 0.39 | 0.21 | 0.23 |
| 84 | 17.65 | Si 66% | 0.11 | 0.28 | 0.23 | 0.21 |
| 85 | 18.17 | Si 68% | 0.21 | 0.31 | 0.34 | 0.29 |
| 86 | 18.40 | Si 69% | 0.18 | 0.32 | 0.38 | 0.29 |
| 87 | 20.02 | Si 91% | 0.09 | 0.22 | 0.21 | 0.17 |
| 88 | 21.06 | Si 81% | 0.14 | 0.56 | 0.66 | 0.45 |
| 89 | 32.14 | O 79% | 0.07 | −0.07 | 0.06 | 0.02 |
| 90 | 33.68 | O 81% | 0.14 | 0.33 | 0.55 | 0.34 |

Over the whole mesh, with the branches numbered by frequency at each wave vector:

| Branch | Range (THz) | Mean γ | Its standard deviation | Heat capacity at 300 K (k) | Mostly |
| --- | --- | --- | --- | --- | --- |
| 1 | 0.24 to 1.16 | 0.44 | 0.70 | 0.998 | S 62% |
| 2 | 0.28 to 1.31 | 0.82 | 0.47 | 0.998 | S 62% |
| 3 | 0.34 to 1.43 | 0.85 | 0.40 | 0.997 | S 63% |
| 4 | 1.18 to 1.56 | 0.78 | 0.38 | 0.996 | S 65% |
| 5 | 1.39 to 1.74 | 0.59 | 0.30 | 0.995 | S 62% |
| 6 | 1.59 to 1.81 | 0.34 | 0.34 | 0.994 | S 59% |
| 7 | 1.70 to 1.98 | 0.30 | 0.35 | 0.993 | S 58% |
| 8 | 1.85 to 2.08 | 0.43 | 0.24 | 0.992 | S 59% |
| 9 | 1.96 to 2.21 | 0.41 | 0.23 | 0.991 | S 61% |
| 10 | 2.10 to 2.31 | 0.47 | 0.25 | 0.990 | S 61% |
| 11 | 2.27 to 2.47 | 0.21 | 0.25 | 0.988 | S 56% |
| 12 | 2.34 to 2.59 | 0.34 | 0.26 | 0.987 | S 61% |
| 13 | 2.45 to 2.68 | 0.34 | 0.15 | 0.986 | S 59% |
| 14 | 2.58 to 2.79 | 0.38 | 0.18 | 0.985 | S 62% |
| 15 | 2.67 to 2.91 | 0.36 | 0.17 | 0.983 | S 59% |
| 16 | 2.81 to 3.04 | 0.47 | 0.16 | 0.982 | S 60% |
| 17 | 2.89 to 3.16 | 0.57 | 0.19 | 0.981 | S 60% |
| 18 | 3.02 to 3.30 | 0.57 | 0.14 | 0.979 | S 59% |
| 19 | 3.19 to 3.40 | 0.49 | 0.12 | 0.977 | S 60% |
| 20 | 3.38 to 3.52 | 0.54 | 0.16 | 0.975 | S 63% |
| 21 | 3.47 to 3.63 | 0.59 | 0.13 | 0.974 | S 65% |
| 22 | 3.57 to 3.73 | 0.55 | 0.14 | 0.972 | S 67% |
| 23 | 3.66 to 3.86 | 0.64 | 0.18 | 0.971 | S 68% |
| 24 | 3.73 to 4.05 | 0.57 | 0.12 | 0.968 | S 65% |
| 25 | 3.96 to 4.21 | 0.64 | 0.13 | 0.965 | S 63% |
| 26 | 4.11 to 4.37 | 0.64 | 0.09 | 0.963 | S 64% |
| 27 | 4.25 to 4.52 | 0.61 | 0.14 | 0.960 | S 62% |
| 28 | 4.36 to 4.64 | 0.56 | 0.16 | 0.958 | S 61% |
| 29 | 4.51 to 4.83 | 0.59 | 0.15 | 0.955 | S 62% |
| 30 | 4.69 to 4.98 | 0.60 | 0.12 | 0.952 | S 62% |
| 31 | 4.82 to 5.17 | 0.50 | 0.09 | 0.949 | S 59% |
| 32 | 4.89 to 5.27 | 0.45 | 0.11 | 0.946 | S 59% |
| 33 | 5.13 to 5.36 | 0.34 | 0.11 | 0.943 | S 60% |
| 34 | 5.33 to 5.54 | 0.35 | 0.09 | 0.939 | S 64% |
| 35 | 5.49 to 5.74 | 0.37 | 0.09 | 0.936 | S 66% |
| 36 | 5.64 to 5.88 | 0.47 | 0.08 | 0.933 | S 65% |
| 37 | 5.82 to 6.09 | 0.45 | 0.09 | 0.928 | S 65% |
| 38 | 5.98 to 6.24 | 0.43 | 0.07 | 0.924 | S 71% |
| 39 | 6.16 to 6.44 | 0.43 | 0.07 | 0.920 | S 70% |
| 40 | 6.30 to 6.57 | 0.39 | 0.09 | 0.916 | S 67% |
| 41 | 6.47 to 6.70 | 0.36 | 0.09 | 0.913 | S 67% |
| 42 | 6.61 to 6.84 | 0.44 | 0.09 | 0.909 | S 68% |
| 43 | 6.71 to 6.98 | 0.47 | 0.08 | 0.906 | S 67% |
| 44 | 6.87 to 7.07 | 0.44 | 0.08 | 0.902 | S 66% |
| 45 | 6.96 to 7.22 | 0.40 | 0.06 | 0.899 | S 65% |
| 46 | 7.16 to 7.39 | 0.44 | 0.07 | 0.894 | S 71% |
| 47 | 7.35 to 7.50 | 0.42 | 0.05 | 0.890 | S 68% |
| 48 | 7.44 to 7.61 | 0.38 | 0.10 | 0.887 | S 65% |
| 49 | 7.64 to 7.82 | 0.29 | 0.08 | 0.882 | S 70% |
| 50 | 7.78 to 7.95 | 0.41 | 0.07 | 0.877 | S 70% |
| 51 | 7.92 to 8.18 | 0.41 | 0.13 | 0.872 | S 69% |
| 52 | 8.22 to 8.33 | 0.39 | 0.08 | 0.866 | S 71% |
| 53 | 8.37 to 8.52 | 0.41 | 0.08 | 0.861 | S 71% |
| 54 | 8.52 to 8.76 | 0.45 | 0.07 | 0.855 | S 70% |
| 55 | 8.69 to 8.90 | 0.46 | 0.05 | 0.850 | S 72% |
| 56 | 9.07 to 9.20 | 0.47 | 0.13 | 0.840 | S 56% |
| 57 | 9.20 to 9.39 | 0.47 | 0.11 | 0.834 | S 59% |
| 58 | 9.40 to 9.55 | 0.08 | 0.06 | 0.828 | S 51% |
| 59 | 9.69 to 9.91 | 0.34 | 0.07 | 0.819 | S 55% |
| 60 | 9.82 to 9.96 | 0.32 | 0.09 | 0.816 | S 56% |
| 61 | 10.17 to 10.43 | 0.32 | 0.04 | 0.802 | S 78% |
| 62 | 10.53 to 10.73 | 0.49 | 0.02 | 0.791 | S 80% |
| 63 | 11.26 to 11.30 | 0.25 | 0.01 | 0.768 | S 91% |
| 64 | 11.50 to 11.57 | 0.30 | 0.02 | 0.759 | S 84% |
| 65 | 11.99 to 12.12 | 0.35 | 0.02 | 0.740 | S 89% |
| 66 | 12.24 to 12.44 | 0.33 | 0.01 | 0.730 | S 86% |
| 67 | 12.63 to 12.83 | 0.24 | 0.01 | 0.716 | S 80% |
| 68 | 13.01 to 13.12 | 0.18 | 0.00 | 0.704 | S 78% |
| 69 | 13.95 to 14.07 | 0.22 | 0.01 | 0.669 | S 91% |
| 70 | 14.13 to 14.41 | 0.19 | 0.02 | 0.660 | S 69% |
| 71 | 14.39 to 14.54 | 0.17 | 0.04 | 0.653 | S 63% |
| 72 | 14.54 to 14.61 | 0.12 | 0.07 | 0.647 | S 81% |
| 73 | 14.60 to 14.77 | 0.09 | 0.09 | 0.646 | S 81% |
| 74 | 15.21 to 15.25 | 0.06 | 0.00 | 0.624 | S 97% |
| 75 | 15.40 to 15.70 | 0.21 | 0.01 | 0.612 | Si 60% |
| 76 | 15.77 to 15.89 | 0.25 | 0.03 | 0.602 | Si 56% |
| 77 | 15.91 to 16.08 | 0.20 | 0.03 | 0.596 | Si 58% |
| 78 | 16.00 to 16.23 | 0.21 | 0.02 | 0.590 | Si 60% |
| 79 | 16.47 to 16.62 | 0.18 | 0.02 | 0.575 | Si 64% |
| 80 | 16.71 to 16.84 | 0.26 | 0.01 | 0.567 | Si 63% |
| 81 | 16.89 to 17.03 | 0.27 | 0.02 | 0.560 | Si 63% |
| 82 | 17.02 to 17.16 | 0.27 | 0.02 | 0.555 | Si 62% |
| 83 | 17.26 to 17.55 | 0.22 | 0.02 | 0.545 | Si 65% |
| 84 | 17.49 to 17.77 | 0.23 | 0.02 | 0.536 | Si 65% |
| 85 | 18.18 to 18.57 | 0.30 | 0.01 | 0.510 | Si 68% |
| 86 | 18.38 to 18.83 | 0.29 | 0.01 | 0.501 | Si 68% |
| 87 | 20.01 to 20.07 | 0.17 | 0.00 | 0.453 | Si 91% |
| 88 | 21.06 to 21.08 | 0.45 | 0.00 | 0.419 | Si 81% |
| 89 | 32.10 to 32.54 | 0.00 | 0.01 | 0.155 | O 79% |
| 90 | 33.49 to 33.97 | 0.35 | 0.01 | 0.135 | O 81% |

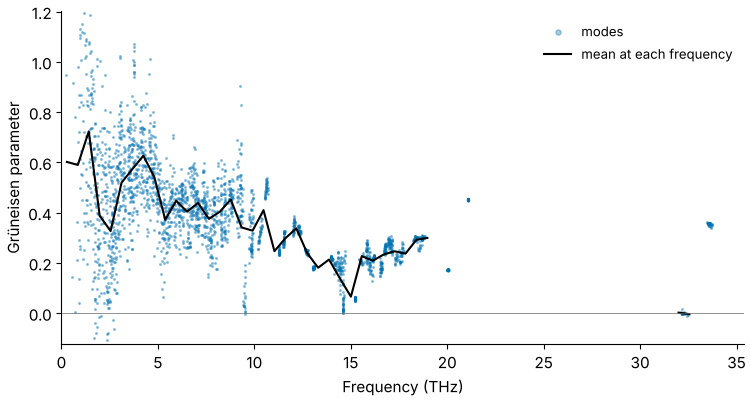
The volume Grüneisen parameters of 2,500 modes of F2 picked at random from the mesh, of which 32 lie outside the plot. A positive one softens as the crystal swells. Modes with a negative one hold 1.7% of the heat capacity at 300 K.

#### Expansion to first order

Warming at a fixed cell builds up a thermal pressure, positive in compression, whose slope with temperature is Σ c·γᵢ/V over the modes, where c is a mode's heat capacity. Letting the cell yield turns that into α = S·Σ c·γ/V. At 300 K, Cv = 2.4651 k per atom and V = 22.594 Å³ per atom, so Cv/V = 1.5064 MPa/K.

| Direction | γ, weighted by heat capacity | Thermal pressure's slope (MPa/K) | α (10⁻⁶/K) |
| --- | --- | --- | --- |
| xx | 0.251 | 0.379 | 9.20 |
| yy | 0.554 | 0.834 | 12.03 |
| zz | 0.430 | 0.648 | 7.92 |
| yz | −0.130 | −0.197 | −5.83 |
| xz | 0.050 | 0.076 | 17.73 |
| xy | −0.051 | −0.077 | 3.64 |

The first three add up to a volume coefficient of 29.2×10⁻⁶/K, and the shears are engineering strains. The tensor's principal values are −1.2, 12.8, 17.5×10⁻⁶/K. Zero-point motion alone swells the static cell by 0.47% in volume. The heat capacity at constant pressure adds T·V·α·C·α, which is 0.0102 k per atom at 300 K.

| T (K) | γ = αBV/Cv | α along a (10⁻⁶/K) | along b | along c | α volume | Volume over the static one (%) | Cp (J/(K mol of atoms)) |
| --- | --- | --- | --- | --- | --- | --- | --- |
| 30 | 0.619 | 3.06 | 3.01 | 1.29 | 6.35 | 0.476 | 2.494 |
| 40 | 0.566 | 3.89 | 4.18 | 2.04 | 9.01 | 0.484 | 3.869 |
| 50 | 0.533 | 4.62 | 5.25 | 2.70 | 11.42 | 0.494 | 5.210 |
| 75 | 0.478 | 6.01 | 7.41 | 3.93 | 16.23 | 0.529 | 8.256 |
| 100 | 0.442 | 6.95 | 8.93 | 4.80 | 19.65 | 0.574 | 10.810 |
| 125 | 0.416 | 7.60 | 10.00 | 5.45 | 22.12 | 0.627 | 12.933 |
| 150 | 0.397 | 8.05 | 10.78 | 5.97 | 23.96 | 0.684 | 14.704 |
| 200 | 0.371 | 8.64 | 11.80 | 6.72 | 26.50 | 0.811 | 17.403 |
| 250 | 0.356 | 8.98 | 12.43 | 7.23 | 28.10 | 0.948 | 19.271 |
| 300 | 0.346 | 9.20 | 12.84 | 7.60 | 29.16 | 1.091 | 20.581 |
| 350 | 0.339 | 9.34 | 13.11 | 7.86 | 29.89 | 1.239 | 21.522 |
| 400 | 0.334 | 9.43 | 13.30 | 8.05 | 30.41 | 1.390 | 22.215 |
| 450 | 0.331 | 9.50 | 13.43 | 8.20 | 30.79 | 1.543 | 22.738 |
| 500 | 0.329 | 9.55 | 13.53 | 8.31 | 31.08 | 1.697 | 23.143 |
| 600 | 0.325 | 9.61 | 13.67 | 8.48 | 31.47 | 2.010 | 23.719 |
| 700 | 0.323 | 9.65 | 13.75 | 8.58 | 31.72 | 2.326 | 24.103 |
| 800 | 0.321 | 9.67 | 13.81 | 8.66 | 31.89 | 2.644 | 24.375 |
| 900 | 0.320 | 9.69 | 13.84 | 8.71 | 32.00 | 2.964 | 24.577 |
| 1000 | 0.320 | 9.70 | 13.87 | 8.75 | 32.09 | 3.284 | 24.735 |

Under 30 K the mesh is too coarse for the few modes that count.

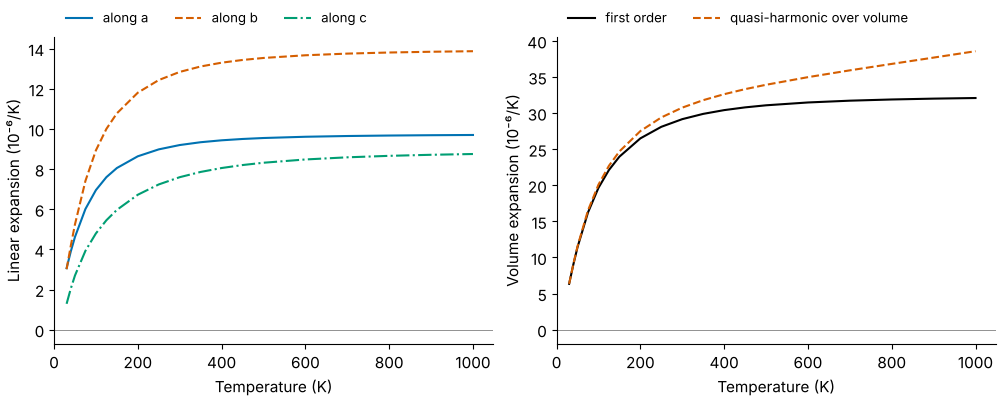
The coefficients of thermal expansion of F2, along the conventional cell's axes to first order (left) and of its volume (right). The quasi-harmonic curve ends where its least free energy leaves the volumes in the fit, or at 1,000 K.

#### The quasi-harmonic approximation over volume

At each of these volumes the cell's shape and the atoms were relaxed in the static potential, and the phonons were calculated again. Energies are in meV per atom, the static one being measured from the static minimum.

| Change (%) | Volume (Å³/atom) | Static energy | Static pressure (GPa) | Lowest mode (THz) | Mean (THz) | Phonons' free energy at 0 K | 300 K | 600 K | 900 K | In the fit |
| --- | --- | --- | --- | --- | --- | --- | --- | --- | --- | --- |
| −3.5 | 21.803 | 1.64 | 0.686 | 0.25 | 8.909 | 55.27 | 15.00 | −91.29 | −235.32 | yes |
| −2.0 | 22.142 | 0.52 | 0.377 | 0.24 | 8.880 | 55.09 | 14.61 | −92.01 | −236.39 | yes |
| −1.0 | 22.368 | 0.13 | 0.183 | 0.24 | 8.861 | 54.97 | 14.34 | −92.50 | −237.12 | yes |
| 0.0 | 22.594 | 0.00 | 0.000 | 0.24 | 8.842 | 54.85 | 14.07 | −93.00 | −237.85 | yes |
| 1.0 | 22.820 | 0.12 | −0.174 | 0.23 | 8.823 | 54.73 | 13.79 | −93.52 | −238.62 | yes |
| 2.0 | 23.046 | 0.49 | −0.340 | 0.23 | 8.804 | 54.62 | 13.51 | −94.03 | −239.37 | yes |
| 3.5 | 23.385 | 1.46 | −0.575 | 0.23 | 8.776 | 54.44 | 13.10 | −94.79 | −240.48 | yes |
| 5.0 | 23.724 | 2.91 | −0.797 | 0.23 | 8.746 | 54.26 | 12.66 | −95.60 | −241.68 | yes |
| 7.0 | 24.176 | 5.56 | −1.078 | 0.23 | 8.706 | 54.01 | 12.09 | −96.65 | −243.24 | yes |
| 9.5 | 24.740 | 9.96 | −1.418 | 0.22 | 8.654 | 53.68 | 11.35 | −98.01 | −245.23 | yes |

The static energy is fitted by a third-order Birch–Murnaghan curve, which gives the calculated pressures within 0.02 GPa, and the phonons' free energy by a parabola, which misses it at 300 K by at most 0.008 meV per atom. Their sum F is least at the equilibrium volume. There B = V·∂²F/∂V², α = (∂s/∂V)/B with s the entropy, and Cp = Cv + T·V·B·α².

| T (K) | Volume (Å³/atom) | B (GPa) | α volume (10⁻⁶/K) | The same to first order | Cp (J/(K mol of atoms)) |
| --- | --- | --- | --- | --- | --- |
| 0 | 22.7063 | 17.5 | 0.0 | 0.0 | 0.000 |
| 50 | 22.7122 | 17.4 | 11.5 | 11.4 | 5.224 |
| 75 | 22.7203 | 17.4 | 16.5 | 16.2 | 8.270 |
| 100 | 22.7306 | 17.4 | 20.1 | 19.6 | 10.822 |
| 125 | 22.7431 | 17.4 | 22.7 | 22.1 | 12.944 |
| 150 | 22.7563 | 17.3 | 24.7 | 24.0 | 14.712 |
| 200 | 22.7864 | 17.2 | 27.5 | 26.5 | 17.408 |
| 250 | 22.8187 | 17.1 | 29.4 | 28.1 | 19.271 |
| 300 | 22.8532 | 17.0 | 30.8 | 29.2 | 20.577 |
| 350 | 22.8892 | 16.9 | 31.8 | 29.9 | 21.513 |
| 400 | 22.9259 | 16.8 | 32.6 | 30.4 | 22.203 |
| 450 | 22.9641 | 16.7 | 33.3 | 30.8 | 22.724 |
| 500 | 23.0023 | 16.5 | 33.9 | 31.1 | 23.126 |
| 600 | 23.0816 | 16.3 | 35.0 | 31.5 | 23.698 |
| 700 | 23.1638 | 16.1 | 35.9 | 31.7 | 24.081 |
| 800 | 23.2483 | 15.8 | 36.8 | 31.9 | 24.353 |
| 900 | 23.3349 | 15.6 | 37.7 | 32.0 | 24.559 |
| 1000 | 23.4245 | 15.3 | 38.6 | 32.1 | 24.722 |

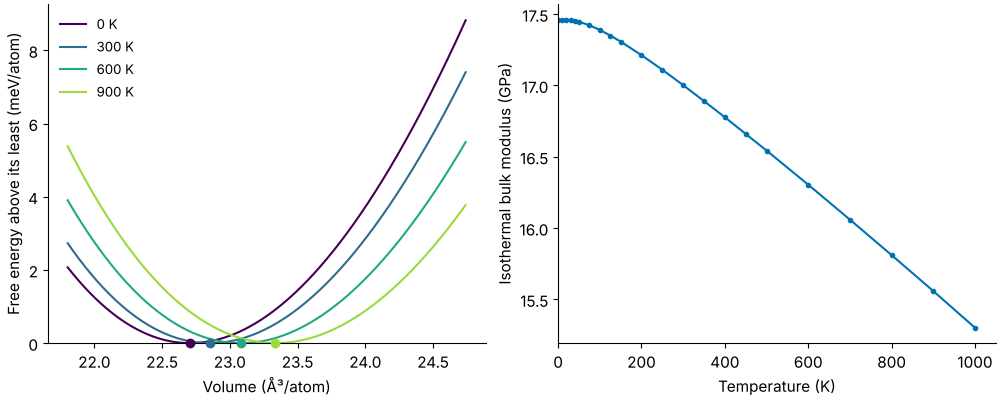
The fitted quasi-harmonic free energy of F2 against volume, each curve measured from its own lowest value, with a dot on each minimum that lies inside the range (left). The bulk modulus is the curvature at the minimum (right).

#### Error bars

The first-order calculation was repeated with a supercell of 780 atoms, a mesh of 8×6×4 and strains of ±1.0%. Its lowest mode is 0.27 THz. At 300 K the two runs give the following.

| Run | α along a (10⁻⁶/K) | along b | along c | α volume | γ = αBV/Cv | Static B (GPa) | Cp (J/(K mol of atoms)) | Entropy (J/(K mol of atoms)) |
| --- | --- | --- | --- | --- | --- | --- | --- | --- |
| Main | 9.20 | 12.84 | 7.60 | 29.16 | 0.35 | 17.86 | 20.58 | 26.02 |
| Repeated | 8.82 | 12.73 | 7.47 | 28.82 | 0.34 | 17.88 | 20.58 | 26.02 |

The fit over volume was repeated without an outer volume.

| Fit | B (GPa) | α volume (10⁻⁶/K) |
| --- | --- | --- |
| All volumes | 17.00 | 30.76 |
| Without the smallest | 16.85 | 31.17 |
| Without the largest | 16.99 | 30.78 |

The potential was tested against r²SCAN+rVV10 (with 2 of the cell's spins up and 2 down, and U = 1.80 eV on Mn, from the calculation of U) in a cell of 30 atoms of F2, at rest and with every atom moved at random by about 0.06 Å along each axis, one way and then the opposite way. The part of the forces that changes sign is harmonic, and the part that keeps its sign is anharmonic.

| Part | DFT's rms force (eV/Å) | The potential's over DFT's, by least squares | Rms miss |
| --- | --- | --- | --- |
| Harmonic | 1.1056 | 1.03 | 4% |
| Anharmonic | 0.3892 | 1.01 | 2% |

Scaling each set of constants to match DFT gives a further row. The expansion goes as the cubic constants over the square of the harmonic ones, γ as their plain ratio, B as the harmonic ones, and the entropy as −1.5R times their logarithm.

| Value | Source | Arithmetic | Change |
| --- | --- | --- | --- |
| Volume expansion, first order (10⁻⁶/K) | supercell, mesh and strain | 28.82 − 29.16 | −0.34 |
| Volume expansion, first order (10⁻⁶/K) | the two theories | 30.76 − 29.16 | 1.60 |
| Volume expansion, first order (10⁻⁶/K) | the potential against DFT | 29.16 × (1.03²/1.01 − 1) | 1.47 |
| Volume expansion, quasi-harmonic over volume (10⁻⁶/K) | the two theories | 29.16 − 30.76 | −1.60 |
| Volume expansion, quasi-harmonic over volume (10⁻⁶/K) | the fit's range | 31.17 − 30.76 | 0.41 |
| Volume expansion, quasi-harmonic over volume (10⁻⁶/K) | the potential against DFT | 30.76 × (1.03²/1.01 − 1) | 1.55 |
| Grüneisen parameter, αBV/Cv | supercell, mesh and strain | 0.34 − 0.35 | −0.01 |
| Grüneisen parameter, αBV/Cv | the two theories | 1.60 × 0.0119, which is BV/Cv in 10⁶ K | 0.02 |
| Grüneisen parameter, αBV/Cv | the potential against DFT | 0.35 × (1.03/1.01 − 1) | 0.01 |
| Cp (J/(K mol of atoms)) | supercell, mesh and strain | 20.58 − 20.58 | 0.00 |
| Cp (J/(K mol of atoms)) | the expansion's bar | 2 × 2.20/31.53 × 0.09, which is Cp − Cv; 31.53 is the sum of the principal expansions without their signs | 0.01 |
| Vibrational entropy (J/(K mol of atoms)) | supercell, mesh and strain | 26.02 − 26.02 | 0.00 |
| Vibrational entropy (J/(K mol of atoms)) | the potential against DFT | 1.5R × ln 1.03 | 0.37 |
| Static bulk modulus (GPa) | supercell, mesh and strain | 17.88 − 17.86 | 0.02 |
| Static bulk modulus (GPa) | the potential against DFT | 17.86 × (1/1.03 − 1) | −0.52 |
| Bulk modulus, quasi-harmonic over volume (GPa) | the fit's range | 16.85 − 17.00 | −0.15 |
| Bulk modulus, quasi-harmonic over volume (GPa) | the potential against DFT | 17.00 × (1/1.03 − 1) | −0.50 |

A value's bar is the root of the sum of the squares of its changes, and at least one in the last place that is printed.

### The polymorph's values

| At 300 K | Value | Error bar | The bar covers |
| --- | --- | --- | --- |
| Volume expansion, first order (10⁻⁶/K) | 29.2 | ±2.2 | supercell, mesh and strain; the two theories; the potential against DFT |
| Volume expansion, quasi-harmonic over volume (10⁻⁶/K) | 30.8 | ±2.3 | the two theories; the fit's range; the potential against DFT |
| Grüneisen parameter, αBV/Cv | 0.35 | ±0.02 | supercell, mesh and strain; the two theories; the potential against DFT |
| Cp (J/(K mol of atoms)) | 20.58 | ±0.01 | supercell, mesh and strain; the expansion's bar |
| Vibrational entropy (J/(K mol of atoms)) | 26.02 | ±0.37 | supercell, mesh and strain; the potential against DFT |
| Static bulk modulus (GPa) | 17.9 | ±0.5 | supercell, mesh and strain; the potential against DFT |
| Bulk modulus, quasi-harmonic over volume (GPa) | 17.0 | ±0.5 | the fit's range; the potential against DFT |
| Cp (J/(g K)) | 0.619 | ±0.001 | supercell, mesh and strain; the expansion's bar |
| Debye temperature of the hot limit, from the mean square frequency (K) | 678 | not calculated | nothing |

The linear expansion of F2 at 300 K, to first order and in 10⁻⁶/K, is:

| Run | Along a | Along b | Along c | Least principal value | Middle | Greatest |
| --- | --- | --- | --- | --- | --- | --- |
| Main | 9.2 | 12.8 | 7.6 | −1.2 | 12.8 | 17.5 |
| Repeated with other settings | 8.8 | 12.7 | 7.5 | −0.6 | 12.7 | 16.7 |

As a test, six supercells were drawn from the harmonic phonons' own distribution of displacements, with zero-point motion. This is the rms force that the harmonic constants miss in them, as a share of the whole, at the first of 100, 300 and 600 K where it passes 40%. The test's supercell is smaller than the phonons', and has harmonic constants of its own. A large share need not shift an element's mean frequency much.

| T (K) | All atoms of F2 | O | Si | S | Mn |
| --- | --- | --- | --- | --- | --- |
| 600 | 32% | 33% | 31% | 32% | 42% |

No bar covers anharmonicity beyond the quasi-harmonic level or the functional's error. The test against DFT enters only as overall ratios of the forces in a fixed cell, and strains nothing, so the potential's error can be far over these bars, most of all in the bulk modulus. The potential has no spins, so magnetic order, its heat capacity and its coupling to the lattice are left out. For Mn in F2 42% of the rms force isn't harmonic at 600 K, so that element's motion is rough from there. No separate long-range electric term is added to the phonons, so the splitting of longitudinal from transverse optical modes is missing at Γ and rough near it. Values above room temperature assume that the phase survives.

## Thermal conductivity of the lattice of polymorph F2

The phonons here are calculated in the learned interatomic potential that was used for the structure search.

Phonons carry heat in two ways. Each mode travels as a particle until it is scattered, which gives κ = Σ c·v·v·τ/V from its heat capacity c, group velocity v and lifetime τ. Where branches lie closer together than their widths, heat also passes between them like a wave. That second part, the coherence, comes from the terms of the Green–Kubo formula that join two different branches at one wave vector, each weighted by a Lorentzian of their difference in frequency with the sum of their widths. It is negligible in simple crystals, but its share grows with temperature, and it can dominate in large or soft cells. Both need the modes' widths, and so the cubic part of the energy.

Polymorph F2's values are those of ordering F2-1 (P1, 30 atoms) alone. It stands for 100% of the weight at 300 K, which is its own and that of any other orderings that weren't calculated and are assigned to it. It is periodic, so disorder among the sites isn't included.

### Polymorph F2

The structure (30 atoms in the primitive cell) is at rest in the potential, and its harmonic constants come from a supercell of 1800 atoms.

#### How anharmonic it is

Six supercells were drawn at each temperature from the harmonic phonons' own distribution of displacements, with zero-point motion and without modes under 0.3 THz. The measure is the rms of the force that the harmonic constants miss, over the rms of the whole force. The test's supercell is smaller than the phonons', and has harmonic constants of its own. Perturbation theory is taken here to be rough where that passes 0.4.

| T (K) | All atoms | O | Si | S | Mn |
| --- | --- | --- | --- | --- | --- |
| 100 | 0.179 | 0.168 | 0.180 | 0.180 | 0.207 |
| 300 | 0.246 | 0.238 | 0.239 | 0.244 | 0.327 |
| 600 | 0.325 | 0.334 | 0.311 | 0.318 | 0.422 |

#### Third-order force constants

Each atom of the primitive cell was moved by ±0.03 Å along each axis, together with each atom within 6.42 Å of it, in a supercell of 150 atoms. That took 52,704 supercells. From the force F on a third atom, Φ = −[F(+,+) − F(+,−) − F(−,+) + F(−,−)]/(4h²), where h is the step. The constants were kept for the 35,820 ordered sets of three atoms, the first in the primitive cell, that all lie within that range of one another. They should not depend on the order of the three, and averaging over the orders changed them by 0.38%. They should also sum to zero over any one atom, since moving the whole crystal costs nothing. The cut-off breaks that rule slightly, and restoring it changed them by 0.37%.

#### Widths

A mode decays into two others, or merges with one, at a rate given by the golden rule, and its width is that rate over 2π. The sum runs over a mesh of 168 wave vectors, of which 86 are distinct, with tetrahedra for the conservation of energy. Natural isotopes add a width that doesn't depend on temperature. Widths here are full widths in THz, and a lifetime is τ = 1/(2π × width). These are the optical modes at Γ. The rule fails for a mode that is wider than its frequency, and overstates the isotopes' width in a flat branch. No separate long-range electric term is added to the phonons, so the splitting of longitudinal from transverse optical modes is missing at Γ and rough near it.

| Mode | THz | Width at 100 K | 300 K | 600 K | From isotopes | Lifetime at 300 K (ps) |
| --- | --- | --- | --- | --- | --- | --- |
| 4 | 1.35 | 0.0101 | 0.0356 | 0.0726 | 0.0001 | 4.47 |
| 5 | 1.56 | 0.0192 | 0.0668 | 0.1363 | 0.0001 | 2.38 |
| 6 | 1.72 | 0.0301 | 0.1036 | 0.2106 | 0.0001 | 1.53 |
| 7 | 1.77 | 0.0206 | 0.0766 | 0.1577 | 0.0002 | 2.07 |
| 8 | 1.85 | 0.0137 | 0.0482 | 0.0982 | 0.0001 | 3.29 |
| 9 | 2.02 | 0.0165 | 0.0587 | 0.1199 | 0.0001 | 2.71 |
| 10 | 2.21 | 0.0190 | 0.0686 | 0.1401 | 0.0003 | 2.31 |
| 11 | 2.42 | 0.0242 | 0.0845 | 0.1723 | 0.0002 | 1.88 |
| 12 | 2.53 | 0.0302 | 0.1068 | 0.2181 | 0.0002 | 1.49 |
| 13 | 2.64 | 0.0295 | 0.0996 | 0.2025 | 0.0002 | 1.60 |
| 14 | 2.67 | 0.0431 | 0.1549 | 0.3166 | 0.0003 | 1.03 |
| 15 | 2.84 | 0.0235 | 0.0825 | 0.1685 | 0.0001 | 1.93 |
| 16 | 2.93 | 0.0252 | 0.0811 | 0.1641 | 0.0003 | 1.96 |
| 17 | 2.96 | 0.0289 | 0.0991 | 0.2017 | 0.0004 | 1.60 |
| 18 | 3.12 | 0.0232 | 0.0832 | 0.1708 | 0.0002 | 1.91 |
| 19 | 3.27 | 0.0256 | 0.0926 | 0.1899 | 0.0002 | 1.72 |
| 20 | 3.43 | 0.0300 | 0.1031 | 0.2103 | 0.0005 | 1.54 |
| 21 | 3.53 | 0.0316 | 0.1143 | 0.2343 | 0.0007 | 1.38 |
| 22 | 3.65 | 0.0316 | 0.1040 | 0.2108 | 0.0015 | 1.51 |
| 23 | 3.69 | 0.0565 | 0.1787 | 0.3606 | 0.0008 | 0.887 |
| 24 | 3.86 | 0.0419 | 0.1414 | 0.2877 | 0.0004 | 1.12 |
| 25 | 4.14 | 0.0435 | 0.1368 | 0.2761 | 0.0003 | 1.16 |
| 26 | 4.18 | 0.0731 | 0.2237 | 0.4498 | 0.0007 | 0.709 |
| 27 | 4.37 | 0.0365 | 0.1184 | 0.2401 | 0.0008 | 1.33 |
| 28 | 4.51 | 0.0311 | 0.1021 | 0.2074 | 0.0005 | 1.55 |
| 29 | 4.55 | 0.0400 | 0.1343 | 0.2740 | 0.0006 | 1.18 |
| 30 | 4.67 | 0.0656 | 0.2084 | 0.4214 | 0.0006 | 0.762 |
| 31 | 4.85 | 0.0558 | 0.1735 | 0.3499 | 0.0006 | 0.914 |
| 32 | 4.90 | 0.0596 | 0.1865 | 0.3764 | 0.0010 | 0.849 |
| 33 | 5.21 | 0.0354 | 0.1166 | 0.2374 | 0.0010 | 1.35 |
| 34 | 5.41 | 0.0664 | 0.2146 | 0.4362 | 0.0021 | 0.734 |
| 35 | 5.64 | 0.0484 | 0.1552 | 0.3159 | 0.0004 | 1.02 |
| 36 | 5.66 | 0.0522 | 0.1641 | 0.3323 | 0.0003 | 0.968 |
| 37 | 6.10 | 0.0446 | 0.1452 | 0.2958 | 0.0012 | 1.09 |
| 38 | 6.19 | 0.0442 | 0.1363 | 0.2748 | 0.0007 | 1.16 |
| 39 | 6.24 | 0.0449 | 0.1362 | 0.2742 | 0.0035 | 1.14 |
| 40 | 6.51 | 0.0443 | 0.1384 | 0.2808 | 0.0020 | 1.13 |
| 41 | 6.62 | 0.0420 | 0.1314 | 0.2655 | 0.0020 | 1.19 |
| 42 | 6.82 | 0.0530 | 0.1585 | 0.3191 | 0.0018 | 0.993 |
| 43 | 6.89 | 0.0497 | 0.1560 | 0.3165 | 0.0022 | 1.01 |
| 44 | 7.03 | 0.0545 | 0.1616 | 0.3251 | 0.0027 | 0.969 |
| 45 | 7.13 | 0.0612 | 0.1738 | 0.3481 | 0.0017 | 0.907 |
| 46 | 7.34 | 0.0655 | 0.1900 | 0.3820 | 0.0033 | 0.823 |
| 47 | 7.43 | 0.0500 | 0.1483 | 0.2984 | 0.0030 | 1.05 |
| 48 | 7.52 | 0.0481 | 0.1395 | 0.2802 | 0.0027 | 1.12 |
| 49 | 7.64 | 0.0486 | 0.1438 | 0.2898 | 0.0003 | 1.10 |
| 50 | 7.79 | 0.0483 | 0.1402 | 0.2820 | 0.0026 | 1.11 |
| 51 | 8.04 | 0.0435 | 0.1203 | 0.2409 | 0.0044 | 1.28 |
| 52 | 8.30 | 0.0621 | 0.1741 | 0.3488 | 0.0185 | 0.826 |
| 53 | 8.36 | 0.0642 | 0.1768 | 0.3533 | 0.0000 | 0.900 |
| 54 | 8.51 | 0.0464 | 0.1322 | 0.2667 | 0.0006 | 1.20 |
| 55 | 8.69 | 0.0805 | 0.2168 | 0.4315 | 0.0060 | 0.714 |
| 56 | 9.16 | 0.0633 | 0.1788 | 0.3600 | 0.0059 | 0.862 |
| 57 | 9.24 | 0.0964 | 0.2668 | 0.5332 | 0.0090 | 0.577 |
| 58 | 9.50 | 0.0456 | 0.1502 | 0.3151 | 0.0111 | 0.987 |
| 59 | 9.71 | 0.0605 | 0.1656 | 0.3311 | 0.0208 | 0.854 |
| 60 | 9.82 | 0.0466 | 0.1204 | 0.2385 | 0.0047 | 1.27 |
| 61 | 10.35 | 0.0900 | 0.2144 | 0.4187 | 0.0261 | 0.662 |
| 62 | 10.64 | 0.0676 | 0.1678 | 0.3311 | 0.0223 | 0.837 |
| 63 | 11.28 | 0.0935 | 0.2351 | 0.4633 | 0.1235 | 0.444 |
| 64 | 11.57 | 0.0510 | 0.1394 | 0.2816 | 0.0000 | 1.14 |
| 65 | 12.09 | 0.0756 | 0.1896 | 0.3750 | 0.0488 | 0.668 |
| 66 | 12.38 | 0.0673 | 0.1603 | 0.3144 | 0.0112 | 0.928 |
| 67 | 12.63 | 0.0345 | 0.1151 | 0.2455 | 0.0000 | 1.38 |
| 68 | 13.13 | 0.0380 | 0.1060 | 0.2135 | 0.0000 | 1.50 |
| 69 | 13.95 | 0.0238 | 0.0687 | 0.1383 | 0.0000 | 2.32 |
| 70 | 14.12 | 0.0273 | 0.0731 | 0.1460 | 0.0000 | 2.18 |
| 71 | 14.40 | 0.0458 | 0.1388 | 0.2816 | 0.1035 | 0.657 |
| 72 | 14.59 | 0.0448 | 0.0957 | 0.1844 | 0.2014 | 0.536 |
| 73 | 14.62 | 0.0342 | 0.0796 | 0.1553 | 0.2358 | 0.505 |
| 74 | 15.22 | 0.0274 | 0.0619 | 0.1194 | the rule fails | none |
| 75 | 15.51 | 0.0334 | 0.0932 | 0.1889 | 0.1624 | 0.623 |
| 76 | 15.80 | 0.0516 | 0.1260 | 0.2481 | 0.0612 | 0.850 |
| 77 | 15.91 | 0.0343 | 0.0813 | 0.1591 | 0.0109 | 1.73 |
| 78 | 16.02 | 0.0566 | 0.1326 | 0.2586 | 0.0429 | 0.907 |
| 79 | 16.54 | 0.0408 | 0.0883 | 0.1712 | 0.1494 | 0.670 |
| 80 | 16.71 | 0.0408 | 0.0888 | 0.1735 | 0.0857 | 0.912 |
| 81 | 16.88 | 0.0402 | 0.0868 | 0.1685 | 0.0000 | 1.83 |
| 82 | 17.05 | 0.0464 | 0.0965 | 0.1835 | 0.0552 | 1.05 |
| 83 | 17.36 | 0.0418 | 0.0940 | 0.1836 | 0.0607 | 1.03 |
| 84 | 17.65 | 0.0561 | 0.1181 | 0.2266 | 0.0579 | 0.904 |
| 85 | 18.17 | 0.0439 | 0.0899 | 0.1694 | 0.0000 | 1.77 |
| 86 | 18.40 | 0.0532 | 0.1109 | 0.2094 | 0.0389 | 1.06 |
| 87 | 20.02 | 0.1267 | 0.2198 | 0.3980 | the rule fails | none |
| 88 | 21.06 | 0.0993 | 0.1634 | 0.2918 | the rule fails | none |
| 89 | 32.14 | 0.0467 | 0.0598 | 0.0951 | 0.4254 | 0.328 |
| 90 | 33.68 | 0.0853 | 0.1022 | 0.1557 | 0.1297 | 0.686 |

Over the whole mesh at 300 K, with the branches numbered by frequency and the means weighted by heat capacity:

| Branch | Mean THz | Heat capacity (kJ/(m³ K)) | Mean speed (km/s) | Mean width (THz) | Particle conductivity (mW/(m K)) |
| --- | --- | --- | --- | --- | --- |
| 1 | 0.85 | 20.2 | 1.125 | 0.0201 | 203.3 |
| 2 | 1.05 | 20.2 | 1.213 | 0.0281 | 168.7 |
| 3 | 1.25 | 20.2 | 0.998 | 0.0360 | 107.2 |
| 4 | 1.42 | 20.3 | 0.660 | 0.0429 | 16.1 |
| 5 | 1.58 | 20.3 | 0.657 | 0.0488 | 13.2 |
| 6 | 1.72 | 20.2 | 0.429 | 0.0614 | 4.3 |
| 7 | 1.83 | 20.2 | 0.523 | 0.0626 | 6.4 |
| 8 | 1.95 | 20.2 | 0.453 | 0.0607 | 5.1 |
| 9 | 2.10 | 20.2 | 0.479 | 0.0699 | 4.9 |
| 10 | 2.22 | 20.2 | 0.465 | 0.0746 | 4.0 |
| 11 | 2.36 | 20.1 | 0.442 | 0.0808 | 3.3 |
| 12 | 2.47 | 20.1 | 0.518 | 0.0915 | 4.2 |
| 13 | 2.58 | 20.1 | 0.448 | 0.0889 | 3.0 |
| 14 | 2.69 | 20.1 | 0.397 | 0.1017 | 2.3 |
| 15 | 2.80 | 20.0 | 0.342 | 0.1041 | 1.6 |
| 16 | 2.93 | 20.0 | 0.416 | 0.1032 | 2.4 |
| 17 | 3.03 | 20.0 | 0.468 | 0.1030 | 2.9 |
| 18 | 3.15 | 19.9 | 0.461 | 0.1049 | 2.6 |
| 19 | 3.30 | 19.9 | 0.448 | 0.1006 | 2.8 |
| 20 | 3.46 | 19.9 | 0.297 | 0.1085 | 1.1 |
| 21 | 3.55 | 19.8 | 0.341 | 0.1124 | 1.5 |
| 22 | 3.65 | 19.8 | 0.322 | 0.1214 | 1.1 |
| 23 | 3.75 | 19.8 | 0.329 | 0.1269 | 1.3 |
| 24 | 3.89 | 19.7 | 0.530 | 0.1291 | 2.6 |
| 25 | 4.07 | 19.7 | 0.404 | 0.1525 | 1.6 |
| 26 | 4.22 | 19.6 | 0.442 | 0.1517 | 1.7 |
| 27 | 4.37 | 19.6 | 0.477 | 0.1722 | 1.8 |
| 28 | 4.52 | 19.5 | 0.480 | 0.1492 | 1.9 |
| 29 | 4.67 | 19.4 | 0.435 | 0.1558 | 1.6 |
| 30 | 4.81 | 19.4 | 0.464 | 0.1798 | 1.7 |
| 31 | 4.97 | 19.3 | 0.540 | 0.1588 | 2.5 |
| 32 | 5.11 | 19.3 | 0.631 | 0.1673 | 2.9 |
| 33 | 5.27 | 19.2 | 0.435 | 0.1459 | 1.7 |
| 34 | 5.43 | 19.1 | 0.422 | 0.1867 | 1.2 |
| 35 | 5.58 | 19.1 | 0.407 | 0.1703 | 1.4 |
| 36 | 5.74 | 19.0 | 0.420 | 0.1570 | 1.4 |
| 37 | 5.94 | 18.9 | 0.507 | 0.1419 | 2.4 |
| 38 | 6.13 | 18.8 | 0.435 | 0.1317 | 1.7 |
| 39 | 6.27 | 18.7 | 0.430 | 0.1436 | 1.7 |
| 40 | 6.43 | 18.7 | 0.426 | 0.1351 | 1.6 |
| 41 | 6.58 | 18.6 | 0.408 | 0.1404 | 1.4 |
| 42 | 6.73 | 18.5 | 0.406 | 0.1481 | 1.4 |
| 43 | 6.85 | 18.4 | 0.372 | 0.1476 | 1.1 |
| 44 | 6.98 | 18.4 | 0.345 | 0.1564 | 0.9 |
| 45 | 7.09 | 18.3 | 0.378 | 0.1705 | 1.1 |
| 46 | 7.29 | 18.2 | 0.391 | 0.1574 | 1.1 |
| 47 | 7.43 | 18.1 | 0.198 | 0.1576 | 0.3 |
| 48 | 7.53 | 18.1 | 0.302 | 0.1620 | 0.7 |
| 49 | 7.73 | 18.0 | 0.275 | 0.1458 | 0.6 |
| 50 | 7.89 | 17.9 | 0.311 | 0.1529 | 0.8 |
| 51 | 8.06 | 17.8 | 0.439 | 0.1693 | 1.4 |
| 52 | 8.28 | 17.6 | 0.204 | 0.1863 | 0.3 |
| 53 | 8.45 | 17.5 | 0.303 | 0.1876 | 0.6 |
| 54 | 8.65 | 17.4 | 0.379 | 0.1992 | 0.9 |
| 55 | 8.80 | 17.3 | 0.277 | 0.2417 | 0.3 |
| 56 | 9.13 | 17.1 | 0.250 | 0.2014 | 0.3 |
| 57 | 9.29 | 17.0 | 0.305 | 0.2160 | 0.4 |
| 58 | 9.49 | 16.9 | 0.232 | 0.1830 | 0.3 |
| 59 | 9.78 | 16.7 | 0.274 | 0.1669 | 0.5 |
| 60 | 9.87 | 16.6 | 0.167 | 0.1533 | 0.2 |
| 61 | 10.29 | 16.3 | 0.288 | 0.2249 | 0.4 |
| 62 | 10.62 | 16.1 | 0.251 | 0.2139 | 0.3 |
| 63 | 11.28 | 15.6 | 0.057 | 0.3324 | 0.0 |
| 64 | 11.53 | 15.5 | 0.095 | 0.1992 | 0.0 |
| 65 | 12.05 | 15.1 | 0.180 | 0.2463 | 0.1 |
| 66 | 12.33 | 14.9 | 0.368 | 0.1817 | 0.7 |
| 67 | 12.71 | 14.6 | 0.423 | 0.1263 | 1.4 |
| 68 | 13.06 | 14.3 | 0.193 | 0.1505 | 0.2 |
| 69 | 14.01 | 13.6 | 0.190 | 0.2473 | 0.2 |
| 70 | 14.26 | 13.4 | 0.451 | 0.1048 | 2.0 |
| 71 | 14.44 | 13.3 | 0.224 | 0.1955 | 0.3 |
| 72 | 14.58 | 13.2 | 0.112 | 0.3919 | 0.1 |
| 73 | 14.63 | 13.2 | 0.182 | 0.5512 | 0.4 |
| 74 | 15.23 | 12.7 | 0.044 | the rule fails | 0.0 |
| 75 | 15.53 | 12.5 | 0.386 | 0.1735 | 0.7 |
| 76 | 15.82 | 12.3 | 0.150 | 0.1988 | 0.1 |
| 77 | 15.97 | 12.1 | 0.256 | 0.1696 | 0.3 |
| 78 | 16.14 | 12.0 | 0.292 | 0.2085 | 0.4 |
| 79 | 16.56 | 11.7 | 0.225 | 0.2468 | 0.2 |
| 80 | 16.77 | 11.6 | 0.167 | 0.2256 | 0.1 |
| 81 | 16.97 | 11.4 | 0.180 | 0.1885 | 0.1 |
| 82 | 17.10 | 11.3 | 0.173 | 0.2200 | 0.1 |
| 83 | 17.37 | 11.1 | 0.484 | 0.1577 | 1.1 |
| 84 | 17.62 | 10.9 | 0.440 | 0.1658 | 0.8 |
| 85 | 18.35 | 10.4 | 0.506 | 0.1781 | 0.9 |
| 86 | 18.63 | 10.2 | 0.603 | 0.1765 | 1.3 |
| 87 | 20.03 | 9.2 | 0.080 | the rule fails | 0.0 |
| 88 | 21.07 | 8.5 | 0.033 | the rule fails | 0.0 |
| 89 | 32.20 | 3.2 | 0.471 | 0.2584 | 0.6 |
| 90 | 33.63 | 2.7 | 0.515 | 0.2115 | 0.4 |

The heat capacity comes to 1.51 MJ/(m³ K), and the last column to 0.622 W/(m K). The mean mode moves at 0.40 km/s and has a width of 0.18 THz, against a mean spacing between branches of 33.97/90 = 0.38 THz. Weighted by the particle conductivity, the median speed is 1.87 km/s, the median lifetime 13 ps and the median mean free path 29 nm.

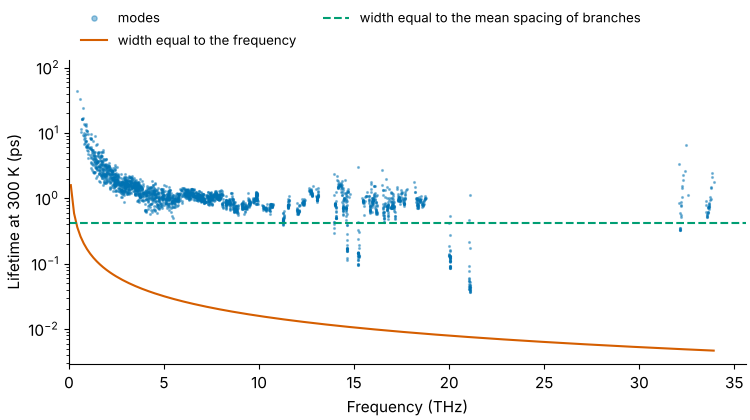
The lifetimes at 300 K of 2,500 modes of F2, picked at random from the mesh's distinct wave vectors. Modes below the dashed line overlap their neighbours, as do some above it where branches crowd. Below the solid line a mode would hardly oscillate, and none of those drawn lies there. The short lifetimes in flat branches from 15.2 THz up are probably artefacts of the rule for isotopes, which fails there.

#### The conductivity

Conductivities are in W/(m K). x, y and z are the Cartesian axes in which the conventional cell's unit vectors are a = (1.000, 0.000, 0.000), b = (0.315, 0.949, 0.000), c = (0.038, 0.212, 0.977).

| T (K) | xx | yy | zz | yz | xz | xy | Mean as particles | Mean between branches | Mean in total | Width ÷ frequency, capped at 100%, mean by heat capacity |
| --- | --- | --- | --- | --- | --- | --- | --- | --- | --- | --- |
| 50 | 4.005 | 5.779 | 5.178 | 0.094 | −1.338 | −0.976 | 4.962 | 0.025 | 4.987 | 0.4% |
| 100 | 1.664 | 2.406 | 2.196 | 0.072 | −0.542 | −0.427 | 1.999 | 0.090 | 2.089 | 0.9% |
| 150 | 1.117 | 1.622 | 1.508 | 0.065 | −0.356 | −0.293 | 1.270 | 0.146 | 1.415 | 1.3% |
| 200 | 0.881 | 1.284 | 1.214 | 0.062 | −0.275 | −0.233 | 0.938 | 0.188 | 1.126 | 1.7% |
| 300 | 0.670 | 0.981 | 0.954 | 0.059 | −0.201 | −0.177 | 0.622 | 0.246 | 0.868 | 2.4% |
| 400 | 0.575 | 0.842 | 0.837 | 0.057 | −0.165 | −0.150 | 0.468 | 0.283 | 0.752 | 3.1% |
| 500 | 0.523 | 0.763 | 0.772 | 0.055 | −0.145 | −0.134 | 0.376 | 0.310 | 0.686 | 3.8% |
| 600 | 0.491 | 0.713 | 0.731 | 0.054 | −0.131 | −0.123 | 0.315 | 0.330 | 0.645 | 4.5% |
| 750 | 0.462 | 0.665 | 0.693 | 0.052 | −0.117 | −0.111 | 0.253 | 0.353 | 0.607 | 5.5% |
| 900 | 0.447 | 0.634 | 0.670 | 0.050 | −0.107 | −0.102 | 0.212 | 0.372 | 0.584 | 6.6% |

At 300 K the principal values are 0.526, 0.910 and 1.17, and the terms between branches give 28% of the mean. From 300 to 600 K the mean goes as T to the power −0.43, where particles with a classical heat capacity would give −1. The value at 50 K hangs on few modes, and is the least sure.

With the heat capacity C, the mean conductivity gives the diffusivity κ/C, which sets how fast a change of temperature spreads, and the effusivity √(κC), which sets how much heat a surface takes up.

| T (K) | κ (W/(m K)) | C (MJ/(m³ K)) | Diffusivity (mm²/s) | Effusivity (W √s/(m² K)) |
| --- | --- | --- | --- | --- |
| 100 | 2.09 | 0.793 | 2.63 | 1290 |
| 300 | 0.868 | 1.51 | 0.577 | 1140 |
| 600 | 0.645 | 1.73 | 0.373 | 1060 |

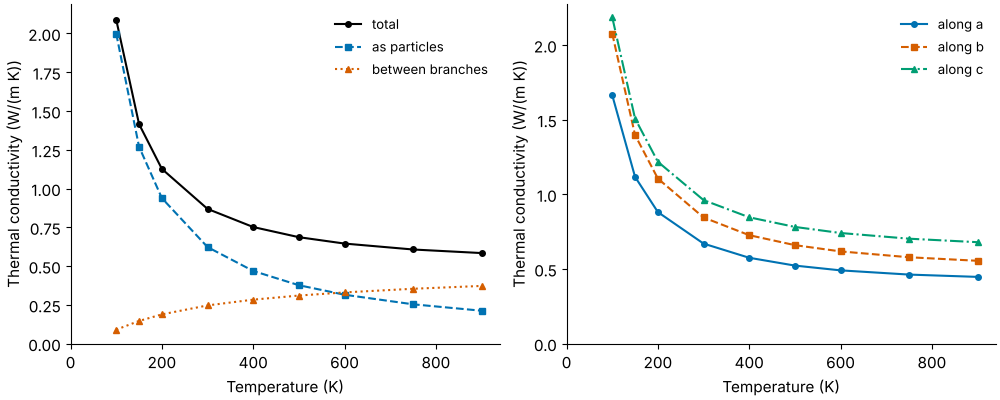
The lattice's thermal conductivity of F2, from the first run (on a mesh, with Lorentzian lines), as the mean over directions with its two parts (left), and in total along the conventional cell's axes (right).

#### Which phonons carry it

| Frequency (THz) | Particle conductivity at 300 K (mW/(m K)) |
| --- | --- |
| 0.00 to 1.70 | 510.4 |
| 1.70 to 3.40 | 47.6 |
| 3.40 to 5.10 | 22.0 |
| 5.10 to 6.80 | 17.4 |
| 6.80 to 8.50 | 8.7 |
| 8.50 to 10.20 | 3.0 |
| 10.20 to 11.90 | 0.7 |
| 11.90 to 13.60 | 2.4 |
| 13.60 to 15.30 | 2.9 |
| 15.30 to 17.00 | 2.0 |
| 17.00 to 18.70 | 4.0 |
| 18.70 to 20.40 | 0.2 |
| 20.40 to 22.11 | 0.0 |
| 22.11 to 23.81 | 0.0 |
| 23.81 to 25.51 | 0.0 |
| 25.51 to 27.21 | 0.0 |
| 27.21 to 28.91 | 0.0 |
| 28.91 to 30.61 | 0.0 |
| 30.61 to 32.31 | 0.2 |
| 32.31 to 34.01 | 0.8 |

| Mean free path up to (nm) | Share of the particle conductivity |
| --- | --- |
| 0.24 | 0.6% |
| 0.48 | 3.4% |
| 0.96 | 10.8% |
| 1.9 | 16.7% |
| 3.9 | 21.7% |
| 7.7 | 28.8% |
| 15 | 38.0% |
| 31 | 50.7% |
| 62 | 68.0% |
| 124 | 95.1% |

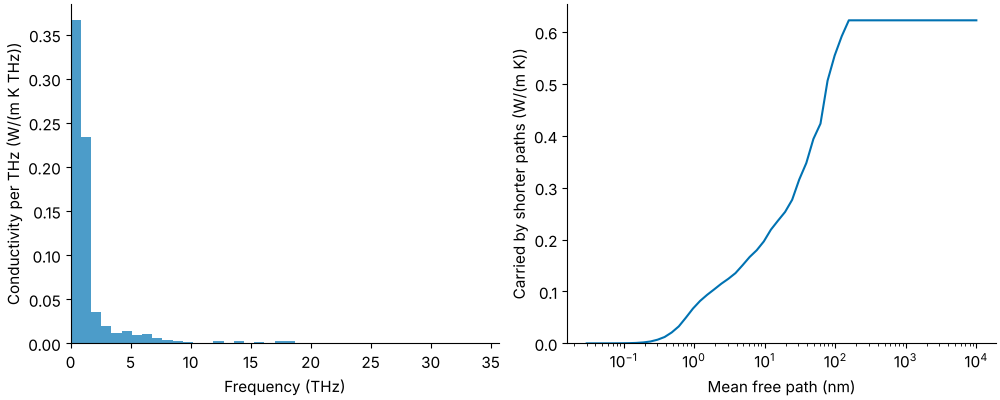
Which phonons of F2 carry the particle part of the conductivity at 300 K, by frequency (left) and accumulated over mean free path (right). Half of it comes from under 0.8 THz, and half from paths shorter than 29 nm.

Walls a distance L apart add a rate of about v/L to each mode. This is the mean conductivity with them, taking the terms between branches as unchanged, beside that of an isotopically pure crystal.

| T (K) | Large crystal | L = 10 nm | L = 30 nm | L = 100 nm | L = 1,000 nm | No isotopes |
| --- | --- | --- | --- | --- | --- | --- |
| 100 | 2.09 | 0.481 | 0.745 | 1.13 | 1.84 | 2.10 |
| 300 | 0.868 | 0.487 | 0.594 | 0.716 | 0.844 | 0.876 |
| 600 | 0.645 | 0.490 | 0.546 | 0.599 | 0.639 | 0.651 |

#### Convergence

At 300 K, as means over directions in W/(m K):

| Run | Wave vectors | Range of the constants (Å) | As particles | Between branches | Total |
| --- | --- | --- | --- | --- | --- |
| Main | 168 | 6.42 | 0.622 | 0.246 | 0.868 |
| Coarser mesh | 72 | 6.42 | 0.519 | 0.248 | 0.767 |
| Coarser mesh and shorter range | 72 | 5.26 | 0.518 | 0.246 | 0.764 |

The bar below also uses the test against r²SCAN+rVV10 that was made for the thermal expansion, in which the potential's harmonic forces were 1.03 times DFT's, and its anharmonic ones 1.01 times.

The runs' differences give an error bar on the mean at 300 K. Where the finer mesh gives more, what a mesh misses is taken to go as its spacing. The particle part goes as the harmonic constants to the power 3.5, over the square of the cubic ones, and the coherence roughly as the root of the harmonic ones. Scaling each set to match DFT's forces gives the last two rows.

| Source | Arithmetic | Change (W/(m K)) |
| --- | --- | --- |
| Mesh, carried on to an endless one | (0.868 − 0.767)/(∛(168/72) − 1) | 0.309 |
| Range of the constants | 0.764 − 0.767 | −0.003 |
| The potential against DFT, in the particle part | 0.622 × (1.01²/1.03^3.5 − 1) | −0.050 |
| The potential against DFT, in the coherence | 0.246 × (1/√1.03 − 1) | −0.004 |

The root of the sum of their squares is 0.313 W/(m K).

A finite mesh misses the longest sound waves, and relaxation times treat collisions that keep the crystal momentum as if they resisted the flow. Both tend to make the value too low, and leaving out four-phonon scattering and defects makes it too high.

### The polymorph's values

At 300 K the mean is 0.9 ± 0.3 W/(m K). That bar is the mean's alone, and covers the mesh and the range of the third-order constants, and the potential's difference from DFT. It doesn't cover the harmonic supercell's size, four-phonon scattering, the shift of frequencies with temperature or defects, which may matter more.

At 300 K F2 conducts 0.670, 0.845 and 0.961 W/(m K) along its conventional axes a, b and c. Half of its particle part comes from mean free paths under 29 nm, and grains of 30 nm would bring the mean down to 0.594 W/(m K).

In F2 a coarser mesh changes the value at 300 K by −12%, so it isn't converged to better than that. The potential has no spins, so magnetic order, its heat capacity and its coupling to the lattice are left out. For Mn in F2 42% of the rms force isn't harmonic at 600 K, so that element's motion is rough from there. No separate long-range electric term is added to the phonons, so the splitting of longitudinal from transverse optical modes is missing at Γ and rough near it. The values are for a perfect crystal, and assume that the phase survives at each temperature.



## Powder patterns and thermal motion of polymorph F2

DFT here is VASP in r²SCAN+rVV10.

The phonons here are calculated in the learned interatomic potential that was used for the structure search.

A powder pattern is how a laboratory would recognise the phase. The lines' places follow from the cell by Bragg's law, λ = 2d sin θ, and their strengths from the structure factor F = Σ f·exp(−2π² g·U·g)·exp(2πi g·r), summed over the atoms. Here g is the reciprocal vector of length 1/d, r an atom's place, U its tensor of mean square displacements, and f its scattering strength. For X-rays f starts at the atomic number and falls with sin θ/λ, and for neutrons it's a fixed length, which doesn't grow with the atomic number. Both come from standard tables for neutral, natural atoms. The wavelength is set to λ = 1.5406 Å (copper Kα₁) throughout.

Polymorph F2's values are those of ordering F2-1 (P1, 30 atoms) alone. It stands for 100% of the weight at 300 K, which is its own and that of any other orderings that weren't calculated and are assigned to it. It is periodic, so disorder among the sites isn't included.

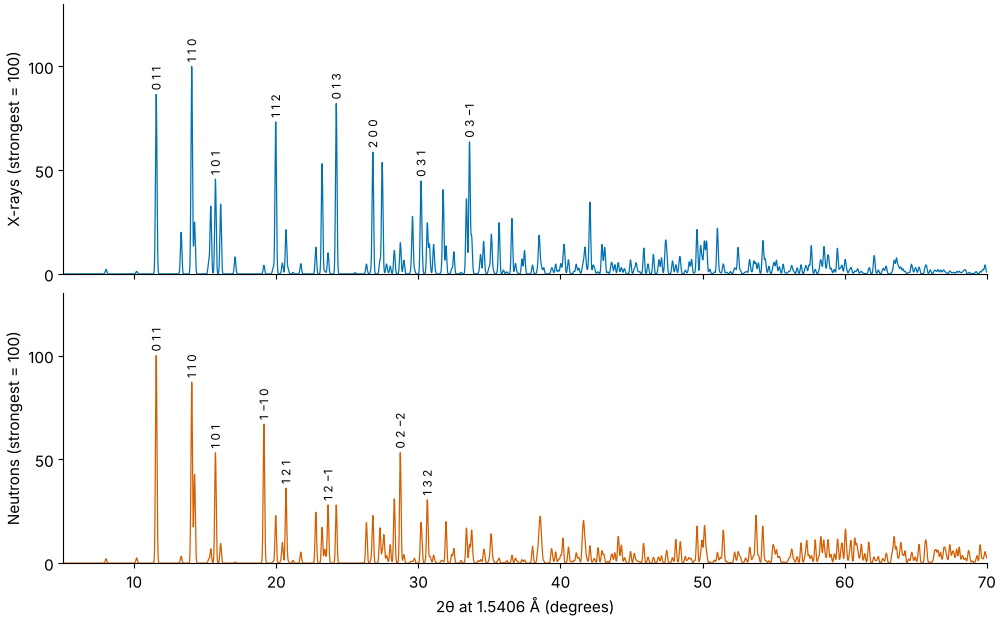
The calculated powder pattern of F2, for X-rays (top) and neutrons (bottom). Lines are given a full width of 0.12°, and some strong peaks are labelled, in the conventional cell of F2, by the reflection that adds the most at their top.

### Polymorph F2

DFT's static cell, in P1, has a = 6.974, b = 9.308 and c = 11.243 Å, with α = 77.6°, β = 87.7° and γ = 71.9°. The thermal strain comes from the learned potential's phonons in twelve strained cells. To first order it is the elastic compliance times Σ E·γ/V, where E is a mode's energy with its zero-point part, γ its Grüneisen tensor and V the volume. At 300 K that gives 0.31%, 0.46% and 0.32% along a, b and c. The cell then has a = 6.996, b = 9.351 and c = 11.280 Å, with α = 77.6°, β = 87.4° and γ = 71.9°, which is 1.1% larger in volume. The fractional coordinates are left as DFT's.

#### Thermal motion

An atom of mass m has U = Σ E·e·e*/(m·ω²), averaged over the mesh's wave vectors and summed over the branches, where E is a mode's energy with its zero-point part and e the atom's part of its eigenvector. These come from the learned potential's harmonic phonons, on a mesh of 10×8×6. A finite mesh misses a little of the longest waves' motion. At 300 K the distinct sites have the following, in Å², with B = 8π²U for the mean.

| Element and Wyckoff letter | x | y | z | Least U | Middle | Greatest | Mean U | B |
| --- | --- | --- | --- | --- | --- | --- | --- | --- |
| O a | 0.4207 | 0.5867 | 0.0157 | 0.0100 | 0.0306 | 0.0351 | 0.0252 | 1.99 |
| O a | 0.8917 | 0.1729 | 0.4727 | 0.0095 | 0.0209 | 0.0384 | 0.0230 | 1.81 |
| Si a | 0.5042 | 0.5837 | 0.8796 | 0.0104 | 0.0125 | 0.0186 | 0.0139 | 1.09 |
| Si a | 0.3332 | 0.6007 | 0.1496 | 0.0091 | 0.0128 | 0.0161 | 0.0126 | 1.00 |
| Si a | 0.4339 | 0.4257 | 0.6337 | 0.0110 | 0.0125 | 0.0146 | 0.0127 | 1.00 |
| Si a | 0.0234 | 0.1117 | 0.3615 | 0.0096 | 0.0136 | 0.0205 | 0.0145 | 1.15 |
| Si a | 0.8322 | 0.1239 | 0.6143 | 0.0088 | 0.0128 | 0.0216 | 0.0144 | 1.14 |
| Si a | 0.9445 | 0.9243 | 0.1327 | 0.0105 | 0.0119 | 0.0140 | 0.0121 | 0.96 |
| S a | 0.9537 | 0.3191 | 0.2207 | 0.0127 | 0.0178 | 0.0322 | 0.0209 | 1.65 |
| S a | 0.0112 | 0.6846 | 0.1351 | 0.0111 | 0.0151 | 0.0309 | 0.0190 | 1.50 |
| S a | 0.1399 | 0.0312 | 0.0327 | 0.0118 | 0.0135 | 0.0216 | 0.0156 | 1.23 |
| S a | 0.4082 | 0.4036 | 0.8302 | 0.0117 | 0.0149 | 0.0221 | 0.0162 | 1.28 |
| S a | 0.4016 | 0.3690 | 0.2572 | 0.0116 | 0.0197 | 0.0322 | 0.0212 | 1.67 |
| S a | 0.4824 | 0.7076 | 0.2424 | 0.0127 | 0.0159 | 0.0189 | 0.0158 | 1.25 |
| S a | 0.8225 | 0.5086 | 0.8886 | 0.0150 | 0.0159 | 0.0187 | 0.0165 | 1.31 |
| S a | 0.6646 | 0.0417 | 0.0403 | 0.0108 | 0.0127 | 0.0385 | 0.0207 | 1.63 |
| S a | 0.2343 | 0.2992 | 0.1458 | 0.0119 | 0.0165 | 0.0219 | 0.0168 | 1.32 |
| S a | 0.3800 | 0.8107 | 0.7718 | 0.0125 | 0.0254 | 0.0435 | 0.0272 | 2.14 |
| S a | 0.5145 | 0.1872 | 0.6233 | 0.0120 | 0.0174 | 0.0344 | 0.0213 | 1.68 |
| S a | 0.6132 | 0.5589 | 0.5489 | 0.0128 | 0.0131 | 0.0416 | 0.0225 | 1.78 |
| S a | 0.9150 | 0.9280 | 0.3271 | 0.0117 | 0.0161 | 0.0218 | 0.0165 | 1.30 |
| S a | 0.0829 | 0.8181 | 0.8165 | 0.0134 | 0.0204 | 0.0348 | 0.0229 | 1.81 |
| S a | 0.9895 | 0.2022 | 0.7279 | 0.0149 | 0.0163 | 0.0198 | 0.0170 | 1.34 |
| S a | 0.3327 | 0.0077 | 0.4004 | 0.0142 | 0.0157 | 0.0203 | 0.0168 | 1.32 |
| S a | 0.1549 | 0.5365 | 0.5378 | 0.0110 | 0.0128 | 0.0282 | 0.0173 | 1.37 |
| S a | 0.9287 | 0.8715 | 0.6534 | 0.0114 | 0.0219 | 0.0489 | 0.0274 | 2.16 |
| Mn a | 0.8202 | 0.2314 | 0.9220 | 0.0120 | 0.0186 | 0.0294 | 0.0200 | 1.58 |
| Mn a | 0.9043 | 0.4862 | 0.6782 | 0.0125 | 0.0162 | 0.0252 | 0.0179 | 1.42 |
| Mn a | 0.2905 | 0.7452 | 0.4304 | 0.0119 | 0.0228 | 0.0249 | 0.0199 | 1.57 |
| Mn a | 0.4053 | 0.9955 | 0.1805 | 0.0131 | 0.0166 | 0.0172 | 0.0156 | 1.23 |

| T (K) | Mean U of O | Mean U of Si | Mean U of S | Mean U of Mn |
| --- | --- | --- | --- | --- |
| 0 | 0.0048 | 0.0025 | 0.0035 | 0.0029 |
| 100 | 0.0095 | 0.0053 | 0.0074 | 0.0067 |
| 200 | 0.0166 | 0.0092 | 0.0133 | 0.0124 |
| 300 | 0.0241 | 0.0134 | 0.0195 | 0.0183 |
| 400 | 0.0317 | 0.0176 | 0.0258 | 0.0243 |
| 600 | 0.0471 | 0.0261 | 0.0385 | 0.0363 |
| 900 | 0.0703 | 0.0389 | 0.0575 | 0.0544 |

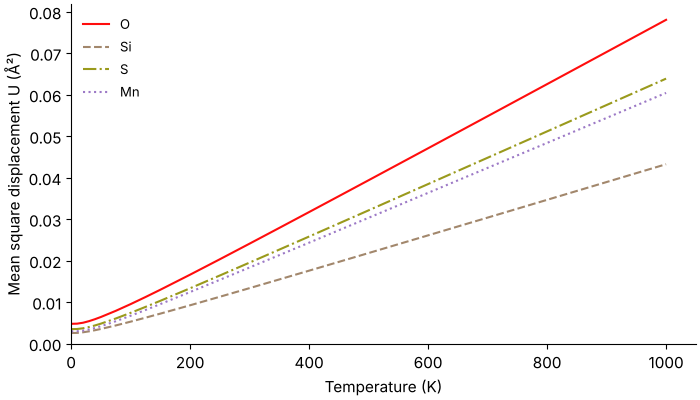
The harmonic mean square displacement along one direction in F2, averaged over directions and over each element's atoms. What remains at 0 K is zero-point motion.

#### The strongest X-ray line, worked through

For 1 1 0, d = 6.2991 Å, so 2θ = 14.05° and sin θ/λ = 0.0794 per Å. Each element's sum is over its atoms in the calculated cell of 30, and holds their phases and thermal factors.

| Element | f (electrons) | Sum, real part | Imaginary part |
| --- | --- | --- | --- |
| O | 7.51 | 1.886 | 0.433 |
| Si | 12.71 | 4.664 | −0.903 |
| S | 14.78 | 0.792 | −1.007 |
| Mn | 23.36 | 0.330 | 1.744 |

Adding f times each sum gives |F| = 94.5 electrons. The line's strength is |F|² times the number of equivalent reflections, 2, times the Lorentz and polarisation factor (1 + cos²2θ)/(sin²θ·cos θ) = 130.8. Neutrons have the same form without the factor 1 + cos²2θ.

#### Lines

From 2θ = 3.1° to 70°, 370 distinct reflections reach 1% of the strongest for X-rays or for neutrons. These are the 150 strongest. Reflections that overlap are listed apart.

| h k l | d (Å) | 2θ (°) | Equivalents | X-ray F (electrons) | X-ray strength (strongest = 100) | Neutron F (fm) | Neutron strength (strongest = 100) |
| --- | --- | --- | --- | --- | --- | --- | --- |
| 0 1 1 | 7.6547 | 11.55 | 2 | 72.1 | 86.5 | 29.2 | 100.0 |
| 1 0 0 | 6.6489 | 13.31 | 2 | 40.1 | 20.1 | 6.1 | 3.3 |
| 1 1 0 | 6.2991 | 14.05 | 2 | 94.5 | 100.0 | 33.1 | 87.2 |
| 0 1 −1 | 6.2111 | 14.25 | 2 | 47.9 | 25.0 | 23.5 | 42.7 |
| 1 1 1 | 5.8059 | 15.25 | 2 | 25.8 | 6.3 | 5.4 | 1.9 |
| 1 0 −1 | 5.7524 | 15.39 | 2 | 59.2 | 32.5 | 10.2 | 6.9 |
| 1 0 1 | 5.6334 | 15.72 | 2 | 71.6 | 45.7 | 28.9 | 53.2 |
| 0 0 2 | 5.5063 | 16.08 | 2 | 63.0 | 33.7 | 12.4 | 9.4 |
| 1 1 −1 | 5.1826 | 17.10 | 2 | 31.4 | 7.4 | 2.6 | 0.4 |
| 1 −1 0 | 4.6357 | 19.13 | 2 | 26.4 | 4.1 | 39.2 | 67.0 |
| 1 1 2 | 4.4447 | 19.96 | 2 | 115.9 | 73.2 | 23.9 | 22.9 |
| 0 2 0 | 4.3440 | 20.43 | 2 | 31.8 | 5.3 | 16.1 | 9.9 |
| 1 2 1 | 4.2907 | 20.68 | 2 | 51.6 | 13.5 | 30.0 | 33.7 |
| 1 −1 1 | 4.0875 | 21.72 | 2 | 33.0 | 5.0 | 12.5 | 5.3 |
| 1 1 −2 | 3.8999 | 22.78 | 2 | 55.8 | 12.9 | 28.2 | 24.5 |
| 0 2 2 | 3.8274 | 23.22 | 2 | 115.6 | 53.1 | 24.0 | 17.2 |
| −1 1 2 | 3.7967 | 23.41 | 2 | 18.3 | 1.3 | 14.9 | 6.5 |
| 1 2 −1 | 3.7599 | 23.64 | 2 | 49.1 | 9.2 | 30.9 | 27.5 |
| 0 1 3 | 3.6717 | 24.22 | 2 | 147.2 | 78.9 | 31.6 | 27.5 |
| 2 1 1 | 3.3805 | 26.34 | 2 | 39.3 | 4.7 | 28.9 | 19.6 |
| 2 0 0 | 3.3245 | 26.80 | 2 | 141.0 | 58.5 | 31.8 | 22.9 |
| 2 1 −1 | 3.2655 | 27.29 | 2 | 47.8 | 6.5 | 27.8 | 17.0 |
| 1 0 −3 | 3.2462 | 27.45 | 2 | 138.5 | 53.6 | 15.1 | 5.0 |
| −1 2 1 | 3.2327 | 27.57 | 2 | 15.0 | 0.6 | 25.0 | 13.4 |
| 1 −2 0 | 3.2117 | 27.75 | 2 | 40.6 | 4.5 | 12.5 | 3.3 |
| 1 0 3 | 3.1820 | 28.02 | 2 | 37.6 | 3.8 | 20.7 | 8.9 |
| 0 1 −3 | 3.1506 | 28.30 | 2 | 27.9 | 2.0 | 32.5 | 21.6 |
| 2 2 0 | 3.1495 | 28.31 | 2 | 51.5 | 7.0 | 20.7 | 8.7 |
| 0 2 −2 | 3.1056 | 28.72 | 2 | 55.4 | 7.8 | 46.3 | 42.5 |
| 1 2 3 | 3.1029 | 28.75 | 2 | 46.0 | 5.4 | 21.7 | 9.3 |
| 1 3 0 | 3.0171 | 29.58 | 2 | 107.4 | 27.5 | 5.7 | 0.6 |
| 0 3 1 | 2.9592 | 30.18 | 2 | 133.0 | 40.5 | 30.0 | 16.3 |
| 1 −2 1 | 2.9528 | 30.24 | 2 | 63.8 | 9.3 | 19.3 | 6.7 |
| 1 3 2 | 2.9165 | 30.63 | 2 | 104.9 | 24.4 | 41.6 | 30.5 |
| 2 2 2 | 2.9030 | 30.78 | 2 | 79.8 | 14.0 | 10.6 | 2.0 |
| 2 0 −2 | 2.8762 | 31.07 | 2 | 81.0 | 14.1 | 14.9 | 3.8 |
| 2 0 2 | 2.8167 | 31.74 | 2 | 140.4 | 40.4 | 5.9 | 0.6 |
| −2 1 1 | 2.7996 | 31.94 | 2 | 80.9 | 13.2 | 34.9 | 19.8 |
| 0 0 4 | 2.7532 | 32.49 | 2 | 73.9 | 10.6 | 21.1 | 7.0 |
| 2 −1 1 | 2.6820 | 33.38 | 2 | 140.4 | 36.2 | 33.6 | 16.9 |
| 0 3 −1 | 2.6654 | 33.60 | 2 | 187.1 | 63.4 | 24.6 | 8.9 |
| 2 3 1 | 2.6540 | 33.75 | 2 | 48.5 | 4.2 | 22.3 | 7.3 |
| 1 1 4 | 2.6537 | 33.75 | 2 | 86.3 | 13.4 | 23.4 | 8.0 |
| 2 1 3 | 2.6065 | 34.38 | 2 | 72.0 | 8.9 | 10.7 | 1.6 |
| 2 2 −2 | 2.5913 | 34.59 | 2 | 89.7 | 13.7 | 15.1 | 3.2 |
| 1 2 −3 | 2.5555 | 35.09 | 2 | 23.1 | 0.9 | 21.4 | 6.3 |
| 1 2 4 | 2.5535 | 35.12 | 2 | 51.0 | 4.3 | 13.8 | 2.6 |
| 0 3 3 | 2.5516 | 35.14 | 2 | 90.4 | 13.4 | 20.0 | 5.4 |
| −1 1 4 | 2.5144 | 35.68 | 2 | 124.5 | 24.6 | 13.5 | 2.4 |
| 2 3 −1 | 2.4547 | 36.58 | 2 | 89.5 | 12.1 | 2.2 | 0.1 |
| 2 1 −3 | 2.4543 | 36.58 | 2 | 98.8 | 14.7 | 17.2 | 3.8 |
| 1 1 −4 | 2.4094 | 37.29 | 2 | 70.6 | 7.2 | 11.7 | 1.7 |
| 1 −3 0 | 2.3983 | 37.47 | 2 | 88.8 | 11.3 | 11.3 | 1.6 |
| −1 3 2 | 2.3637 | 38.04 | 2 | 40.3 | 2.2 | 21.2 | 5.3 |
| −2 1 3 | 2.3433 | 38.38 | 2 | 38.8 | 2.0 | 19.9 | 4.6 |
| 1 4 1 | 2.3369 | 38.49 | 2 | 114.3 | 17.6 | 33.5 | 13.0 |
| 2 3 3 | 2.3316 | 38.58 | 2 | 55.1 | 4.1 | 39.5 | 18.0 |
| 3 1 0 | 2.3260 | 38.68 | 2 | 40.8 | 2.2 | 25.3 | 7.3 |
| 1 3 4 | 2.2867 | 39.37 | 2 | 41.1 | 2.2 | 22.3 | 5.5 |
| 3 2 1 | 2.2709 | 39.66 | 2 | 61.6 | 4.8 | 22.3 | 5.4 |
| 0 1 5 | 2.2516 | 40.01 | 2 | 61.1 | 4.6 | 17.7 | 3.4 |
| 1 −1 4 | 2.2431 | 40.17 | 2 | 36.4 | 1.6 | 29.6 | 9.4 |
| 1 −2 3 | 2.2380 | 40.26 | 2 | 103.3 | 13.0 | 1.3 | 0.0 |
| 2 2 4 | 2.2223 | 40.56 | 2 | 67.6 | 5.5 | 20.6 | 4.4 |
| 3 2 −1 | 2.1940 | 41.11 | 2 | 63.2 | 4.6 | 21.9 | 4.9 |
| 0 4 0 | 2.1720 | 41.54 | 2 | 42.3 | 2.0 | 30.3 | 9.2 |
| 3 1 2 | 2.1676 | 41.63 | 2 | 58.6 | 3.9 | 39.9 | 15.9 |
| 3 0 1 | 2.1629 | 41.73 | 2 | 103.6 | 12.1 | 28.1 | 7.9 |
| 2 −1 3 | 2.1496 | 42.00 | 2 | 70.6 | 5.5 | 6.1 | 0.4 |
| 2 4 0 | 2.1461 | 42.07 | 2 | 117.9 | 15.3 | 25.6 | 6.4 |
| 2 0 −4 | 2.1455 | 42.08 | 2 | 93.7 | 9.7 | 5.7 | 0.3 |
| 2 4 2 | 2.1454 | 42.08 | 2 | 71.3 | 5.6 | 8.9 | 0.8 |
| 3 1 −2 | 2.1186 | 42.64 | 2 | 29.1 | 0.9 | 27.6 | 7.3 |
| 1 0 −5 | 2.1057 | 42.92 | 2 | 115.5 | 14.1 | 24.9 | 5.9 |
| 2 0 4 | 2.0963 | 43.12 | 2 | 103.9 | 11.3 | 6.2 | 0.4 |
| 1 −3 2 | 2.0642 | 43.82 | 2 | 66.6 | 4.5 | 23.0 | 4.8 |
| 3 3 2 | 2.0536 | 44.06 | 2 | 73.1 | 5.3 | 36.4 | 12.1 |
| 2 −2 2 | 2.0438 | 44.28 | 2 | 41.3 | 1.7 | 30.0 | 8.1 |
| 3 2 3 | 2.0161 | 44.93 | 2 | 83.4 | 6.6 | 24.3 | 5.2 |
| 3 −1 0 | 2.0047 | 45.19 | 2 | 50.8 | 2.4 | 23.1 | 4.6 |
| −1 3 4 | 1.9997 | 45.31 | 2 | 68.6 | 4.4 | 10.5 | 1.0 |
| −1 2 5 | 1.9780 | 45.84 | 2 | 38.3 | 1.3 | 28.4 | 6.8 |
| 2 3 −3 | 1.9768 | 45.87 | 2 | 109.1 | 10.8 | 18.2 | 2.8 |
| 2 2 −4 | 1.9500 | 46.54 | 2 | 103.1 | 9.4 | 17.0 | 2.4 |
| −3 1 2 | 1.9278 | 47.10 | 2 | 87.0 | 6.5 | 18.6 | 2.8 |
| 3 0 −3 | 1.9175 | 47.37 | 2 | 119.7 | 12.1 | 5.3 | 0.2 |
| 2 1 5 | 1.9144 | 47.45 | 2 | 104.1 | 9.1 | 16.4 | 2.2 |
| 3 4 1 | 1.8897 | 48.11 | 2 | 55.9 | 2.5 | 34.7 | 9.4 |
| 2 4 −2 | 1.8799 | 48.38 | 2 | 73.3 | 4.3 | 6.1 | 0.3 |
| 3 0 3 | 1.8778 | 48.44 | 2 | 60.4 | 2.9 | 32.4 | 8.1 |
| 1 5 2 | 1.8554 | 49.06 | 2 | 80.7 | 5.1 | 2.4 | 0.0 |
| 1 3 −4 | 1.8495 | 49.23 | 2 | 93.4 | 6.7 | 8.7 | 0.6 |
| 2 −3 1 | 1.8364 | 49.60 | 2 | 141.6 | 15.3 | 39.3 | 11.5 |
| 0 2 6 | 1.8359 | 49.62 | 2 | 56.0 | 2.4 | 24.3 | 4.4 |
| 1 1 6 | 1.8277 | 49.85 | 2 | 129.9 | 12.7 | 19.8 | 2.9 |
| 1 5 0 | 1.8242 | 49.96 | 2 | 93.3 | 6.5 | 37.4 | 10.2 |
| 2 5 1 | 1.8184 | 50.13 | 2 | 128.1 | 12.2 | 24.4 | 4.3 |
| −2 1 5 | 1.8179 | 50.14 | 2 | 49.6 | 1.8 | 41.2 | 12.3 |
| −2 3 3 | 1.8131 | 50.28 | 2 | 83.7 | 5.2 | 6.7 | 0.3 |
| 2 1 −5 | 1.8130 | 50.28 | 2 | 83.8 | 5.2 | 12.1 | 1.1 |
| 1 4 5 | 1.7882 | 51.03 | 2 | 161.3 | 18.5 | 22.0 | 3.4 |
| 1 4 −3 | 1.7752 | 51.43 | 2 | 22.6 | 0.4 | 36.1 | 9.1 |
| −3 2 1 | 1.7732 | 51.49 | 2 | 57.8 | 2.3 | 32.7 | 7.4 |
| 4 2 0 | 1.7419 | 52.49 | 2 | 134.8 | 12.2 | 25.4 | 4.4 |
| 4 1 −1 | 1.7085 | 53.60 | 2 | 93.7 | 5.6 | 12.1 | 1.0 |
| 2 5 −1 | 1.7047 | 53.73 | 2 | 74.5 | 3.5 | 39.6 | 10.2 |
| 1 1 −6 | 1.7032 | 53.78 | 2 | 46.5 | 1.4 | 48.5 | 15.3 |
| 1 5 4 | 1.6989 | 53.92 | 2 | 90.0 | 5.1 | 20.1 | 2.6 |
| 4 2 2 | 1.6903 | 54.22 | 2 | 134.7 | 11.3 | 48.3 | 14.9 |
| 4 3 1 | 1.6886 | 54.28 | 2 | 106.1 | 7.0 | 19.2 | 2.4 |
| 2 2 6 | 1.6849 | 54.41 | 2 | 91.9 | 5.2 | 8.6 | 0.5 |
| 2 −2 4 | 1.6698 | 54.94 | 2 | 66.7 | 2.7 | 34.6 | 7.5 |
| 2 −1 5 | 1.6672 | 55.04 | 2 | 90.0 | 4.9 | 30.0 | 5.6 |
| 0 5 −1 | 1.6630 | 55.19 | 2 | 83.0 | 4.1 | 27.0 | 4.5 |
| −2 4 2 | 1.6163 | 56.92 | 2 | 88.7 | 4.4 | 40.5 | 9.7 |
| 2 −4 0 | 1.6059 | 57.33 | 2 | 33.7 | 0.6 | 40.4 | 9.5 |
| 0 3 −5 | 1.5976 | 57.65 | 2 | 118.9 | 7.6 | 10.7 | 0.7 |
| 4 3 3 | 1.5906 | 57.93 | 2 | 52.3 | 1.5 | 33.0 | 6.3 |
| 3 0 −5 | 1.5811 | 58.31 | 2 | 80.2 | 3.4 | 40.0 | 9.1 |
| 0 4 6 | 1.5761 | 58.51 | 2 | 85.7 | 3.8 | 39.5 | 8.8 |
| 0 2 −6 | 1.5753 | 58.55 | 2 | 126.8 | 8.4 | 11.2 | 0.7 |
| 4 4 2 | 1.5695 | 58.79 | 2 | 92.9 | 4.5 | 15.0 | 1.3 |
| 1 −4 3 | 1.5684 | 58.83 | 2 | 65.0 | 2.2 | 29.1 | 4.8 |
| 1 −5 0 | 1.5672 | 58.88 | 2 | 98.0 | 5.0 | 21.8 | 2.7 |
| 2 4 −4 | 1.5528 | 59.48 | 2 | 102.6 | 5.3 | 24.3 | 3.3 |
| 0 4 −4 | 1.5528 | 59.48 | 2 | 92.1 | 4.3 | 21.0 | 2.4 |
| 3 −3 0 | 1.5452 | 59.80 | 2 | 79.3 | 3.1 | 31.9 | 5.6 |
| 2 6 2 | 1.5396 | 60.04 | 2 | 55.2 | 1.5 | 46.7 | 11.9 |
| 0 5 5 | 1.5309 | 60.42 | 2 | 29.7 | 0.4 | 30.3 | 5.0 |
| 3 −2 3 | 1.5301 | 60.46 | 2 | 72.4 | 2.5 | 33.0 | 5.9 |
| 0 3 7 | 1.5245 | 60.70 | 2 | 49.9 | 1.2 | 46.0 | 11.4 |
| 1 6 3 | 1.5214 | 60.84 | 2 | 38.2 | 0.7 | 37.4 | 7.5 |
| 4 2 4 | 1.5137 | 61.18 | 2 | 45.0 | 1.0 | 39.3 | 8.2 |
| 2 2 −6 | 1.5024 | 61.69 | 2 | 38.0 | 0.7 | 38.7 | 7.9 |
| 2 3 7 | 1.4652 | 63.43 | 2 | 67.5 | 2.0 | 31.8 | 5.1 |
| 3 1 6 | 1.4638 | 63.50 | 2 | 93.6 | 3.8 | 35.6 | 6.4 |
| 4 5 1 | 1.4610 | 63.64 | 2 | 111.5 | 5.4 | 38.4 | 7.4 |
| −3 2 5 | 1.4544 | 63.96 | 2 | 74.5 | 2.4 | 37.3 | 6.9 |
| 1 4 7 | 1.4487 | 64.25 | 2 | 44.9 | 0.9 | 33.9 | 5.7 |
| −3 3 4 | 1.4288 | 65.25 | 2 | 71.6 | 2.1 | 32.6 | 5.1 |
| 4 5 3 | 1.4208 | 65.66 | 2 | 79.1 | 2.5 | 38.9 | 7.3 |
| 3 1 −6 | 1.4190 | 65.75 | 2 | 88.8 | 3.2 | 39.1 | 7.3 |
| 4 0 4 | 1.4084 | 66.32 | 2 | 59.1 | 1.4 | 31.7 | 4.8 |
| 0 2 8 | 1.4005 | 66.74 | 2 | 58.5 | 1.3 | 30.3 | 4.3 |
| −2 5 1 | 1.3959 | 66.98 | 2 | 25.6 | 0.3 | 33.1 | 5.1 |
| 1 5 −4 | 1.3889 | 67.37 | 2 | 43.6 | 0.7 | 35.5 | 5.8 |
| 3 6 −1 | 1.3849 | 67.59 | 2 | 29.8 | 0.3 | 30.5 | 4.3 |
| 0 0 8 | 1.3766 | 68.05 | 2 | 55.7 | 1.2 | 38.1 | 6.6 |
| 1 3 8 | 1.3653 | 68.69 | 2 | 12.5 | 0.1 | 31.5 | 4.5 |
| 4 1 −5 | 1.3510 | 69.52 | 2 | 18.0 | 0.1 | 41.2 | 7.5 |

### Limits

As a test, six supercells were drawn from the harmonic phonons' own distribution of displacements, with zero-point motion. This is the rms force that the harmonic constants miss in them, as a share of the whole, at the first of 100, 300 and 600 K where it passes 40%. The test's supercell is smaller than the phonons', and has harmonic constants of its own. A large share need not shift an element's mean frequency much.

| T (K) | All atoms of F2 | O | Si | S | Mn |
| --- | --- | --- | --- | --- | --- |
| 600 | 32% | 33% | 31% | 32% | 42% |

Texture, absorption, anomalous scattering and diffuse scattering are left out. Each ordering is periodic, so lines that come only from its order would be weaker, broader or absent in a disordered sample. The neutron pattern is the nuclei's alone, with no magnetic lines. For Mn in F2 42% of the rms force isn't harmonic at 600 K, so that element's motion is rough from there. No separate long-range electric term is added to the phonons, so the splitting of longitudinal from transverse optical modes is missing at Γ and rough near it. Fluorescence from Mn would raise the background at this wavelength (copper Kα₁).

## Local structure and the atoms' vibrations of polymorph F2

The phonons here are calculated in the learned interatomic potential that was used for the structure search.

Total scattering and X-ray absorption fine structure see distances between atoms, blurred by vibration. Neighbours tend to move together, so the blur is less than their separate motions would give. For two atoms joined by the unit vector d, the mean square relative displacement is σ² = d·U₁·d + d·U₂·d − 2⟨(d·u₁)(d·u₂)⟩, where U is an atom's own mean square displacement and the last term is summed over all the phonons with their phases.

Polymorph F2's values are those of ordering F2-1 (P1, 30 atoms) alone. It stands for 100% of the weight at 300 K, which is its own and that of any other orderings that weren't calculated and are assigned to it. It is periodic, so disorder among the sites isn't included.

### Polymorph F2

The phonons are the learned potential's, from a supercell of 1800 atoms and a mesh of 10×8×6 wave vectors. Distances are those of its static structure, with no thermal expansion.

#### Near contacts

Each row is a set of contacts that symmetry makes equal, in the first shell of its two elements. Two elements are listed if their shortest distance is within 1.25 times the larger of their nearest-neighbour distances. A shell ends at the widest gap in their distances that begins within 1.35 times the shortest. σ² is in Å². The last column is the share of the two atoms' separate motion at 300 K that their moving together removes.

| Pair | Length (Å) | In the primitive cell | σ² at 20 K | σ² at 100 K | σ² at 200 K | σ² at 300 K | σ² at 450 K | σ² at 600 K | Correlation |
| --- | --- | --- | --- | --- | --- | --- | --- | --- | --- |
| Si–O | 1.611 | 1 | 0.0017 | 0.0017 | 0.0017 | 0.0018 | 0.0020 | 0.0022 | 92% |
| Si–O | 1.614 | 1 | 0.0017 | 0.0017 | 0.0017 | 0.0018 | 0.0020 | 0.0023 | 92% |
| Si–O | 1.614 | 1 | 0.0017 | 0.0018 | 0.0018 | 0.0018 | 0.0020 | 0.0023 | 91% |
| Si–O | 1.626 | 1 | 0.0018 | 0.0018 | 0.0018 | 0.0019 | 0.0021 | 0.0024 | 93% |
| Si–S | 2.080 | 1 | 0.0020 | 0.0020 | 0.0021 | 0.0024 | 0.0029 | 0.0036 | 91% |
| Si–S | 2.080 | 1 | 0.0020 | 0.0020 | 0.0021 | 0.0024 | 0.0030 | 0.0036 | 90% |
| Si–S | 2.083 | 1 | 0.0020 | 0.0021 | 0.0022 | 0.0024 | 0.0030 | 0.0037 | 91% |
| Si–S | 2.087 | 1 | 0.0020 | 0.0021 | 0.0022 | 0.0024 | 0.0030 | 0.0037 | 93% |
| Si–S | 2.089 | 1 | 0.0021 | 0.0021 | 0.0022 | 0.0025 | 0.0031 | 0.0038 | 93% |
| Si–S | 2.100 | 1 | 0.0021 | 0.0021 | 0.0022 | 0.0025 | 0.0031 | 0.0038 | 89% |
| Si–S | 2.104 | 1 | 0.0021 | 0.0021 | 0.0023 | 0.0026 | 0.0032 | 0.0039 | 92% |
| Si–S | 2.104 | 1 | 0.0021 | 0.0021 | 0.0023 | 0.0026 | 0.0032 | 0.0039 | 89% |
| Si–S | 2.110 | 1 | 0.0021 | 0.0021 | 0.0022 | 0.0025 | 0.0032 | 0.0039 | 92% |
| Si–S | 2.125 | 1 | 0.0021 | 0.0021 | 0.0023 | 0.0026 | 0.0032 | 0.0040 | 90% |
| Si–S | 2.126 | 1 | 0.0022 | 0.0022 | 0.0023 | 0.0027 | 0.0034 | 0.0042 | 88% |
| Si–S | 2.130 | 1 | 0.0022 | 0.0022 | 0.0024 | 0.0027 | 0.0034 | 0.0042 | 91% |
| Si–S | 2.138 | 1 | 0.0022 | 0.0023 | 0.0024 | 0.0028 | 0.0036 | 0.0044 | 90% |
| Si–S | 2.147 | 1 | 0.0022 | 0.0022 | 0.0024 | 0.0027 | 0.0034 | 0.0042 | 90% |
| Si–S | 2.150 | 1 | 0.0022 | 0.0023 | 0.0024 | 0.0028 | 0.0035 | 0.0043 | 89% |
| Si–S | 2.160 | 1 | 0.0023 | 0.0024 | 0.0026 | 0.0030 | 0.0039 | 0.0048 | 90% |
| Si–S | 2.176 | 1 | 0.0024 | 0.0025 | 0.0027 | 0.0032 | 0.0041 | 0.0052 | 90% |
| Si–S | 2.176 | 1 | 0.0023 | 0.0024 | 0.0025 | 0.0030 | 0.0038 | 0.0047 | 88% |
| Si–S | 2.180 | 1 | 0.0025 | 0.0025 | 0.0028 | 0.0033 | 0.0042 | 0.0053 | 87% |
| Si–S | 2.188 | 1 | 0.0025 | 0.0026 | 0.0028 | 0.0034 | 0.0044 | 0.0055 | 87% |
| S–S | 2.052 | 1 | 0.0021 | 0.0021 | 0.0022 | 0.0025 | 0.0032 | 0.0040 | 94% |
| S–S | 2.067 | 1 | 0.0022 | 0.0022 | 0.0023 | 0.0026 | 0.0033 | 0.0042 | 93% |
| S–S | 2.068 | 1 | 0.0022 | 0.0022 | 0.0023 | 0.0027 | 0.0034 | 0.0042 | 93% |
| S–S | 2.094 | 1 | 0.0023 | 0.0023 | 0.0025 | 0.0029 | 0.0037 | 0.0046 | 94% |
| Mn–S | 2.395 | 1 | 0.0027 | 0.0029 | 0.0037 | 0.0049 | 0.0068 | 0.0088 | 84% |
| Mn–S | 2.411 | 1 | 0.0028 | 0.0029 | 0.0038 | 0.0049 | 0.0068 | 0.0088 | 80% |
| Mn–S | 2.444 | 1 | 0.0029 | 0.0032 | 0.0042 | 0.0056 | 0.0078 | 0.0102 | 79% |
| Mn–S | 2.448 | 1 | 0.0030 | 0.0033 | 0.0044 | 0.0059 | 0.0083 | 0.0108 | 81% |
| Mn–S | 2.463 | 1 | 0.0031 | 0.0034 | 0.0045 | 0.0059 | 0.0084 | 0.0109 | 82% |
| Mn–S | 2.472 | 1 | 0.0033 | 0.0037 | 0.0050 | 0.0068 | 0.0096 | 0.0126 | 83% |
| Mn–S | 2.483 | 1 | 0.0033 | 0.0036 | 0.0049 | 0.0067 | 0.0095 | 0.0123 | 80% |
| Mn–S | 2.485 | 1 | 0.0032 | 0.0036 | 0.0049 | 0.0066 | 0.0093 | 0.0122 | 77% |
| Mn–S | 2.497 | 1 | 0.0032 | 0.0037 | 0.0051 | 0.0069 | 0.0097 | 0.0127 | 75% |
| Mn–S | 2.506 | 1 | 0.0035 | 0.0040 | 0.0056 | 0.0076 | 0.0109 | 0.0142 | 80% |
| Mn–S | 2.511 | 1 | 0.0035 | 0.0039 | 0.0055 | 0.0075 | 0.0107 | 0.0140 | 75% |
| Mn–S | 2.523 | 1 | 0.0034 | 0.0039 | 0.0054 | 0.0074 | 0.0106 | 0.0138 | 76% |
| Mn–S | 2.531 | 1 | 0.0036 | 0.0041 | 0.0058 | 0.0079 | 0.0113 | 0.0148 | 76% |
| Mn–S | 2.555 | 1 | 0.0038 | 0.0045 | 0.0065 | 0.0090 | 0.0130 | 0.0170 | 74% |
| Mn–S | 2.587 | 1 | 0.0041 | 0.0051 | 0.0079 | 0.0110 | 0.0160 | 0.0211 | 69% |
| Mn–S | 2.588 | 1 | 0.0040 | 0.0050 | 0.0077 | 0.0108 | 0.0156 | 0.0206 | 69% |
| Mn–S | 2.697 | 1 | 0.0045 | 0.0058 | 0.0091 | 0.0129 | 0.0188 | 0.0248 | 57% |
| Mn–S | 2.769 | 1 | 0.0059 | 0.0088 | 0.0150 | 0.0217 | 0.0320 | 0.0424 | 50% |
| Mn–S | 2.865 | 1 | 0.0073 | 0.0129 | 0.0231 | 0.0339 | 0.0502 | 0.0667 | 25% |

Where a shell is narrow, a measurement sees its thermal σ² and the static variance of its lengths added together. By kind, and split at any gap of over 0.2 Å, these are:

| Pair | Contacts in the primitive cell | Mean length (Å) | Static variance (Å²) | Thermal σ² at 20 K (Å²) | At 300 K | Range of lengths (Å) | Range of σ² at 300 K |
| --- | --- | --- | --- | --- | --- | --- | --- |
| Si–O | 4 | 1.616 | 0.0000 | 0.0017 | 0.0018 | 1.611 to 1.626 | 0.0018 to 0.0019 |
| Si–S | 20 | 2.127 | 0.0012 | 0.0022 | 0.0027 | 2.080 to 2.188 | 0.0024 to 0.0034 |
| S–S | 4 | 2.070 | 0.0002 | 0.0022 | 0.0027 | 2.052 to 2.094 | 0.0025 to 0.0029 |
| Mn–S | 19 | 2.538 | 0.0139 | 0.0037 | 0.0097 | 2.395 to 2.865 | 0.0049 to 0.0339 |

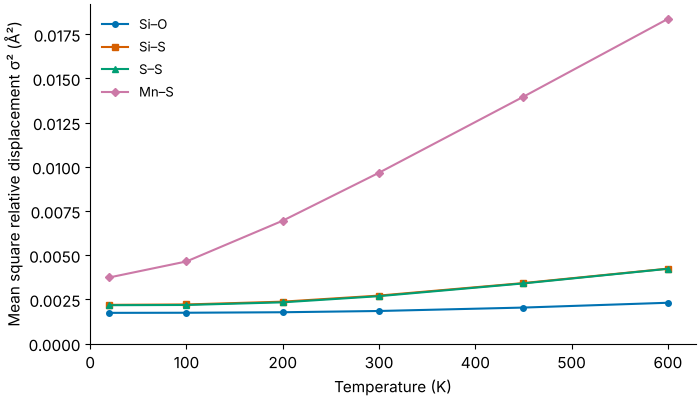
The mean σ² of each kind of near contact in F2. A stiff bond has a small value that rises slowly.

#### Pair distribution

Every pair within 13.5 Å adds a Gaussian of variance σ² at its distance. With ρᵢⱼ(r) the pairs of two elements per Å and per atom, each counted from both of its atoms, ρ the atoms per Å³ and w an element's weight, G(r) = Σ wᵢ·wⱼ·ρᵢⱼ(r)/(⟨w⟩²·r) − 4πr·ρ. Here ρ = 1/22.594. For X-rays w is taken as the atomic number, and for neutrons it is the natural element's scattering length in pymatgen's table. That length is negative for Mn, whose pairs with the other elements give negative peaks. At 300 K, in 1/Å²:

| r (Å) | X-rays | neutrons |
| --- | --- | --- |
| 1.20 | −0.67 | −0.67 |
| 1.30 | −0.72 | −0.72 |
| 1.40 | −0.78 | −0.78 |
| 1.50 | −0.82 | −0.66 |
| 1.60 | −0.28 | 4.96 |
| 1.70 | −0.85 | −0.03 |
| 1.80 | −1.00 | −1.00 |
| 1.90 | −1.05 | −1.04 |
| 2.00 | −0.27 | 0.49 |
| 2.10 | 2.83 | 7.57 |
| 2.20 | 0.42 | 2.57 |
| 2.30 | −0.80 | −1.53 |
| 2.40 | 0.58 | −3.62 |
| 2.50 | 1.21 | −4.49 |
| 2.60 | 0.01 | −3.18 |
| 2.70 | −0.91 | −2.19 |
| 2.80 | −1.22 | −1.69 |
| 2.90 | −1.20 | −0.52 |
| 3.00 | −0.90 | 1.42 |
| 3.10 | −0.64 | 1.48 |
| 3.20 | −0.11 | 0.41 |
| 3.30 | 0.59 | 0.56 |
| 3.40 | 0.73 | 0.76 |
| 3.50 | 0.93 | 0.61 |
| 3.60 | 1.20 | 0.31 |
| 3.70 | 0.92 | −0.32 |
| 3.80 | 0.49 | −0.70 |
| 3.90 | 0.22 | −0.70 |
| 4.00 | −0.03 | −0.69 |
| 4.10 | −0.26 | −0.71 |
| 4.20 | −0.37 | −0.55 |
| 4.30 | −0.36 | −0.11 |
| 4.40 | −0.36 | 0.27 |
| 4.50 | −0.39 | 0.21 |
| 4.60 | −0.36 | −0.07 |
| 4.70 | −0.26 | 0.00 |
| 4.80 | −0.20 | 0.09 |
| 4.90 | −0.22 | −0.27 |
| 5.00 | −0.24 | −0.49 |
| 5.10 | −0.25 | −0.43 |
| 5.20 | −0.28 | −0.52 |
| 5.30 | −0.30 | −0.68 |
| 5.40 | −0.22 | −0.57 |
| 5.50 | −0.12 | −0.33 |
| 5.60 | −0.04 | −0.45 |
| 5.70 | 0.02 | −0.91 |
| 5.80 | 0.10 | −1.03 |
| 5.90 | 0.25 | −0.58 |
| 6.00 | 0.36 | −0.11 |
| 6.10 | 0.24 | −0.19 |
| 6.20 | 0.07 | −0.39 |
| 6.30 | 0.07 | −0.31 |
| 6.40 | 0.09 | −0.30 |
| 6.50 | 0.06 | −0.37 |
| 6.60 | 0.05 | −0.14 |
| 6.70 | 0.09 | 0.54 |
| 6.80 | 0.13 | 1.28 |
| 6.90 | 0.18 | 1.61 |
| 7.00 | 0.17 | 1.41 |
| 7.10 | 0.02 | 0.99 |
| 7.20 | −0.16 | 0.70 |
| 7.30 | −0.30 | 0.51 |
| 7.40 | −0.38 | 0.28 |
| 7.50 | −0.37 | 0.01 |
| 7.60 | −0.20 | −0.27 |
| 7.70 | 0.05 | −0.53 |
| 7.80 | 0.30 | −0.55 |
| 7.90 | 0.45 | −0.17 |
| 8.00 | 0.44 | 0.34 |

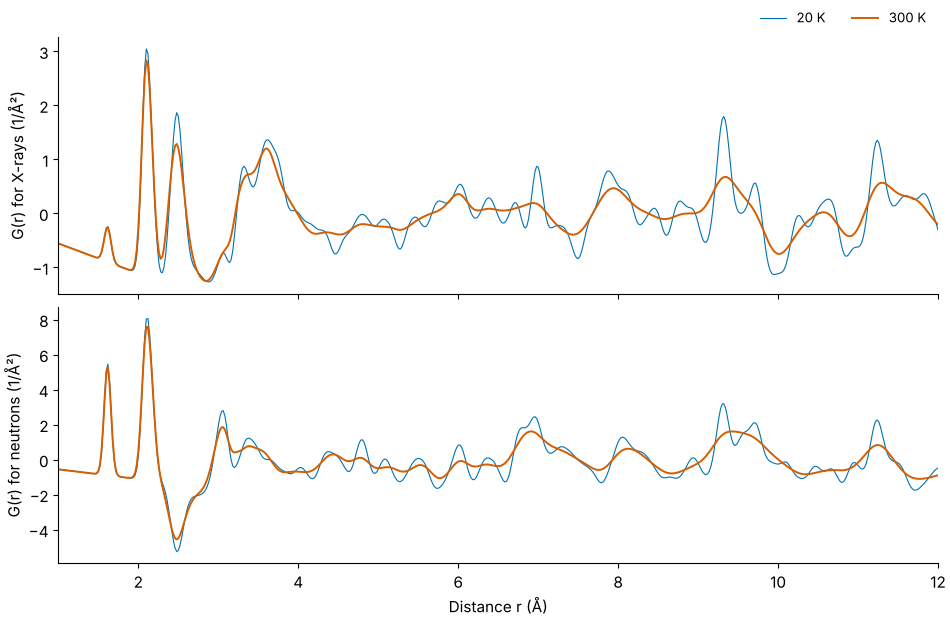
The reduced pair distribution function of F2 at 20 and 300 K, weighted for X-rays and for neutrons. The peaks' widths come from harmonic vibration alone, with no instrument's blur.

#### Kinetic energies and isotopes

An atom's kinetic energy K is half of its share of every mode's energy, and its mean force constant is its mass times its mean square angular frequency. K exceeds the classical 3kT/2 by an amount that, when hot, goes as the force constant over the mass, so among one element's sites the stiffest draws the heavy isotopes most. Modes too soft to count elsewhere are given their classical energy here. For a nominal isotope one unit heavier than the element's mean mass m, whether or not it has one, ln β = (K/kT − 3/2)/(m + 1), to first order in the mass. For the first site below at 300 K that is (60.287/25.852 − 1.5)/(16.00 + 1) = 48.95×10⁻³. Between two phases at equilibrium the difference of their 1000 ln β is the vibrational part of the fractionation, per thousand. In the heaviest elements the nucleus's size matters more.

| Element | Atoms | Nearest neighbour (Å) | K at 20 K (meV) | K at 300 K | K at 600 K | Force constant (N/m) | 1000 ln β at 300 K | At 600 K |
| --- | --- | --- | --- | --- | --- | --- | --- | --- |
| O | 1 | 1.611 | 44.416 | 60.287 | 90.710 | 367 | 48.95 | 14.97 |
| O | 1 | 1.614 | 46.397 | 60.740 | 90.719 | 363 | 49.98 | 14.98 |
| Si | 1 | 1.611 | 41.918 | 55.438 | 86.786 | 429 | 22.16 | 6.14 |
| Si | 1 | 1.614 | 42.279 | 55.612 | 86.880 | 433 | 22.39 | 6.20 |
| Si | 1 | 2.083 | 37.316 | 52.111 | 84.734 | 329 | 17.73 | 4.77 |
| Si | 1 | 1.614 | 41.526 | 55.332 | 86.754 | 428 | 22.02 | 6.12 |
| Si | 1 | 1.626 | 41.929 | 55.439 | 86.776 | 428 | 22.16 | 6.13 |
| Si | 1 | 2.080 | 37.374 | 52.153 | 84.762 | 330 | 17.79 | 4.79 |
| S | 1 | 2.068 | 24.274 | 45.442 | 81.071 | 182 | 7.80 | 2.06 |
| S | 1 | 2.126 | 25.016 | 45.805 | 81.272 | 193 | 8.22 | 2.17 |
| S | 1 | 2.080 | 23.874 | 44.897 | 80.771 | 166 | 7.16 | 1.88 |
| S | 1 | 2.160 | 24.592 | 45.260 | 80.955 | 176 | 7.58 | 1.99 |
| S | 1 | 2.067 | 24.434 | 45.502 | 81.101 | 184 | 7.87 | 2.07 |
| S | 1 | 2.080 | 23.875 | 44.789 | 80.711 | 163 | 7.03 | 1.85 |
| S | 1 | 2.104 | 23.880 | 44.679 | 80.641 | 159 | 6.90 | 1.80 |
| S | 1 | 2.100 | 23.018 | 44.713 | 80.671 | 161 | 6.94 | 1.82 |
| S | 1 | 2.067 | 26.163 | 46.028 | 81.371 | 198 | 8.48 | 2.23 |
| S | 1 | 2.094 | 23.575 | 45.364 | 81.037 | 181 | 7.71 | 2.04 |
| S | 1 | 2.110 | 24.956 | 45.812 | 81.279 | 193 | 8.23 | 2.18 |
| S | 1 | 2.083 | 23.006 | 44.813 | 80.731 | 164 | 7.06 | 1.86 |
| S | 1 | 2.176 | 24.350 | 45.034 | 80.827 | 169 | 7.32 | 1.91 |
| S | 1 | 2.052 | 23.937 | 45.438 | 81.071 | 182 | 7.79 | 2.06 |
| S | 1 | 2.087 | 24.403 | 44.971 | 80.799 | 168 | 7.25 | 1.90 |
| S | 1 | 2.089 | 24.105 | 44.802 | 80.710 | 163 | 7.05 | 1.85 |
| S | 1 | 2.104 | 23.508 | 44.795 | 80.710 | 163 | 7.04 | 1.85 |
| S | 1 | 2.052 | 23.776 | 45.323 | 81.008 | 179 | 7.66 | 2.02 |
| Mn | 1 | 2.483 | 13.015 | 40.672 | 78.520 | 84 | 1.31 | 0.33 |
| Mn | 1 | 2.395 | 15.084 | 41.325 | 78.858 | 114 | 1.76 | 0.45 |
| Mn | 1 | 2.497 | 13.148 | 40.695 | 78.531 | 85 | 1.33 | 0.34 |
| Mn | 1 | 2.444 | 14.723 | 41.077 | 78.727 | 103 | 1.59 | 0.40 |

### Limits

As a test, six supercells were drawn from the harmonic phonons' own distribution of displacements, with zero-point motion. This is the rms force that the harmonic constants miss in them, as a share of the whole, at the first of 100, 300 and 600 K where it passes 40%. The test's supercell is smaller than the phonons', and has harmonic constants of its own. A large share need not shift an element's mean frequency much.

| T (K) | All atoms of F2 | O | Si | S | Mn |
| --- | --- | --- | --- | --- | --- |
| 600 | 32% | 33% | 31% | 32% | 42% |

The motion is harmonic, so the peaks are symmetric. These values have no error bar of their own. The potential has no spins, so magnetic order, its heat capacity and its coupling to the lattice are left out. For Mn in F2 42% of the rms force isn't harmonic at 600 K, so that element's motion is rough from there. No separate long-range electric term is added to the phonons, so the splitting of longitudinal from transverse optical modes is missing at Γ and rough near it.

## Optical properties of Mn2Si3S9O in polymorph F2

Values are for ordering F2-1 (P1) alone. It stands for 100% of this polymorph's weight at 300 K, which includes any orderings that have no DFT of their own.

#### Set-up

The cell has 30 atoms, and these vectors in Å, which fix the axes x, y and z and all fractional coordinates: a₁ = (6.9742, -0.0167, 0.0100); a₂ = (2.9075, 8.8425, 0.0074); a₃ = (0.4439, 2.3866, 10.9783). The ground state is that of r²SCAN+rVV10 in VASP, at 600 eV on a 3×2×2 mesh, with 204 valence electrons. A Hubbard U − J of 1.8 eV on the d shell of Mn is added, as calculated in VASP for this composition, chosen within the range tried to match HSE06's moment, and the structure is kept as it was relaxed, without a U and with the relaxation's own spins. The spins are in the lowest collinear order that was found for a cell of 30 atoms, with opposed sublattices.

```
       N       E                     dE             d eps       ncg     rms          rms(c)
DAV:   1     0.316068213073E+04    0.31607E+04   -0.89397E+04  4712   0.169E+03
DAV:   2     0.346198628961E+03   -0.28145E+04   -0.27001E+04  7096   0.897E+02
DAV:   3    -0.241651062604E+03   -0.58785E+03   -0.54910E+03  8316   0.464E+02
DAV:   4    -0.342255994608E+03   -0.10060E+03   -0.96169E+02  8416   0.253E+02
DAV:   5    -0.356625661677E+03   -0.14370E+02   -0.13818E+02  8432   0.995E+01
DAV:   6    -0.359602380653E+03   -0.29767E+01   -0.28404E+01  8424   0.293E+01    0.429E+01
DAV:   7    -0.290234711748E+03    0.69368E+02   -0.15057E+02  7872   0.118E+02    0.236E+01
DAV:   8    -0.292631586058E+03   -0.23969E+01   -0.18186E+01  8056   0.368E+01    0.169E+01
DAV:   9    -0.293013566645E+03   -0.38198E+00   -0.81736E+00  8008   0.252E+01    0.860E+00
DAV:  10    -0.293343114198E+03   -0.32955E+00   -0.39938E+00  7736   0.181E+01    0.422E+00
DAV:  11    -0.293409605974E+03   -0.66492E-01   -0.50486E-01  7976   0.976E+00    0.194E+00
DAV:  12    -0.293383594277E+03    0.26012E-01   -0.41001E-01  8048   0.533E+00    0.833E-01
DAV:  13    -0.293389659581E+03   -0.60653E-02   -0.74752E-02  7232   0.223E+00    0.543E-01
DAV:  14    -0.293388666075E+03    0.99351E-03   -0.13508E-02  8192   0.114E+00    0.277E-01
DAV:  15    -0.293389101827E+03   -0.43575E-03   -0.14226E-02  7992   0.833E-01    0.145E-01
DAV:  16    -0.293388996508E+03    0.10532E-03   -0.15315E-03  7712   0.365E-01    0.952E-02
DAV:  17    -0.293389150851E+03   -0.15434E-03   -0.23007E-03  7416   0.314E-01    0.718E-02
DAV:  18    -0.293389067226E+03    0.83625E-04   -0.50857E-04  7112   0.201E-01    0.387E-02
DAV:  19    -0.293389077074E+03   -0.98477E-05   -0.47309E-04  7168   0.135E-01    0.205E-02
DAV:  20    -0.293389074651E+03    0.24227E-05   -0.39658E-05  5056   0.672E-02
   1 F= -.29338907E+03 E0= -.29338907E+03  d E =-.177108E-61  mag=    -0.0000
```

Its density was then held while many empty bands were found on other meshes. ε₂ is the sum of the squared dipoles of all the vertical transitions at each energy, integrated by tetrahedra, and ε₁ follows from it by the Kramers–Kronig relation. This treats electrons and holes as independent, so it has no excitons, no local fields and no transitions that need a phonon. These are the optical run's main settings.

```
ENCUT = 600
NBANDS = 298
ISMEAR = -5
SIGMA = 0.03
ISPIN = 2
LDAU = True
LDAUL = -1 -1 -1 2
LDAUU = 0.0 0.0 0.0 1.8
METAGGA = R2SCAN
LUSE_VDW = True
BPARAM = 11.95
CPARAM = 0.0093
ICHARG = 11
LOPTICS = True
OMEGAMAX = 120
NEDOS = 12001
CSHIFT = 1e-06
```

#### Convergence

On the 3×2×2 mesh VASP's real part begins with the static tensor:

```
  frequency dependent      REAL DIELECTRIC FUNCTION (independent particle, no local field effects) density-density
     E(ev)        X           Y           Z          XY          YZ          ZX
    0.000000    5.289662    4.955596    4.614816    0.039193   -0.180237    0.199994
```

On the 4×3×2 mesh VASP's real part begins with the static tensor:

```
  frequency dependent      REAL DIELECTRIC FUNCTION (independent particle, no local field effects) density-density
     E(ev)        X           Y           Z          XY          YZ          ZX
    0.000000    5.269685    4.944194    4.614006    0.035961   -0.179827    0.199963
```

| Mesh | Distinct points | Bands | Complete to (eV) | Least direct gap (eV) | ε₁(0) along x | Along y | Along z | Mean |
| --- | --- | --- | --- | --- | --- | --- | --- | --- |
| 3×2×2 | 8 | 304 | 22.23 | 2.335 | 5.290 | 4.956 | 4.615 | 4.953 |
| 4×3×2 | 14 | 304 | 22.25 | 2.335 | 5.270 | 4.944 | 4.614 | 4.943 |

A run is complete up to its top band's lowest level, measured from the valence top. VASP rounds the number of bands up to suit its processors, so two meshes can have unlike numbers. The finer mesh is the one used from here on. As a check, the static limit was also summed directly from the dipoles at the mesh's points, as ε = 1 + (8π e²/V) Σ w r²/ΔE, where r² is the squared dipole as a mean over x, y and z, with e² = 14.400 eV Å, V = 677.47 Å³ and w each point's weight with its spins. That gives 4.944, against 4.943 from VASP. Up to 20 eV, where both runs are complete, this sum is 4.917 on the coarser mesh and 4.904 on the finer. The table shows how this sum and the oscillator strengths build up with the transitions' energy.

| Up to (eV) | ε₁(0) so far | Electrons' worth of strength |
| --- | --- | --- |
| 3 | 1.034 | 0.13 |
| 4 | 1.245 | 1.51 |
| 5 | 1.738 | 6.50 |
| 6 | 2.290 | 14.72 |
| 7 | 2.869 | 26.75 |
| 8 | 3.459 | 43.02 |
| 9 | 3.920 | 59.33 |
| 10 | 4.240 | 73.40 |
| 12 | 4.604 | 94.59 |
| 14 | 4.764 | 107.61 |
| 16 | 4.838 | 115.74 |
| 18 | 4.879 | 121.58 |
| 20 | 4.904 | 125.99 |
| 22 | 4.920 | 129.28 |
| 24 | 4.929 | 131.61 |
| 26 | 4.933 | 132.97 |
| 28 | 4.935 | 133.57 |
| 30 | 4.936 | 133.86 |
| all | 4.944 | 143.79 |

A complete set of bands would give about the cell's 204 electrons, so 60 are missing, all in transitions above 22.25 eV. One electron's strength at the energy ΔE adds (4π e² ħ²/mV)/ΔE² = 2.04 eV²/ΔE² to the static permittivity. So the permittivity here is too low, by at most 60 × 2.04/22.25² = 0.25, and by less as far as those transitions lie higher.

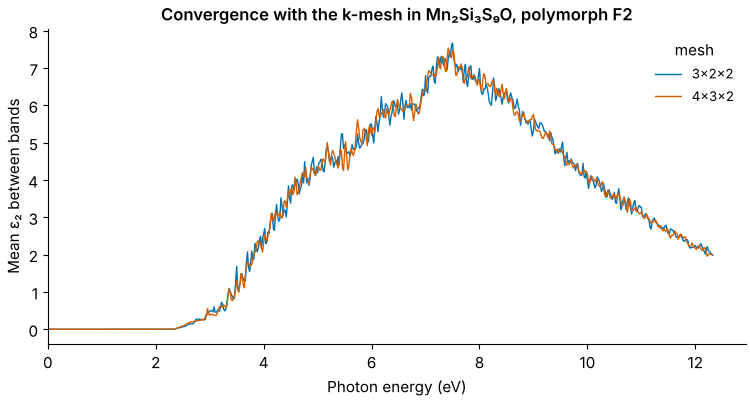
The mean ε₂ of transitions between bands on each k-mesh, as calculated, with no shift and no further smoothing.

#### The gap

The band edges were sought on the finer mesh and in a further run at the held density, at Γ and at the points where the band edges lay without a U. These are VASP's levels in eV round the gap, where the edges and the least direct gap lie.

```
 spin component 2
 k-point     9 :       0.2500    0.0000    0.5000
  band No.  band energies     occupation
    101       2.7039      1.00000
    102       3.0689      1.00000
    103       5.5849      0.00000
    104       5.7225      0.00000
 spin component 1
 k-point    11 :       0.0000    0.3333    0.5000
  band No.  band energies     occupation
    101       2.7001      1.00000
    102       2.7350      1.00000
    103       5.2944      0.00000
    104       5.6901      0.00000
 spin component 2
 k-point     1 :       0.0000    0.0000    0.5000
  band No.  band energies     occupation
    101       2.7163      1.00000
    102       3.0014      1.00000
    103       5.3362      0.00000
    104       5.7360      0.00000
```

So r²SCAN+rVV10+U has the valence top at (0.25, 0, 0.5), spin 2 and the conduction bottom at (0, 0.333, 0.5), spin 1, and its gap is 5.2944 − 3.0689 = 2.226 eV. The least direct gap is 2.335 eV, at (0, 0, 0.5), spin 2.

A semilocal functional tends to make gaps too narrow, so the levels were calculated again in the hybrid HSE06, with no U. A gap needs fewer k-points than a spectrum does. It was run at 500 eV on a 2×2×2 mesh, with the points where the band edges lay without a U added at no weight where the mesh lacks them. r²SCAN+U was run first with the same settings and no rVV10, to give the starting orbitals and a gap to compare with.

```
 spin component 1
 k-point     1 :       0.0000    0.0000    0.0000
  band No.  band energies     occupation
    101       2.7009      1.00000
    102       2.7266      1.00000
    103       5.3351      0.00000
    104       5.7105      0.00000
 k-point     2 :       0.5000    0.0000    0.0000
  band No.  band energies     occupation
    101       2.5712      1.00000
    102       2.6979      1.00000
    103       5.6643      0.00000
    104       5.9786      0.00000
 k-point     3 :       0.0000    0.5000    0.0000
  band No.  band energies     occupation
    101       2.6885      1.00000
    102       2.7249      1.00000
    103       5.3275      0.00000
    104       5.6864      0.00000
 k-point     4 :       0.5000    0.5000    0.0000
  band No.  band energies     occupation
    101       2.5743      1.00000
    102       2.7757      1.00000
    103       5.7746      0.00000
    104       5.8633      0.00000
 k-point     5 :       0.0000    0.0000    0.5000
  band No.  band energies     occupation
    101       2.6781      1.00000
    102       2.7268      1.00000
    103       5.3501      0.00000
    104       5.6683      0.00000
 k-point     6 :       0.5000    0.0000    0.5000
  band No.  band energies     occupation
    101       2.5145      1.00000
    102       2.7512      1.00000
    103       5.6676      0.00000
    104       6.0180      0.00000
 k-point     7 :       0.0000    0.5000    0.5000
  band No.  band energies     occupation
    101       2.7120      1.00000
    102       2.7764      1.00000
    103       5.3226      0.00000
    104       5.7374      0.00000
 k-point     8 :       0.5000    0.5000    0.5000
  band No.  band energies     occupation
    101       2.5545      1.00000
    102       2.7756      1.00000
    103       5.7893      0.00000
    104       5.8818      0.00000
 k-point     9 :       0.2500    0.0000   -0.2500
  band No.  band energies     occupation
    101       2.5919      1.00000
    102       2.7495      1.00000
    103       5.6397      0.00000
    104       5.7225      0.00000
 spin component 2
 k-point     1 :       0.0000    0.0000    0.0000
  band No.  band energies     occupation
    101       2.7360      1.00000
    102       3.0000      1.00000
    103       5.3610      0.00000
    104       5.7654      0.00000
 k-point     2 :       0.5000    0.0000    0.0000
  band No.  band energies     occupation
    101       2.6859      1.00000
    102       3.0756      1.00000
    103       5.6740      0.00000
    104       5.9469      0.00000
 k-point     3 :       0.0000    0.5000    0.0000
  band No.  band energies     occupation
    101       2.6437      1.00000
    102       2.6893      1.00000
    103       5.4354      0.00000
    104       5.6969      0.00000
 k-point     4 :       0.5000    0.5000    0.0000
  band No.  band energies     occupation
    101       2.6958      1.00000
    102       2.7533      1.00000
    103       5.7359      0.00000
    104       5.9431      0.00000
 k-point     5 :       0.0000    0.0000    0.5000
  band No.  band energies     occupation
    101       2.7272      1.00000
    102       3.0123      1.00000
    103       5.3665      0.00000
    104       5.7689      0.00000
 k-point     6 :       0.5000    0.0000    0.5000
  band No.  band energies     occupation
    101       2.6750      1.00000
    102       3.0714      1.00000
    103       5.6724      0.00000
    104       5.9784      0.00000
 k-point     7 :       0.0000    0.5000    0.5000
  band No.  band energies     occupation
    101       2.5659      1.00000
    102       2.6992      1.00000
    103       5.4342      0.00000
    104       5.7558      0.00000
 k-point     8 :       0.5000    0.5000    0.5000
  band No.  band energies     occupation
    101       2.6811      1.00000
    102       2.7495      1.00000
    103       5.7703      0.00000
    104       5.9493      0.00000
 k-point     9 :       0.2500    0.0000   -0.2500
  band No.  band energies     occupation
    101       2.7191      1.00000
    102       3.0763      1.00000
    103       5.6209      0.00000
    104       5.7542      0.00000
```

Its gap is 5.3226 − 3.0763 = 2.246 eV, and its least direct gap among these few points 2.354 eV. The hybrid then took these settings and cycles.

```
ENCUT = 500
NBANDS = 128
ISPIN = 2
GGA = PE
LHFCALC = True
HFSCREEN = 0.20787
PRECFOCK = Fast
```

```
       N       E                     dE             d eps       ncg     rms          rms(c)
DAV:   1    -0.228369792689E+03   -0.22837E+03   -0.28602E+00  7488   0.136E+01    0.227E+00
DAV:   2    -0.228406471679E+03   -0.36679E-01   -0.27794E-01  7888   0.308E+00    0.222E+00
DAV:   3    -0.228407938188E+03   -0.14665E-02   -0.24494E-02  8928   0.176E+00    0.192E+00
DAV:   4    -0.228407035593E+03    0.90259E-03   -0.85120E-04  4032   0.391E-01    0.146E+00
DAV:   5    -0.228406514981E+03    0.52061E-03   -0.20649E-03  5440   0.344E-01    0.110E+00
DAV:   6    -0.228406320486E+03    0.19449E-03   -0.72712E-04  3408   0.222E-01    0.835E-01
DAV:   7    -0.228406239834E+03    0.80652E-04   -0.43025E-04  3168   0.336E-01
   1 F= -.22840624E+03 E0= -.22840624E+03  d E =-.650170E-73  mag=    -0.0000
```

These are its levels at every point that was run.

```
 spin component 1
 k-point     1 :       0.0000    0.0000    0.0000
  band No.  band energies     occupation
    101       2.2253      1.00000
    102       2.2489      1.00000
    103       5.7096      0.00000
    104       6.0460      0.00000
 k-point     2 :       0.5000    0.0000    0.0000
  band No.  band energies     occupation
    101       2.0874      1.00000
    102       2.2171      1.00000
    103       6.0280      0.00000
    104       6.3686      0.00000
 k-point     3 :       0.0000    0.5000    0.0000
  band No.  band energies     occupation
    101       2.2166      1.00000
    102       2.2388      1.00000
    103       5.6977      0.00000
    104       6.0348      0.00000
 k-point     4 :       0.5000    0.5000    0.0000
  band No.  band energies     occupation
    101       2.0976      1.00000
    102       2.3057      1.00000
    103       6.1508      0.00000
    104       6.2366      0.00000
 k-point     5 :       0.0000    0.0000    0.5000
  band No.  band energies     occupation
    101       2.1987      1.00000
    102       2.2506      1.00000
    103       5.7283      0.00000
    104       5.9769      0.00000
 k-point     6 :       0.5000    0.0000    0.5000
  band No.  band energies     occupation
    101       2.0310      1.00000
    102       2.2780      1.00000
    103       6.0362      0.00000
    104       6.4077      0.00000
 k-point     7 :       0.0000    0.5000    0.5000
  band No.  band energies     occupation
    101       2.2230      1.00000
    102       2.3147      1.00000
    103       5.6902      0.00000
    104       6.0868      0.00000
 k-point     8 :       0.5000    0.5000    0.5000
  band No.  band energies     occupation
    101       2.0666      1.00000
    102       2.3070      1.00000
    103       6.1667      0.00000
    104       6.2766      0.00000
 k-point     9 :       0.2500    0.0000   -0.2500
  band No.  band energies     occupation
    101       2.1093      1.00000
    102       2.2750      1.00000
    103       6.0259      0.00000
    104       6.0924      0.00000
 spin component 2
 k-point     1 :       0.0000    0.0000    0.0000
  band No.  band energies     occupation
    101       2.2507      1.00000
    102       2.5477      1.00000
    103       5.7548      0.00000
    104       6.1539      0.00000
 k-point     2 :       0.5000    0.0000    0.0000
  band No.  band energies     occupation
    101       2.1986      1.00000
    102       2.6256      1.00000
    103       6.0358      0.00000
    104       6.2944      0.00000
 k-point     3 :       0.0000    0.5000    0.0000
  band No.  band energies     occupation
    101       2.1644      1.00000
    102       2.2029      1.00000
    103       5.8315      0.00000
    104       6.0659      0.00000
 k-point     4 :       0.5000    0.5000    0.0000
  band No.  band energies     occupation
    101       2.2183      1.00000
    102       2.2705      1.00000
    103       6.1126      0.00000
    104       6.2770      0.00000
 k-point     5 :       0.0000    0.0000    0.5000
  band No.  band energies     occupation
    101       2.2416      1.00000
    102       2.5582      1.00000
    103       5.7600      0.00000
    104       6.1615      0.00000
 k-point     6 :       0.5000    0.0000    0.5000
  band No.  band energies     occupation
    101       2.1883      1.00000
    102       2.6209      1.00000
    103       6.0450      0.00000
    104       6.3247      0.00000
 k-point     7 :       0.0000    0.5000    0.5000
  band No.  band energies     occupation
    101       2.0823      1.00000
    102       2.2175      1.00000
    103       5.8264      0.00000
    104       6.1386      0.00000
 k-point     8 :       0.5000    0.5000    0.5000
  band No.  band energies     occupation
    101       2.2051      1.00000
    102       2.2707      1.00000
    103       6.1645      0.00000
    104       6.2857      0.00000
 k-point     9 :       0.2500    0.0000   -0.2500
  band No.  band energies     occupation
    101       2.2316      1.00000
    102       2.6269      1.00000
    103       6.0079      0.00000
    104       6.1394      0.00000
```

The valence top lies at (0.25, 0, -0.25) in spin 2 and the conduction bottom at (0, 0.5, 0.5) in spin 1, so the gap is 5.6902 − 2.6269 = 3.063 eV. Among these points the least direct gap is 3.202 eV, at (0, 0, 0.5). At the same settings the hybrid thus changes the gap by +0.817 eV. Those settings, with no rVV10, a lower cutoff and fewer points, take the gap from r²SCAN+rVV10+U's 2.226 to 2.246 eV, which no error bar here covers. Against the gap of the spectrum's own bands, HSE06's lies 3.0633 − 2.2255 = 0.8378 eV higher. Moving all their empty levels up by that puts their least direct gap at 2.335 + 0.838 = 3.17 eV.

These are the gaps within each spin, from the levels of those two runs.

| Spin | r²SCAN+U (eV) | HSE06 (eV) | Change |
| --- | --- | --- | --- |
| 1 | 2.546 | 3.375 | +0.829 |
| 2 | 2.285 | 3.128 | +0.843 |

For an error bar both were run again on a 2×1×1 mesh. First r²SCAN+U, then HSE06:

```
 spin component 2
 k-point     3 :       0.2500    0.0000   -0.2500
  band No.  band energies     occupation
    101       2.7297      1.00000
    102       3.0723      1.00000
    103       5.6034      0.00000
    104       5.7617      0.00000
 spin component 1
 k-point     4 :       0.0000   -0.5000    0.0000
  band No.  band energies     occupation
    101       2.6950      1.00000
    102       2.7369      1.00000
    103       5.3055      0.00000
    104       5.6971      0.00000
```

```
 spin component 2
 k-point     2 :       0.5000    0.0000    0.0000
  band No.  band energies     occupation
    101       2.2016      1.00000
    102       2.6019      1.00000
    103       6.0450      0.00000
    104       6.2977      0.00000
 spin component 1
 k-point     4 :       0.0000   -0.5000    0.0000
  band No.  band energies     occupation
    101       2.2300      1.00000
    102       2.2561      1.00000
    103       5.6745      0.00000
    104       6.0398      0.00000
```

Here the gaps are 5.3055 − 3.0723 = 2.233 eV and 5.6745 − 2.6019 = 3.073 eV, so the hybrid's change is +0.839 eV. HSE06's gaps on the two meshes differ by |3.0633 − 3.0726| = 0.0093 eV.

r²SCAN+U was also run with spinors and spin–orbit coupling, self-consistently on a 2×2×1 mesh with the points where the band edges lay without a U added, and with the spins along z. These are the edges without the coupling, and then with it, where each level holds one electron.

```
 spin component 2
 k-point     5 :       0.2500    0.0000   -0.2500
  band No.  band energies     occupation
    101       2.7252      1.00000
    102       3.0722      1.00000
    103       5.6196      0.00000
    104       5.7594      0.00000
 spin component 1
 k-point     3 :       0.0000    0.5000    0.0000
  band No.  band energies     occupation
    101       2.6889      1.00000
    102       2.7304      1.00000
    103       5.3245      0.00000
    104       5.6909      0.00000
```

```
 k-point     5 :       0.2500    0.0000   -0.2500
  band No.  band energies     occupation
    201       2.5934      1.00000
    202       2.7256      1.00000
    203       2.7539      1.00000
    204       3.0720      1.00000
    205       5.6194      0.00000
    206       5.6373      0.00000
    207       5.7272      0.00000
    208       5.7597      0.00000
 k-point     3 :       0.0000    0.5000    0.0000
  band No.  band energies     occupation
    201       2.6442      1.00000
    202       2.6884      1.00000
    203       2.6937      1.00000
    204       2.7311      1.00000
    205       5.3252      0.00000
    206       5.4324      0.00000
    207       5.6907      0.00000
    208       5.7029      0.00000
```

The gap goes from 5.3245 − 3.0722 = 2.252 eV to 5.3252 − 3.0720 = 2.253 eV, a change of +0.001 eV. Added to HSE06's gap, that gives 3.06 eV. The spectrum below leaves the coupling out.

#### Which transitions are allowed

A transition's oscillator strength along an axis is f = ΔE |r|² / (ħ²/2m), with r the dipole between its two states, read from VASP's file WAVEDER. It is added up over degenerate levels, for one spin. ħ²/2m is 3.810 eV Å². Here and below, physical constants are CODATA's. V1 is the highest filled band and C1 the lowest empty one. Here a transition counts as allowed if f reaches 0.05 along some axis, as forbidden if it stays under 0.001, and as weak in between. These are the lowest at the points of the further run, among those from at most the 11 highest filled bands to at most the 7 lowest empty ones, with r²SCAN+rVV10+U's own energies.

At (0, 0, 0.5):

| ΔE (eV) | Spin | From | To | r² along x, y, z (Å²) | f along x | f along y | f along z | Kind |
| --- | --- | --- | --- | --- | --- | --- | --- | --- |
| 2.335 | 2 | V1 (S p 49% and Mn d 45%) | C1 (S p 68% and S s 20%) | 0.0001, 0.4376, 0.0023 | 0.0000 | 0.2681 | 0.0014 | allowed |
| 2.604 | 1 | V1 (S p 69% and Mn d 20%) | C1 (S p 61%, S s 18% and Mn d 12%) | 0.0004, 0.0240, 0.0390 | 0.0002 | 0.0164 | 0.0267 | weak |
| 2.620 | 2 | V2 (S p 76%) | C1 (S p 68% and S s 20%) | 0.0028, 0.0273, 0.0299 | 0.0019 | 0.0188 | 0.0206 | weak |
| 2.653 | 1 | V2 (S p 58% and Mn d 36%) | C1 (S p 61%, S s 18% and Mn d 12%) | 0.0000, 0.0127, 0.0000 | 0.0000 | 0.0088 | 0.0000 | weak |
| 2.735 | 2 | V1 (S p 49% and Mn d 45%) | C2 (S p 62% and S s 18%) | 0.0005, 0.0006, 0.1058 | 0.0004 | 0.0004 | 0.0759 | allowed |
| 2.771 | 1 | V3 (S p 57% and Mn d 40%) | C1 (S p 61%, S s 18% and Mn d 12%) | 0.0251, 0.0110, 0.0008 | 0.0183 | 0.0080 | 0.0006 | weak |
| 2.861 | 2 | V3 (Mn d 49% and S p 43%) | C1 (S p 68% and S s 20%) | 0.0000, 0.0006, 0.0211 | 0.0000 | 0.0004 | 0.0158 | weak |
| 2.914 | 1 | V1 (S p 69% and Mn d 20%) | C2 (Mn d 37%, S p 35%, Si s 11% and S s 10%) | 0.0003, 0.0487, 0.0022 | 0.0002 | 0.0372 | 0.0017 | weak |
| 2.929 | 2 | V4 (S p 67% and Mn d 28%) | C1 (S p 68% and S s 20%) | 0.0660, 0.0158, 0.0000 | 0.0507 | 0.0121 | 0.0000 | allowed |
| 2.963 | 1 | V2 (S p 58% and Mn d 36%) | C2 (Mn d 37%, S p 35%, Si s 11% and S s 10%) | 0.0461, 0.0019, 0.0119 | 0.0359 | 0.0015 | 0.0092 | weak |
| 2.984 | 2 | V5 (Mn d 47% and S p 45%) | C1 (S p 68% and S s 20%) | 0.0013, 0.0173, 0.0022 | 0.0010 | 0.0135 | 0.0017 | weak |
| 3.005 | 1 | V4 (S p 52% and Mn d 42%) | C1 (S p 61%, S s 18% and Mn d 12%) | 0.0082, 0.0373, 0.0110 | 0.0065 | 0.0294 | 0.0087 | weak |

At (0.25, 0, -0.25):

| ΔE (eV) | Spin | From | To | r² along x, y, z (Å²) | f along x | f along y | f along z | Kind |
| --- | --- | --- | --- | --- | --- | --- | --- | --- |
| 2.526 | 2 | V1 (S p 49% and Mn d 46%) | C1 (S p 66% and S s 17%) | 0.0051, 0.3071, 0.0267 | 0.0034 | 0.2036 | 0.0177 | allowed |
| 2.657 | 2 | V1 (S p 49% and Mn d 46%) | C2 (S p 62% and S s 17%) | 0.0124, 0.0394, 0.0106 | 0.0087 | 0.0274 | 0.0074 | weak |
| 2.873 | 1 | V1 (S p 67% and Mn d 26%) | C1 (S p 64%, S s 17% and Mn d 12%) | 0.0059, 0.0230, 0.0020 | 0.0045 | 0.0174 | 0.0015 | weak |
| 2.883 | 2 | V2 (S p 75% and Mn d 11%) | C1 (S p 66% and S s 17%) | 0.0046, 0.0070, 0.0005 | 0.0035 | 0.0053 | 0.0004 | weak |
| 2.950 | 1 | V1 (S p 67% and Mn d 26%) | C2 (S p 58%, S s 16% and Mn d 14%) | 0.0026, 0.0204, 0.0005 | 0.0021 | 0.0158 | 0.0004 | weak |
| 2.998 | 2 | V1 (S p 49% and Mn d 46%) | C3 (Mn d 48%, S p 29% and Si s 12%) | 0.0586, 0.0594, 0.0001 | 0.0461 | 0.0467 | 0.0001 | weak |
| 3.014 | 2 | V2 (S p 75% and Mn d 11%) | C2 (S p 62% and S s 17%) | 0.0033, 0.0086, 0.0008 | 0.0026 | 0.0068 | 0.0007 | weak |
| 3.032 | 1 | V2 (S p 54% and Mn d 37%) | C1 (S p 64%, S s 17% and Mn d 12%) | 0.0025, 0.0338, 0.0116 | 0.0020 | 0.0269 | 0.0092 | weak |
| 3.109 | 1 | V2 (S p 54% and Mn d 37%) | C2 (S p 58%, S s 16% and Mn d 14%) | 0.0073, 0.0064, 0.0047 | 0.0060 | 0.0052 | 0.0039 | weak |
| 3.136 | 1 | V3 (S p 56% and Mn d 39%) | C1 (S p 64%, S s 17% and Mn d 12%) | 0.0007, 0.0111, 0.0092 | 0.0006 | 0.0091 | 0.0075 | weak |
| 3.146 | 2 | V1 (S p 49% and Mn d 46%) | C4 (Mn d 69%, S p 11% and Si s 10%) | 0.0069, 0.0399, 0.0208 | 0.0057 | 0.0330 | 0.0172 | weak |
| 3.153 | 2 | V3 (S p 58% and Mn d 36%) | C1 (S p 66% and S s 17%) | 0.0009, 0.0164, 0.0049 | 0.0007 | 0.0135 | 0.0040 | weak |

At (0, -0.5, 0):

| ΔE (eV) | Spin | From | To | r² along x, y, z (Å²) | f along x | f along y | f along z | Kind |
| --- | --- | --- | --- | --- | --- | --- | --- | --- |
| 2.583 | 1 | V1 (S p 76% and Mn d 14%) | C1 (S p 55%, Mn d 19% and S s 18%) | 0.0046, 0.0049, 0.0017 | 0.0031 | 0.0033 | 0.0011 | weak |
| 2.620 | 1 | V2 (S p 52% and Mn d 43%) | C1 (S p 55%, Mn d 19% and S s 18%) | 0.0015, 0.1368, 0.0006 | 0.0010 | 0.0941 | 0.0004 | allowed |
| 2.728 | 2 | V1 (S p 69% and Mn d 19%) | C1 (S p 68% and S s 20%) | 0.0651, 0.0000, 0.0078 | 0.0466 | 0.0000 | 0.0056 | weak |
| 2.774 | 2 | V2 (S p 55% and Mn d 38%) | C1 (S p 68% and S s 20%) | 0.0001, 0.0562, 0.0120 | 0.0001 | 0.0409 | 0.0087 | weak |
| 2.781 | 1 | V3 (S p 55% and Mn d 42%) | C1 (S p 55%, Mn d 19% and S s 18%) | 0.0064, 0.0209, 0.0214 | 0.0047 | 0.0153 | 0.0156 | weak |
| 2.931 | 2 | V3 (S p 47% and Mn d 44%) | C1 (S p 68% and S s 20%) | 0.1709, 0.0227, 0.0025 | 0.1315 | 0.0175 | 0.0019 | allowed |
| 2.941 | 1 | V1 (S p 76% and Mn d 14%) | C2 (S p 50%, Mn d 20% and S s 15%) | 0.0582, 0.0016, 0.0325 | 0.0449 | 0.0013 | 0.0251 | weak |
| 2.961 | 1 | V4 (S p 67% and Mn d 26%) | C1 (S p 55%, Mn d 19% and S s 18%) | 0.3651, 0.0167, 0.0017 | 0.2837 | 0.0130 | 0.0013 | allowed |
| 2.978 | 1 | V2 (S p 52% and Mn d 43%) | C2 (S p 50%, Mn d 20% and S s 15%) | 0.0020, 0.0337, 0.0225 | 0.0016 | 0.0264 | 0.0176 | weak |
| 2.988 | 2 | V1 (S p 69% and Mn d 19%) | C2 (S p 55%, S s 17% and Mn d 14%) | 0.0040, 0.0145, 0.0000 | 0.0031 | 0.0114 | 0.0000 | weak |
| 3.009 | 2 | V4 (Mn d 47% and S p 46%) | C1 (S p 68% and S s 20%) | 0.0523, 0.0000, 0.0072 | 0.0413 | 0.0000 | 0.0057 | weak |
| 3.034 | 2 | V2 (S p 55% and Mn d 38%) | C2 (S p 55%, S s 17% and Mn d 14%) | 0.0291, 0.0000, 0.0218 | 0.0232 | 0.0000 | 0.0174 | weak |

At Γ:

| ΔE (eV) | Spin | From | To | r² along x, y, z (Å²) | f along x | f along y | f along z | Kind |
| --- | --- | --- | --- | --- | --- | --- | --- | --- |
| 2.342 | 2 | V1 (S p 48% and Mn d 45%) | C1 (S p 68% and S s 20%) | 0.0021, 0.3392, 0.0155 | 0.0013 | 0.2085 | 0.0096 | allowed |
| 2.589 | 1 | V1 (S p 75% and Mn d 12%) | C1 (S p 59%, S s 18% and Mn d 13%) | 0.0008, 0.0231, 0.0002 | 0.0005 | 0.0157 | 0.0001 | weak |
| 2.606 | 2 | V2 (S p 78%) | C1 (S p 68% and S s 20%) | 0.0021, 0.0001, 0.0006 | 0.0014 | 0.0001 | 0.0004 | weak |
| 2.615 | 1 | V2 (S p 51% and Mn d 45%) | C1 (S p 59%, S s 18% and Mn d 13%) | 0.0048, 0.0316, 0.0166 | 0.0033 | 0.0217 | 0.0114 | weak |
| 2.745 | 2 | V1 (S p 48% and Mn d 45%) | C2 (S p 62%, S s 17% and Mn d 11%) | 0.0001, 0.0071, 0.0004 | 0.0001 | 0.0051 | 0.0003 | weak |
| 2.773 | 1 | V3 (S p 54% and Mn d 43%) | C1 (S p 59%, S s 18% and Mn d 13%) | 0.0006, 0.0030, 0.0067 | 0.0004 | 0.0022 | 0.0049 | weak |
| 2.840 | 2 | V3 (Mn d 49% and S p 43%) | C1 (S p 68% and S s 20%) | 0.0030, 0.0082, 0.0049 | 0.0023 | 0.0061 | 0.0036 | weak |
| 2.936 | 2 | V4 (S p 61% and Mn d 32%) | C1 (S p 68% and S s 20%) | 0.0055, 0.0006, 0.0000 | 0.0043 | 0.0005 | 0.0000 | weak |
| 2.960 | 1 | V1 (S p 75% and Mn d 12%) | C2 (S p 45%, Mn d 29% and S s 13%) | 0.0014, 0.0524, 0.0038 | 0.0011 | 0.0407 | 0.0030 | weak |
| 2.963 | 1 | V4 (S p 60% and Mn d 33%) | C1 (S p 59%, S s 18% and Mn d 13%) | 0.0511, 0.0161, 0.0016 | 0.0398 | 0.0125 | 0.0013 | weak |
| 2.986 | 1 | V2 (S p 51% and Mn d 45%) | C2 (S p 45%, Mn d 29% and S s 13%) | 0.0262, 0.0128, 0.0000 | 0.0205 | 0.0100 | 0.0000 | weak |
| 3.009 | 2 | V2 (S p 78%) | C2 (S p 62%, S s 17% and Mn d 11%) | 0.0117, 0.0369, 0.0019 | 0.0093 | 0.0291 | 0.0015 | weak |

The lowest transition, at (0, 0, 0.5), goes from S p 49% and Mn d 45% to S p 68% and S s 20%. It is allowed, with f = 0.268 along y.

#### The spectrum

These are rows of VASP's imaginary part, every 0.1 eV and then every 0.5, on the 4×3×2 mesh, from just under the gap, before any shift.

```
  frequency dependent IMAGINARY DIELECTRIC FUNCTION (independent particle, no local field effects) density-density
     E(ev)      X         Y         Z        XY        YZ        ZX
    2.100000    0.000000    0.000000    0.000000    0.000000    0.000000    0.000000
    2.200000    0.000000    0.000000    0.000000    0.000000    0.000000    0.000000
    2.300000    0.000000    0.000000    0.000000    0.000000    0.000000    0.000000
    2.400000    0.005587    0.090673    0.003822    0.002318    0.012333   -0.000922
    2.500000    0.016769    0.224170    0.010454    0.009110    0.030584   -0.002407
    2.600000    0.038150    0.397214    0.040739    0.036695    0.026596   -0.000342
    2.700000    0.086387    0.443664    0.086585    0.061089   -0.006021   -0.001322
    2.800000    0.131802    0.439755    0.117723    0.101350   -0.021993    0.010503
    2.900000    0.185916    0.438934    0.115349    0.079909   -0.028151    0.017890
    3.000000    0.470584    0.491233    0.130453    0.081274   -0.024377    0.048520
    3.100000    0.498084    0.456580    0.154821    0.028337   -0.004793    0.039240
    3.200000    0.916178    0.665680    0.281724   -0.075926   -0.035961    0.145306
    3.300000    0.756011    0.594596    0.298602    0.038998   -0.007433    0.075904
    3.400000    1.012458    0.858634    0.458008    0.053747   -0.073083    0.082022
    3.500000    1.605335    1.537966    0.883199   -0.018375   -0.299811    0.118032
    3.600000    1.672437    1.729895    0.894786    0.244411    0.016097    0.160542
    3.700000    2.461628    1.617987    1.195765    0.121685    0.051912    0.238231
    3.800000    2.470833    1.802330    1.306555    0.234153    0.023951    0.181209
    3.900000    3.392438    2.289437    1.525706    0.119285    0.039247    0.350599
    4.000000    2.790163    2.522872    1.738527    0.269662   -0.072372    0.401658
    4.100000    2.978351    2.576651    2.251019    0.015654   -0.444040    0.432067
    4.200000    3.569886    2.840234    2.521857   -0.397909   -0.441186    0.875030
    4.300000    3.502419    3.243945    2.779761   -0.520186   -0.447237    0.670144
    4.400000    3.950732    3.456243    2.831996   -0.130910   -0.339784    0.551473
    4.500000    4.755606    3.405911    2.973851   -0.022637   -0.504653    0.459810
    4.600000    5.026660    3.674646    3.330123   -0.201836   -0.668275    0.554369
    4.700000    4.852941    3.779321    3.500094    0.047705   -0.489200    0.807031
    4.800000    4.515986    4.272684    3.323244    0.035038   -0.596901    0.591337
    4.900000    4.955874    4.342121    3.424076    0.118804   -0.398350    0.704506
    5.000000    5.140541    4.491848    3.351370    0.055473   -0.461078    0.714586
    5.100000    5.381681    4.947092    3.480859    0.128581   -0.561837    0.948892
    5.200000    5.869935    4.760836    3.524289    0.019641   -0.267624    1.124372
    5.300000    5.569622    4.813781    3.652838    0.086712   -0.569431    0.964238
    5.400000    5.371091    4.647656    3.471771   -0.160968   -0.458846    0.893601
    5.500000    5.514312    4.870329    3.822248   -0.282843   -0.584138    0.752696
    5.600000    5.491456    4.856765    3.796647    0.012563   -0.519755    0.664158
    5.700000    5.719271    5.248988    3.949271   -0.067765   -0.793453    0.632667
    5.800000    5.719321    5.381140    4.161899   -0.259254   -0.670400    0.900425
    5.900000    5.500809    5.661254    4.216654   -0.266108   -0.674389    0.792322
    6.000000    5.677233    5.531688    4.394914   -0.102539   -0.512697    0.484320
    6.100000    6.238633    6.139190    5.103477   -0.347911   -0.821760    0.639012
    6.200000    6.087111    6.483351    4.929751   -0.026087   -0.648906    0.638206
    6.300000    6.400359    5.950979    4.863930   -0.265161   -0.723968    0.613414
    6.400000    6.918189    6.014160    5.326503   -0.076260   -0.741010    0.557494
    6.500000    6.357566    6.194780    5.465312   -0.086209   -0.795933    0.522259
    6.600000    6.538998    5.783753    5.414589    0.113555   -1.036570    0.329996
    6.700000    6.743910    5.851615    5.513213    0.411996   -0.674596    0.374049
    6.800000    6.598735    5.719774    5.201155    0.508027   -0.718660    0.252625
    6.900000    6.639061    5.711096    5.310458    0.629605   -0.494265    0.169310
    7.000000    7.373829    6.371557    5.327339    0.430132   -0.532950    0.470722
    7.100000    7.569353    7.047395    5.980019    0.457310   -0.936352    0.287948
    7.200000    7.947321    6.617580    5.856171    0.355130   -0.834732    0.463260
    7.300000    8.306996    7.289038    6.360439    0.071850   -0.948075    0.282700
    7.400000    8.575428    6.948237    6.227089    0.280678   -0.700613    0.121806
    7.500000    8.658603    7.418522    6.249078    0.348209   -0.569830    0.301138
    7.600000    7.652691    7.171078    6.070346    0.391092   -0.602353    0.056106
    7.700000    7.627952    6.510606    6.028741    0.267659   -0.354658    0.186272
    7.800000    8.344964    6.654900    6.199488    0.228530   -0.405129    0.350620
    7.900000    7.770155    6.575580    5.963327    0.126728   -0.326227    0.559884
    8.000000    7.612732    6.457624    6.033321    0.479051   -0.144472    0.353667
    8.100000    7.855841    6.634699    5.983085    0.292334   -0.119395    0.295304
    8.200000    7.168533    6.292571    6.056695    0.214262    0.025397    0.207344
    8.300000    7.004432    5.784671    5.904214   -0.028947   -0.075952    0.167597
    8.400000    7.207136    5.974432    5.927645    0.123969   -0.026842    0.142621
    8.500000    7.033612    6.296062    6.195841    0.199041    0.193195    0.131321
    8.600000    6.357421    6.054748    6.123277   -0.017816    0.484950   -0.142906
    8.700000    6.058920    5.475733    5.899319   -0.160460    0.543751   -0.187435
    8.800000    5.998309    5.392047    5.918337   -0.099054    0.395564   -0.071576
    8.900000    5.769971    5.154298    5.633577   -0.027742    0.176118   -0.316531
    9.000000    6.042962    5.445423    5.778241    0.217803    0.254928   -0.081198
    9.100000    5.501238    4.991035    5.381016    0.204733    0.513643    0.047348
    9.200000    5.313192    4.945151    5.269308   -0.113404    0.586825   -0.116893
    9.300000    5.439581    4.970548    5.704793   -0.020903    0.767351   -0.129449
    9.400000    4.968249    4.619647    4.846794   -0.097782    0.278099   -0.205363
    9.500000    4.494741    4.451778    5.265902   -0.155164    0.491775   -0.384883
    9.600000    4.153100    4.165024    5.125979   -0.039633    0.359924   -0.282452
    9.700000    4.128668    4.199772    5.307943   -0.084917    0.314138   -0.264919
    9.800000    4.215166    4.175120    4.879153    0.010550    0.364922   -0.353895
    9.900000    3.843456    3.877851    4.702050    0.063319    0.223700   -0.293380
   10.000000    3.891728    3.908036    4.698295   -0.076931    0.107199   -0.407250
   10.100000    3.799697    3.594781    4.717875    0.012506    0.197373   -0.306453
   10.200000    3.630156    3.506363    4.565837   -0.020918    0.091865   -0.282835
   10.300000    3.487318    3.466533    4.376832   -0.009481    0.114937   -0.260001
   10.400000    3.343305    3.310268    4.363813   -0.056301   -0.023161   -0.326030
   10.500000    3.171892    3.204774    4.372368   -0.013280    0.151188   -0.398205
   10.600000    3.211905    3.240374    4.294125   -0.064986    0.192458   -0.387848
   10.700000    2.981143    3.220778    4.098036   -0.026627    0.052844   -0.386351
   10.800000    3.011475    3.186418    4.162089   -0.126496    0.080354   -0.253197
   10.900000    2.839172    2.911994    3.983235   -0.077703    0.078705   -0.397446
   11.000000    2.695299    2.863184    3.860532   -0.156871   -0.007469   -0.336983
   11.100000    2.660245    2.760741    3.845587   -0.112297    0.075585   -0.314253
   11.200000    2.422367    2.682741    3.524002   -0.134234    0.132111   -0.358467
   11.300000    2.387819    2.529421    3.430702   -0.155353    0.140037   -0.354454
   11.400000    2.180728    2.396593    3.279109   -0.085003    0.131108   -0.410610
   11.500000    2.181776    2.446132    3.177649   -0.041241    0.017924   -0.329706
   11.600000    2.062388    2.436915    3.161212   -0.038129   -0.006243   -0.341357
   11.700000    1.984247    2.400930    3.049138   -0.017944    0.036427   -0.365316
   11.800000    2.010599    2.315752    3.099204   -0.100669    0.070412   -0.367681
   11.900000    1.883368    2.119562    2.711237   -0.125500    0.228309   -0.331506
   12.000000    1.807426    2.124838    2.644310   -0.079612    0.190910   -0.326968
   12.100000    1.805936    2.017336    2.649714   -0.091235    0.099825   -0.412465
   12.200000    1.769804    1.970973    2.436854   -0.041767    0.133106   -0.255589
   12.300000    1.672891    1.953622    2.412438   -0.080670    0.113191   -0.349464
   12.500000    1.535610    2.000880    2.378541   -0.053430    0.131907   -0.186639
   13.000000    1.261683    1.640030    1.799579   -0.089568    0.144800   -0.173161
   13.500000    1.026873    1.375478    1.485956   -0.080140    0.128951   -0.154876
   14.000000    0.882598    1.214943    1.257603   -0.055572    0.100104   -0.122696
   14.500000    0.782004    1.024920    1.056338   -0.005296    0.082236   -0.042448
   15.000000    0.732846    0.936498    0.912244   -0.039923    0.050061   -0.045362
   15.500000    0.679090    0.834888    0.858399    0.002490    0.024868   -0.044467
   16.000000    0.581470    0.713619    0.700264   -0.013345    0.042914   -0.005918
   16.500000    0.523651    0.663257    0.586088    0.008559    0.045128   -0.006600
   17.000000    0.498940    0.603247    0.538990    0.011628    0.042625    0.000510
   17.500000    0.484169    0.547166    0.482704    0.007911    0.047710    0.014391
   18.000000    0.413481    0.480986    0.413072    0.000796    0.031906    0.016379
   18.500000    0.395558    0.435824    0.390521    0.005480    0.006870    0.016303
   19.000000    0.378209    0.399749    0.371993    0.008850    0.017191    0.001049
   19.500000    0.340536    0.362269    0.309651    0.000331    0.017143    0.015386
   20.000000    0.309601    0.331192    0.291978    0.003022   -0.000466    0.013696
   20.500000    0.285599    0.294499    0.257802   -0.004385   -0.005205    0.016726
   21.000000    0.255364    0.265349    0.241859   -0.005801   -0.008608    0.020601
   21.500000    0.226789    0.245958    0.220274    0.007191    0.000611    0.011013
   22.000000    0.203646    0.202787    0.186137   -0.000293   -0.002193    0.007457
```

Every transition under 30 eV was moved up by the 0.838 eV that brings the gap to HSE06's, with its dipole kept, and ε₁ was found again. That takes the mean static permittivity from 4.94 to 4.51, with principal values from 4.13 to 4.83.

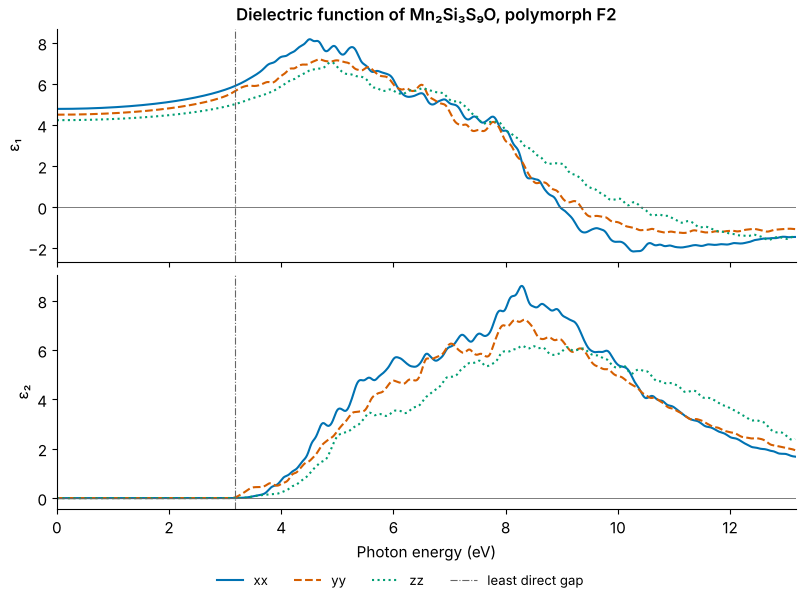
The real (top) and imaginary (bottom) diagonal parts of the dielectric tensor from independent transitions in r²SCAN+rVV10+U, moved up by 0.84 eV to HSE06's gap, smoothed by 0.05 eV.

The table gives the tensor that results, in the axes above, each value as a mean over 0.02 eV. The complex index is n + ik = √ε, the absorption coefficient is α = 4πk/λ, and the reflectance face on is |(√ε − 1)/(√ε + 1)|². In the table n, k and α are those of the mean of the tensor's diagonal, and R is the mean over its three principal polarisations.

| Energy (eV) | ε₁ xx | ε₁ yy | ε₁ zz | ε₁ xy | ε₁ xz | ε₁ yz | ε₂ xx | ε₂ yy | ε₂ zz | ε₂ xy | ε₂ xz | ε₂ yz | n | k | α (1/µm) | R (%) |
| --- | --- | --- | --- | --- | --- | --- | --- | --- | --- | --- | --- | --- | --- | --- | --- | --- |
| 0.0 | 4.79 | 4.50 | 4.24 | 0.03 | 0.17 | -0.15 | 0.00 | 0.00 | 0.00 | 0.00 | 0.00 | 0.00 | 2.123 | 0.000 | 0.00 | 12.9 |
| 0.5 | 4.80 | 4.52 | 4.25 | 0.03 | 0.17 | -0.15 | 0.00 | 0.00 | 0.00 | 0.00 | 0.00 | 0.00 | 2.127 | 0.000 | 0.00 | 13.0 |
| 1.0 | 4.86 | 4.57 | 4.29 | 0.03 | 0.17 | -0.16 | 0.00 | 0.00 | 0.00 | 0.00 | 0.00 | 0.00 | 2.139 | 0.000 | 0.00 | 13.1 |
| 1.5 | 4.96 | 4.67 | 4.37 | 0.03 | 0.18 | -0.16 | 0.00 | 0.00 | 0.00 | 0.00 | 0.00 | 0.00 | 2.160 | 0.000 | 0.00 | 13.5 |
| 2.0 | 5.12 | 4.81 | 4.48 | 0.04 | 0.20 | -0.17 | 0.00 | 0.00 | 0.00 | 0.00 | 0.00 | 0.00 | 2.192 | 0.000 | 0.00 | 13.9 |
| 2.2 | 5.21 | 4.89 | 4.54 | 0.04 | 0.20 | -0.18 | 0.00 | 0.00 | 0.00 | 0.00 | 0.00 | 0.00 | 2.209 | 0.000 | 0.00 | 14.2 |
| 2.3 | 5.25 | 4.93 | 4.57 | 0.04 | 0.21 | -0.18 | 0.00 | 0.00 | 0.00 | 0.00 | 0.00 | 0.00 | 2.218 | 0.000 | 0.00 | 14.3 |
| 2.4 | 5.30 | 4.98 | 4.61 | 0.04 | 0.21 | -0.19 | 0.00 | 0.00 | 0.00 | 0.00 | 0.00 | 0.00 | 2.228 | 0.000 | 0.00 | 14.4 |
| 2.5 | 5.36 | 5.03 | 4.65 | 0.04 | 0.22 | -0.19 | 0.00 | 0.00 | 0.00 | 0.00 | 0.00 | 0.00 | 2.239 | 0.000 | 0.00 | 14.6 |
| 2.6 | 5.42 | 5.09 | 4.69 | 0.04 | 0.22 | -0.19 | 0.00 | 0.00 | 0.00 | 0.00 | 0.00 | 0.00 | 2.250 | 0.000 | 0.00 | 14.8 |
| 2.7 | 5.48 | 5.15 | 4.73 | 0.05 | 0.23 | -0.20 | 0.00 | 0.00 | 0.00 | 0.00 | 0.00 | 0.00 | 2.263 | 0.000 | 0.00 | 15.0 |
| 2.8 | 5.55 | 5.22 | 4.78 | 0.05 | 0.24 | -0.20 | 0.00 | 0.00 | 0.00 | 0.00 | 0.00 | 0.00 | 2.277 | 0.000 | 0.00 | 15.2 |
| 2.9 | 5.63 | 5.31 | 4.83 | 0.05 | 0.24 | -0.20 | 0.00 | 0.00 | 0.00 | 0.00 | 0.00 | 0.00 | 2.293 | 0.000 | 0.00 | 15.4 |
| 3.0 | 5.72 | 5.40 | 4.89 | 0.06 | 0.25 | -0.21 | 0.00 | 0.00 | 0.00 | 0.00 | 0.00 | 0.00 | 2.310 | 0.000 | 0.00 | 15.6 |
| 3.1 | 5.82 | 5.52 | 4.96 | 0.06 | 0.26 | -0.21 | 0.00 | 0.00 | 0.00 | 0.00 | 0.00 | 0.00 | 2.331 | 0.000 | 0.00 | 15.9 |
| 3.2 | 5.93 | 5.71 | 5.03 | 0.07 | 0.27 | -0.21 | 0.00 | 0.04 | 0.00 | 0.00 | 0.00 | 0.00 | 2.358 | 0.003 | 0.09 | 16.3 |
| 3.3 | 6.06 | 5.84 | 5.12 | 0.08 | 0.28 | -0.22 | 0.01 | 0.18 | 0.01 | 0.01 | 0.00 | 0.02 | 2.382 | 0.014 | 0.46 | 16.7 |
| 3.4 | 6.21 | 5.94 | 5.22 | 0.10 | 0.30 | -0.26 | 0.03 | 0.33 | 0.02 | 0.03 | 0.00 | 0.04 | 2.407 | 0.027 | 0.91 | 17.0 |
| 3.5 | 6.37 | 5.88 | 5.32 | 0.10 | 0.32 | -0.29 | 0.08 | 0.46 | 0.07 | 0.05 | -0.01 | 0.01 | 2.420 | 0.042 | 1.48 | 17.2 |
| 3.6 | 6.54 | 5.93 | 5.39 | 0.09 | 0.34 | -0.29 | 0.12 | 0.45 | 0.11 | 0.09 | 0.01 | -0.02 | 2.441 | 0.046 | 1.69 | 17.5 |
| 3.7 | 6.76 | 6.03 | 5.48 | 0.03 | 0.37 | -0.28 | 0.17 | 0.49 | 0.14 | 0.12 | 0.02 | -0.04 | 2.468 | 0.054 | 2.04 | 17.9 |
| 3.8 | 7.04 | 6.05 | 5.57 | -0.01 | 0.37 | -0.27 | 0.54 | 0.88 | 0.22 | 0.03 | 0.12 | -0.04 | 2.497 | 0.109 | 4.19 | 18.3 |
| 3.9 | 7.06 | 6.12 | 5.71 | -0.04 | 0.38 | -0.29 | 0.50 | 0.49 | 0.18 | 0.07 | 0.07 | -0.01 | 2.511 | 0.078 | 3.07 | 18.5 |
| 4.0 | 7.41 | 6.45 | 5.92 | 0.01 | 0.44 | -0.32 | 0.78 | 0.62 | 0.25 | -0.09 | 0.12 | -0.04 | 2.570 | 0.107 | 4.33 | 19.3 |
| 4.1 | 7.32 | 6.57 | 6.06 | 0.13 | 0.39 | -0.33 | 0.98 | 0.64 | 0.32 | 0.00 | 0.10 | 0.02 | 2.582 | 0.125 | 5.21 | 19.5 |
| 4.2 | 7.54 | 6.74 | 6.19 | 0.08 | 0.38 | -0.35 | 1.30 | 1.29 | 0.62 | -0.01 | 0.15 | -0.13 | 2.619 | 0.204 | 8.69 | 20.2 |
| 4.3 | 7.84 | 7.04 | 6.46 | 0.08 | 0.44 | -0.41 | 1.19 | 1.06 | 0.57 | 0.08 | 0.03 | -0.08 | 2.672 | 0.176 | 7.66 | 20.8 |
| 4.4 | 8.05 | 7.21 | 6.58 | 0.06 | 0.56 | -0.26 | 1.60 | 1.33 | 0.76 | 0.20 | 0.07 | 0.03 | 2.708 | 0.227 | 10.13 | 21.4 |
| 4.5 | 8.58 | 7.12 | 6.75 | -0.04 | 0.59 | -0.37 | 2.03 | 1.41 | 0.94 | 0.16 | 0.20 | -0.02 | 2.748 | 0.266 | 12.12 | 22.0 |
| 4.6 | 8.00 | 7.10 | 6.71 | 0.01 | 0.58 | -0.42 | 2.24 | 1.68 | 1.22 | 0.18 | 0.12 | -0.12 | 2.715 | 0.315 | 14.71 | 21.8 |
| 4.7 | 8.10 | 7.30 | 6.76 | -0.10 | 0.62 | -0.45 | 2.98 | 2.04 | 1.49 | 0.20 | 0.34 | -0.03 | 2.746 | 0.395 | 18.80 | 22.5 |
| 4.8 | 7.36 | 7.04 | 6.83 | -0.02 | 0.57 | -0.53 | 2.91 | 2.17 | 1.43 | 0.22 | 0.30 | 0.01 | 2.691 | 0.403 | 19.59 | 21.9 |
| 4.9 | 7.76 | 7.04 | 7.06 | -0.36 | 0.63 | -0.81 | 2.90 | 2.26 | 1.96 | 0.17 | 0.33 | -0.22 | 2.734 | 0.434 | 21.55 | 22.5 |
| 5.0 | 7.51 | 7.12 | 6.68 | -0.37 | 0.72 | -0.54 | 3.82 | 2.74 | 2.60 | -0.30 | 0.66 | -0.38 | 2.724 | 0.561 | 28.40 | 23.0 |
| 5.1 | 7.32 | 7.08 | 6.51 | -0.13 | 0.25 | -0.43 | 3.56 | 2.98 | 2.59 | -0.37 | 0.86 | -0.50 | 2.700 | 0.564 | 29.14 | 22.9 |
| 5.2 | 7.94 | 7.20 | 6.53 | 0.13 | 0.37 | -0.40 | 3.63 | 3.23 | 2.52 | -0.07 | 0.39 | -0.46 | 2.747 | 0.568 | 29.96 | 23.4 |
| 5.3 | 7.90 | 6.71 | 6.40 | 0.19 | 0.32 | -0.52 | 4.37 | 3.74 | 2.98 | -0.18 | 0.52 | -0.52 | 2.732 | 0.677 | 36.36 | 23.9 |
| 5.4 | 7.32 | 6.84 | 6.55 | 0.01 | 0.49 | -0.44 | 4.74 | 3.59 | 2.85 | -0.14 | 0.42 | -0.50 | 2.715 | 0.686 | 37.55 | 23.8 |
| 5.5 | 7.08 | 6.91 | 6.33 | 0.14 | 0.54 | -0.35 | 4.80 | 3.50 | 3.15 | 0.26 | 0.72 | -0.39 | 2.697 | 0.707 | 39.43 | 23.8 |
| 5.6 | 6.54 | 7.08 | 5.79 | 0.21 | 0.28 | -0.33 | 4.89 | 4.06 | 3.40 | 0.17 | 0.66 | -0.48 | 2.659 | 0.774 | 43.94 | 23.9 |
| 5.7 | 6.77 | 6.73 | 6.00 | 0.06 | 0.35 | -0.22 | 4.78 | 4.24 | 3.38 | 0.08 | 0.65 | -0.46 | 2.665 | 0.775 | 44.77 | 24.0 |
| 5.8 | 6.56 | 6.43 | 5.61 | -0.12 | 0.41 | -0.31 | 4.95 | 4.11 | 3.33 | 0.23 | 0.54 | -0.46 | 2.612 | 0.791 | 46.48 | 23.5 |
| 5.9 | 6.51 | 6.45 | 5.74 | 0.07 | 0.44 | -0.23 | 5.19 | 4.44 | 3.24 | -0.02 | 0.90 | -0.51 | 2.626 | 0.817 | 48.88 | 23.8 |
| 6.0 | 6.43 | 6.18 | 5.81 | -0.10 | 0.23 | -0.11 | 5.75 | 4.86 | 3.66 | 0.15 | 1.16 | -0.46 | 2.637 | 0.902 | 54.85 | 24.8 |
| 6.1 | 5.87 | 5.97 | 5.67 | -0.18 | -0.06 | -0.38 | 5.78 | 4.76 | 3.62 | 0.29 | 0.92 | -0.37 | 2.582 | 0.913 | 56.46 | 24.4 |
| 6.2 | 5.32 | 5.75 | 5.50 | -0.22 | -0.22 | -0.13 | 5.52 | 4.42 | 3.30 | -0.10 | 0.93 | -0.52 | 2.509 | 0.879 | 55.24 | 23.5 |
| 6.3 | 5.22 | 5.36 | 5.64 | -0.19 | -0.28 | -0.28 | 5.10 | 4.61 | 3.32 | -0.09 | 0.63 | -0.42 | 2.484 | 0.874 | 55.83 | 23.1 |
| 6.4 | 5.38 | 5.57 | 5.55 | 0.03 | -0.19 | -0.33 | 4.99 | 4.43 | 3.42 | -0.05 | 0.53 | -0.29 | 2.497 | 0.857 | 55.59 | 23.0 |
| 6.5 | 5.50 | 5.98 | 5.75 | -0.07 | -0.13 | -0.46 | 5.27 | 5.03 | 3.71 | 0.02 | 0.47 | -0.63 | 2.564 | 0.910 | 59.98 | 24.2 |
| 6.6 | 5.01 | 5.18 | 5.50 | -0.12 | -0.10 | 0.02 | 6.06 | 5.94 | 4.14 | -0.32 | 0.86 | -0.81 | 2.524 | 1.066 | 71.33 | 25.6 |
| 6.7 | 4.91 | 5.33 | 5.53 | 0.04 | -0.48 | -0.09 | 5.77 | 5.81 | 4.55 | -0.34 | 0.99 | -0.56 | 2.528 | 1.063 | 72.20 | 25.7 |
| 6.8 | 5.24 | 5.12 | 5.50 | 0.13 | -0.48 | -0.09 | 5.71 | 5.97 | 4.66 | -0.23 | 0.58 | -0.56 | 2.537 | 1.073 | 73.96 | 25.8 |
| 6.9 | 5.34 | 5.03 | 5.69 | -0.06 | -0.25 | -0.23 | 5.53 | 5.73 | 4.67 | -0.19 | 0.48 | -0.75 | 2.539 | 1.046 | 73.13 | 25.4 |
| 7.0 | 4.96 | 4.70 | 5.26 | 0.30 | -0.31 | -0.04 | 6.00 | 6.23 | 4.88 | -0.30 | 0.58 | -0.81 | 2.504 | 1.139 | 80.81 | 26.3 |
| 7.1 | 5.07 | 4.17 | 5.18 | 0.29 | -0.27 | -0.10 | 6.13 | 6.12 | 4.82 | -0.39 | 0.45 | -0.62 | 2.476 | 1.149 | 82.70 | 26.2 |
| 7.2 | 4.84 | 4.06 | 5.13 | 0.34 | -0.40 | -0.05 | 6.68 | 6.00 | 5.31 | -0.13 | 0.67 | -0.81 | 2.478 | 1.210 | 88.33 | 27.0 |
| 7.3 | 4.37 | 4.32 | 5.02 | 0.50 | -0.47 | -0.04 | 6.52 | 5.95 | 5.45 | -0.24 | 0.62 | -0.84 | 2.459 | 1.215 | 89.87 | 26.9 |
| 7.4 | 4.44 | 3.60 | 4.47 | 0.62 | -0.57 | 0.06 | 6.15 | 5.94 | 5.56 | 0.17 | 0.44 | -1.01 | 2.386 | 1.233 | 92.47 | 26.6 |
| 7.5 | 4.31 | 3.75 | 4.40 | 0.66 | -0.49 | 0.41 | 6.67 | 5.73 | 5.60 | 0.34 | 0.44 | -0.68 | 2.393 | 1.254 | 95.30 | 27.0 |
| 7.6 | 3.93 | 3.43 | 3.75 | 0.49 | -0.66 | 0.38 | 6.39 | 5.68 | 5.28 | 0.58 | 0.38 | -0.62 | 2.299 | 1.257 | 96.84 | 26.3 |
| 7.7 | 4.21 | 3.80 | 4.07 | 0.30 | -0.37 | 0.40 | 6.53 | 5.50 | 5.29 | 0.66 | 0.10 | -0.47 | 2.352 | 1.227 | 95.78 | 26.2 |
| 7.8 | 4.47 | 4.17 | 4.05 | -0.01 | -0.22 | 0.24 | 7.24 | 6.54 | 5.45 | 0.56 | 0.27 | -0.67 | 2.440 | 1.314 | 103.87 | 27.9 |
| 7.9 | 3.71 | 3.86 | 4.21 | 0.07 | -0.51 | 0.02 | 7.71 | 7.10 | 5.97 | 0.33 | 0.34 | -0.87 | 2.438 | 1.421 | 113.75 | 29.5 |
| 8.0 | 3.86 | 2.97 | 3.72 | -0.09 | -0.38 | 0.36 | 7.41 | 7.05 | 6.02 | 0.48 | 0.37 | -0.77 | 2.366 | 1.443 | 116.97 | 29.4 |
| 8.1 | 3.05 | 2.91 | 3.63 | -0.21 | -0.53 | 0.56 | 8.16 | 7.01 | 5.86 | 0.18 | 0.35 | -0.94 | 2.335 | 1.501 | 123.26 | 30.2 |
| 8.2 | 2.89 | 2.13 | 3.35 | 0.10 | -0.62 | 0.77 | 7.98 | 7.12 | 5.81 | 0.25 | 0.14 | -0.68 | 2.269 | 1.535 | 127.59 | 30.6 |
| 8.3 | 1.94 | 2.23 | 3.03 | 0.07 | -0.50 | 0.82 | 8.66 | 7.13 | 6.10 | 0.38 | 0.33 | -0.69 | 2.246 | 1.625 | 136.71 | 31.9 |
| 8.4 | 1.21 | 1.57 | 2.76 | -0.02 | -0.56 | 0.81 | 7.74 | 6.94 | 5.75 | 0.30 | 0.14 | -0.55 | 2.110 | 1.614 | 137.40 | 31.5 |
| 8.5 | 1.40 | 1.19 | 2.63 | -0.06 | -0.47 | 0.88 | 7.91 | 7.03 | 6.36 | 0.38 | 0.30 | -0.41 | 2.128 | 1.669 | 143.79 | 32.5 |
| 8.6 | 1.52 | 1.19 | 2.51 | -0.20 | -0.25 | 0.79 | 7.73 | 6.45 | 6.04 | 0.34 | 0.00 | -0.41 | 2.086 | 1.615 | 140.80 | 31.4 |
| 8.7 | 0.86 | 1.31 | 2.17 | -0.16 | -0.23 | 0.84 | 7.65 | 6.41 | 6.17 | 0.30 | 0.30 | -0.39 | 2.042 | 1.651 | 145.60 | 32.0 |
| 8.8 | 0.56 | 0.93 | 2.25 | 0.08 | -0.55 | 0.95 | 7.44 | 6.51 | 5.72 | 0.30 | 0.35 | -0.34 | 1.990 | 1.647 | 146.91 | 32.0 |
| 8.9 | 0.57 | 1.00 | 2.33 | -0.29 | -0.62 | 0.94 | 7.92 | 6.28 | 5.82 | 0.40 | 0.37 | -0.19 | 2.013 | 1.658 | 149.58 | 32.2 |
| 9.0 | -0.14 | 0.43 | 2.18 | -0.39 | -0.60 | 0.93 | 7.37 | 6.51 | 5.84 | 0.35 | 0.35 | -0.11 | 1.929 | 1.703 | 155.35 | 33.3 |
| 9.1 | -0.44 | 0.16 | 1.74 | -0.48 | -0.74 | 0.81 | 7.38 | 6.24 | 6.31 | 0.05 | 0.21 | -0.01 | 1.890 | 1.758 | 162.13 | 34.5 |
| 9.2 | -0.63 | 0.29 | 1.59 | -0.20 | -0.66 | 0.85 | 7.11 | 5.76 | 5.86 | 0.02 | 0.06 | -0.01 | 1.827 | 1.709 | 159.35 | 33.5 |
| 9.3 | -1.03 | 0.30 | 1.49 | -0.26 | -0.69 | 0.98 | 6.72 | 5.95 | 5.91 | 0.17 | 0.15 | 0.00 | 1.796 | 1.724 | 162.51 | 34.1 |
| 9.4 | -1.15 | -0.20 | 1.27 | -0.39 | -0.81 | 0.95 | 6.31 | 5.90 | 6.12 | 0.13 | 0.00 | 0.32 | 1.744 | 1.752 | 166.91 | 35.2 |
| 9.5 | -1.01 | -0.49 | 1.05 | -0.37 | -0.67 | 0.69 | 5.89 | 5.54 | 5.81 | -0.10 | -0.14 | 0.57 | 1.673 | 1.717 | 165.36 | 34.6 |
| 9.6 | -0.97 | -0.40 | 0.97 | -0.12 | -0.52 | 0.49 | 5.77 | 5.29 | 5.70 | -0.21 | -0.17 | 0.37 | 1.652 | 1.692 | 164.63 | 33.9 |
| 9.7 | -1.14 | -0.46 | 0.60 | -0.01 | -0.63 | 0.36 | 5.89 | 5.29 | 5.58 | -0.11 | -0.27 | 0.33 | 1.622 | 1.722 | 169.31 | 34.5 |
| 9.8 | -1.23 | -0.39 | 0.54 | 0.08 | -0.37 | 0.56 | 6.10 | 5.19 | 5.59 | -0.04 | -0.16 | 0.22 | 1.625 | 1.732 | 172.05 | 34.6 |
| 9.9 | -1.67 | -0.73 | 0.45 | -0.25 | -0.43 | 0.64 | 5.71 | 5.01 | 5.25 | 0.26 | 0.00 | 0.36 | 1.534 | 1.734 | 173.97 | 35.4 |
| 10.0 | -1.71 | -0.72 | 0.38 | -0.35 | -0.63 | 0.49 | 5.35 | 4.88 | 5.13 | -0.06 | -0.09 | 0.51 | 1.497 | 1.710 | 173.34 | 35.3 |
| 10.1 | -1.77 | -0.92 | 0.31 | -0.19 | -0.47 | 0.33 | 5.29 | 4.82 | 5.35 | 0.04 | -0.18 | 0.61 | 1.487 | 1.734 | 177.47 | 35.9 |
| 10.2 | -2.05 | -0.91 | 0.03 | -0.19 | -0.61 | 0.06 | 5.25 | 4.64 | 4.96 | -0.06 | -0.07 | 0.42 | 1.427 | 1.736 | 179.45 | 36.2 |
| 10.3 | -2.18 | -1.02 | 0.32 | -0.15 | -0.61 | 0.27 | 4.62 | 4.50 | 5.07 | -0.12 | -0.28 | 0.36 | 1.390 | 1.701 | 177.59 | 36.5 |
| 10.4 | -2.21 | -1.20 | 0.03 | -0.04 | -0.44 | 0.04 | 4.43 | 4.30 | 5.26 | -0.09 | -0.27 | 0.43 | 1.355 | 1.721 | 181.38 | 37.3 |
| 10.5 | -1.79 | -1.07 | -0.04 | -0.12 | -0.42 | 0.06 | 3.91 | 4.23 | 5.14 | -0.03 | -0.30 | 0.29 | 1.335 | 1.658 | 176.44 | 36.0 |
| 10.6 | -1.70 | -0.93 | -0.45 | -0.02 | -0.42 | 0.07 | 4.26 | 4.01 | 4.92 | -0.06 | -0.28 | 0.37 | 1.321 | 1.665 | 178.85 | 35.8 |
| 10.7 | -1.92 | -1.20 | -0.34 | -0.07 | -0.42 | -0.02 | 3.88 | 4.01 | 4.61 | -0.01 | -0.22 | 0.33 | 1.259 | 1.654 | 179.35 | 36.5 |
| 10.8 | -1.91 | -1.15 | -0.47 | -0.15 | -0.42 | -0.03 | 4.03 | 3.90 | 4.71 | -0.04 | -0.33 | 0.14 | 1.265 | 1.666 | 182.32 | 36.7 |
| 10.9 | -1.77 | -1.16 | -0.28 | -0.06 | -0.27 | 0.06 | 3.73 | 3.65 | 4.73 | 0.01 | -0.39 | 0.19 | 1.246 | 1.620 | 178.92 | 36.0 |
| 11.0 | -1.91 | -1.20 | -0.52 | -0.12 | -0.29 | 0.04 | 3.73 | 3.68 | 4.61 | -0.03 | -0.36 | -0.01 | 1.220 | 1.642 | 183.12 | 36.8 |
| 11.1 | -1.88 | -1.15 | -0.69 | -0.13 | -0.22 | 0.10 | 3.53 | 3.52 | 4.59 | 0.01 | -0.31 | 0.17 | 1.190 | 1.630 | 183.35 | 36.9 |
| 11.2 | -1.83 | -1.20 | -0.59 | -0.15 | -0.35 | 0.01 | 3.35 | 3.33 | 4.28 | -0.06 | -0.26 | 0.03 | 1.150 | 1.590 | 180.45 | 36.6 |
| 11.3 | -1.82 | -1.15 | -0.62 | -0.08 | -0.31 | 0.22 | 3.22 | 3.10 | 4.40 | -0.03 | -0.37 | 0.01 | 1.135 | 1.576 | 180.49 | 36.6 |
| 11.4 | -1.79 | -1.10 | -0.83 | -0.13 | -0.24 | 0.10 | 3.17 | 3.28 | 4.45 | -0.03 | -0.42 | 0.20 | 1.140 | 1.594 | 184.16 | 36.9 |
| 11.5 | -1.83 | -1.05 | -0.86 | -0.11 | -0.23 | 0.05 | 2.94 | 3.13 | 3.97 | -0.02 | -0.38 | 0.08 | 1.078 | 1.552 | 180.93 | 36.8 |
| 11.6 | -1.66 | -1.07 | -0.81 | -0.15 | -0.14 | 0.13 | 2.88 | 2.96 | 4.14 | -0.10 | -0.35 | 0.18 | 1.083 | 1.535 | 180.41 | 36.3 |
| 11.7 | -1.80 | -1.17 | -1.03 | -0.10 | -0.23 | 0.04 | 2.83 | 2.79 | 3.98 | -0.09 | -0.33 | 0.16 | 1.033 | 1.549 | 183.65 | 37.7 |
| 11.8 | -1.80 | -1.21 | -1.18 | -0.14 | -0.13 | 0.00 | 2.64 | 2.82 | 3.82 | -0.13 | -0.41 | 0.16 | 1.000 | 1.547 | 185.06 | 38.4 |
| 11.9 | -1.82 | -1.14 | -1.15 | -0.07 | -0.12 | 0.14 | 2.59 | 2.64 | 3.68 | -0.07 | -0.37 | 0.11 | 0.975 | 1.524 | 183.78 | 38.2 |
| 12.0 | -1.84 | -1.18 | -1.35 | -0.11 | -0.18 | 0.11 | 2.43 | 2.62 | 3.65 | -0.13 | -0.30 | 0.18 | 0.946 | 1.533 | 186.48 | 39.3 |
| 12.1 | -1.76 | -1.21 | -1.32 | -0.05 | -0.11 | 0.07 | 2.44 | 2.68 | 3.65 | -0.09 | -0.39 | 0.14 | 0.955 | 1.530 | 187.67 | 38.9 |
| 12.2 | -1.80 | -1.17 | -1.38 | 0.00 | -0.13 | 0.07 | 2.35 | 2.51 | 3.45 | -0.11 | -0.37 | 0.04 | 0.915 | 1.512 | 187.00 | 39.4 |
| 12.3 | -1.69 | -1.06 | -1.37 | -0.02 | -0.02 | 0.00 | 2.14 | 2.46 | 3.32 | -0.06 | -0.38 | 0.12 | 0.895 | 1.475 | 183.89 | 38.8 |
| 12.4 | -1.62 | -1.03 | -1.26 | -0.02 | -0.07 | 0.10 | 2.02 | 2.40 | 3.15 | -0.08 | -0.36 | -0.01 | 0.876 | 1.439 | 180.87 | 38.4 |
| 12.5 | -1.63 | -1.15 | -1.49 | -0.05 | -0.04 | 0.19 | 2.04 | 2.42 | 3.19 | -0.01 | -0.36 | 0.00 | 0.866 | 1.474 | 186.81 | 39.6 |
| 12.6 | -1.53 | -1.21 | -1.51 | -0.08 | -0.03 | 0.17 | 1.98 | 2.36 | 3.10 | -0.11 | -0.39 | 0.22 | 0.848 | 1.461 | 186.61 | 39.8 |
| 12.7 | -1.56 | -1.24 | -1.61 | -0.05 | 0.04 | 0.22 | 1.90 | 2.16 | 2.80 | -0.07 | -0.38 | 0.19 | 0.789 | 1.447 | 186.31 | 41.1 |
| 12.8 | -1.57 | -1.14 | -1.51 | -0.02 | 0.03 | 0.09 | 1.92 | 2.15 | 2.65 | -0.09 | -0.25 | 0.21 | 0.786 | 1.423 | 184.61 | 40.2 |
| 12.9 | -1.43 | -1.08 | -1.46 | -0.01 | 0.00 | 0.05 | 1.82 | 2.13 | 2.77 | -0.10 | -0.36 | 0.13 | 0.799 | 1.400 | 183.07 | 39.3 |
| 13.0 | -1.41 | -1.04 | -1.52 | 0.00 | 0.11 | 0.10 | 1.85 | 2.09 | 2.61 | -0.05 | -0.30 | 0.15 | 0.785 | 1.392 | 183.44 | 39.1 |
| 13.1 | -1.44 | -1.04 | -1.41 | -0.03 | 0.04 | 0.04 | 1.69 | 2.05 | 2.32 | -0.04 | -0.31 | 0.18 | 0.743 | 1.360 | 180.56 | 39.8 |
| 13.5 | -1.32 | -0.94 | -1.37 | -0.01 | 0.09 | 0.04 | 1.47 | 1.86 | 2.05 | -0.03 | -0.21 | 0.16 | 0.691 | 1.301 | 177.97 | 39.8 |
| 14.0 | -1.11 | -0.87 | -1.21 | 0.03 | 0.09 | 0.01 | 1.16 | 1.52 | 1.79 | -0.09 | -0.21 | 0.20 | 0.620 | 1.203 | 170.63 | 39.9 |
| 14.5 | -0.98 | -0.88 | -1.16 | -0.01 | 0.16 | -0.02 | 0.95 | 1.35 | 1.52 | -0.05 | -0.13 | 0.12 | 0.556 | 1.147 | 168.50 | 41.0 |
| 15.0 | -0.78 | -0.81 | -1.03 | 0.06 | 0.11 | -0.04 | 0.83 | 1.10 | 1.24 | -0.06 | -0.11 | 0.11 | 0.499 | 1.059 | 161.04 | 41.1 |
| 15.5 | -0.63 | -0.63 | -0.87 | 0.02 | 0.12 | -0.06 | 0.82 | 0.99 | 1.01 | -0.01 | -0.06 | 0.05 | 0.483 | 0.972 | 152.68 | 38.4 |
| 16.0 | -0.52 | -0.57 | -0.74 | 0.02 | 0.10 | -0.02 | 0.68 | 0.90 | 0.89 | -0.03 | 0.00 | 0.05 | 0.457 | 0.903 | 146.38 | 37.8 |
| 16.5 | -0.43 | -0.43 | -0.63 | 0.02 | 0.08 | -0.02 | 0.67 | 0.84 | 0.80 | -0.03 | -0.04 | 0.06 | 0.458 | 0.841 | 140.61 | 35.3 |
| 17.0 | -0.32 | -0.37 | -0.55 | 0.04 | 0.07 | -0.04 | 0.52 | 0.71 | 0.69 | 0.00 | -0.02 | 0.06 | 0.417 | 0.767 | 132.21 | 35.6 |
| 17.5 | -0.24 | -0.32 | -0.42 | 0.02 | 0.06 | -0.03 | 0.54 | 0.68 | 0.57 | -0.01 | -0.02 | 0.03 | 0.421 | 0.709 | 125.83 | 33.2 |
| 18.0 | -0.18 | -0.25 | -0.32 | 0.02 | 0.06 | -0.02 | 0.47 | 0.57 | 0.51 | 0.01 | 0.00 | 0.03 | 0.403 | 0.641 | 116.92 | 32.2 |
| 18.5 | -0.13 | -0.20 | -0.25 | 0.02 | 0.05 | -0.02 | 0.41 | 0.52 | 0.46 | -0.01 | 0.02 | 0.03 | 0.393 | 0.591 | 110.81 | 31.3 |
| 19.0 | -0.06 | -0.14 | -0.19 | 0.00 | 0.04 | -0.04 | 0.43 | 0.48 | 0.42 | 0.01 | 0.02 | 0.02 | 0.408 | 0.543 | 104.50 | 28.3 |
| 19.5 | -0.03 | -0.06 | -0.11 | 0.01 | 0.02 | -0.03 | 0.37 | 0.42 | 0.36 | 0.01 | 0.02 | 0.01 | 0.399 | 0.477 | 94.27 | 27.1 |
| 20.0 | 0.04 | -0.02 | -0.06 | 0.00 | 0.03 | -0.02 | 0.35 | 0.40 | 0.34 | 0.00 | 0.01 | 0.01 | 0.420 | 0.434 | 88.06 | 24.0 |
| 20.5 | 0.07 | 0.02 | 0.01 | 0.00 | 0.03 | -0.03 | 0.32 | 0.35 | 0.30 | 0.00 | 0.01 | 0.01 | 0.426 | 0.381 | 79.10 | 21.9 |
| 21.0 | 0.10 | 0.07 | 0.05 | 0.00 | 0.02 | -0.02 | 0.29 | 0.31 | 0.27 | 0.01 | 0.02 | 0.00 | 0.429 | 0.337 | 71.64 | 20.5 |
| 21.5 | 0.13 | 0.10 | 0.10 | 0.00 | 0.01 | -0.01 | 0.28 | 0.29 | 0.26 | 0.00 | 0.02 | -0.01 | 0.451 | 0.308 | 67.05 | 18.1 |
| 22.0 | 0.16 | 0.14 | 0.13 | 0.00 | 0.00 | 0.00 | 0.24 | 0.25 | 0.23 | 0.00 | 0.01 | 0.00 | 0.460 | 0.260 | 58.02 | 16.4 |
| 22.5 | 0.20 | 0.16 | 0.17 | 0.00 | 0.00 | -0.01 | 0.22 | 0.23 | 0.21 | 0.00 | 0.01 | 0.00 | 0.481 | 0.228 | 51.89 | 14.3 |
| 23.0 | 0.23 | 0.21 | 0.21 | 0.00 | 0.01 | 0.00 | 0.19 | 0.20 | 0.19 | 0.00 | 0.01 | 0.00 | 0.504 | 0.192 | 44.69 | 12.3 |

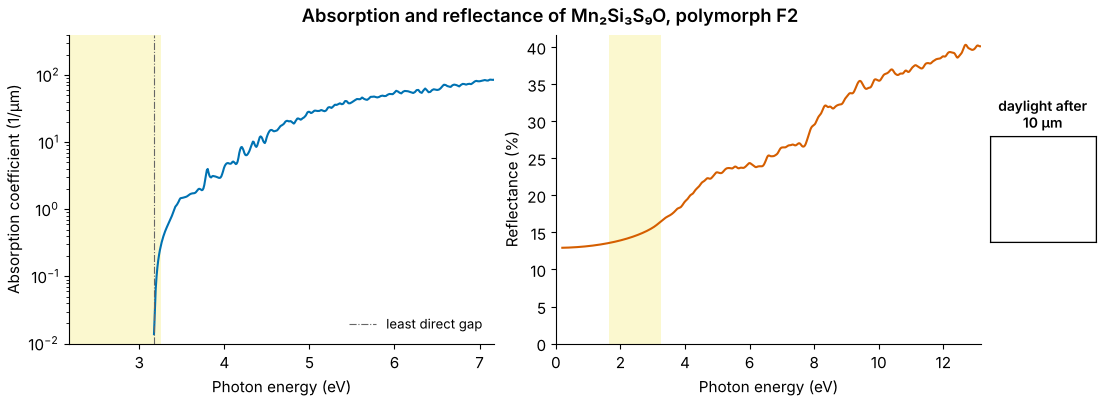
The absorption coefficient of the mean permittivity (left), and the reflectance face on as a mean over polarisations, smoothed by 0.05 eV (middle), moved up by 0.84 eV to HSE06's gap. Yellow marks the visible range. The square is the colour of daylight after 10 µm of the crystal, with no loss to reflection.

Daylight that has passed 10 µm of the crystal has the CIELAB coordinates L* 100, a* 0, b* 0, which is colourless. With no shift it has L* 92, a* 1, b* 141, which is yellow. Daylight and the eye are the CIE's standards, D65 and the observer of 1931. Excitons, which are left out, absorb below the gap, and so could colour it.

These are the most prominent peaks of the mean ε₂ between bands below 13 eV, after smoothing by 0.1 eV. The shares are those of the transitions within 0.25 eV of each, by the shells on which they start and end.

| Energy (eV) | ε₂ | Largest shares |
| --- | --- | --- |
| 8.28 | 7.21 | S p → Mn d 14%, S p → S p 13% and Mn d → Mn d 13% |

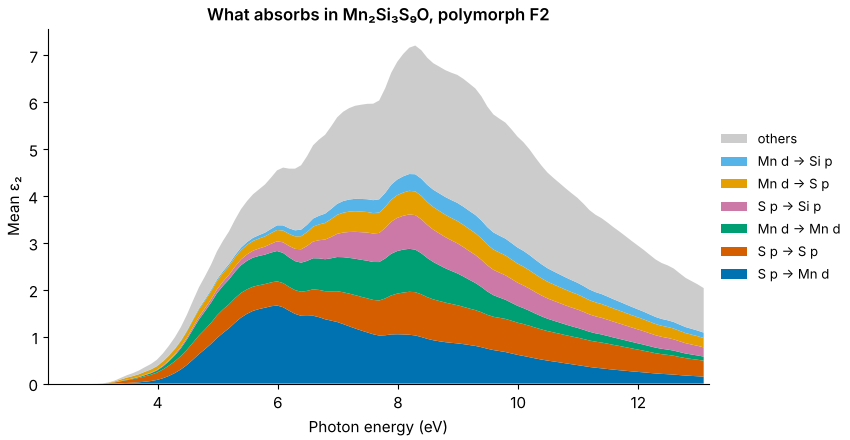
The mean ε₂, moved up by 0.84 eV to HSE06's gap, smoothed by 0.1 eV and split by the shells on which its transitions start and end. The shares are those at the coarser mesh's points, by the states' weights in the atoms' spheres.

#### Energy loss and films

A fast electron loses energy in proportion to −Im(1/ε), which peaks at a plasmon, where ε₁ passes through zero. A peak at which ε₁ stays far from zero comes from transitions between bands, and the main plasmon can lie above the range shown. Local fields, which are left out, move such peaks, and transitions above 30 eV count here only by their static part. The curve is highest near the end of its range, and isn't reliable there, since local fields can damp such a rise strongly and the calculated bands are running out.

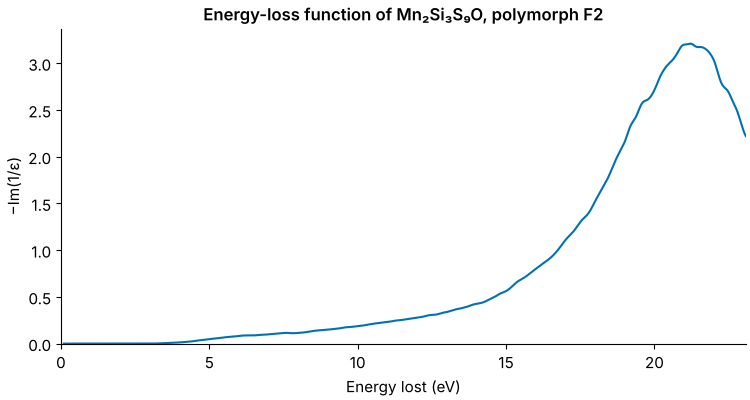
The loss function of the mean permittivity, as fast electrons would see it at small angles, moved up by 0.84 eV to HSE06's gap, smoothed by 0.1 eV.

| Peak (eV) | −Im(1/ε) | ε₁ there | ε₂ there |
| --- | --- | --- | --- |
| 21.22 | 3.21 | 0.09 | 0.28 |

A free-standing film of thickness d passes the share |(1 − r²) e^(iδ) / (1 − r² e^(2iδ))|² of the light, with r = (√ε − 1)/(√ε + 1) and δ = 2π √ε d/λ. The table gives it in %, for the mean permittivity.

| Wavelength (nm) | 50 nm | 200 nm | 1000 nm |
| --- | --- | --- | --- |
| 193 | 3.7 | 0.0 | 0.0 |
| 248 | 15.8 | 0.2 | 0.0 |
| 355 | 55.4 | 48.8 | 15.0 |
| 405 | 54.1 | 63.8 | 53.0 |
| 486 | 55.6 | 85.3 | 72.9 |
| 589 | 60.7 | 56.8 | 56.9 |
| 656 | 64.2 | 64.3 | 63.5 |
| 1064 | 80.2 | 81.3 | 99.3 |
| 1550 | 89.2 | 59.7 | 74.6 |
| 2500 | 95.4 | 65.5 | 69.2 |

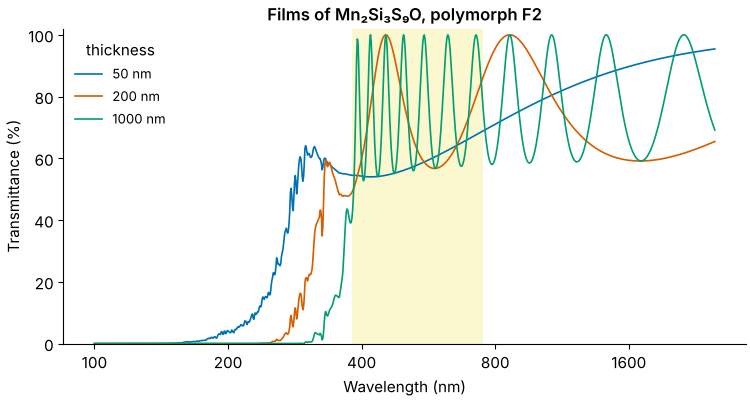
The transmittance of free-standing films of fine grains, with their interference fringes, moved up by 0.84 eV to HSE06's gap. Yellow marks the visible range.

#### Refractive index

Under the gap the principal indices are the roots of the tensor's eigenvalues, and the birefringence is the greatest less the least. The lattice's part, which lowers the index in the infrared, is left out.

| Wavelength (nm) | Least | Middle | Greatest | Mean | Birefringence |
| --- | --- | --- | --- | --- | --- |
| 405 | 2.189 | 2.354 | 2.419 | 2.320 | 0.230 |
| 486 | 2.129 | 2.266 | 2.334 | 2.243 | 0.205 |
| 589 | 2.094 | 2.218 | 2.285 | 2.199 | 0.191 |
| 656 | 2.080 | 2.201 | 2.266 | 2.183 | 0.186 |
| 1064 | 2.049 | 2.160 | 2.223 | 2.144 | 0.174 |
| 1550 | 2.039 | 2.148 | 2.210 | 2.132 | 0.170 |
| 2500 | 2.034 | 2.141 | 2.203 | 2.126 | 0.168 |
| 5000 | 2.032 | 2.138 | 2.199 | 2.123 | 0.167 |

The Abbe number is (n₅₈₉ − 1)/(n₄₈₆ − n₆₅₆) = 1.1989/0.06049 = 20. Infrared phonons and excitons, which are missing, would both lower it.

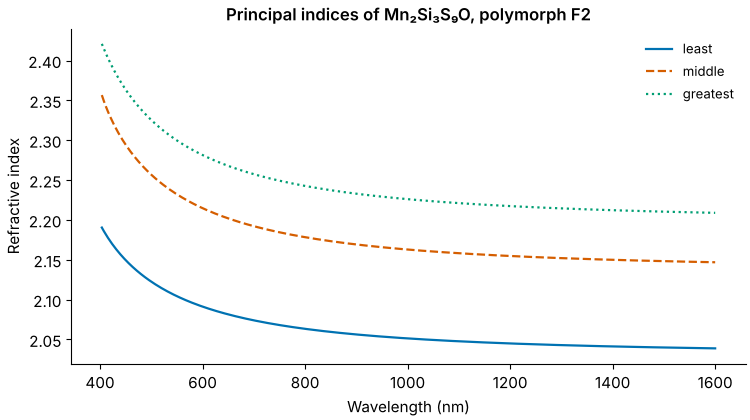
The three principal refractive indices where the crystal doesn't absorb by direct transitions, moved up by 0.84 eV to HSE06's gap. The lattice's part is left out.

Up to 2.38 eV the mean permittivity fits Sellmeier's form n² = 2.3432 + 2.1652 λ²/(λ² − 0.04630), with λ in µm, and misses by 1.4e-04 as a root mean square. From it come the group index, n − λ dn/dλ, and the dispersion of the group velocity, λ³/(2πc²) d²n/dλ². The lattice's part, which turns the dispersion negative in the infrared, is left out.

| Wavelength (nm) | Index | Group index | Dispersion (fs²/mm) |
| --- | --- | --- | --- |
| 589 | 2.200 | 2.375 | 645 |
| 656 | 2.184 | 2.318 | 532 |
| 1064 | 2.145 | 2.190 | 266 |
| 1550 | 2.133 | 2.154 | 171 |
| 2500 | 2.127 | 2.135 | 103 |

#### As a solar absorber

A film of thickness d with a mirror behind it absorbs the share 1 − exp(−2αd) of each energy in the standard spectrum AM1.5G (ASTM G173, 1000 W/m²), which gives its short-circuit current J. Its dark current is taken as the emission of a perfect absorber with its gap of 3.0633 eV, without spin–orbit coupling, at 300 K: J₀ = 2πq (kT)³ (x² + 2x + 2) exp(−x)/(h³c²) = 1.35e-45 mA/cm², with q the electron's charge and x the gap over kT. So a weak edge lowers the current, and isn't allowed to raise the open-circuit voltage, V = kT ln(J/J₀ + 1)/q. The efficiency is the greatest power on the diode's curve, J × V × the fill factor, over the sunlight's. All the sunlight above the gap would give 1.5 mA/cm² and 3.9%, which is Shockley and Queisser's limit. Defects, reflection and transport are left out.

| Thickness (nm) | J (mA/cm²) | Share of the light above the gap (%) | V (V) | Fill factor | Efficiency (%) |
| --- | --- | --- | --- | --- | --- |
| 50 | 0.12 | 8 | 2.617 | 0.945 | 0.3 |
| 100 | 0.23 | 15 | 2.632 | 0.945 | 0.6 |
| 200 | 0.38 | 25 | 2.646 | 0.945 | 1.0 |
| 500 | 0.65 | 43 | 2.660 | 0.946 | 1.6 |
| 1000 | 0.84 | 55 | 2.666 | 0.946 | 2.1 |
| 2000 | 0.97 | 63 | 2.670 | 0.946 | 2.4 |
| 5000 | 1.06 | 69 | 2.672 | 0.946 | 2.7 |

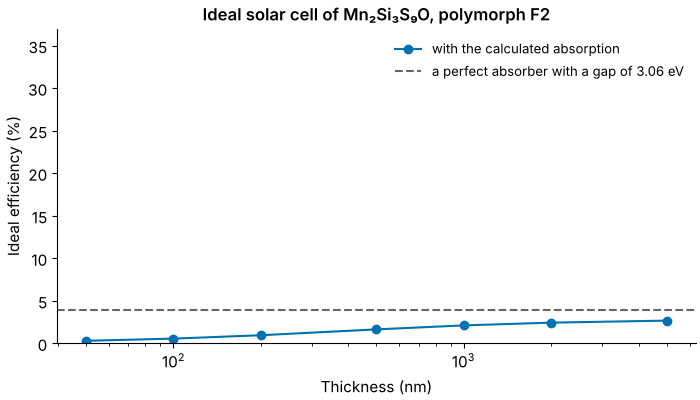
An ideal solar cell's efficiency against the film's thickness, with two passes of the light and a perfect absorber's dark current.

#### Error bars

Each value was found again from the coarser mesh's spectrum, and with the gap raised by its own error bar. Its error bar is the root of the sum of the two changes' squares. That covers the sampling of the Brillouin zone alone, and not along a₃, where both meshes have the same count. The last column has each value with r²SCAN+rVV10+U's own gap, and so shows how much it hangs on the functional. Neither covers excitons, local fields or the lattice's motion.

|  | Finer mesh | Coarser mesh | Gap raised by its error bar | ± | With no shift |
| --- | --- | --- | --- | --- | --- |
| Mean electronic permittivity after the shift | 4.508 | 4.517 | 4.504 | 0.010 | 4.943 |
| Least principal permittivity | 4.125 | 4.127 | 4.122 | 0.004 | 4.485 |
| Greatest principal permittivity | 4.832 | 4.848 | 4.828 | 0.016 | 5.326 |
| Mean index at 589 nm | 2.1989 | 2.2014 | 2.1976 | 0.0028 | 2.3475 |
| Birefringence at 589 nm without local fields | 0.1912 | 0.1948 | 0.1909 | 0.0036 | 0.2314 |
| Abbe number | 19.8 | 19.8 | 19.9 | 0.1 | – |
| Energy at which absorption first reaches 1 per µm (eV) | 3.410 | 3.448 | 3.418 | 0.038 | 2.628 |
| Absorption 0.5 eV above the least direct gap (1/µm) | 1.85 | 1.96 | 1.86 | 0.11 | 1.40 |
| Absorption 1 eV above the least direct gap (1/µm) | 6.64 | 7.03 | 6.66 | 0.39 | 5.28 |
| Ideal solar efficiency of a 500 nm film (%) | 1.65 | 1.53 | 1.61 | 0.12 | 8.86 |
| Ideal solar efficiency of a 2 µm film (%) | 2.44 | 2.35 | 2.39 | 0.10 | 12.69 |
| Solar limit of a perfect absorber with the same gap (%) | 3.89 | 3.89 | 3.78 | 0.11 | 18.05 |
| Reflectance at 589 nm (%) | 14.04 | 14.08 | 14.02 | 0.04 | 16.19 |

The error bar of HSE06's gaps is the 0.0093 eV between its two meshes, and covers the mesh alone.

#### Limits

The least gap is 0.11 eV under the least direct one, and absorption between the two, which needs a phonon, a turned spin or both, is left out.

The shift rests on HSE06. Another hybrid can give another gap, which the error bars don't cover.

Local fields differ between the axes, so they can change the birefringence by far more than its error bar here. A self-consistent response to a field includes them, and this spectrum doesn't.

Transitions within an open shell (d–d or f–f), which are weak but can set a crystal's colour, aren't described by independent electrons. Nor are the multiplets and the pull of a hole left in such a shell, so an edge that starts on one is rough.



Further known sources of error: the limited number of empty bands.

## Carrier masses and polarons of Mn2Si3S9O (F2)

The bands are VASP's, in r²SCAN, with a Hubbard U where the polymorph has one.

The values are those of state F2-1, which stands for the polymorph.

### The bands

The cell, in Å, is the one relaxed in r²SCAN+rVV10, with 30 atoms. Tensors below are in its Cartesian frame, directions in square brackets are the nearest short multiples of its vectors, within 8°, and k-points are fractions of its reciprocal vectors.

```
    6.9742    -0.0167     0.0100
    2.9075     8.8425     0.0074
    0.4439     2.3866    10.9783
```

The density was found in r²SCAN+U without spin–orbit coupling, in VASP, with plane waves to 500 eV on a 4×3×3 mesh. rVV10, which serves the forces, is left out. U − J is 1.8 eV on Mn d, as fixed by matching HSE06's moment in this compound. The moments were started opposed, as in the lowest of the calculated orders that fit this cell, and the cell ended with 0.0 μB. That state is kept at every temperature.

VASP printed these iterations, with the energy, its change and the residuals:

```
       N       E                     dE             d eps       ncg     rms          rms(c)
DAV:   1     0.292232765692E+04    0.29223E+04   -0.82042E+04 11288   0.148E+03
DAV:   2     0.296405761006E+03   -0.26259E+04   -0.25047E+04 15882   0.840E+02
DAV:   3    -0.260318517534E+03   -0.55672E+03   -0.51997E+03 19510   0.440E+02
DAV:   4    -0.351093164044E+03   -0.90775E+02   -0.87400E+02 19536   0.238E+02
DAV:   5    -0.362312115210E+03   -0.11219E+02   -0.10871E+02 19456   0.876E+01
DAV:   6    -0.364358392372E+03   -0.20463E+01   -0.19756E+01 19392   0.248E+01    0.408E+01
DAV:   7    -0.298878342138E+03    0.65480E+02   -0.89603E+01 18120   0.959E+01    0.200E+01
DAV:   8    -0.298992198621E+03   -0.11386E+00   -0.16219E+01 18776   0.385E+01    0.147E+01
DAV:   9    -0.298918682843E+03    0.73516E-01   -0.78016E+00 18928   0.292E+01    0.823E+00
DAV:  10    -0.299256953176E+03   -0.33827E+00   -0.33448E+00 17120   0.159E+01    0.324E+00
DAV:  11    -0.299249644875E+03    0.73083E-02   -0.42782E-01 18832   0.106E+01    0.170E+00
DAV:  12    -0.299237757798E+03    0.11887E-01   -0.30644E-01 18552   0.347E+00    0.864E-01
DAV:  13    -0.299238902212E+03   -0.11444E-02   -0.52718E-02 17232   0.478E+00    0.426E-01
DAV:  14    -0.299241532041E+03   -0.26298E-02   -0.16099E-02 17792   0.795E-01    0.218E-01
DAV:  15    -0.299241889821E+03   -0.35778E-03   -0.42808E-03 18544   0.111E+00    0.123E-01
DAV:  16    -0.299242003679E+03   -0.11386E-03   -0.11813E-03 16752   0.530E-01    0.807E-02
DAV:  17    -0.299241971323E+03    0.32356E-04   -0.48219E-04 12424   0.269E-01    0.503E-02
DAV:  18    -0.299241945104E+03    0.26219E-04   -0.22070E-04 11280   0.182E-01    0.224E-02
DAV:  19    -0.299241965001E+03   -0.19897E-04   -0.20676E-04 11280   0.115E-01    0.123E-02
DAV:  20    -0.299241976273E+03   -0.11272E-04   -0.35446E-05  8816   0.101E-01    0.974E-03
DAV:  21    -0.299241985844E+03   -0.95710E-05   -0.25687E-05  8816   0.781E-02    0.554E-03
DAV:  22    -0.299241986298E+03   -0.45418E-06   -0.16930E-05  8736   0.658E-02
   1 F= -.29924199E+03 E0= -.29924199E+03  d E =-.168024E-24  mag=    -0.0000
```

Transport needs the bands' slopes within a few kT of each edge, which a uniform mesh smooths over where a valley is narrow. So the levels were found on a 6×6×4 mesh, and its spacing was then halved, up to three times, wherever a band bends sharply near an edge. That gave 306 distinct k-points, 76 of them on the uniform mesh. 18 valence and 15 conduction levels come within 1.2 eV of the edges, and BoltzTraP2 fitted each by a Fourier series that reaches 96 Å in real space.

These are the levels in eV that VASP returned at the 160 k-points that come nearest to either edge, with the nearest first. V1 is the highest valence level and C1 the lowest conduction level.

| k | V3 | V2 | V1 | C1 | C2 | C3 |
| --- | --- | --- | --- | --- | --- | --- |
| (0, 0.333, 0.25) | 2.7127 | 2.7385 | 2.7739 | 5.3220 | 5.4137 | 5.7153 |
| (0, 0.417, 0.375) | 2.7120 | 2.7187 | 2.7639 | 5.3220 | 5.4282 | 5.7297 |
| (0, 0.333, 0.375) | 2.7103 | 2.7492 | 2.7766 | 5.3223 | 5.4152 | 5.7243 |
| (0, 0.5, 0.5) | 2.6987 | 2.7119 | 2.7746 | 5.3227 | 5.4340 | 5.7374 |
| (0.333, 0, 0.375) | 2.6977 | 2.7104 | 3.0809 | 5.6639 | 5.6735 | 5.8290 |
| (0, 0.417, 0.5) | 2.7117 | 2.7180 | 2.7660 | 5.3230 | 5.4300 | 5.7341 |
| (0, 0.417, 0.25) | 2.7141 | 2.7179 | 2.7445 | 5.3231 | 5.4281 | 5.7137 |
| (0.333, 0, 0.25) | 2.6966 | 2.6994 | 3.0807 | 5.6659 | 5.6708 | 5.8148 |
| (0, 0.333, 0.125) | 2.7073 | 2.7248 | 2.7723 | 5.3238 | 5.4142 | 5.7030 |
| (0, 0.5, 0.375) | 2.6972 | 2.7132 | 2.7644 | 5.3238 | 5.4346 | 5.7293 |
| (0.333, 0, 0.5) | 2.6988 | 2.7313 | 3.0799 | 5.6705 | 5.6808 | 5.8346 |
| (0, 0.25, 0.25) | 2.7104 | 2.7262 | 2.8543 | 5.3244 | 5.3958 | 5.7132 |
| (0.333, 0, 0.125) | 2.7024 | 2.7036 | 3.0790 | 5.6749 | 5.6763 | 5.7985 |
| (0.25, 0, 0.5) | 2.7146 | 2.7149 | 3.0789 | 5.6152 | 5.6322 | 5.7294 |
| (0, 0.417, 0.125) | 2.7060 | 2.7166 | 2.7259 | 5.3251 | 5.4285 | 5.6970 |
| (0.333, 0, −0.375) | 2.7015 | 2.7473 | 3.0787 | 5.6828 | 5.6897 | 5.8267 |
| (0, 0.333, 0.5) | 2.7107 | 2.7445 | 2.7783 | 5.3252 | 5.4185 | 5.7232 |
| (0, 0.25, 0.125) | 2.7073 | 2.7206 | 2.8507 | 5.3252 | 5.3958 | 5.7075 |
| (0.25, 0, 0.375) | 2.7002 | 2.7143 | 3.0782 | 5.6167 | 5.6226 | 5.7281 |
| (0, 0.5, 0.25) | 2.6939 | 2.7153 | 2.7384 | 5.3258 | 5.4356 | 5.7107 |
| (0, 0.417, −0.375) | 2.7143 | 2.7154 | 2.7492 | 5.3259 | 5.4328 | 5.7241 |
| (0.25, 0, −0.375) | 2.7170 | 2.7340 | 3.0779 | 5.6164 | 5.6388 | 5.7281 |
| (0, 0.25, 0.375) | 2.7060 | 2.7307 | 2.8589 | 5.3263 | 5.3977 | 5.7131 |
| (0.333, 0, −0.25) | 2.7037 | 2.7521 | 3.0775 | 5.6953 | 5.6961 | 5.8053 |
| (0, 0.333, 0) | 2.6866 | 2.7246 | 2.7732 | 5.3266 | 5.4157 | 5.6948 |
| (0.333, 0, 0) | 2.7044 | 2.7249 | 3.0772 | 5.6852 | 5.6911 | 5.7857 |
| (0.417, 0, 0.125) | 2.6888 | 2.6965 | 3.0771 | 5.6679 | 5.6716 | 5.9106 |
| (0.417, 0, 0.25) | 2.6851 | 2.7078 | 3.0770 | 5.6672 | 5.6676 | 5.9237 |
| (0, 0.417, 0) | 2.6863 | 2.7148 | 2.7247 | 5.3271 | 5.4298 | 5.6888 |
| (0.333, 0, −0.125) | 2.7047 | 2.7439 | 3.0767 | 5.6951 | 5.7007 | 5.7862 |
| (0, 0.5, 0.125) | 2.6905 | 2.7008 | 2.7243 | 5.3272 | 5.4355 | 5.6935 |
| (0, 0.5, 0) | 2.6866 | 2.6889 | 2.7246 | 5.3277 | 5.4353 | 5.6864 |
| (0, 0.25, 0) | 2.6926 | 2.7240 | 2.8510 | 5.3277 | 5.3972 | 5.7019 |
| (0.417, 0, 0) | 2.6909 | 2.7055 | 3.0761 | 5.6710 | 5.6786 | 5.9018 |
| (0.25, 0, 0.25) | 2.7042 | 2.7159 | 3.0759 | 5.6162 | 5.6218 | 5.7243 |
| (0, 0.417, −0.25) | 2.7129 | 2.7141 | 2.7236 | 5.3282 | 5.4340 | 5.7066 |
| (0.417, 0, 0.375) | 2.6822 | 2.7283 | 3.0756 | 5.6678 | 5.6697 | 5.9351 |
| (0.25, 0, −0.25) | 2.7187 | 2.7485 | 3.0755 | 5.6206 | 5.6400 | 5.7227 |
| (0, 0.417, −0.125) | 2.6904 | 2.7129 | 2.7234 | 5.3285 | 5.4323 | 5.6924 |
| (0.417, 0, −0.125) | 2.6903 | 2.7259 | 3.0750 | 5.6749 | 5.6851 | 5.9021 |
| (0.5, 0, 0) | 2.6856 | 2.6972 | 3.0749 | 5.6644 | 5.6740 | 5.9462 |
| (0, 0.167, 0.125) | 2.7139 | 2.7195 | 2.9277 | 5.3291 | 5.3781 | 5.7094 |
| (0, 0.333, −0.375) | 2.7132 | 2.7263 | 2.7785 | 5.3291 | 5.4219 | 5.7130 |
| (0.5, 0, 0.125) | 2.6839 | 2.7068 | 3.0745 | 5.6651 | 5.6741 | 5.9513 |
| (0, 0.333, −0.125) | 2.6806 | 2.7238 | 2.7757 | 5.3294 | 5.4191 | 5.6942 |
| (0.417, 0, −0.25) | 2.6877 | 2.7436 | 3.0741 | 5.6771 | 5.6863 | 5.9150 |
| (0.417, 0, 0.5) | 2.6822 | 2.7451 | 3.0740 | 5.6732 | 5.6734 | 5.9382 |
| (0.417, 0, −0.375) | 2.6846 | 2.7509 | 3.0735 | 5.6762 | 5.6814 | 5.9311 |
| (0, 0.167, 0.25) | 2.7113 | 2.7222 | 2.9322 | 5.3304 | 5.3783 | 5.7069 |
| (0.5, 0, 0.25) | 2.6800 | 2.7266 | 3.0733 | 5.6665 | 5.6736 | 5.9634 |
| (0, 0.25, 0.5) | 2.7032 | 2.7261 | 2.8614 | 5.3306 | 5.4017 | 5.7060 |
| (0, 0.167, 0) | 2.7159 | 2.7233 | 2.9267 | 5.3308 | 5.3791 | 5.7072 |
| (0, 0.333, −0.25) | 2.6972 | 2.7208 | 2.7777 | 5.3308 | 5.4224 | 5.7012 |
| (0.25, 0, 0.125) | 2.7183 | 2.7240 | 3.0729 | 5.6172 | 5.6284 | 5.7154 |
| (0.25, 0, −0.125) | 2.7196 | 2.7521 | 3.0728 | 5.6269 | 5.6351 | 5.7162 |
| (0, 0.25, −0.125) | 2.6933 | 2.7247 | 2.8549 | 5.3313 | 5.4002 | 5.6972 |
| (0.25, 0, 0) | 2.7197 | 2.7430 | 3.0715 | 5.6254 | 5.6311 | 5.7150 |
| (0.5, 0, 0.375) | 2.6762 | 2.7436 | 3.0715 | 5.6674 | 5.6728 | 5.9740 |
| (0.5, 0, 0.5) | 2.6746 | 2.7502 | 3.0706 | 5.6678 | 5.6723 | 5.9778 |
| (0, 0.083, 0) | 2.7247 | 2.7306 | 2.9800 | 5.3340 | 5.3658 | 5.7098 |
| (0, 0.167, 0.375) | 2.7099 | 2.7244 | 2.9367 | 5.3340 | 5.3804 | 5.6980 |
| (0, 0.083, 0.125) | 2.7237 | 2.7289 | 2.9817 | 5.3341 | 5.3653 | 5.7081 |
| (0, 0.25, −0.375) | 2.6955 | 2.7215 | 2.8613 | 5.3342 | 5.4047 | 5.6978 |
| (0, 0.167, −0.125) | 2.7149 | 2.7259 | 2.9299 | 5.3345 | 5.3812 | 5.7000 |
| (0, 0.25, −0.25) | 2.6914 | 2.7229 | 2.8590 | 5.3345 | 5.4038 | 5.6946 |
| (0, 0, 0) | 2.7261 | 2.7358 | 2.9991 | 5.3354 | 5.3609 | 5.7104 |
| (0.333, 0.083, −0.25) | 2.7155 | 2.7569 | 3.0683 | 5.7038 | 5.7212 | 5.8068 |
| (0.333, 0.083, −0.375) | 2.7135 | 2.7416 | 3.0681 | 5.6933 | 5.7146 | 5.8250 |
| (0.333, 0.083, 0.5) | 2.7102 | 2.7212 | 3.0673 | 5.6863 | 5.7085 | 5.8258 |
| (0.333, 0.083, −0.125) | 2.7157 | 2.7609 | 3.0671 | 5.7143 | 5.7242 | 5.7819 |
| (0, 0.083, −0.125) | 2.7270 | 2.7291 | 2.9825 | 5.3371 | 5.3668 | 5.7023 |
| (0, 0, 0.125) | 2.7270 | 2.7342 | 3.0012 | 5.3372 | 5.3612 | 5.7050 |
| (0, 0.083, 0.25) | 2.7252 | 2.7258 | 2.9864 | 5.3372 | 5.3660 | 5.6982 |
| (0.25, 0.083, −0.375) | 2.7249 | 2.7311 | 3.0665 | 5.6199 | 5.6409 | 5.7473 |
| (0.333, 0.083, 0.375) | 2.7078 | 2.7082 | 3.0665 | 5.6854 | 5.7043 | 5.8126 |
| (0.25, 0.083, −0.25) | 2.7262 | 2.7479 | 3.0660 | 5.6182 | 5.6396 | 5.7474 |
| (0.333, 0.083, 0.25) | 2.7091 | 2.7140 | 3.0657 | 5.6928 | 5.7052 | 5.7941 |
| (0.333, 0.083, 0) | 2.7143 | 2.7521 | 3.0656 | 5.7164 | 5.7199 | 5.7693 |
| (0.25, 0.083, 0.5) | 2.7192 | 2.7229 | 3.0654 | 5.6229 | 5.6365 | 5.7444 |
| (0.333, 0.083, 0.125) | 2.7118 | 2.7336 | 3.0651 | 5.7058 | 5.7111 | 5.7771 |
| (0, 0.167, 0.5) | 2.7095 | 2.7239 | 2.9386 | 5.3389 | 5.3840 | 5.6874 |
| (0, 0.167, −0.25) | 2.7120 | 2.7255 | 2.9343 | 5.3391 | 5.3841 | 5.6896 |
| (0.25, 0.083, −0.125) | 2.7266 | 2.7603 | 3.0635 | 5.6194 | 5.6341 | 5.7435 |
| (0.25, 0.083, 0.375) | 2.7219 | 2.7220 | 3.0634 | 5.6253 | 5.6288 | 5.7415 |
| (0, 0.167, −0.375) | 2.7100 | 2.7241 | 2.9376 | 5.3413 | 5.3858 | 5.6834 |
| (0, 0, 0.25) | 2.7276 | 2.7308 | 3.0059 | 5.3420 | 5.3624 | 5.6910 |
| (0.417, 0.083, −0.125) | 2.6998 | 2.7499 | 3.0616 | 5.6962 | 5.6996 | 5.8931 |
| (0, 0.083, −0.25) | 2.7258 | 2.7275 | 2.9871 | 5.3424 | 5.3691 | 5.6878 |
| (0.167, 0, 0.5) | 2.7076 | 2.7249 | 3.0614 | 5.4938 | 5.4953 | 5.7005 |
| (0.167, 0, −0.375) | 2.7192 | 2.7259 | 3.0613 | 5.4924 | 5.4940 | 5.7120 |
| (0.417, 0.083, −0.25) | 2.6984 | 2.7573 | 3.0613 | 5.6969 | 5.6972 | 5.9111 |
| (0, 0.083, 0.375) | 2.7235 | 2.7256 | 2.9906 | 5.3427 | 5.3683 | 5.6838 |
| (0.25, 0.083, 0.25) | 2.7230 | 2.7373 | 3.0611 | 5.6237 | 5.6268 | 5.7341 |
| (0.25, 0.083, 0) | 2.7262 | 2.7626 | 3.0607 | 5.6233 | 5.6276 | 5.7387 |
| (0.417, 0.083, 0) | 2.6989 | 2.7318 | 3.0607 | 5.6945 | 5.6968 | 5.8868 |
| (0.25, 0.083, 0.125) | 2.7249 | 2.7536 | 3.0597 | 5.6234 | 5.6264 | 5.7328 |
| (0.417, 0.083, 0.125) | 2.6960 | 2.7109 | 3.0597 | 5.6914 | 5.6932 | 5.8920 |
| (0.417, 0.083, −0.375) | 2.6953 | 2.7514 | 3.0597 | 5.6911 | 5.6963 | 5.9283 |
| (0.167, 0, 0.375) | 2.7100 | 2.7254 | 3.0591 | 5.4877 | 5.4964 | 5.6959 |
| (0.417, 0.083, 0.25) | 2.6924 | 2.7012 | 3.0589 | 5.6855 | 5.6928 | 5.9050 |
| (0.167, 0, −0.25) | 2.7275 | 2.7353 | 3.0585 | 5.4894 | 5.4904 | 5.7222 |
| (0.417, 0.083, 0.5) | 2.6919 | 2.7339 | 3.0583 | 5.6851 | 5.6948 | 5.9311 |
| (0.417, 0.083, 0.375) | 2.6905 | 2.7124 | 3.0582 | 5.6828 | 5.6932 | 5.9206 |
| (0, 0.083, −0.375) | 2.7232 | 2.7262 | 2.9908 | 5.3469 | 5.3714 | 5.6749 |
| (0, 0.083, 0.5) | 2.7225 | 2.7254 | 2.9922 | 5.3470 | 5.3711 | 5.6733 |
| (0, 0, 0.375) | 2.7267 | 2.7279 | 3.0099 | 5.3477 | 5.3650 | 5.6750 |
| (0.167, 0, 0.25) | 2.7245 | 2.7277 | 3.0552 | 5.4802 | 5.4958 | 5.6992 |
| (0.5, 0.083, −0.125) | 2.6866 | 2.7309 | 3.0552 | 5.6711 | 5.6785 | 5.9535 |
| (0.5, 0.083, −0.25) | 2.6834 | 2.7477 | 3.0545 | 5.6722 | 5.6775 | 5.9703 |
| (0.167, 0, −0.125) | 2.7293 | 2.7471 | 3.0543 | 5.4830 | 5.4911 | 5.7231 |
| (0.5, 0.083, 0) | 2.6871 | 2.7106 | 3.0538 | 5.6713 | 5.6799 | 5.9429 |
| (0, 0, 0.5) | 2.7260 | 2.7269 | 3.0114 | 5.3504 | 5.3666 | 5.6680 |
| (0.417, −0.083, 0.25) | 2.6798 | 2.7309 | 3.0521 | 5.6565 | 5.6614 | 5.9402 |
| (0.167, 0, 0.125) | 2.7301 | 2.7402 | 3.0518 | 5.4763 | 5.4947 | 5.7071 |
| (0.333, −0.083, 0.25) | 2.6888 | 2.7125 | 3.0518 | 5.6459 | 5.6512 | 5.8369 |
| (0.417, −0.083, 0.125) | 2.6836 | 2.7110 | 3.0518 | 5.6560 | 5.6635 | 5.9264 |
| (0.5, 0.083, −0.375) | 2.6794 | 2.7537 | 3.0516 | 5.6740 | 5.6770 | 5.9792 |
| (0.5, 0.083, 0.125) | 2.6845 | 2.6993 | 3.0515 | 5.6735 | 5.6813 | 5.9435 |
| (0.167, 0, 0) | 2.7307 | 2.7490 | 3.0513 | 5.4777 | 5.4930 | 5.7159 |
| (0.333, −0.083, 0.375) | 2.6865 | 2.7320 | 3.0508 | 5.6516 | 5.6542 | 5.8464 |
| (0.333, −0.083, 0.125) | 2.6920 | 2.6989 | 3.0496 | 5.6482 | 5.6572 | 5.8229 |
| (0.5, 0.083, 0.25) | 2.6802 | 2.7076 | 3.0494 | 5.6756 | 5.6807 | 5.9538 |
| (0.417, −0.083, 0.375) | 2.6762 | 2.7467 | 3.0493 | 5.6602 | 5.6645 | 5.9470 |
| (0.417, −0.083, 0) | 2.6849 | 2.6989 | 3.0490 | 5.6598 | 5.6705 | 5.9144 |
| (0.5, 0.083, 0.5) | 2.6765 | 2.7462 | 3.0489 | 5.6755 | 5.6773 | 5.9771 |
| (0.25, −0.083, 0.375) | 2.7026 | 2.7145 | 3.0484 | 5.6081 | 5.6154 | 5.7243 |
| (0.5, 0.083, 0.375) | 2.6768 | 2.7279 | 3.0482 | 5.6762 | 5.6788 | 5.9669 |
| (0.333, −0.083, 0.5) | 2.6868 | 2.7467 | 3.0475 | 5.6611 | 5.6645 | 5.8417 |
| (0.25, −0.083, 0.5) | 2.7032 | 2.7325 | 3.0470 | 5.6169 | 5.6183 | 5.7235 |
| (0.25, −0.083, 0.25) | 2.7008 | 2.7044 | 3.0468 | 5.6011 | 5.6196 | 5.7201 |
| (0.167, 0.083, −0.375) | 2.7282 | 2.7287 | 3.0466 | 5.4960 | 5.4990 | 5.7254 |
| (0.167, 0.083, −0.25) | 2.7292 | 2.7375 | 3.0457 | 5.4923 | 5.4946 | 5.7376 |
| (0.333, −0.083, 0) | 2.6936 | 2.7042 | 3.0457 | 5.6590 | 5.6707 | 5.8074 |
| (0.417, −0.083, −0.125) | 2.6831 | 2.7056 | 3.0457 | 5.6660 | 5.6788 | 5.9109 |
| (0.417, −0.083, 0.5) | 2.6748 | 2.7514 | 3.0456 | 5.6656 | 5.6715 | 5.9449 |
| (0.167, 0.083, 0.5) | 2.7275 | 2.7296 | 3.0451 | 5.4936 | 5.5019 | 5.7149 |
| (0.083, −0.333, −0.375) | 2.6998 | 2.7563 | 2.7680 | 5.3593 | 5.4541 | 5.7140 |
| (0.333, −0.083, −0.375) | 2.6888 | 2.7507 | 3.0441 | 5.6715 | 5.6779 | 5.8253 |
| (0.25, −0.083, −0.375) | 2.7052 | 2.7461 | 3.0437 | 5.6229 | 5.6276 | 5.7168 |
| (0.083, −0.333, 0.5) | 2.6974 | 2.7561 | 2.7735 | 5.3602 | 5.4528 | 5.7114 |
| (0.083, −0.417, 0.5) | 2.7058 | 2.7100 | 2.7674 | 5.3603 | 5.4665 | 5.7242 |
| (0.417, −0.083, −0.25) | 2.6794 | 2.7249 | 3.0435 | 5.6700 | 5.6828 | 5.9193 |
| (0.083, −0.333, −0.25) | 2.7008 | 2.7425 | 2.7623 | 5.3604 | 5.4572 | 5.7039 |
| (0.417, −0.083, −0.375) | 2.6762 | 2.7431 | 3.0433 | 5.6693 | 5.6792 | 5.9339 |
| (0.083, −0.417, 0.375) | 2.7031 | 2.7103 | 2.7583 | 5.3608 | 5.4644 | 5.7132 |
| (0.25, −0.083, 0.125) | 2.7036 | 2.7071 | 3.0429 | 5.6028 | 5.6301 | 5.7105 |
| (0.083, −0.25, −0.25) | 2.6894 | 2.7414 | 2.8529 | 5.3610 | 5.4353 | 5.7033 |
| (0.333, −0.083, −0.125) | 2.6929 | 2.7236 | 3.0427 | 5.6729 | 5.6857 | 5.7985 |
| (0.083, 0.5, 0.375) | 2.6972 | 2.7088 | 2.7618 | 5.3612 | 5.4677 | 5.7258 |
| (0.167, 0.083, −0.125) | 2.7307 | 2.7499 | 3.0425 | 5.4856 | 5.4919 | 5.7417 |
| (0.083, −0.25, −0.125) | 2.6904 | 2.7331 | 2.8480 | 5.3614 | 5.4379 | 5.6919 |
| (0.333, −0.083, −0.25) | 2.6910 | 2.7420 | 3.0423 | 5.6777 | 5.6882 | 5.8067 |
| (0.083, 0.5, 0.25) | 2.6973 | 2.7045 | 2.7442 | 5.3616 | 5.4647 | 5.7102 |
| (0.083, −0.417, −0.375) | 2.7078 | 2.7088 | 2.7581 | 5.3616 | 5.4704 | 5.7222 |
| (0.167, 0.083, 0.375) | 2.7282 | 2.7396 | 3.0421 | 5.4866 | 5.5010 | 5.7132 |
| (0.083, −0.25, −0.375) | 2.6886 | 2.7433 | 2.8602 | 5.3618 | 5.4336 | 5.7061 |
| (0.083, 0.417, 0.25) | 2.7094 | 2.7281 | 2.7401 | 5.3620 | 5.4586 | 5.7207 |
| (0.083, −0.333, −0.125) | 2.6907 | 2.7285 | 2.7595 | 5.3620 | 5.4594 | 5.6882 |
| (0.083, −0.417, 0.25) | 2.6952 | 2.7089 | 2.7392 | 5.3622 | 5.4645 | 5.6973 |
| (0.083, −0.333, 0.375) | 2.6941 | 2.7423 | 2.7762 | 5.3624 | 5.4540 | 5.6990 |

BoltzTraP2 returned 3.0822 eV for the valence band's top and 5.3216 eV for the conduction band's bottom. Their difference is a gap of 2.239 eV, against 1.750 eV in the run that relaxed the cell, which had rVV10 and other settings, and no Hubbard term. The gap is left as it is, with no hybrid's correction.

A series can swing between its points, so 40 further k-points beside the edges were calculated and kept out of the fit:

| k | V1 calculated | V1 fitted | C1 calculated | C1 fitted |
| --- | --- | --- | --- | --- |
| (−0.005, 0.341, 0.018) | 2.7658 | 2.7659 | 5.3262 | 5.3261 |
| (0.026, 0.315, 0.013) | 2.7965 | 2.7961 | 5.3315 | 5.3315 |
| (0.016, 0.381, −0.048) | 2.7410 | 2.7411 | 5.3297 | 5.3298 |
| (0.068, 0.295, −0.088) | 2.8308 | 2.8306 | 5.3596 | 5.3593 |
| (−0.005, 0.341, 0.268) | 2.7673 | 2.7674 | 5.3220 | 5.3218 |
| (0.026, 0.315, 0.263) | 2.7960 | 2.7958 | 5.3271 | 5.3272 |
| (0.016, 0.381, 0.202) | 2.7409 | 2.7410 | 5.3247 | 5.3246 |
| (0.068, 0.295, 0.162) | 2.8244 | 2.8243 | 5.3525 | 5.3525 |
| (−0.005, 0.341, −0.482) | 2.7714 | 2.7714 | 5.3253 | 5.3252 |
| (0.026, 0.315, −0.487) | 2.7994 | 2.7993 | 5.3322 | 5.3324 |
| (0.016, 0.381, 0.452) | 2.7585 | 2.7587 | 5.3248 | 5.3249 |
| (0.068, 0.295, 0.412) | 2.8254 | 2.8253 | 5.3547 | 5.3548 |
| (−0.005, −0.493, 0.268) | 2.7406 | 2.7401 | 5.3260 | 5.3261 |
| (0.026, 0.481, 0.263) | 2.7462 | 2.7464 | 5.3280 | 5.3280 |
| (0.016, −0.453, 0.202) | 2.7267 | 2.7264 | 5.3284 | 5.3283 |
| (0.068, 0.462, 0.162) | 2.7320 | 2.7323 | 5.3506 | 5.3505 |
| (−0.005, −0.493, −0.482) | 2.7744 | 2.7744 | 5.3228 | 5.3228 |
| (0.026, 0.481, −0.487) | 2.7719 | 2.7721 | 5.3272 | 5.3272 |
| (0.016, −0.453, 0.452) | 2.7698 | 2.7702 | 5.3245 | 5.3244 |
| (0.068, 0.462, 0.412) | 2.7642 | 2.7644 | 5.3493 | 5.3494 |
| (0.329, 0.007, 0.018) | 3.0780 | 3.0780 | 5.6869 | 5.6859 |
| (0.359, −0.019, 0.013) | 3.0742 | 3.0742 | 5.6741 | 5.6753 |
| (0.349, 0.047, −0.048) | 3.0758 | 3.0757 | 5.7033 | 5.7065 |
| (0.401, −0.038, −0.088) | 3.0673 | 3.0673 | 5.6698 | 5.6701 |
| (0.329, 0.007, 0.268) | 3.0813 | 3.0813 | 5.6665 | 5.6663 |
| (0.359, −0.019, 0.263) | 3.0775 | 3.0775 | 5.6621 | 5.6621 |
| (0.349, 0.047, 0.202) | 3.0767 | 3.0767 | 5.6830 | 5.6839 |
| (0.401, −0.038, 0.162) | 3.0713 | 3.0713 | 5.6604 | 5.6604 |
| (0.329, 0.007, −0.482) | 3.0807 | 3.0807 | 5.6719 | 5.6717 |
| (0.359, −0.019, −0.487) | 3.0748 | 3.0748 | 5.6723 | 5.6728 |
| (0.349, 0.047, 0.452) | 3.0772 | 3.0771 | 5.6777 | 5.6780 |
| (0.401, −0.038, 0.412) | 3.0689 | 3.0689 | 5.6648 | 5.6649 |
| (0.329, 0.007, −0.232) | 3.0784 | 3.0784 | 5.6971 | 5.6961 |
| (0.359, −0.019, −0.237) | 3.0726 | 3.0726 | 5.6855 | 5.6875 |
| (0.349, 0.047, −0.298) | 3.0771 | 3.0770 | 5.6972 | 5.6989 |
| (0.401, −0.038, −0.338) | 3.0654 | 3.0655 | 5.6734 | 5.6739 |
| (0.495, 0.007, 0.018) | 3.0747 | 3.0747 | 5.6645 | 5.6646 |
| (−0.474, −0.019, 0.013) | 3.0744 | 3.0743 | 5.6668 | 5.6666 |
| (−0.484, 0.047, −0.048) | 3.0679 | 3.0678 | 5.6643 | 5.6647 |
| (−0.432, −0.038, −0.088) | 3.0735 | 3.0735 | 5.6755 | 5.6747 |

Over all the bands, weighted by how near each level is to its edge, the root mean square miss is 0.2 meV. The series overshoots the calculated edges by 1 meV at most.

### Valleys and band edges

A valley is a minimum of a band's distance from the gap. Minima with a barrier of under 15 meV between them count as one valley, which is placed at a point of symmetry if it holds one, and its depth is that of its lowest point. These lie within 0.3 eV of their edge. Copies are those that symmetry makes, less any that are joined in that way, and more copies or bands hold more carriers at the same energy. Each band here holds one electron to a cell, since the two spins are counted apart.

| Carriers | k | Depth (eV) | Copies | Bands |
| --- | --- | --- | --- | --- |
| holes | (0.5, 0, 0) | 0.000 | 1 | 1 |
| holes | (0.5, 0.5, 0) | 0.296 | 1 | 1 |
| electrons | (0, 0.5, 0.5) | 0.000 | 1 | 1 |
| electrons | (0, 0, 0) | 0.039 | 1 | 1 |

The highest valence band is 0.39 eV wide among the calculated points, and the lowest conduction band 0.47 eV.

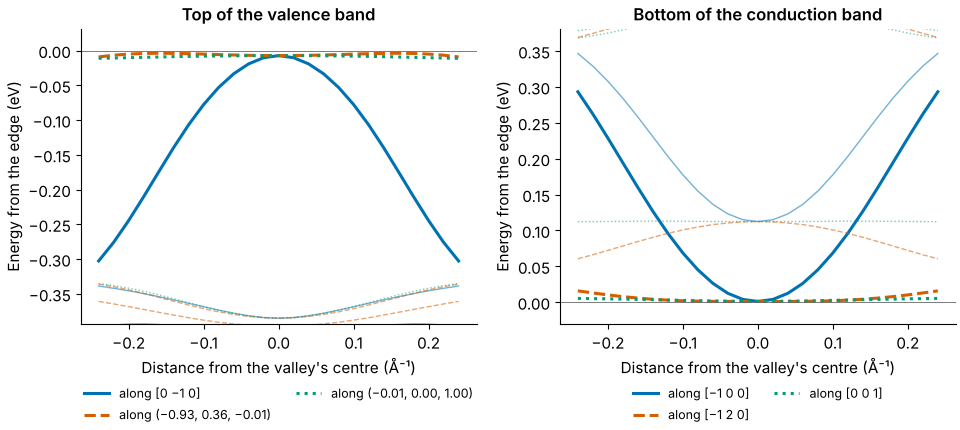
The interpolated bands of Mn2Si3S9O (F2) near each edge, in r²SCAN+U, along the three principal axes of that side's conductivity. Thick lines are the band at the edge, and thin ones any of the next three that come into view. The two panels have their own scales.

The band at the holes' edge, in eV from that edge, through k = (0.5, 0, 0):

| Distance (Å⁻¹) | Along [0 −1 0] | Along (−0.93, 0.36, −0.01) | Along (−0.01, 0.00, 1.00) |
| --- | --- | --- | --- |
| −0.24 | −0.3027 | −0.0092 | −0.0112 |
| −0.22 | −0.2759 | −0.0067 | −0.0108 |
| −0.20 | −0.2446 | −0.0051 | −0.0103 |
| −0.18 | −0.2103 | −0.0042 | −0.0098 |
| −0.16 | −0.1747 | −0.0039 | −0.0093 |
| −0.14 | −0.1396 | −0.0041 | −0.0088 |
| −0.12 | −0.1068 | −0.0045 | −0.0084 |
| −0.10 | −0.0777 | −0.0051 | −0.0081 |
| −0.08 | −0.0531 | −0.0058 | −0.0078 |
| −0.06 | −0.0335 | −0.0064 | −0.0076 |
| −0.04 | −0.0192 | −0.0069 | −0.0074 |
| −0.02 | −0.0103 | −0.0072 | −0.0073 |
| 0.00 | −0.0073 | −0.0073 | −0.0073 |
| 0.02 | −0.0103 | −0.0072 | −0.0073 |
| 0.04 | −0.0192 | −0.0069 | −0.0074 |
| 0.06 | −0.0335 | −0.0064 | −0.0076 |
| 0.08 | −0.0531 | −0.0058 | −0.0078 |
| 0.10 | −0.0777 | −0.0051 | −0.0081 |
| 0.12 | −0.1068 | −0.0045 | −0.0084 |
| 0.14 | −0.1396 | −0.0041 | −0.0088 |
| 0.16 | −0.1747 | −0.0039 | −0.0093 |
| 0.18 | −0.2103 | −0.0042 | −0.0098 |
| 0.20 | −0.2446 | −0.0051 | −0.0103 |
| 0.22 | −0.2759 | −0.0067 | −0.0108 |
| 0.24 | −0.3027 | −0.0092 | −0.0112 |

Its rise is its mean move away from the gap at ±0.04 Å⁻¹, and a parabola has m/mₑ = 3.81 eV Å² × k² over that rise. These masses are the fitted series' at this one point, and the next section's average over all the warm carriers.

| Along | Rise (meV) | Mass (mₑ) |
| --- | --- | --- |
| [0 −1 0] | 11.90 | 0.51 |
| (−0.93, 0.36, −0.01) | −0.40 | bends towards the gap |
| (−0.01, 0.00, 1.00) | 0.10 | flat |

The band at the electrons' edge, in eV from that edge, through k = (0, 0.5, 0.5):

| Distance (Å⁻¹) | Along [−1 0 0] | Along [−1 2 0] | Along [0 0 1] |
| --- | --- | --- | --- |
| −0.24 | 0.2932 | 0.0158 | 0.0053 |
| −0.22 | 0.2621 | 0.0129 | 0.0050 |
| −0.20 | 0.2287 | 0.0102 | 0.0047 |
| −0.18 | 0.1942 | 0.0078 | 0.0043 |
| −0.16 | 0.1598 | 0.0058 | 0.0039 |
| −0.14 | 0.1267 | 0.0041 | 0.0035 |
| −0.12 | 0.0960 | 0.0029 | 0.0030 |
| −0.10 | 0.0686 | 0.0020 | 0.0026 |
| −0.08 | 0.0452 | 0.0015 | 0.0021 |
| −0.06 | 0.0263 | 0.0012 | 0.0017 |
| −0.04 | 0.0124 | 0.0011 | 0.0014 |
| −0.02 | 0.0039 | 0.0010 | 0.0011 |
| 0.00 | 0.0011 | 0.0011 | 0.0011 |
| 0.02 | 0.0039 | 0.0010 | 0.0011 |
| 0.04 | 0.0124 | 0.0011 | 0.0014 |
| 0.06 | 0.0263 | 0.0012 | 0.0017 |
| 0.08 | 0.0452 | 0.0015 | 0.0021 |
| 0.10 | 0.0686 | 0.0020 | 0.0026 |
| 0.12 | 0.0960 | 0.0029 | 0.0030 |
| 0.14 | 0.1267 | 0.0041 | 0.0035 |
| 0.16 | 0.1598 | 0.0058 | 0.0039 |
| 0.18 | 0.1942 | 0.0078 | 0.0043 |
| 0.20 | 0.2287 | 0.0102 | 0.0047 |
| 0.22 | 0.2621 | 0.0129 | 0.0050 |
| 0.24 | 0.2932 | 0.0158 | 0.0053 |

Its rises and masses are found in the same way.

| Along | Rise (meV) | Mass (mₑ) |
| --- | --- | --- |
| [−1 0 0] | 11.30 | 0.54 |
| [−1 2 0] | 0.00 | flat |
| [0 0 1] | 0.30 | 20 |

### Effective masses

The mass that counts for conduction averages over every valley and band that the carriers occupy. With one time τ between collisions, σ = ne²τ/m, so the calculated σ/τ and n give the tensor 1/m without any knowledge of τ.

For holes at 300 K, BoltzTraP2 returned these densities and conductivities, with σ/τ in 10¹⁶ S/(m s):

| Fermi level into the band (eV) | Holes per cm³ | xx | xy | xz | yy | yz | zz |
| --- | --- | --- | --- | --- | --- | --- | --- |
| −0.240 | 1.25×10¹⁶ | 0.0121 | 0.0197 | 0.0001 | 0.0552 | 0.0000 | 0.0001 |
| −0.220 | 2.72×10¹⁶ | 0.0261 | 0.0426 | 0.0001 | 0.1197 | 0.0000 | 0.0003 |
| −0.200 | 5.89×10¹⁶ | 0.0566 | 0.0924 | 0.0003 | 0.2595 | 0.0000 | 0.0007 |
| −0.180 | 1.28×10¹⁷ | 0.1227 | 0.2002 | 0.0006 | 0.5624 | 0.0000 | 0.0015 |
| −0.160 | 2.76×10¹⁷ | 0.2659 | 0.4336 | 0.0013 | 1.2183 | −0.0001 | 0.0033 |
| −0.140 | 5.98×10¹⁷ | 0.5756 | 0.9387 | 0.0028 | 2.6373 | −0.0002 | 0.0071 |
| −0.120 | 1.29×10¹⁸ | 1.2439 | 2.0290 | 0.0060 | 5.7008 | −0.0004 | 0.0154 |
| −0.100 | 2.79×10¹⁸ | 2.6792 | 4.3711 | 0.0129 | 12.2830 | −0.0007 | 0.0331 |
| −0.080 | 5.97×10¹⁸ | 5.7287 | 9.3517 | 0.0273 | 26.2844 | −0.0013 | 0.0707 |
| −0.060 | 1.26×10¹⁹ | 12.0653 | 19.7193 | 0.0566 | 55.4507 | −0.0020 | 0.1480 |
| −0.040 | 2.59×10¹⁹ | 24.6576 | 40.4009 | 0.1119 | 113.7200 | −0.0010 | 0.2993 |
| −0.020 | 5.06×10¹⁹ | 47.6884 | 78.5393 | 0.2034 | 221.5090 | 0.0085 | 0.5686 |
| 0.000 | 9.14×10¹⁹ | 84.4535 | 140.5210 | 0.3257 | 397.7540 | 0.0420 | 0.9830 |

Between those rows, the 1.0×10¹⁷ holes per cm³ of a net doping of 10¹⁷ have this σ/τ, in the same unit:

```
    0.0962     0.1569     0.0005
    0.1569     0.4408     0.0000
    0.0005     0.0000     0.0012
```

Dividing by ne²/mₑ = 0.2818, also in that unit, gives 1/m in 1/mₑ:

```
    0.341     0.557     0.002
    0.557     1.564     0.000
    0.002     0.000     0.004
```

Its principal masses are 0.56 along [0 1 0], 7.9 along (0.93, −0.36, 0.01) and over 30 along (−0.01, 0.00, 1.00). The conductivity mass of grains side by side is their harmonic mean, 1.57 mₑ. The Fermi level lies 0.186 eV from the edge, inside the gap, where one parabolic band of free electrons would hold 1.86×10¹⁶ per cm³. The density-of-states mass is therefore (1.00×10¹⁷/1.86×10¹⁶)^(2/3) = 3.07 mₑ.

With four different tenths of the k-points left out of the fit, though never the two at the edges, the conductivity mass is 1.562, 1.568, 1.564 and 1.572. Its largest change, 0.0088 mₑ, is taken as the error from the sampling.

For electrons at 300 K, BoltzTraP2 returned these densities and conductivities, with σ/τ in 10¹⁶ S/(m s):

| Fermi level into the band (eV) | Electrons per cm³ | xx | xy | xz | yy | yz | zz |
| --- | --- | --- | --- | --- | --- | --- | --- |
| −0.239 | 1.33×10¹⁶ | 0.0651 | −0.0001 | 0.0001 | 0.0015 | −0.0001 | 0.0003 |
| −0.219 | 2.88×10¹⁶ | 0.1412 | −0.0002 | 0.0001 | 0.0033 | −0.0003 | 0.0006 |
| −0.199 | 6.24×10¹⁶ | 0.3060 | −0.0005 | 0.0003 | 0.0071 | −0.0006 | 0.0014 |
| −0.179 | 1.35×10¹⁷ | 0.6632 | −0.0010 | 0.0006 | 0.0153 | −0.0013 | 0.0029 |
| −0.159 | 2.93×10¹⁷ | 1.4367 | −0.0022 | 0.0013 | 0.0332 | −0.0028 | 0.0064 |
| −0.139 | 6.35×10¹⁷ | 3.1105 | −0.0047 | 0.0029 | 0.0720 | −0.0061 | 0.0137 |
| −0.119 | 1.37×10¹⁸ | 6.7245 | −0.0101 | 0.0062 | 0.1556 | −0.0131 | 0.0297 |
| −0.099 | 2.96×10¹⁸ | 14.4932 | −0.0213 | 0.0133 | 0.3354 | −0.0280 | 0.0637 |
| −0.079 | 6.34×10¹⁸ | 31.0340 | −0.0432 | 0.0286 | 0.7189 | −0.0593 | 0.1353 |
| −0.059 | 1.34×10¹⁹ | 65.5612 | −0.0803 | 0.0608 | 1.5216 | −0.1223 | 0.2810 |
| −0.039 | 2.76×10¹⁹ | 134.8410 | −0.1204 | 0.1268 | 3.1441 | −0.2401 | 0.5583 |
| −0.019 | 5.43×10¹⁹ | 264.1380 | −0.0731 | 0.2572 | 6.2303 | −0.4306 | 1.0246 |
| +0.001 | 9.93×10¹⁹ | 479.1860 | 0.3486 | 0.5025 | 11.6101 | −0.6719 | 1.6653 |

Between those rows, the 1.0×10¹⁷ electrons per cm³ of a net doping of 10¹⁷ have this σ/τ, in the same unit:

```
    0.4901    -0.0008     0.0005
   -0.0008     0.0113    -0.0010
    0.0005    -0.0010     0.0022
```

Dividing by ne²/mₑ = 0.2818, also in that unit, gives 1/m in 1/mₑ:

```
    1.739    -0.003     0.002
   -0.003     0.040    -0.003
    0.002    -0.003     0.008
```

Its principal masses are 0.57 along [1 0 0], 25 along [−1 2 0] and over 30 along [0 0 1]. The conductivity mass of grains side by side is their harmonic mean, 1.68 mₑ. The Fermi level lies 0.187 eV from the edge, inside the gap, where one parabolic band of free electrons would hold 1.79×10¹⁶ per cm³. The density-of-states mass is therefore (1.00×10¹⁷/1.79×10¹⁶)^(2/3) = 3.15 mₑ.

With four different tenths of the k-points left out of the fit, though never the two at the edges, the conductivity mass is 1.677, 1.679, 1.680 and 1.677. Its largest change, 0.0019 mₑ, is taken as the error from the sampling. BoltzTraP2's four fits and sums, for both carriers, took 15 s on 4 CPUs (AMD EPYC).

Hotter carriers reach further from the edge, where a band is no longer a parabola and other valleys begin:

| Carriers | T (K) | Lightest | Middle | Heaviest | Conductivity mass | Density-of-states mass |
| --- | --- | --- | --- | --- | --- | --- |
| holes | 300 | 0.562 | 7.94 | over 30 | 1.57 | 3.07 |
| holes | 600 | 0.622 | 11.2 | over 30 | 1.76 | 2.29 |
| holes | 900 | 0.757 | 15.0 | over 30 | 2.15 | 2.01 |
| electrons | 300 | 0.575 | 24.6 | over 30 | 1.68 | 3.15 |
| electrons | 600 | 0.627 | 25.0 | over 30 | 1.83 | 2.51 |
| electrons | 900 | 0.720 | 27.2 | over 30 | 2.10 | 2.22 |

### Polarons

A carrier in a polar crystal polarises the ions round it, and drags that cloud along. The coupling comes from the gap between the electronic permittivity ε∞ and the static one ε₀, which were calculated with the infrared response:

```
    4.201    -0.058     0.133
   -0.058     4.341    -0.215
    0.133    -0.215     3.891
```

```
    6.484    -0.537     0.865
   -0.537     7.163    -0.622
    0.865    -0.622     6.468
```

For long waves along x, y and z the longitudinal modes are the zeros of ε(ω), and each contributes a part of 1/ε∞ − 1/ε₀, here divided by three for the mean over the directions. The strongest are:

| Wave along | Energy (meV) | Frequency (THz) | Part of 1/ε∞ − 1/ε₀ |
| --- | --- | --- | --- |
| x | 76.4 | 18.48 | 0.0042 |
| y | 75.9 | 18.36 | 0.0035 |
| z | 12.4 | 3.00 | 0.0033 |
| y | 65.3 | 15.78 | 0.0030 |
| z | 139.3 | 33.68 | 0.0028 |
| x | 12.3 | 2.98 | 0.0027 |
| x | 11.0 | 2.65 | 0.0025 |
| z | 71.0 | 17.17 | 0.0022 |
| z | 58.1 | 14.05 | 0.0020 |
| x | 38.5 | 9.31 | 0.0019 |
| z | 51.7 | 12.51 | 0.0019 |
| z | 22.5 | 5.45 | 0.0019 |
| z | 133.2 | 32.20 | 0.0019 |
| x | 38.8 | 9.39 | 0.0018 |
| y | 70.8 | 17.12 | 0.0018 |
| y | 55.5 | 13.42 | 0.0016 |
| y | 35.4 | 8.55 | 0.0015 |
| z | 43.9 | 10.61 | 0.0014 |
| y | 37.8 | 9.14 | 0.0014 |
| y | 38.9 | 9.41 | 0.0013 |
| x | 68.8 | 16.64 | 0.0013 |
| x | 35.7 | 8.64 | 0.0012 |
| y | 30.9 | 7.47 | 0.0012 |
| y | 35.2 | 8.51 | 0.0012 |
| z | 7.7 | 1.85 | 0.0012 |
| x | 65.6 | 15.85 | 0.0012 |
| z | 30.9 | 7.48 | 0.0011 |
| z | 33.1 | 8.00 | 0.0011 |
| y | 57.9 | 14.00 | 0.0011 |
| x | 10.4 | 2.50 | 0.0010 |

All of them add up to 0.0923. They are replaced by the one phonon that a slow carrier would absorb as often, which is 29.5 meV at 300 K.

For holes, with their conductivity mass at 300 K, Fröhlich's coupling is α = (1/ε∞ − 1/ε₀) √(m Ry/ħω) = 0.0923 × √(1.57 × 13.606/0.0295) = 2.49. Feynman's model ties the carrier by a spring to a second particle that stands for the cloud, and chooses its two frequencies v and w, in units of ω, to make the energy least. At 0 K they are 3.32 and 2.65, which binds the polaron by 75.9 meV. At 300 K the free energy is least for 7.14 and 5.33. The length √(ħ/mω) is 12.8 Å, so the radius is 12.8 × √(3v/(2(v² − w²))) = 8.9 Å. That is only a few atoms, so the continuum is marginal. The mass rises by a factor of about (v/w)² = 1.79, and Hellwarth and Biaggio's formula gives a mobility of 5.8 cm²/(V s).

For electrons, with their conductivity mass at 300 K, Fröhlich's coupling is α = (1/ε∞ − 1/ε₀) √(m Ry/ħω) = 0.0923 × √(1.68 × 13.606/0.0295) = 2.57. Feynman's model ties the carrier by a spring to a second particle that stands for the cloud, and chooses its two frequencies v and w, in units of ω, to make the energy least. At 0 K they are 3.34 and 2.63, which binds the polaron by 78.5 meV. At 300 K the free energy is least for 7.18 and 5.30. The length √(ħ/mω) is 12.4 Å, so the radius is 12.4 × √(3v/(2(v² − w²))) = 8.4 Å. That is only a few atoms, so the continuum is marginal. The mass rises by a factor of about (v/w)² = 1.83, and Hellwarth and Biaggio's formula gives a mobility of 5.2 cm²/(V s).

| Carriers | T (K) | Phonon (meV) | α | v | w | Radius (Å) | Mobility (cm²/(V s)) |
| --- | --- | --- | --- | --- | --- | --- | --- |
| holes | 300 | 29.5 | 2.49 | 7.14 | 5.33 | 8.9 | 5.8 |
| holes | 600 | 30.9 | 2.43 | 12.46 | 10.12 | 7.5 | 3.9 |
| holes | 900 | 31.0 | 2.43 | 18.04 | 15.23 | 6.7 | 3.2 |
| electrons | 300 | 29.5 | 2.57 | 7.18 | 5.30 | 8.4 | 5.2 |
| electrons | 600 | 30.9 | 2.51 | 12.52 | 10.08 | 7.1 | 3.5 |
| electrons | 900 | 31.0 | 2.51 | 18.10 | 15.19 | 6.4 | 2.9 |

The model takes one round, parabolic band, with its mass at 300 K in every row, and one phonon, and leaves out the short-range pull of the lattice, which can trap a carrier even where the radius is large.

### The undoped crystal, and its dopants

A band holds carriers as N = 2(m kT/2πħ²)^(3/2) levels at its edge would, with m the density-of-states mass above. Heat then excites nᵢ = √(N_c N_v) exp(−E_g/2kT) of each kind. The gap is 2.239 eV, as these bands have it, and is kept at its value for atoms at rest.

| T (K) | N_c (per cm³) | N_v (per cm³) | E_g/2kT | nᵢ (per cm³) | Fermi level above the valence top (eV) |
| --- | --- | --- | --- | --- | --- |
| 300 | 1.40×10²⁰ | 1.35×10²⁰ | 43.31 | 21.3 | 1.119 |
| 600 | 2.82×10²⁰ | 2.47×10²⁰ | 21.66 | 1.04×10¹¹ | 1.116 |
| 900 | 4.31×10²⁰ | 3.73×10²⁰ | 14.44 | 2.15×10¹⁴ | 1.114 |

A singly charged acceptor that kept the band's shape would hold one of its holes as a hydrogen atom does. With the mean static permittivity of 6.705, it is bound by 13.606 eV × 1.57/6.705² = 475 meV, at a radius of 0.529 Å × 6.705/1.57 = 2.3 Å. That is under 5 Å, too small for this picture, so the real level depends on the dopant and is likely to be deep.

A singly charged donor that kept the band's shape would hold one of its electrons as a hydrogen atom does. With the mean static permittivity of 6.705, it is bound by 13.606 eV × 1.68/6.705² = 508 meV, at a radius of 0.529 Å × 6.705/1.68 = 2.1 Å. That is under 5 Å, too small for this picture, so the real level depends on the dopant and is likely to be deep.

Doping fills the band, which moves the absorption edge up once the Fermi level is inside it, and the free carriers reflect light below their plasma energy ħ√((σ/τ)/(ε_vac ε∞)), where ε_vac is the vacuum's permittivity. Carriers with a mass over 3 are left out. With a mean ε∞ of 4.14, at 300 K:

| Carriers | Per cm³ | Fermi level into the band (eV) | Mean σ/τ (10¹⁶ S/(m s)) | Plasma energy (eV) |
| --- | --- | --- | --- | --- |
| holes | 10¹⁸ | −0.127 | 1.79 | 0.0146 |
| holes | 10¹⁹ | −0.066 | 17.9 | 0.0460 |
| holes | 10²⁰ | +0.003 | 176 | 0.144 |
| holes | 10²¹ | +0.256 | 852 | 0.317 |
| electrons | 10¹⁸ | −0.128 | 1.68 | 0.0141 |
| electrons | 10¹⁹ | −0.067 | 16.8 | 0.0445 |
| electrons | 10²⁰ | +0.001 | 165 | 0.140 |
| electrons | 10²¹ | +0.190 | 1280 | 0.388 |

### Limits

A mass's error bar is its largest change when a tenth of the k-points is left out of the fit. That covers the sampling alone, and not the functional or the model. Along (0.93, −0.36, 0.01) and (−0.01, 0.00, 1.00) the holes' mass is over 3, so their motion that way would be by hopping, and band transport's values along it aren't to be believed. Along [−1 2 0] and [0 0 1] the electrons' mass is over 3, so their motion that way would be by hopping, and band transport's values along it aren't to be believed. Any open shell's filling is the one in which the run settled, and wasn't compared with others. No Boltzmann mobility is given. Moments that heat has disordered would scatter the carriers and change their bands, which this calculation leaves out. Whether the crystal can be doped is a question for its defects.

## Thermoelectric transport in Mn2Si3S9O (F2)

The bands are VASP's, in r²SCAN, with a Hubbard U where the polymorph has one.

The values are those of state F2-1, which stands for the polymorph. The bands, and any rates of scattering, are those of the calculation of the carriers.

### From the bands alone

The Seebeck coefficient S is the mean entropy that a carrier takes with it, over its charge. It depends on how the time between collisions changes with energy, and not on its size, so with few carriers, all of one kind, the bands nearly settle it. Rigid bands are filled to each doping. Two simple models show how much it hangs on the scattering: one time for all carriers, and a rate in proportion to the density of states, as sound waves give. σ/τ is the conductivity for each second of that one time. A mean S is tr(σS)/tr σ, in which each direction counts by its conductivity, so off-diagonal terms can put it outside the three entries shown. The second model's rate can turn the sign of S, which is that model's doing and no prediction. Where heat excites about as many carriers as the doping gives, electrons and holes cancel in S, which then hangs on the gap and on the ratio of their times.

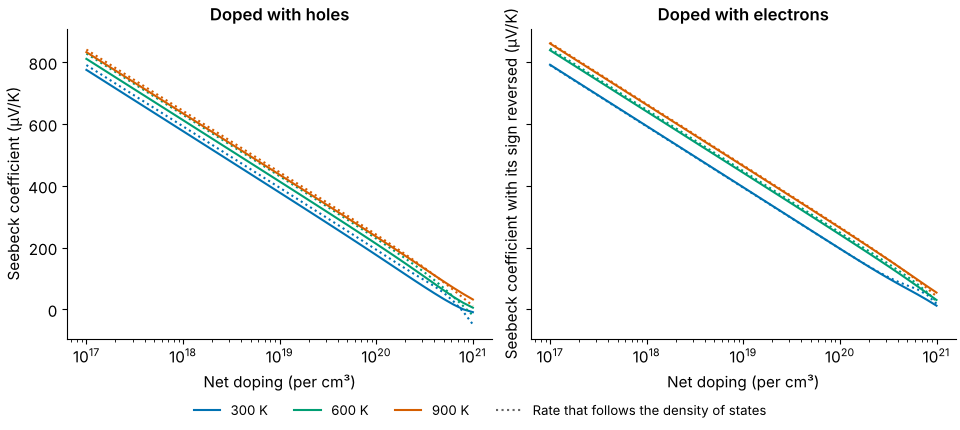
The Seebeck coefficient of Mn2Si3S9O (F2) from its bands alone, for grains side by side. Solid lines give every carrier the same time between collisions, and dotted ones a rate of scattering in proportion to the density of states.

With holes, BoltzTraP2's sums give the following, with S in μV/K:

| T (K) | Net doping per cm³ | Fermi level into the band (eV) | S xx | S yy | S zz | Mean S | Mean S in the second model | σ/τ (S/(m s)) |
| --- | --- | --- | --- | --- | --- | --- | --- | --- |
| 300 | 10¹⁷ | −0.186 | +752 | +782 | +753 | +775 | +791 | 1.79×10¹⁵ |
| 300 | 3×10¹⁷ | −0.158 | +657 | +687 | +658 | +681 | +696 | 5.38×10¹⁵ |
| 300 | 10¹⁸ | −0.127 | +553 | +583 | +555 | +577 | +593 | 1.79×10¹⁶ |
| 300 | 3×10¹⁸ | −0.098 | +458 | +488 | +460 | +482 | +498 | 5.38×10¹⁶ |
| 300 | 10¹⁹ | −0.066 | +354 | +384 | +356 | +378 | +394 | 1.79×10¹⁷ |
| 300 | 3×10¹⁹ | −0.036 | +257 | +289 | +262 | +282 | +299 | 5.35×10¹⁷ |
| 300 | 10²⁰ | +0.003 | +144 | +183 | +159 | +176 | +193 | 1.76×10¹⁸ |
| 300 | 3×10²⁰ | +0.061 | +20 | +86 | +68 | +77 | +98 | 4.94×10¹⁸ |
| 300 | 10²¹ | +0.256 | +81 | +28 | +199 | −9 | −49 | 8.52×10¹⁸ |
| 600 | 10¹⁷ | −0.404 | +772 | +820 | +864 | +811 | +828 | 1.60×10¹⁵ |
| 600 | 3×10¹⁷ | −0.347 | +678 | +725 | +769 | +716 | +734 | 4.79×10¹⁵ |
| 600 | 10¹⁸ | −0.285 | +574 | +621 | +666 | +613 | +630 | 1.60×10¹⁶ |
| 600 | 3×10¹⁸ | −0.228 | +479 | +527 | +571 | +518 | +535 | 4.79×10¹⁶ |
| 600 | 10¹⁹ | −0.165 | +375 | +423 | +468 | +414 | +431 | 1.59×10¹⁷ |
| 600 | 3×10¹⁹ | −0.105 | +279 | +327 | +376 | +318 | +336 | 4.75×10¹⁷ |
| 600 | 10²⁰ | −0.035 | +170 | +222 | +282 | +212 | +229 | 1.55×10¹⁸ |
| 600 | 3×10²⁰ | +0.050 | +65 | +122 | +226 | +110 | +125 | 4.28×10¹⁸ |
| 600 | 10²¹ | +0.215 | +96 | +29 | +201 | +5 | −20 | 8.02×10¹⁸ |
| 900 | 10¹⁷ | −0.638 | +818 | +843 | +979 | +833 | +841 | 1.31×10¹⁵ |
| 900 | 3×10¹⁷ | −0.553 | +723 | +748 | +884 | +738 | +747 | 3.92×10¹⁵ |
| 900 | 10¹⁸ | −0.459 | +619 | +644 | +781 | +634 | +643 | 1.31×10¹⁶ |
| 900 | 3×10¹⁸ | −0.374 | +525 | +550 | +686 | +540 | +548 | 3.92×10¹⁶ |
| 900 | 10¹⁹ | −0.280 | +421 | +446 | +583 | +436 | +444 | 1.30×10¹⁷ |
| 900 | 3×10¹⁹ | −0.192 | +327 | +351 | +490 | +341 | +349 | 3.87×10¹⁷ |
| 900 | 10²⁰ | −0.091 | +224 | +246 | +392 | +235 | +242 | 1.25×10¹⁸ |
| 900 | 3×10²⁰ | +0.016 | +141 | +149 | +309 | +136 | +139 | 3.37×10¹⁸ |
| 900 | 10²¹ | +0.177 | +127 | +44 | +209 | +32 | +11 | 6.78×10¹⁸ |

With four different tenths of the k-points left out of the fit, the mean S at 300 K and 10¹⁹ holes per cm³ is +377.9, +378.2, +378.0 and +378.1.

With electrons, BoltzTraP2's sums give the following, with S in μV/K:

| T (K) | Net doping per cm³ | Fermi level into the band (eV) | S xx | S yy | S zz | Mean S | Mean S in the second model | σ/τ (S/(m s)) |
| --- | --- | --- | --- | --- | --- | --- | --- | --- |
| 300 | 10¹⁷ | −0.187 | −792 | −814 | −728 | −792 | −791 | 1.68×10¹⁵ |
| 300 | 3×10¹⁷ | −0.159 | −697 | −720 | −633 | −697 | −696 | 5.04×10¹⁵ |
| 300 | 10¹⁸ | −0.128 | −594 | −616 | −529 | −594 | −592 | 1.68×10¹⁶ |
| 300 | 3×10¹⁸ | −0.099 | −499 | −521 | −435 | −499 | −498 | 5.03×10¹⁶ |
| 300 | 10¹⁹ | −0.067 | −395 | −418 | −331 | −395 | −394 | 1.68×10¹⁷ |
| 300 | 3×10¹⁹ | −0.037 | −300 | −324 | −236 | −300 | −300 | 5.01×10¹⁷ |
| 300 | 10²⁰ | +0.001 | −196 | −221 | −132 | −197 | −196 | 1.65×10¹⁸ |
| 300 | 3×10²⁰ | +0.051 | −105 | −111 | −59 | −105 | −108 | 4.80×10¹⁸ |
| 300 | 10²¹ | +0.190 | −12 | +3 | −104 | −12 | −18 | 1.28×10¹⁹ |
| 600 | 10¹⁷ | −0.411 | −839 | −844 | −841 | −839 | −845 | 1.54×10¹⁵ |
| 600 | 3×10¹⁷ | −0.354 | −744 | −749 | −746 | −744 | −750 | 4.62×10¹⁵ |
| 600 | 10¹⁸ | −0.292 | −641 | −645 | −643 | −641 | −646 | 1.54×10¹⁶ |
| 600 | 3×10¹⁸ | −0.235 | −546 | −550 | −548 | −546 | −552 | 4.62×10¹⁶ |
| 600 | 10¹⁹ | −0.172 | −442 | −446 | −446 | −442 | −448 | 1.54×10¹⁷ |
| 600 | 3×10¹⁹ | −0.113 | −347 | −351 | −354 | −347 | −353 | 4.60×10¹⁷ |
| 600 | 10²⁰ | −0.044 | −242 | −244 | −261 | −242 | −249 | 1.51×10¹⁸ |
| 600 | 3×10²⁰ | +0.033 | −144 | −142 | −204 | −145 | −153 | 4.36×10¹⁸ |
| 600 | 10²¹ | +0.183 | −28 | −91 | −192 | −30 | −26 | 1.11×10¹⁹ |
| 900 | 10¹⁷ | −0.649 | −860 | −882 | −953 | −861 | −863 | 1.34×10¹⁵ |
| 900 | 3×10¹⁷ | −0.564 | −765 | −788 | −859 | −766 | −769 | 4.03×10¹⁵ |
| 900 | 10¹⁸ | −0.470 | −661 | −684 | −755 | −662 | −665 | 1.34×10¹⁶ |
| 900 | 3×10¹⁸ | −0.385 | −567 | −589 | −661 | −568 | −570 | 4.03×10¹⁶ |
| 900 | 10¹⁹ | −0.291 | −463 | −486 | −558 | −464 | −466 | 1.34×10¹⁷ |
| 900 | 3×10¹⁹ | −0.204 | −368 | −391 | −465 | −369 | −371 | 4.01×10¹⁷ |
| 900 | 10²⁰ | −0.104 | −263 | −288 | −368 | −264 | −266 | 1.31×10¹⁸ |
| 900 | 3×10²⁰ | 0.000 | −164 | −196 | −291 | −166 | −167 | 3.73×10¹⁸ |
| 900 | 10²¹ | +0.162 | −50 | −131 | −201 | −54 | −42 | 9.27×10¹⁸ |

With four different tenths of the k-points left out of the fit, the mean S at 300 K and 10¹⁹ electrons per cm³ is −395.3, −395.2, −395.2 and −395.2.

### Limits

The error bar on a Seebeck coefficient from the bands alone is its largest change when a tenth of the k-points is left out of the fit. That covers the sampling alone, and not the functional or the model. Along (0.93, −0.36, 0.01) and (−0.01, 0.00, 1.00) the holes' mass is over 3, so their motion that way would be by hopping, and band transport's values along it aren't to be believed. Along [−1 2 0] and [0 0 1] the electrons' mass is over 3, so their motion that way would be by hopping, and band transport's values along it aren't to be believed. U − J is 1.8 eV on Mn d, as fixed by matching HSE06's moment in this compound. The moments were started opposed, as in the lowest of the calculated orders that fit this cell, and the cell ended with 0.0 μB. That state is kept at every temperature. Any open shell's filling is the one in which the run settled, and wasn't compared with others. No power factor is given. Moments that heat has disordered would scatter the carriers and change their bands, which this calculation leaves out. The bands are taken as rigid, and as they are at 0 K. Whether the crystal can be doped so far, or survives these temperatures, isn't decided here.

## Molecular dynamics of Mn2Si3S9O, polymorph F2

Classical molecular dynamics in a learned interatomic potential, by velocity Verlet with stochastic rescaling of the velocities and of the cell, which sample the constant-temperature, constant-pressure ensemble. It asks whether the structure survives heat, where it melts, and how its atoms move. The nuclei are classical, which overstates the heat capacity and the expansion of light or stiffly bound atoms near room temperature, and understates their motion. The potential has no explicit electrons or spins. The runs last tens of picoseconds in small boxes, so surviving them shows that nothing happens quickly, and says nothing of slow decomposition.

Polymorph F2 has several orderings. Only F2-1 was run, and it stands for orderings that have 100% of the weight at 300 K. No run is long enough for the orderings to come to equilibrium, so each keeps the one that it began with unless atoms are seen to move.

### The box

Relaxed again in the learned potential, the cell has 30 atoms, with a = 6.980, b = 9.324 and c = 11.237 Å, α = 77.7°, β = 87.8° and γ = 71.6°. Its volume is 22.596 Å³ per atom, 0.1% more than in r²SCAN+rVV10. This is the smallest cell with its shortest edges, and all directions below refer to it.

| Atom | Element | x | y | z |
| --- | --- | --- | --- | --- |
| 1 | O | 0.4177 | 0.5882 | 0.0153 |
| 2 | O | 0.8891 | 0.1725 | 0.4718 |
| 3 | Si | 0.5027 | 0.5847 | 0.8803 |
| 4 | Si | 0.3315 | 0.6010 | 0.1493 |
| 5 | Si | 0.4362 | 0.4257 | 0.6340 |
| 6 | Si | 0.0234 | 0.1143 | 0.3609 |
| 7 | Si | 0.8336 | 0.1238 | 0.6134 |
| 8 | Si | 0.9454 | 0.9258 | 0.1314 |
| 9 | S | 0.9527 | 0.3222 | 0.2218 |
| 10 | S | 0.0102 | 0.6862 | 0.1353 |
| 11 | S | 0.1391 | 0.0329 | 0.0323 |
| 12 | S | 0.4127 | 0.4031 | 0.8306 |
| 13 | S | 0.3995 | 0.3692 | 0.2557 |
| 14 | S | 0.4851 | 0.7032 | 0.2431 |
| 15 | S | 0.8203 | 0.5104 | 0.8910 |
| 16 | S | 0.6637 | 0.0426 | 0.0412 |
| 17 | S | 0.2315 | 0.3003 | 0.1447 |
| 18 | S | 0.3754 | 0.8098 | 0.7709 |
| 19 | S | 0.5166 | 0.1873 | 0.6250 |
| 20 | S | 0.6147 | 0.5570 | 0.5489 |
| 21 | S | 0.9186 | 0.9304 | 0.3252 |
| 22 | S | 0.0795 | 0.8151 | 0.8155 |
| 23 | S | 0.9957 | 0.1967 | 0.7276 |
| 24 | S | 0.3320 | 0.0106 | 0.4018 |
| 25 | S | 0.1561 | 0.5369 | 0.5400 |
| 26 | S | 0.9301 | 0.8723 | 0.6498 |
| 27 | Mn | 0.8169 | 0.2319 | 0.9197 |
| 28 | Mn | 0.9067 | 0.4816 | 0.6809 |
| 29 | Mn | 0.2906 | 0.7463 | 0.4313 |
| 30 | Mn | 0.4066 | 0.9913 | 0.1825 |

It was repeated 2×2×2 times, which gives 240 atoms and a box 13.2 Å wide at its narrowest. The time step was 2 fs, set by the lightest atom.

### Heating until it flows

Three independent runs began at 100 K and were heated at 20 K/ps at zero pressure, with the cell free to change size and shape. The first run's table has every element. Each row is a mean over 2 ps. An element's order is the projection of its 20 strongest Bragg amplitudes on those of the crystal at rest, Re Σ F(hkl) F₀(hkl)* / Σ |F₀(hkl)|². Vibration lowers it gently, and melting takes it to 0. Its move is the mean squared shift, in Å², of its atoms' mean positions since two rows before. The order counts as lost from where its mean over the atoms stays under 0.25, which sliding layers or turning groups can bring about too. The box flows from where every element's move stays over 1.5 Å².

| T (K) | Enthalpy (meV/atom) | V (Å³/atom) | O order | Si order | S order | Mn order | Mean order | O move | Si move | S move | Mn move |
| --- | --- | --- | --- | --- | --- | --- | --- | --- | --- | --- | --- |
| 120 | 0.0 | 22.566 | 0.99 | 0.99 | 0.98 | 0.99 | 0.98 | 0.00 | 0.00 | 0.00 | 0.00 |
| 160 | 7.8 | 22.667 | 0.98 | 0.98 | 0.97 | 0.99 | 0.97 | 0.00 | 0.00 | 0.00 | 0.00 |
| 200 | 17.3 | 22.748 | 0.98 | 0.98 | 0.96 | 0.98 | 0.97 | 0.00 | 0.00 | 0.00 | 0.00 |
| 240 | 28.2 | 22.733 | 0.98 | 0.98 | 0.96 | 0.98 | 0.97 | 0.00 | 0.00 | 0.00 | 0.00 |
| 280 | 37.8 | 22.809 | 0.98 | 0.97 | 0.95 | 0.97 | 0.96 | 0.00 | 0.00 | 0.00 | 0.00 |
| 320 | 47.9 | 22.834 | 0.97 | 0.96 | 0.94 | 0.96 | 0.95 | 0.00 | 0.00 | 0.00 | 0.00 |
| 360 | 61.3 | 22.886 | 0.98 | 0.97 | 0.94 | 0.96 | 0.95 | 0.00 | 0.00 | 0.00 | 0.00 |
| 400 | 70.9 | 23.118 | 0.98 | 0.96 | 0.92 | 0.96 | 0.94 | 0.00 | 0.00 | 0.00 | 0.00 |
| 440 | 83.2 | 22.823 | 0.97 | 0.96 | 0.92 | 0.95 | 0.94 | 0.00 | 0.00 | 0.00 | 0.00 |
| 480 | 95.1 | 23.007 | 0.97 | 0.96 | 0.92 | 0.95 | 0.93 | 0.00 | 0.00 | 0.00 | 0.00 |
| 520 | 109.5 | 22.723 | 0.96 | 0.95 | 0.91 | 0.94 | 0.93 | 0.00 | 0.00 | 0.00 | 0.00 |
| 560 | 113.3 | 22.775 | 0.95 | 0.94 | 0.90 | 0.94 | 0.92 | 0.01 | 0.00 | 0.01 | 0.01 |
| 600 | 127.3 | 22.772 | 0.96 | 0.94 | 0.90 | 0.93 | 0.92 | 0.01 | 0.00 | 0.01 | 0.01 |
| 640 | 137.6 | 22.666 | 0.94 | 0.93 | 0.88 | 0.91 | 0.90 | 0.01 | 0.00 | 0.01 | 0.01 |
| 680 | 148.2 | 23.202 | 0.93 | 0.92 | 0.87 | 0.91 | 0.89 | 0.01 | 0.00 | 0.01 | 0.01 |
| 720 | 159.5 | 23.292 | 0.94 | 0.92 | 0.86 | 0.92 | 0.89 | 0.01 | 0.00 | 0.01 | 0.01 |
| 760 | 166.1 | 23.087 | 0.94 | 0.92 | 0.86 | 0.91 | 0.89 | 0.01 | 0.00 | 0.01 | 0.01 |
| 800 | 177.2 | 23.252 | 0.94 | 0.92 | 0.86 | 0.90 | 0.88 | 0.01 | 0.01 | 0.01 | 0.01 |
| 840 | 195.0 | 23.218 | 0.93 | 0.92 | 0.85 | 0.91 | 0.87 | 0.02 | 0.01 | 0.01 | 0.01 |
| 880 | 203.7 | 23.211 | 0.94 | 0.92 | 0.85 | 0.90 | 0.88 | 0.01 | 0.00 | 0.01 | 0.01 |
| 920 | 208.1 | 23.290 | 0.95 | 0.93 | 0.86 | 0.90 | 0.88 | 0.01 | 0.01 | 0.01 | 0.01 |
| 960 | 224.3 | 23.585 | 0.93 | 0.89 | 0.81 | 0.88 | 0.84 | 0.02 | 0.01 | 0.02 | 0.02 |
| 1000 | 227.8 | 23.187 | 0.93 | 0.91 | 0.82 | 0.87 | 0.85 | 0.01 | 0.00 | 0.01 | 0.02 |
| 1040 | 245.2 | 23.293 | 0.92 | 0.89 | 0.80 | 0.86 | 0.83 | 0.01 | 0.01 | 0.02 | 0.02 |
| 1080 | 249.4 | 23.083 | 0.93 | 0.90 | 0.81 | 0.87 | 0.84 | 0.01 | 0.00 | 0.01 | 0.02 |
| 1120 | 260.4 | 23.331 | 0.92 | 0.90 | 0.81 | 0.85 | 0.84 | 0.02 | 0.01 | 0.02 | 0.02 |
| 1160 | 273.2 | 23.460 | 0.91 | 0.88 | 0.79 | 0.84 | 0.82 | 0.02 | 0.01 | 0.02 | 0.02 |
| 1200 | 297.8 | 23.541 | 0.92 | 0.87 | 0.76 | 0.80 | 0.80 | 0.01 | 0.01 | 0.02 | 0.06 |
| 1240 | 301.3 | 23.790 | 0.90 | 0.85 | 0.74 | 0.80 | 0.78 | 0.02 | 0.01 | 0.03 | 0.03 |
| 1280 | 302.2 | 23.879 | 0.90 | 0.87 | 0.76 | 0.81 | 0.80 | 0.04 | 0.02 | 0.05 | 0.08 |
| 1320 | 324.1 | 23.679 | 0.90 | 0.86 | 0.74 | 0.79 | 0.78 | 0.02 | 0.01 | 0.03 | 0.04 |
| 1360 | 345.6 | 23.913 | 0.91 | 0.87 | 0.75 | 0.79 | 0.79 | 0.03 | 0.01 | 0.05 | 0.07 |
| 1400 | 343.0 | 23.916 | 0.88 | 0.84 | 0.72 | 0.79 | 0.76 | 0.03 | 0.01 | 0.04 | 0.04 |
| 1440 | 359.0 | 23.668 | 0.88 | 0.86 | 0.74 | 0.81 | 0.78 | 0.04 | 0.02 | 0.03 | 0.07 |
| 1480 | 365.9 | 23.817 | 0.86 | 0.83 | 0.70 | 0.77 | 0.75 | 0.04 | 0.02 | 0.08 | 0.08 |
| 1520 | 408.4 | 23.789 | 0.87 | 0.82 | 0.67 | 0.76 | 0.72 | 0.11 | 0.03 | 0.13 | 0.08 |
| 1560 | 410.5 | 23.550 | 0.86 | 0.82 | 0.68 | 0.69 | 0.72 | 0.07 | 0.03 | 0.12 | 0.15 |
| 1600 | 399.4 | 23.284 | 0.89 | 0.85 | 0.72 | 0.76 | 0.76 | 0.08 | 0.03 | 0.11 | 0.05 |
| 1640 | 413.3 | 23.903 | 0.86 | 0.83 | 0.69 | 0.77 | 0.74 | 0.05 | 0.03 | 0.08 | 0.16 |
| 1680 | 440.4 | 24.011 | 0.84 | 0.79 | 0.64 | 0.71 | 0.69 | 0.09 | 0.04 | 0.12 | 0.14 |
| 1720 | 430.4 | 24.121 | 0.86 | 0.78 | 0.64 | 0.69 | 0.69 | 0.09 | 0.07 | 0.15 | 0.19 |
| 1760 | 465.5 | 24.570 | 0.85 | 0.77 | 0.61 | 0.63 | 0.66 | 0.15 | 0.11 | 0.21 | 0.38 |
| 1800 | 478.5 | 24.508 | 0.84 | 0.79 | 0.64 | 0.65 | 0.68 | 0.08 | 0.06 | 0.21 | 0.26 |
| 1840 | 502.7 | 24.417 | 0.83 | 0.76 | 0.58 | 0.65 | 0.64 | 0.18 | 0.16 | 0.27 | 0.40 |
| 1880 | 506.4 | 24.023 | 0.81 | 0.76 | 0.59 | 0.62 | 0.64 | 0.11 | 0.10 | 0.28 | 0.45 |
| 1920 | 545.9 | 24.318 | 0.75 | 0.67 | 0.50 | 0.51 | 0.55 | 0.18 | 0.23 | 0.42 | 0.65 |
| 1960 | 585.7 | 24.823 | 0.74 | 0.62 | 0.44 | 0.34 | 0.48 | 0.14 | 0.24 | 0.43 | 2.32 |
| 2000 | 604.0 | 25.498 | 0.67 | 0.44 | 0.27 | 0.24 | 0.33 | 0.58 | 0.63 | 1.77 | 5.39 |
| 2040 | 629.2 | 25.169 | 0.57 | 0.30 | 0.19 | 0.12 | 0.23 | 0.90 | 1.32 | 3.08 | 9.49 |
| 2080 | 663.8 | 26.101 | 0.47 | 0.22 | 0.12 | 0.09 | 0.16 | 1.89 | 2.52 | 4.97 | 13.86 |
| 2120 | 685.4 | 25.575 | 0.41 | 0.16 | 0.04 | 0.06 | 0.09 | 2.26 | 3.18 | 7.46 | 18.78 |
| 2160 | 686.7 | 26.075 | 0.24 | 0.05 | 0.02 | 0.01 | 0.04 | 3.47 | 3.95 | 8.89 | 23.81 |
| 2200 | 717.9 | 26.805 | 0.14 | 0.06 | 0.00 | 0.00 | 0.02 | 4.97 | 5.42 | 10.27 | 19.54 |
| 2240 | 750.2 | 26.871 | 0.03 | 0.03 | 0.01 | 0.03 | 0.02 | 7.49 | 7.62 | 12.35 | 15.02 |
| 2280 | 794.3 | 27.611 | 0.02 | 0.03 | 0.02 | -0.03 | 0.01 | 9.28 | 9.90 | 13.08 | 16.70 |
| 2320 | 766.5 | 29.318 | 0.02 | -0.01 | 0.00 | -0.02 | 0.00 | 6.54 | 9.55 | 16.35 | 25.04 |

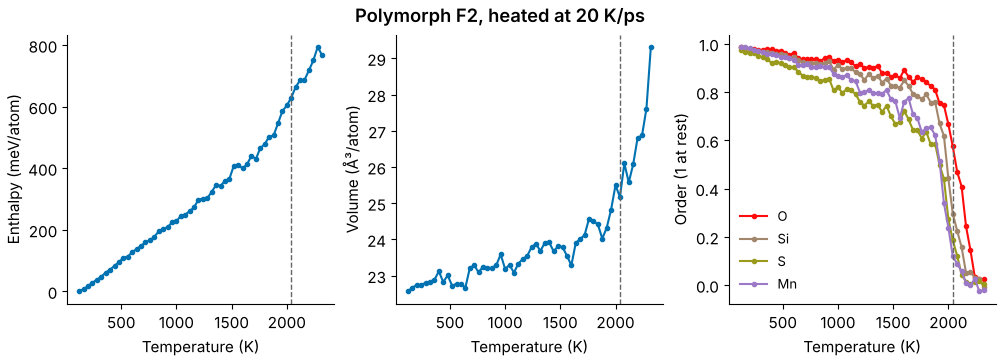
The enthalpy (from the first point), volume and each element's order as polymorph F2 is heated at 20 K/ps in the learned potential. The dashed line, at 2040 K, is where the order's mean over the atoms falls under 0.25 for good.

Heated at 20 K/ps, the crystal lost its order at about 2040 K, and all its atoms flowed from about 2080 K. A perfect crystal with no surface superheats at this rate, so it would melt below where it flowed.

Another run, with the order's mean over the atoms, and the least move among the elements:

| T (K) | Enthalpy (meV/atom) | V (Å³/atom) | Mean order | Move |
| --- | --- | --- | --- | --- |
| 120 | 0.0 | 22.668 | 0.99 | 0.00 |
| 160 | 10.4 | 22.659 | 0.98 | 0.00 |
| 200 | 21.7 | 22.806 | 0.98 | 0.00 |
| 240 | 32.9 | 22.946 | 0.97 | 0.00 |
| 280 | 44.1 | 22.685 | 0.96 | 0.00 |
| 320 | 54.5 | 22.807 | 0.96 | 0.00 |
| 360 | 63.6 | 22.984 | 0.95 | 0.00 |
| 400 | 74.9 | 22.874 | 0.94 | 0.00 |
| 440 | 82.5 | 22.787 | 0.94 | 0.00 |
| 480 | 95.0 | 22.849 | 0.93 | 0.00 |
| 520 | 104.0 | 23.065 | 0.92 | 0.00 |
| 560 | 118.4 | 23.077 | 0.92 | 0.00 |
| 600 | 126.9 | 22.877 | 0.91 | 0.00 |
| 640 | 142.1 | 22.980 | 0.90 | 0.00 |
| 680 | 144.4 | 22.878 | 0.91 | 0.00 |
| 720 | 158.9 | 22.899 | 0.90 | 0.00 |
| 760 | 172.8 | 22.989 | 0.88 | 0.00 |
| 800 | 177.1 | 22.947 | 0.89 | 0.00 |
| 840 | 184.9 | 22.823 | 0.88 | 0.01 |
| 880 | 196.9 | 23.181 | 0.87 | 0.00 |
| 920 | 219.1 | 23.253 | 0.85 | 0.01 |
| 960 | 224.6 | 23.074 | 0.85 | 0.01 |
| 1000 | 232.2 | 23.090 | 0.86 | 0.01 |
| 1040 | 246.1 | 23.358 | 0.86 | 0.01 |
| 1080 | 259.1 | 23.766 | 0.83 | 0.01 |
| 1120 | 271.7 | 23.596 | 0.82 | 0.01 |
| 1160 | 286.8 | 23.857 | 0.80 | 0.01 |
| 1200 | 307.4 | 23.704 | 0.79 | 0.01 |
| 1240 | 309.4 | 23.519 | 0.79 | 0.01 |
| 1280 | 319.5 | 23.341 | 0.79 | 0.02 |
| 1320 | 342.9 | 23.436 | 0.76 | 0.01 |
| 1360 | 345.5 | 23.549 | 0.79 | 0.02 |
| 1400 | 331.4 | 23.265 | 0.81 | 0.01 |
| 1440 | 372.5 | 24.267 | 0.74 | 0.02 |
| 1480 | 388.0 | 24.297 | 0.70 | 0.07 |
| 1520 | 415.0 | 24.329 | 0.69 | 0.10 |
| 1560 | 415.0 | 23.998 | 0.69 | 0.10 |
| 1600 | 432.5 | 24.015 | 0.68 | 0.14 |
| 1640 | 439.2 | 24.125 | 0.65 | 0.11 |
| 1680 | 460.7 | 23.980 | 0.62 | 0.09 |
| 1720 | 474.4 | 23.963 | 0.61 | 0.15 |
| 1760 | 497.8 | 24.029 | 0.55 | 0.30 |
| 1800 | 506.2 | 24.018 | 0.41 | 0.60 |
| 1840 | 552.0 | 24.043 | 0.37 | 0.53 |
| 1880 | 602.3 | 24.592 | 0.27 | 1.02 |
| 1920 | 621.6 | 25.261 | 0.14 | 1.66 |
| 1960 | 611.0 | 25.287 | 0.05 | 1.61 |
| 2000 | 652.5 | 26.213 | 0.04 | 2.17 |
| 2040 | 652.8 | 26.167 | 0.02 | 2.38 |
| 2080 | 672.7 | 26.433 | 0.02 | 2.40 |
| 2120 | 689.0 | 26.631 | 0.02 | 2.63 |
| 2160 | 735.3 | 27.735 | 0.02 | 4.87 |
| 2200 | 729.4 | 27.810 | -0.01 | 3.35 |

Another run, with the order's mean over the atoms, and the least move among the elements:

| T (K) | Enthalpy (meV/atom) | V (Å³/atom) | Mean order | Move |
| --- | --- | --- | --- | --- |
| 120 | 0.0 | 22.620 | 0.98 | 0.00 |
| 160 | 9.9 | 22.797 | 0.98 | 0.00 |
| 200 | 20.1 | 22.738 | 0.97 | 0.00 |
| 240 | 30.7 | 22.680 | 0.96 | 0.00 |
| 280 | 40.9 | 22.703 | 0.96 | 0.00 |
| 320 | 49.1 | 22.746 | 0.95 | 0.00 |
| 360 | 63.3 | 22.733 | 0.94 | 0.00 |
| 400 | 72.5 | 22.770 | 0.94 | 0.00 |
| 440 | 81.6 | 22.797 | 0.94 | 0.00 |
| 480 | 99.5 | 22.793 | 0.93 | 0.00 |
| 520 | 106.1 | 23.158 | 0.92 | 0.00 |
| 560 | 121.6 | 22.782 | 0.92 | 0.00 |
| 600 | 129.7 | 22.933 | 0.90 | 0.00 |
| 640 | 137.2 | 22.990 | 0.90 | 0.00 |
| 680 | 147.3 | 23.050 | 0.89 | 0.00 |
| 720 | 163.7 | 23.014 | 0.90 | 0.00 |
| 760 | 167.4 | 23.424 | 0.88 | 0.00 |
| 800 | 184.3 | 23.151 | 0.86 | 0.00 |
| 840 | 184.0 | 23.039 | 0.86 | 0.01 |
| 880 | 196.7 | 23.109 | 0.85 | 0.01 |
| 920 | 211.7 | 23.281 | 0.87 | 0.01 |
| 960 | 223.4 | 23.159 | 0.86 | 0.00 |
| 1000 | 241.4 | 23.630 | 0.84 | 0.01 |
| 1040 | 251.8 | 23.425 | 0.84 | 0.01 |
| 1080 | 253.6 | 23.504 | 0.84 | 0.01 |
| 1120 | 272.4 | 23.264 | 0.80 | 0.01 |
| 1160 | 292.9 | 23.313 | 0.83 | 0.01 |
| 1200 | 291.4 | 23.440 | 0.81 | 0.01 |
| 1240 | 293.9 | 23.177 | 0.80 | 0.01 |
| 1280 | 306.4 | 23.679 | 0.81 | 0.01 |
| 1320 | 330.8 | 23.737 | 0.79 | 0.01 |
| 1360 | 340.9 | 24.031 | 0.79 | 0.01 |
| 1400 | 350.8 | 23.358 | 0.76 | 0.02 |
| 1440 | 374.4 | 23.587 | 0.74 | 0.03 |
| 1480 | 376.8 | 23.779 | 0.74 | 0.02 |
| 1520 | 393.9 | 24.376 | 0.73 | 0.04 |
| 1560 | 408.4 | 23.861 | 0.72 | 0.04 |
| 1600 | 408.1 | 23.841 | 0.74 | 0.03 |
| 1640 | 426.0 | 23.833 | 0.73 | 0.07 |
| 1680 | 437.6 | 24.169 | 0.68 | 0.05 |
| 1720 | 451.9 | 24.550 | 0.68 | 0.02 |
| 1760 | 439.2 | 24.134 | 0.70 | 0.05 |
| 1800 | 482.4 | 24.085 | 0.71 | 0.03 |
| 1840 | 473.7 | 24.140 | 0.69 | 0.06 |
| 1880 | 530.9 | 24.643 | 0.60 | 0.06 |
| 1920 | 519.7 | 24.480 | 0.56 | 0.12 |
| 1960 | 529.4 | 24.316 | 0.56 | 0.16 |
| 2000 | 535.0 | 24.459 | 0.59 | 0.19 |
| 2040 | 593.5 | 24.212 | 0.48 | 0.29 |
| 2080 | 623.2 | 25.543 | 0.35 | 0.66 |
| 2120 | 659.1 | 26.210 | 0.15 | 1.37 |
| 2160 | 707.3 | 26.410 | 0.09 | 1.98 |
| 2200 | 760.1 | 27.542 | 0.04 | 3.18 |
| 2240 | 785.9 | 28.367 | 0.03 | 3.46 |
| 2280 | 791.7 | 28.737 | 0.01 | 5.92 |
| 2320 | 834.1 | 27.368 | -0.01 | 10.93 |
| 2360 | 828.2 | 28.519 | 0.01 | 9.05 |
| 2400 | 817.9 | 29.427 | 0.00 | 6.92 |

Read in the same way, the runs give:

| Run | Order lost (K) | Flows (K) |
| --- | --- | --- |
| 1 | 2040 | 2080 |
| 2 | 1920 | 1920 |
| 3 | 2120 | 2160 |

Over 3 independent heating runs the order was lost at 2027 ± 58 K. That error is the runs' scatter, and leaves out the potential's own. It is the standard error of the mean, or half the step between rows if that is larger.

### The crystal beside its own melt

A second copy of the box was melted, and cooled to 1520 K. That melt and the crystal were each followed there for 8 ps at zero pressure. The enthalpy is from the crystal at rest. Errors are from five blocks, and are doubled, since blocks so short are correlated.

|  | Enthalpy (meV/atom) | V (Å³/atom) |
| --- | --- | --- |
| Crystal | 422.9 ± 8.6 | 23.876 ± 0.118 |
| Melt | 521.9 ± 9.4 | 27.334 ± 0.605 |

So the heat of melting at that temperature is 521.9 − 422.9 = 99 ± 13 meV per atom, and the volume changes by 27.334/23.876 − 1 = 14%. A melt that is thick at that temperature may not have had time to settle, which those errors leave out.

A surface takes away the barrier to melting, so such a melt was stacked on a slab of the crystal 26.9 Å thick, cut across the a axis where that leaves the least dipole. That gave 720 atoms, 43.1 Å long, with two interfaces of 425 Å². Copies settled for 4 ps at each temperature and then ran for 40 ps at zero pressure. Melting takes up heat and freezing gives it out, so the enthalpy shows which side grows. The table has it in meV per atom, from the mean of each run's first three values.

| Time (ps) | 1210 K | 1360 K | 1510 K | 1660 K | 1810 K | 1970 K |
| --- | --- | --- | --- | --- | --- | --- |
| 1 | 4.3 | -0.6 | 12.0 | 5.1 | 1.3 | -8.1 |
| 3 | -2.3 | 6.3 | -2.9 | -5.1 | -0.2 | 4.2 |
| 5 | -2.0 | -5.7 | -9.1 | 0.0 | -1.1 | 3.9 |
| 7 | -8.0 | 8.5 | 3.1 | 11.0 | 4.0 | 11.7 |
| 9 | -3.6 | 0.1 | 10.2 | 5.8 | 9.1 | 1.1 |
| 11 | 2.3 | -0.2 | 12.0 | 9.0 | 31.3 | 5.9 |
| 13 | 1.9 | 4.9 | 2.6 | 12.6 | 26.1 | -0.7 |
| 15 | -10.0 | -3.8 | 6.3 | 20.8 | 33.3 | 11.9 |
| 17 | -5.3 | 5.8 | -0.5 | 28.9 | 42.4 | -14.5 |
| 19 | -7.6 | 13.9 | 3.7 | 34.2 | 27.7 | 10.9 |
| 21 | -16.0 | 15.0 | 1.3 | 30.7 | 45.8 | 2.5 |
| 23 | -12.8 | 15.2 | 6.6 | 29.1 | 32.0 | 1.8 |
| 25 | -7.1 | 6.8 | 4.6 | 24.1 | 35.4 | 3.3 |
| 27 | -5.4 | 0.0 | 4.0 | 12.2 | 23.2 | 8.1 |
| 29 | -7.0 | 3.8 | 10.4 | 20.8 | 31.2 | -3.6 |
| 31 | -14.4 | 1.8 | 8.7 | 16.6 | 18.1 | 10.2 |
| 33 | -9.7 | 3.1 | 9.9 | 18.3 | 14.1 | 1.0 |
| 35 | -7.3 | 5.5 | 14.6 | 14.7 | 27.8 | 4.5 |
| 37 | -3.5 | 4.1 | 14.9 | 32.2 | 20.5 | 13.5 |
| 39 | 0.4 | 5.8 | 10.2 | 18.3 | 34.8 | 0.0 |

The mean of the last three values, over the heat of melting of 99 meV per atom, is the run's rise, which is about the share of the box that melted between those times. It misses what melted sooner, so it can be small in a hot run whose slab has gone. Its error is from the scatter between successive values, taken 1.6 times since they are correlated. The table also gives the share of each element's atoms in the slab that ended within 1.5 Å of where they began, and the share of the melt's atoms within 0.7 Å of the crystal's lattice, carried on beyond its faces, at the start and at the end. A run melts if its rise is over 6% and over twice its error. If instead no element kept 30% of its places, its slab counts as gone, by melting while it settled, provided that a colder run melted. Otherwise it has only left its places, as sliding would do too. It grows if half the melt ends on the lattice, or if the enthalpy fell by 6% and the share on the lattice rose by 10 points, since a cold melt also gives out heat by relaxing.

| T (K) | Rise (%) | O kept (%) | Si kept (%) | S kept (%) | Mn kept (%) | Melt on the lattice (%) | Verdict |
| --- | --- | --- | --- | --- | --- | --- | --- |
| 1210 | -4 ± 5 | 100 | 90 | 87 | 86 | 4 to 3 | steady |
| 1360 | 5 ± 6 | 97 | 95 | 86 | 80 | 5 to 3 | steady |
| 1510 | 13 ± 6 | 78 | 83 | 68 | 55 | 5 to 4 | melts |
| 1660 | 22 ± 8 | 16 | 17 | 8 | 2 | 2 to 2 | melts |
| 1810 | 28 ± 10 | 0 | 2 | 3 | 2 | 3 to 2 | melts |
| 1970 | 6 ± 11 | 0 | 1 | 1 | 2 | 3 to 2 | slab gone |

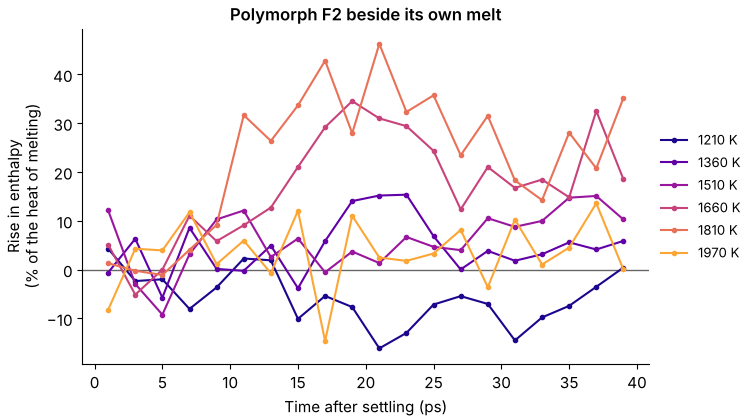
The enthalpy of a box of polymorph F2 and its melt against time, at 6 temperatures, from each run's start and as a share of the heat of melting. A rising line is melting, and a falling one is growth or a relaxing melt. A level line is a slab that neither melts nor grows, or one that has already gone. At 1970 K the slab had gone, but any rise from the run's start to its end is too small or too uncertain to show by itself that it melted.

Beside its own melt it melted from 1510 K, and at 1360 K did not clearly melt in 40 ps. It was never seen to grow, so the melting point may be well below 1510 K, and below runs in which the slab stood. A complex crystal grows far more slowly than it melts, and a slab this thin can melt a little below the bulk. This is melting to a liquid of the same composition, and a real sample may first split into other compounds, which takes longer than any of these runs.

### Runs at fixed temperatures

Independent runs began from the crystal at rest. Each settled for 10 ps and was measured for 20 ps at zero pressure, and then ran for 20 ps in its mean cell with a weak thermostat, so that the vibrations are undisturbed. The temperatures were chosen from the runs above. The enthalpy is measured from the crystal at rest, and errors are from five blocks.

| T set (K) | T found (K) | Enthalpy (meV/atom) | V (Å³/atom) | a (Å) | b (Å) | c (Å) | α (°) | β (°) | γ (°) |
| --- | --- | --- | --- | --- | --- | --- | --- | --- | --- |
| 300 | 302 | 79.0 ± 0.4 | 22.858 ± 0.040 | 6.998 ± 0.016 | 9.374 ± 0.008 | 11.304 ± 0.009 | 77.53 ± 0.22 | 87.16 ± 0.24 | 71.34 ± 0.10 |
| 575 | 574 | 150.9 ± 1.6 | 22.988 ± 0.040 | 7.035 ± 0.012 | 9.396 ± 0.019 | 11.285 ± 0.023 | 77.64 ± 0.15 | 87.55 ± 0.18 | 71.25 ± 0.15 |
| 850 | 834 | 222.1 ± 2.1 | 23.236 ± 0.021 | 7.045 ± 0.023 | 9.465 ± 0.029 | 11.288 ± 0.015 | 77.79 ± 0.19 | 87.13 ± 0.30 | 71.43 ± 0.19 |
| 1125 | 1131 | 305.9 ± 3.1 | 23.853 ± 0.087 | 7.182 ± 0.015 | 9.552 ± 0.020 | 11.387 ± 0.044 | 76.42 ± 0.22 | 84.83 ± 0.34 | 70.51 ± 0.08 |
| 1400 | 1389 | 381.7 ± 2.8 | 23.719 ± 0.142 | 7.038 ± 0.037 | 9.583 ± 0.078 | 11.378 ± 0.026 | 78.60 ± 0.39 | 87.38 ± 0.61 | 71.26 ± 0.60 |

A run that is still changing shows a drift. These are successive tenths of each measured stretch, as the enthalpy in meV per atom and V in Å³ per atom.

| Tenth | 300 K | 575 K | 850 K | 1125 K | 1400 K |
| --- | --- | --- | --- | --- | --- |
| 1 | 80.7, 22.923 | 151.2, 22.982 | 226.8, 23.215 | 298.1, 23.744 | 369.2, 23.845 |
| 2 | 77.3, 23.035 | 145.2, 23.057 | 222.7, 23.216 | 300.6, 24.075 | 379.8, 24.206 |
| 3 | 77.9, 22.855 | 142.9, 22.801 | 209.7, 23.111 | 311.0, 23.987 | 391.5, 23.966 |
| 4 | 79.0, 22.717 | 152.9, 22.929 | 223.8, 23.229 | 308.8, 24.224 | 381.1, 24.071 |
| 5 | 80.7, 22.729 | 162.2, 22.882 | 220.6, 23.296 | 302.5, 23.786 | 367.4, 23.631 |
| 6 | 80.2, 22.811 | 146.8, 22.975 | 216.2, 23.283 | 317.5, 23.890 | 382.9, 23.766 |
| 7 | 77.7, 22.893 | 147.5, 23.210 | 226.5, 23.345 | 319.8, 23.746 | 378.4, 23.594 |
| 8 | 79.3, 22.940 | 150.3, 22.940 | 218.7, 23.200 | 305.2, 23.955 | 393.1, 23.565 |
| 9 | 78.0, 22.736 | 153.9, 23.001 | 220.9, 23.218 | 304.2, 23.590 | 390.4, 23.496 |
| 10 | 79.6, 22.946 | 155.7, 23.103 | 235.3, 23.243 | 291.1, 23.535 | 383.0, 23.048 |

Straight lines were put through the runs at 300, 575, 850, 1125 and 1400 K. They take the two coldest runs, and further ones for as long as the framework stands, no element diffuses and the relaxed frame stays within 3 meV per atom of the coldest's (below). A line's slope is Σ (T − T̄) y / Σ (T − T̄)², where T is the temperature found and Σ (T − T̄)² = 746138 K². With y = ln V, the volume's expansion is 30.470/746138 = 41 ± 9 × 10⁻⁶/K. The same for a, b and c gives 12 ± 11, 22 ± 6 and 8 ± 4 × 10⁻⁶/K. With y the enthalpy in meV, the heat capacity is 207741/746138 = 0.2784 meV/K per atom, or 3.23 ± 0.04 k. The errors are from the blocks' errors, or from the points' scatter about the line where that is larger. These are means over that range with classical nuclei, and a classical harmonic crystal has exactly 3 k.

### Whether it survives

The last frame of each run was relaxed at 0 K, cell and all. A crystal that only vibrated returns to its starting energy, one that gathered defects ends above it, and an end below it is a lower structure or distortion that this box can hold. The framework counts as standing if the order's mean over the atoms is over 0.2 and some element's is over 0.3.

| T (K) | O order | Si order | S order | Mn order | Mean order | Relaxed energy (meV/atom) | Relaxed V (Å³/atom) | Atoms off their sites |
| --- | --- | --- | --- | --- | --- | --- | --- | --- |
| 300 | 0.98 | 0.97 | 0.94 | 0.97 | 0.95 | 0.0 | 22.591 | 0 |
| 575 | 0.95 | 0.94 | 0.89 | 0.93 | 0.91 | 0.0 | 22.593 | 0 |
| 850 | 0.93 | 0.91 | 0.84 | 0.88 | 0.86 | 0.0 | 22.587 | 0 |
| 1125 | 0.91 | 0.89 | 0.79 | 0.84 | 0.82 | 0.5 | 22.613 | 2 S |
| 1400 | 0.87 | 0.84 | 0.71 | 0.78 | 0.75 | 0.2 | 22.740 | 1 O, 8 S |

The framework stood for 50 ps at 300, 575, 850, 1125 and 1400 K. Relaxed at 0 K, the last frame from 300, 575 and 850 K returned to the starting structure. That from 1125 K ended level with the starting structure, with 2 atoms more than 0.7 Å from any starting site of their element, and 1400 K gave such a state too. No element's own diffusion was resolved while the framework stood.

### Thermal motion

The atoms' paths were followed over the last 40 ps of each run.

The mean squared displacement of O, in Å²:

| Time (ps) | 300 K | 575 K | 850 K | 1125 K | 1400 K |
| --- | --- | --- | --- | --- | --- |
| 0.05 | 0.048 | 0.095 | 0.141 | 0.191 | 0.237 |
| 0.10 | 0.071 | 0.137 | 0.206 | 0.274 | 0.345 |
| 0.15 | 0.107 | 0.206 | 0.306 | 0.412 | 0.524 |
| 0.25 | 0.152 | 0.290 | 0.431 | 0.582 | 0.748 |
| 0.45 | 0.155 | 0.313 | 0.482 | 0.683 | 0.907 |
| 0.75 | 0.115 | 0.227 | 0.390 | 0.574 | 0.811 |
| 1.35 | 0.122 | 0.248 | 0.366 | 0.545 | 0.726 |
| 2.30 | 0.116 | 0.233 | 0.373 | 0.549 | 0.757 |
| 4.00 | 0.113 | 0.240 | 0.388 | 0.558 | 0.771 |
| 6.00 | 0.119 | 0.235 | 0.372 | 0.550 | 0.739 |
| 8.00 | 0.109 | 0.264 | 0.395 | 0.587 | 0.799 |
| 10.00 | 0.119 | 0.229 | 0.363 | 0.536 | 0.846 |
| 12.00 | 0.108 | 0.237 | 0.374 | 0.544 | 0.743 |
| 14.00 | 0.131 | 0.261 | 0.358 | 0.580 | 0.751 |
| 16.00 | 0.120 | 0.305 | 0.393 | 0.570 | 0.763 |

The mean squared displacement of Si, in Å²:

| Time (ps) | 300 K | 575 K | 850 K | 1125 K | 1400 K |
| --- | --- | --- | --- | --- | --- |
| 0.05 | 0.021 | 0.041 | 0.061 | 0.084 | 0.108 |
| 0.10 | 0.044 | 0.087 | 0.128 | 0.175 | 0.222 |
| 0.15 | 0.055 | 0.109 | 0.160 | 0.219 | 0.282 |
| 0.25 | 0.074 | 0.149 | 0.216 | 0.300 | 0.397 |
| 0.45 | 0.085 | 0.176 | 0.261 | 0.364 | 0.504 |
| 0.75 | 0.060 | 0.120 | 0.204 | 0.294 | 0.441 |
| 1.35 | 0.064 | 0.135 | 0.192 | 0.286 | 0.390 |
| 2.30 | 0.061 | 0.126 | 0.201 | 0.294 | 0.418 |
| 4.00 | 0.062 | 0.126 | 0.205 | 0.293 | 0.418 |
| 6.00 | 0.065 | 0.129 | 0.192 | 0.272 | 0.407 |
| 8.00 | 0.056 | 0.128 | 0.212 | 0.288 | 0.431 |
| 10.00 | 0.063 | 0.124 | 0.192 | 0.280 | 0.408 |
| 12.00 | 0.061 | 0.123 | 0.188 | 0.276 | 0.413 |
| 14.00 | 0.066 | 0.128 | 0.202 | 0.285 | 0.398 |
| 16.00 | 0.062 | 0.133 | 0.198 | 0.271 | 0.412 |

The mean squared displacement of S, in Å²:

| Time (ps) | 300 K | 575 K | 850 K | 1125 K | 1400 K |
| --- | --- | --- | --- | --- | --- |
| 0.05 | 0.034 | 0.067 | 0.100 | 0.136 | 0.169 |
| 0.10 | 0.073 | 0.144 | 0.213 | 0.292 | 0.367 |
| 0.15 | 0.101 | 0.197 | 0.291 | 0.403 | 0.509 |
| 0.25 | 0.130 | 0.259 | 0.387 | 0.547 | 0.704 |
| 0.45 | 0.128 | 0.269 | 0.414 | 0.602 | 0.828 |
| 0.75 | 0.098 | 0.198 | 0.337 | 0.505 | 0.742 |
| 1.35 | 0.107 | 0.222 | 0.331 | 0.503 | 0.694 |
| 2.30 | 0.099 | 0.209 | 0.342 | 0.517 | 0.737 |
| 4.00 | 0.104 | 0.208 | 0.338 | 0.525 | 0.741 |
| 6.00 | 0.102 | 0.211 | 0.331 | 0.498 | 0.774 |
| 8.00 | 0.096 | 0.210 | 0.357 | 0.512 | 0.795 |
| 10.00 | 0.102 | 0.206 | 0.326 | 0.494 | 0.828 |
| 12.00 | 0.099 | 0.209 | 0.324 | 0.504 | 0.824 |
| 14.00 | 0.107 | 0.213 | 0.336 | 0.512 | 0.834 |
| 16.00 | 0.100 | 0.227 | 0.334 | 0.481 | 0.840 |

The mean squared displacement of Mn, in Å²:

| Time (ps) | 300 K | 575 K | 850 K | 1125 K | 1400 K |
| --- | --- | --- | --- | --- | --- |
| 0.05 | 0.028 | 0.055 | 0.082 | 0.108 | 0.134 |
| 0.10 | 0.073 | 0.147 | 0.223 | 0.298 | 0.381 |
| 0.15 | 0.110 | 0.222 | 0.344 | 0.467 | 0.613 |
| 0.25 | 0.137 | 0.283 | 0.463 | 0.647 | 0.898 |
| 0.45 | 0.112 | 0.252 | 0.424 | 0.623 | 0.952 |
| 0.75 | 0.098 | 0.205 | 0.363 | 0.536 | 0.872 |
| 1.35 | 0.106 | 0.225 | 0.366 | 0.558 | 0.868 |
| 2.30 | 0.101 | 0.220 | 0.375 | 0.556 | 0.910 |
| 4.00 | 0.100 | 0.221 | 0.363 | 0.544 | 0.941 |
| 6.00 | 0.097 | 0.204 | 0.351 | 0.530 | 0.938 |
| 8.00 | 0.091 | 0.218 | 0.389 | 0.536 | 0.972 |
| 10.00 | 0.104 | 0.205 | 0.356 | 0.545 | 0.915 |
| 12.00 | 0.098 | 0.204 | 0.379 | 0.542 | 0.923 |
| 14.00 | 0.103 | 0.208 | 0.384 | 0.540 | 0.914 |
| 16.00 | 0.099 | 0.222 | 0.403 | 0.548 | 0.956 |

U is the variance of an atom's position along one direction, for the atoms that kept to one site, with their mean position over each picosecond within 1 Å of it, and B = 8π²U is the thermal factor that diffraction would measure. Their errors are from the scatter among copies of one site, and from how far the run was off its temperature, and are doubled, since the copies don't move independently. The counts and the furthest move compare an atom's mean position in the last picosecond with that in the first, so they leave out vibration and fast turning. D is a sixth of the slope of the mean squared displacement, between a tenth and four tenths of the run. It is resolved if it's over three times its error, from resampling the atoms, and ten atoms went beyond 2 Å, or if it's over twice its error and five went beyond 6 Å. The element then diffuses if two went beyond 6 Å, and otherwise D is an upper limit. Short of that, it changes place if any atom went beyond 2 Å, and strays if over a quarter of its atoms didn't keep to one site. Otherwise it vibrates, off its site if half its atoms ended over 0.5 Å from any.

| T (K) | Element | Atoms | Kept one site | Median from a site (Å) | U (Å²) | B (Å²) | Over 2 Å | Over 6 Å | Furthest (Å) | D (cm²/s) | Verdict |
| --- | --- | --- | --- | --- | --- | --- | --- | --- | --- | --- | --- |
| 300 | O | 16 | 16 | 0.07 | 0.0203 ± 0.0006 | 1.61 ± 0.05 | 0 | 0 | 0.1 | not resolved | vibrates |
| 300 | Si | 48 | 48 | 0.04 | 0.0106 ± 0.0002 | 0.84 ± 0.02 | 0 | 0 | 0.1 | not resolved | vibrates |
| 300 | S | 144 | 144 | 0.05 | 0.0174 ± 0.0003 | 1.37 ± 0.02 | 0 | 0 | 0.1 | not resolved | vibrates |
| 300 | Mn | 32 | 32 | 0.04 | 0.0170 ± 0.0004 | 1.34 ± 0.03 | 0 | 0 | 0.2 | not resolved | vibrates |
| 575 | O | 16 | 16 | 0.11 | 0.0403 ± 0.0014 | 3.19 ± 0.11 | 0 | 0 | 0.2 | not resolved | vibrates |
| 575 | Si | 48 | 48 | 0.06 | 0.0216 ± 0.0004 | 1.71 ± 0.03 | 0 | 0 | 0.2 | not resolved | vibrates |
| 575 | S | 144 | 144 | 0.08 | 0.0356 ± 0.0004 | 2.81 ± 0.03 | 0 | 0 | 0.3 | not resolved | vibrates |
| 575 | Mn | 32 | 32 | 0.08 | 0.0362 ± 0.0007 | 2.86 ± 0.06 | 0 | 0 | 0.3 | not resolved | vibrates |
| 850 | O | 16 | 16 | 0.13 | 0.0635 ± 0.0029 | 5.01 ± 0.23 | 0 | 0 | 0.3 | not resolved | vibrates |
| 850 | Si | 48 | 48 | 0.09 | 0.0334 ± 0.0014 | 2.63 ± 0.11 | 0 | 0 | 0.2 | not resolved | vibrates |
| 850 | S | 144 | 144 | 0.12 | 0.0564 ± 0.0023 | 4.45 ± 0.18 | 0 | 0 | 0.4 | not resolved | vibrates |
| 850 | Mn | 32 | 32 | 0.11 | 0.0616 ± 0.0028 | 4.86 ± 0.22 | 0 | 0 | 0.3 | not resolved | vibrates |
| 1125 | O | 16 | 16 | 0.18 | 0.0912 ± 0.0043 | 7.20 ± 0.34 | 0 | 0 | 0.3 | not resolved | vibrates |
| 1125 | Si | 48 | 48 | 0.14 | 0.0475 ± 0.0012 | 3.75 ± 0.09 | 0 | 0 | 0.3 | not resolved | vibrates |
| 1125 | S | 144 | 139 | 0.18 | 0.0819 ± 0.0015 | 6.47 ± 0.12 | 0 | 0 | 0.5 | not resolved | vibrates |
| 1125 | Mn | 32 | 31 | 0.18 | 0.0905 ± 0.0039 | 7.15 ± 0.31 | 0 | 0 | 0.5 | not resolved | vibrates |
| 1400 | O | 16 | 15 | 0.34 | 0.1277 ± 0.0066 | 10.09 ± 0.52 | 0 | 0 | 0.9 | not resolved | vibrates |
| 1400 | Si | 48 | 48 | 0.18 | 0.0687 ± 0.0019 | 5.43 ± 0.15 | 0 | 0 | 0.6 | not resolved | vibrates |
| 1400 | S | 144 | 127 | 0.26 | 0.1119 ± 0.0026 | 8.84 ± 0.20 | 4 | 0 | 3.2 | not resolved | changes place |
| 1400 | Mn | 32 | 25 | 0.22 | 0.1329 ± 0.0062 | 10.49 ± 0.49 | 0 | 0 | 0.6 | not resolved | vibrates |

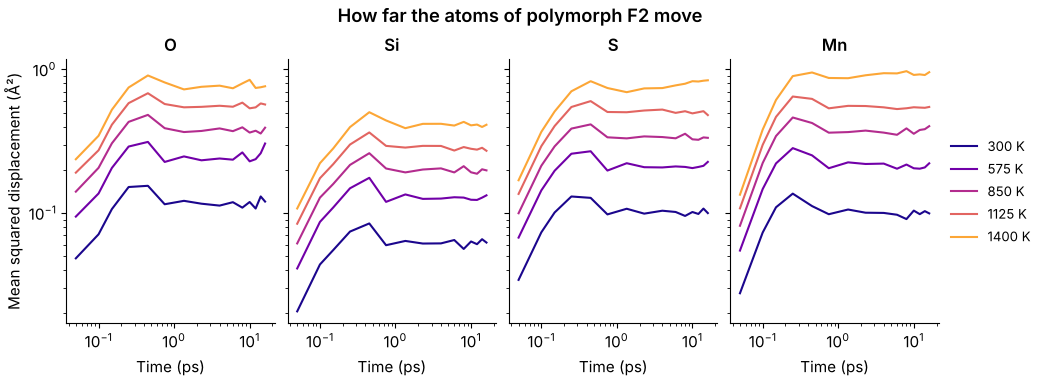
Each element's mean squared displacement against time in polymorph F2, with no defects put in. A level line is bounded motion, such as vibration or a group's turning, and one that keeps rising is hopping, diffusion or the sliding of layers or chains.

### Radial distributions

g(r) is the density of one element's atoms at a distance r from another's, over their mean density. It was gathered in the mean cell in steps of 0.05 Å, and is printed in steps of 0.1 Å from the first that isn't empty.

At 300 K:

| r (Å) | O–O | O–Si | O–S | O–Mn | Si–Si | Si–S | Si–Mn | S–S | S–Mn | Mn–Mn |
| --- | --- | --- | --- | --- | --- | --- | --- | --- | --- | --- |
| 1.55 | 0 | 17.08 | 0 | 0 | 0 | 0 | 0 | 0 | 0 | 0 |
| 1.65 | 0 | 51.70 | 0 | 0 | 0 | 0 | 0 | 0 | 0 | 0 |
| 1.75 | 0 | 0.46 | 0 | 0 | 0 | 0 | 0 | 0 | 0 | 0 |
| 1.85 | 0 | 0 | 0 | 0 | 0 | 0 | 0 | 0 | 0 | 0 |
| 1.95 | 0 | 0 | 0 | 0 | 0 | 0.08 | 0 | 0.15 | 0 | 0 |
| 2.05 | 0 | 0 | 0 | 0 | 0 | 6.90 | 0 | 2.08 | 0 | 0 |
| 2.15 | 0 | 0 | 0 | 0 | 0 | 12.74 | 0 | 0.87 | 0 | 0 |
| 2.25 | 0 | 0 | 0 | 0 | 0 | 2.45 | 0 | 0.03 | 0.15 | 0 |
| 2.35 | 0 | 0 | 0 | 0 | 0 | 0.07 | 0 | 0 | 2.82 | 0 |
| 2.45 | 0 | 0 | 0 | 0 | 0 | 0 | 0 | 0 | 7.90 | 0 |
| 2.55 | 0 | 0 | 0 | 0 | 0 | 0 | 0 | 0 | 6.05 | 0 |
| 2.65 | 0 | 0 | 0.01 | 0 | 0 | 0 | 0 | 0 | 2.65 | 0 |
| 2.75 | 0 | 0 | 0.06 | 0 | 0 | 0 | 0 | 0 | 1.33 | 0 |
| 2.85 | 0 | 0 | 1.21 | 0 | 0 | 0.02 | 0 | 0 | 0.61 | 0 |
| 2.95 | 0 | 0 | 5.29 | 0 | 0.09 | 0.15 | 0.02 | 0 | 0.40 | 0 |
| 3.05 | 0 | 0 | 8.64 | 0 | 1.34 | 0.40 | 0.43 | 0.03 | 0.21 | 0.05 |
| 3.15 | 0 | 0 | 4.55 | 0 | 2.78 | 0.54 | 1.77 | 0.35 | 0.13 | 0.36 |
| 3.25 | 0 | 0 | 1.32 | 0 | 3.75 | 0.55 | 3.73 | 1.30 | 0.12 | 2.09 |
| 3.35 | 0 | 0 | 0.63 | 0 | 2.60 | 0.30 | 3.33 | 2.16 | 0.14 | 3.16 |
| 3.45 | 0 | 0 | 0.51 | 0 | 2.34 | 0.10 | 3.11 | 2.55 | 0.24 | 2.97 |
| 3.55 | 0 | 0 | 0.34 | 0.05 | 2.13 | 0.14 | 3.60 | 2.82 | 0.35 | 2.19 |
| 3.65 | 0 | 0.03 | 0.34 | 0.22 | 1.14 | 0.40 | 3.89 | 2.73 | 0.66 | 0.73 |
| 3.75 | 0 | 0.15 | 0.39 | 0.51 | 0.17 | 0.67 | 2.95 | 2.07 | 1.01 | 0.16 |
| 3.85 | 0 | 0.71 | 0.48 | 1.18 | 0.01 | 0.82 | 2.13 | 1.55 | 1.09 | 0 |
| 3.95 | 0 | 1.15 | 0.53 | 1.77 | 0 | 1.00 | 1.62 | 1.30 | 1.07 | 0 |
| 4.05 | 0 | 1.37 | 0.52 | 2.55 | 0 | 0.99 | 1.08 | 1.14 | 0.96 | 0 |
| 4.15 | 0 | 1.07 | 0.49 | 2.59 | 0 | 1.02 | 0.55 | 0.94 | 0.93 | 0 |
| 4.25 | 0 | 0.66 | 0.47 | 2.13 | 0 | 1.39 | 0.21 | 0.89 | 0.94 | 0 |
| 4.35 | 0 | 0.26 | 0.74 | 1.49 | 0 | 1.68 | 0.10 | 0.81 | 0.84 | 0.04 |
| 4.45 | 0 | 0.11 | 1.05 | 1.14 | 0 | 1.59 | 0.07 | 0.73 | 0.73 | 0.37 |
| 4.55 | 0 | 0.02 | 1.04 | 0.73 | 0 | 1.31 | 0.11 | 0.76 | 0.78 | 0.91 |
| 4.65 | 0 | 0.19 | 0.94 | 0.58 | 0 | 1.11 | 0.20 | 0.79 | 0.88 | 2.18 |
| 4.75 | 0 | 1.15 | 1.07 | 0.69 | 0 | 1.03 | 0.32 | 0.73 | 0.96 | 3.35 |
| 4.85 | 0 | 1.62 | 1.27 | 1.42 | 0 | 1.05 | 0.44 | 0.68 | 0.95 | 2.66 |
| 4.95 | 0 | 0.81 | 1.17 | 2.26 | 0 | 1.29 | 0.65 | 0.67 | 0.95 | 1.64 |
| 5.05 | 0 | 0.10 | 0.95 | 2.47 | 0.03 | 1.58 | 0.78 | 0.67 | 0.79 | 0.59 |
| 5.15 | 0 | 0.06 | 0.86 | 2.34 | 0.14 | 1.70 | 1.00 | 0.66 | 0.79 | 0.15 |
| 5.25 | 0 | 0.21 | 0.69 | 1.78 | 0.56 | 1.42 | 0.97 | 0.70 | 0.84 | 0.03 |
| 5.35 | 0 | 0.44 | 0.87 | 1.22 | 0.94 | 1.17 | 0.96 | 0.75 | 1.02 | 0.01 |
| 5.45 | 0 | 0.47 | 1.12 | 1.18 | 1.21 | 1.11 | 0.92 | 0.78 | 1.08 | 0.01 |
| 5.55 | 0.02 | 0.62 | 1.22 | 1.53 | 1.60 | 1.13 | 0.81 | 0.79 | 1.16 | 0 |
| 5.65 | 0.09 | 0.68 | 1.15 | 1.61 | 1.84 | 1.00 | 0.78 | 0.80 | 1.43 | 0 |
| 5.75 | 0.23 | 0.78 | 1.06 | 1.52 | 1.35 | 0.87 | 0.77 | 0.87 | 1.59 | 0 |
| 5.85 | 0.20 | 0.94 | 1.12 | 1.34 | 1.18 | 0.82 | 0.83 | 0.99 | 1.56 | 0 |
| 5.95 | 1.06 | 0.92 | 1.17 | 1.20 | 1.40 | 0.80 | 0.75 | 1.15 | 1.45 | 0.02 |

At 575 K:

| r (Å) | O–O | O–Si | O–S | O–Mn | Si–Si | Si–S | Si–Mn | S–S | S–Mn | Mn–Mn |
| --- | --- | --- | --- | --- | --- | --- | --- | --- | --- | --- |
| 1.45 | 0 | 0.11 | 0 | 0 | 0 | 0 | 0 | 0 | 0 | 0 |
| 1.55 | 0 | 22.39 | 0 | 0 | 0 | 0 | 0 | 0 | 0 | 0 |
| 1.65 | 0 | 43.59 | 0 | 0 | 0 | 0 | 0 | 0 | 0 | 0 |
| 1.75 | 0 | 3.40 | 0 | 0 | 0 | 0 | 0 | 0 | 0 | 0 |
| 1.85 | 0 | 0 | 0 | 0 | 0 | 0 | 0 | 0 | 0 | 0 |
| 1.95 | 0 | 0 | 0 | 0 | 0 | 0.45 | 0 | 0.30 | 0 | 0 |
| 2.05 | 0 | 0 | 0 | 0 | 0 | 7.01 | 0 | 1.76 | 0 | 0 |
| 2.15 | 0 | 0 | 0 | 0 | 0 | 11.01 | 0 | 0.95 | 0.04 | 0 |
| 2.25 | 0 | 0 | 0 | 0 | 0 | 3.41 | 0 | 0.11 | 0.62 | 0 |
| 2.35 | 0 | 0 | 0 | 0 | 0 | 0.39 | 0 | 0.01 | 3.22 | 0 |
| 2.45 | 0 | 0 | 0 | 0 | 0 | 0.03 | 0 | 0 | 6.33 | 0 |
| 2.55 | 0 | 0 | 0.01 | 0 | 0 | 0 | 0 | 0 | 5.61 | 0 |
| 2.65 | 0 | 0 | 0.06 | 0 | 0 | 0 | 0 | 0 | 3.11 | 0 |
| 2.75 | 0 | 0 | 0.46 | 0 | 0 | 0 | 0.01 | 0 | 1.46 | 0 |
| 2.85 | 0 | 0 | 2.09 | 0 | 0.01 | 0.04 | 0.03 | 0.01 | 0.77 | 0.04 |
| 2.95 | 0 | 0 | 4.95 | 0 | 0.30 | 0.18 | 0.25 | 0.02 | 0.47 | 0.04 |
| 3.05 | 0 | 0 | 6.47 | 0 | 1.35 | 0.38 | 0.91 | 0.18 | 0.29 | 0.38 |
| 3.15 | 0 | 0 | 4.72 | 0 | 3.01 | 0.45 | 1.93 | 0.55 | 0.22 | 0.53 |
| 3.25 | 0 | 0 | 2.08 | 0 | 3.00 | 0.50 | 2.94 | 1.38 | 0.21 | 1.50 |
| 3.35 | 0 | 0 | 0.84 | 0.06 | 2.67 | 0.35 | 2.99 | 2.06 | 0.23 | 2.46 |
| 3.45 | 0 | 0.01 | 0.48 | 0.06 | 2.54 | 0.20 | 3.13 | 2.53 | 0.39 | 2.42 |
| 3.55 | 0 | 0 | 0.44 | 0.19 | 1.88 | 0.26 | 3.64 | 2.61 | 0.48 | 2.29 |
| 3.65 | 0 | 0.10 | 0.48 | 0.54 | 1.12 | 0.41 | 3.59 | 2.50 | 0.63 | 1.13 |
| 3.75 | 0 | 0.27 | 0.40 | 0.74 | 0.40 | 0.61 | 3.09 | 2.00 | 0.85 | 0.66 |
| 3.85 | 0 | 0.54 | 0.39 | 1.15 | 0.10 | 0.83 | 2.34 | 1.59 | 0.97 | 0.12 |
| 3.95 | 0 | 0.92 | 0.46 | 1.41 | 0.01 | 0.89 | 1.53 | 1.28 | 0.92 | 0.01 |
| 4.05 | 0 | 1.14 | 0.52 | 2.18 | 0 | 0.99 | 1.03 | 1.14 | 0.92 | 0.01 |
| 4.15 | 0 | 1.06 | 0.49 | 2.05 | 0 | 1.15 | 0.60 | 0.99 | 0.95 | 0.06 |
| 4.25 | 0 | 0.71 | 0.61 | 2.14 | 0 | 1.31 | 0.37 | 0.92 | 0.88 | 0.07 |
| 4.35 | 0 | 0.42 | 0.82 | 1.73 | 0 | 1.56 | 0.19 | 0.85 | 0.84 | 0.16 |
| 4.45 | 0 | 0.21 | 1.01 | 1.16 | 0 | 1.54 | 0.15 | 0.81 | 0.87 | 0.53 |
| 4.55 | 0 | 0.19 | 1.07 | 0.92 | 0 | 1.40 | 0.19 | 0.77 | 0.88 | 1.24 |
| 4.65 | 0 | 0.41 | 0.97 | 0.75 | 0 | 1.14 | 0.24 | 0.73 | 0.93 | 1.73 |
| 4.75 | 0 | 1.08 | 0.92 | 0.83 | 0 | 1.07 | 0.40 | 0.73 | 0.89 | 2.43 |
| 4.85 | 0 | 1.23 | 1.07 | 1.49 | 0.01 | 1.08 | 0.53 | 0.72 | 0.92 | 2.25 |
| 4.95 | 0 | 0.84 | 0.99 | 1.98 | 0.04 | 1.24 | 0.61 | 0.68 | 0.88 | 1.75 |
| 5.05 | 0 | 0.31 | 0.98 | 2.34 | 0.09 | 1.44 | 0.76 | 0.70 | 0.82 | 0.99 |
| 5.15 | 0 | 0.23 | 0.96 | 2.19 | 0.28 | 1.52 | 0.85 | 0.69 | 0.78 | 0.43 |
| 5.25 | 0 | 0.29 | 0.92 | 2.08 | 0.54 | 1.46 | 0.85 | 0.71 | 0.91 | 0.16 |
| 5.35 | 0.02 | 0.28 | 0.94 | 1.36 | 0.82 | 1.28 | 0.86 | 0.72 | 1.02 | 0.06 |
| 5.45 | 0.02 | 0.51 | 1.06 | 1.37 | 1.17 | 1.14 | 0.87 | 0.78 | 1.18 | 0.05 |
| 5.55 | 0.04 | 0.56 | 1.19 | 1.29 | 1.43 | 1.09 | 0.81 | 0.78 | 1.25 | 0.01 |
| 5.65 | 0.24 | 0.70 | 1.11 | 1.36 | 1.57 | 1.00 | 0.80 | 0.83 | 1.34 | 0.02 |
| 5.75 | 0.29 | 0.81 | 1.08 | 1.36 | 1.52 | 0.90 | 0.79 | 0.89 | 1.39 | 0.02 |
| 5.85 | 0.52 | 0.86 | 1.15 | 1.48 | 1.37 | 0.86 | 0.75 | 0.97 | 1.43 | 0.01 |
| 5.95 | 0.87 | 0.79 | 1.08 | 1.44 | 1.42 | 0.82 | 0.74 | 1.13 | 1.48 | 0.09 |

At 850 K:

| r (Å) | O–O | O–Si | O–S | O–Mn | Si–Si | Si–S | Si–Mn | S–S | S–Mn | Mn–Mn |
| --- | --- | --- | --- | --- | --- | --- | --- | --- | --- | --- |
| 1.45 | 0 | 0.16 | 0 | 0 | 0 | 0 | 0 | 0 | 0 | 0 |
| 1.55 | 0 | 22.49 | 0 | 0 | 0 | 0 | 0 | 0 | 0 | 0 |
| 1.65 | 0 | 40.83 | 0 | 0 | 0 | 0 | 0 | 0 | 0 | 0 |
| 1.75 | 0 | 6.13 | 0 | 0 | 0 | 0 | 0 | 0 | 0 | 0 |
| 1.85 | 0 | 0.14 | 0 | 0 | 0 | 0.01 | 0 | 0 | 0 | 0 |
| 1.95 | 0 | 0.03 | 0 | 0 | 0 | 0.80 | 0 | 0.45 | 0 | 0 |
| 2.05 | 0 | 0 | 0 | 0 | 0 | 6.88 | 0 | 1.50 | 0 | 0 |
| 2.15 | 0 | 0 | 0 | 0 | 0 | 9.76 | 0 | 0.97 | 0.06 | 0 |
| 2.25 | 0 | 0 | 0 | 0 | 0 | 4.07 | 0 | 0.21 | 0.91 | 0 |
| 2.35 | 0 | 0 | 0 | 0 | 0 | 0.82 | 0 | 0.02 | 3.64 | 0 |
| 2.45 | 0 | 0 | 0.01 | 0 | 0 | 0.08 | 0 | 0 | 5.31 | 0 |
| 2.55 | 0 | 0 | 0.02 | 0 | 0 | 0.01 | 0 | 0 | 4.92 | 0 |
| 2.65 | 0 | 0 | 0.18 | 0 | 0 | 0.01 | 0 | 0 | 3.09 | 0 |
| 2.75 | 0 | 0 | 0.95 | 0 | 0 | 0.02 | 0.05 | 0 | 1.72 | 0 |
| 2.85 | 0 | 0 | 2.69 | 0 | 0.03 | 0.06 | 0.11 | 0.02 | 0.98 | 0.06 |
| 2.95 | 0 | 0 | 4.52 | 0 | 0.47 | 0.18 | 0.44 | 0.08 | 0.58 | 0.18 |
| 3.05 | 0 | 0 | 5.46 | 0.02 | 1.35 | 0.29 | 0.96 | 0.25 | 0.43 | 0.37 |
| 3.15 | 0 | 0 | 4.52 | 0 | 2.98 | 0.45 | 1.83 | 0.68 | 0.37 | 0.77 |
| 3.25 | 0 | 0 | 2.38 | 0.02 | 2.98 | 0.44 | 2.43 | 1.32 | 0.33 | 1.46 |
| 3.35 | 0 | 0 | 1.18 | 0.08 | 2.15 | 0.42 | 2.99 | 1.88 | 0.32 | 1.78 |
| 3.45 | 0 | 0 | 0.55 | 0.15 | 2.45 | 0.31 | 3.16 | 2.38 | 0.42 | 2.08 |
| 3.55 | 0 | 0.06 | 0.47 | 0.26 | 2.01 | 0.33 | 3.33 | 2.55 | 0.48 | 1.84 |
| 3.65 | 0 | 0.16 | 0.40 | 0.48 | 1.33 | 0.46 | 3.50 | 2.37 | 0.63 | 1.06 |
| 3.75 | 0 | 0.23 | 0.42 | 0.78 | 0.46 | 0.59 | 3.09 | 1.95 | 0.76 | 0.94 |
| 3.85 | 0 | 0.57 | 0.44 | 1.04 | 0.23 | 0.71 | 2.39 | 1.60 | 0.83 | 0.51 |
| 3.95 | 0 | 0.79 | 0.41 | 1.44 | 0.05 | 0.87 | 1.59 | 1.37 | 0.89 | 0.21 |
| 4.05 | 0 | 0.97 | 0.47 | 1.84 | 0 | 1.00 | 1.02 | 1.14 | 0.93 | 0.18 |
| 4.15 | 0 | 0.74 | 0.55 | 1.68 | 0 | 1.20 | 0.73 | 1.07 | 0.96 | 0.16 |
| 4.25 | 0 | 0.85 | 0.60 | 1.78 | 0 | 1.36 | 0.45 | 0.97 | 0.88 | 0.24 |
| 4.35 | 0 | 0.55 | 0.83 | 1.65 | 0 | 1.43 | 0.35 | 0.88 | 0.87 | 0.37 |
| 4.45 | 0 | 0.37 | 0.91 | 1.32 | 0 | 1.45 | 0.28 | 0.82 | 0.86 | 0.77 |
| 4.55 | 0 | 0.37 | 0.97 | 1.15 | 0 | 1.32 | 0.22 | 0.78 | 0.89 | 1.27 |
| 4.65 | 0 | 0.65 | 1.02 | 1.07 | 0 | 1.19 | 0.37 | 0.76 | 0.89 | 1.64 |
| 4.75 | 0 | 0.93 | 0.94 | 1.26 | 0 | 1.15 | 0.40 | 0.72 | 0.94 | 1.94 |
| 4.85 | 0 | 1.03 | 0.92 | 1.64 | 0.02 | 1.11 | 0.48 | 0.74 | 0.88 | 1.65 |
| 4.95 | 0 | 0.69 | 0.96 | 2.02 | 0.05 | 1.25 | 0.65 | 0.74 | 0.86 | 1.61 |
| 5.05 | 0 | 0.46 | 0.94 | 2.20 | 0.16 | 1.33 | 0.72 | 0.73 | 0.85 | 0.96 |
| 5.15 | 0 | 0.30 | 0.98 | 2.22 | 0.33 | 1.39 | 0.83 | 0.71 | 0.91 | 0.54 |
| 5.25 | 0 | 0.25 | 0.99 | 1.88 | 0.54 | 1.38 | 0.76 | 0.71 | 0.95 | 0.42 |
| 5.35 | 0.05 | 0.34 | 1.07 | 1.61 | 0.85 | 1.31 | 0.75 | 0.72 | 1.09 | 0.21 |
| 5.45 | 0.05 | 0.45 | 1.05 | 1.51 | 1.16 | 1.14 | 0.83 | 0.73 | 1.20 | 0.18 |
| 5.55 | 0.05 | 0.55 | 1.13 | 1.28 | 1.32 | 1.12 | 0.87 | 0.80 | 1.22 | 0.08 |
| 5.65 | 0.20 | 0.57 | 1.07 | 1.32 | 1.39 | 1.00 | 0.81 | 0.85 | 1.32 | 0.04 |
| 5.75 | 0.23 | 0.64 | 1.15 | 1.27 | 1.51 | 0.93 | 0.81 | 0.91 | 1.30 | 0.09 |
| 5.85 | 0.43 | 0.76 | 1.13 | 1.28 | 1.38 | 0.91 | 0.80 | 0.98 | 1.37 | 0.09 |
| 5.95 | 0.63 | 0.84 | 1.16 | 1.25 | 1.37 | 0.83 | 0.89 | 1.04 | 1.31 | 0.16 |

At 1125 K:

| r (Å) | O–O | O–Si | O–S | O–Mn | Si–Si | Si–S | Si–Mn | S–S | S–Mn | Mn–Mn |
| --- | --- | --- | --- | --- | --- | --- | --- | --- | --- | --- |
| 1.45 | 0 | 0.44 | 0 | 0 | 0 | 0 | 0 | 0 | 0 | 0 |
| 1.55 | 0 | 21.81 | 0 | 0 | 0 | 0 | 0 | 0 | 0 | 0 |
| 1.65 | 0 | 39.79 | 0 | 0 | 0 | 0 | 0 | 0 | 0 | 0 |
| 1.75 | 0 | 8.92 | 0 | 0 | 0 | 0 | 0 | 0 | 0 | 0 |
| 1.85 | 0 | 0.25 | 0 | 0 | 0 | 0.02 | 0 | 0.04 | 0 | 0 |
| 1.95 | 0 | 0 | 0 | 0 | 0 | 1.07 | 0 | 0.51 | 0 | 0 |
| 2.05 | 0 | 0 | 0 | 0 | 0 | 6.62 | 0 | 1.41 | 0.01 | 0 |
| 2.15 | 0 | 0 | 0 | 0 | 0 | 9.28 | 0 | 0.90 | 0.27 | 0 |
| 2.25 | 0 | 0 | 0 | 0 | 0 | 4.46 | 0 | 0.30 | 1.45 | 0 |
| 2.35 | 0 | 0 | 0 | 0 | 0 | 1.22 | 0 | 0.05 | 3.66 | 0 |
| 2.45 | 0 | 0 | 0.02 | 0.03 | 0 | 0.20 | 0 | 0 | 4.93 | 0 |
| 2.55 | 0 | 0 | 0.10 | 0 | 0 | 0.03 | 0 | 0 | 4.38 | 0 |
| 2.65 | 0 | 0 | 0.47 | 0.03 | 0 | 0.01 | 0.01 | 0 | 2.89 | 0.05 |
| 2.75 | 0 | 0 | 1.12 | 0.02 | 0 | 0.03 | 0.05 | 0.01 | 1.74 | 0.07 |
| 2.85 | 0 | 0 | 2.65 | 0 | 0.08 | 0.10 | 0.19 | 0.04 | 1.14 | 0.02 |
| 2.95 | 0 | 0 | 4.26 | 0.02 | 0.37 | 0.17 | 0.48 | 0.13 | 0.68 | 0.16 |
| 3.05 | 0 | 0 | 5.38 | 0.02 | 1.58 | 0.29 | 1.08 | 0.39 | 0.50 | 0.61 |
| 3.15 | 0 | 0.01 | 4.12 | 0.05 | 2.84 | 0.42 | 1.57 | 0.74 | 0.46 | 0.57 |
| 3.25 | 0 | 0 | 2.64 | 0.08 | 3.03 | 0.48 | 2.30 | 1.31 | 0.40 | 1.46 |
| 3.35 | 0 | 0.01 | 1.41 | 0.17 | 2.34 | 0.44 | 3.06 | 1.89 | 0.40 | 1.84 |
| 3.45 | 0 | 0.02 | 0.76 | 0.27 | 1.98 | 0.36 | 3.11 | 2.14 | 0.43 | 1.91 |
| 3.55 | 0 | 0.11 | 0.54 | 0.35 | 2.03 | 0.33 | 3.13 | 2.36 | 0.44 | 1.64 |
| 3.65 | 0 | 0.21 | 0.36 | 0.55 | 1.32 | 0.41 | 3.26 | 2.18 | 0.59 | 1.30 |
| 3.75 | 0 | 0.31 | 0.30 | 0.86 | 0.79 | 0.56 | 2.92 | 1.89 | 0.69 | 0.95 |
| 3.85 | 0 | 0.42 | 0.37 | 1.16 | 0.29 | 0.73 | 2.38 | 1.60 | 0.71 | 0.48 |
| 3.95 | 0 | 0.66 | 0.44 | 1.50 | 0.12 | 0.89 | 1.82 | 1.37 | 0.79 | 0.30 |
| 4.05 | 0 | 0.72 | 0.46 | 1.36 | 0.04 | 0.99 | 1.28 | 1.24 | 0.92 | 0.28 |
| 4.15 | 0 | 0.74 | 0.46 | 1.37 | 0 | 1.13 | 0.91 | 1.07 | 0.93 | 0.23 |
| 4.25 | 0 | 0.73 | 0.61 | 1.51 | 0 | 1.27 | 0.61 | 0.96 | 0.92 | 0.38 |
| 4.35 | 0 | 0.61 | 0.70 | 1.53 | 0 | 1.41 | 0.42 | 0.94 | 0.85 | 0.55 |
| 4.45 | 0 | 0.59 | 0.85 | 1.28 | 0 | 1.43 | 0.32 | 0.90 | 0.93 | 0.83 |
| 4.55 | 0 | 0.62 | 0.94 | 1.20 | 0 | 1.31 | 0.36 | 0.84 | 0.96 | 1.12 |
| 4.65 | 0 | 0.75 | 0.91 | 1.36 | 0.01 | 1.18 | 0.34 | 0.82 | 0.95 | 1.44 |
| 4.75 | 0 | 0.89 | 0.86 | 1.46 | 0.01 | 1.12 | 0.38 | 0.74 | 0.94 | 1.72 |
| 4.85 | 0 | 0.83 | 0.90 | 1.92 | 0.04 | 1.11 | 0.41 | 0.74 | 0.89 | 1.57 |
| 4.95 | 0 | 0.65 | 0.89 | 2.04 | 0.06 | 1.10 | 0.50 | 0.77 | 0.94 | 1.34 |
| 5.05 | 0 | 0.50 | 0.92 | 2.11 | 0.17 | 1.26 | 0.61 | 0.75 | 0.95 | 1.11 |
| 5.15 | 0 | 0.33 | 1.00 | 2.05 | 0.34 | 1.29 | 0.66 | 0.72 | 0.95 | 0.58 |
| 5.25 | 0.03 | 0.32 | 1.01 | 1.88 | 0.46 | 1.27 | 0.73 | 0.74 | 1.01 | 0.59 |
| 5.35 | 0.05 | 0.19 | 1.08 | 1.57 | 0.73 | 1.25 | 0.76 | 0.71 | 1.08 | 0.28 |
| 5.45 | 0.02 | 0.35 | 1.16 | 1.22 | 0.98 | 1.19 | 0.85 | 0.71 | 1.17 | 0.25 |
| 5.55 | 0.14 | 0.37 | 1.20 | 1.16 | 1.22 | 1.15 | 0.95 | 0.75 | 1.26 | 0.12 |
| 5.65 | 0.11 | 0.39 | 1.24 | 1.04 | 1.25 | 1.09 | 0.84 | 0.82 | 1.25 | 0.11 |
| 5.75 | 0.30 | 0.54 | 1.20 | 1.06 | 1.27 | 1.09 | 0.83 | 0.86 | 1.21 | 0.09 |
| 5.85 | 0.15 | 0.69 | 1.21 | 1.30 | 1.34 | 0.99 | 1.00 | 0.96 | 1.23 | 0.14 |
| 5.95 | 0.44 | 0.74 | 1.13 | 1.06 | 1.37 | 0.89 | 0.85 | 1.05 | 1.21 | 0.16 |

At 1400 K:

| r (Å) | O–O | O–Si | O–S | O–Mn | Si–Si | Si–S | Si–Mn | S–S | S–Mn | Mn–Mn |
| --- | --- | --- | --- | --- | --- | --- | --- | --- | --- | --- |
| 1.45 | 0 | 1.04 | 0 | 0 | 0 | 0 | 0 | 0 | 0 | 0 |
| 1.55 | 0 | 21.03 | 0 | 0 | 0 | 0 | 0 | 0 | 0 | 0 |
| 1.65 | 0 | 36.60 | 0 | 0 | 0 | 0 | 0 | 0 | 0 | 0 |
| 1.75 | 0 | 10.61 | 0 | 0 | 0 | 0 | 0 | 0 | 0 | 0 |
| 1.85 | 0 | 1.09 | 0 | 0 | 0 | 0.06 | 0 | 0.06 | 0 | 0 |
| 1.95 | 0 | 0.06 | 0 | 0 | 0 | 1.63 | 0 | 0.55 | 0 | 0 |
| 2.05 | 0 | 0 | 0 | 0 | 0 | 6.80 | 0 | 1.17 | 0.01 | 0 |
| 2.15 | 0 | 0 | 0 | 0.04 | 0 | 7.83 | 0 | 0.92 | 0.26 | 0 |
| 2.25 | 0 | 0 | 0 | 0 | 0 | 4.31 | 0 | 0.34 | 1.59 | 0 |
| 2.35 | 0 | 0 | 0 | 0 | 0 | 1.55 | 0 | 0.08 | 3.52 | 0 |
| 2.45 | 0 | 0 | 0.03 | 0.03 | 0 | 0.40 | 0 | 0.03 | 4.41 | 0 |
| 2.55 | 0 | 0 | 0.13 | 0 | 0 | 0.10 | 0.01 | 0.01 | 4.03 | 0 |
| 2.65 | 0 | 0 | 0.65 | 0 | 0 | 0.04 | 0.03 | 0.01 | 2.73 | 0 |
| 2.75 | 0 | 0 | 1.35 | 0.05 | 0.02 | 0.03 | 0.09 | 0.04 | 1.95 | 0 |
| 2.85 | 0 | 0 | 2.62 | 0.04 | 0.14 | 0.07 | 0.29 | 0.06 | 1.27 | 0.07 |
| 2.95 | 0 | 0 | 3.93 | 0.02 | 0.56 | 0.13 | 0.68 | 0.21 | 0.91 | 0.12 |
| 3.05 | 0 | 0 | 4.28 | 0.04 | 1.43 | 0.28 | 1.39 | 0.43 | 0.70 | 0.48 |
| 3.15 | 0 | 0 | 3.84 | 0.05 | 2.62 | 0.33 | 1.70 | 0.83 | 0.59 | 0.60 |
| 3.25 | 0 | 0.01 | 2.67 | 0.23 | 2.97 | 0.43 | 2.29 | 1.29 | 0.51 | 1.00 |
| 3.35 | 0 | 0.01 | 1.64 | 0.33 | 2.21 | 0.44 | 2.77 | 1.90 | 0.48 | 1.17 |
| 3.45 | 0 | 0.02 | 1.00 | 0.35 | 1.84 | 0.42 | 3.06 | 2.16 | 0.53 | 1.44 |
| 3.55 | 0 | 0.11 | 0.62 | 0.53 | 1.89 | 0.43 | 3.13 | 2.16 | 0.59 | 1.14 |
| 3.65 | 0 | 0.14 | 0.48 | 0.50 | 1.28 | 0.48 | 2.89 | 2.12 | 0.59 | 1.25 |
| 3.75 | 0 | 0.42 | 0.44 | 0.68 | 0.83 | 0.56 | 2.78 | 1.86 | 0.72 | 1.00 |
| 3.85 | 0 | 0.42 | 0.50 | 1.04 | 0.53 | 0.68 | 2.15 | 1.55 | 0.67 | 1.00 |
| 3.95 | 0 | 0.51 | 0.47 | 1.20 | 0.17 | 0.84 | 1.63 | 1.38 | 0.79 | 0.59 |
| 4.05 | 0 | 0.62 | 0.51 | 1.31 | 0.11 | 0.99 | 1.20 | 1.20 | 0.83 | 0.38 |
| 4.15 | 0 | 0.59 | 0.61 | 1.32 | 0.02 | 1.16 | 0.91 | 1.08 | 0.86 | 0.61 |
| 4.25 | 0 | 0.80 | 0.66 | 1.49 | 0.01 | 1.22 | 0.68 | 1.01 | 0.90 | 0.49 |
| 4.35 | 0 | 0.64 | 0.76 | 1.39 | 0 | 1.34 | 0.56 | 0.93 | 0.86 | 0.62 |
| 4.45 | 0 | 0.52 | 0.85 | 1.10 | 0 | 1.40 | 0.48 | 0.88 | 0.84 | 0.86 |
| 4.55 | 0 | 0.72 | 0.88 | 1.49 | 0.01 | 1.32 | 0.47 | 0.85 | 0.88 | 1.03 |
| 4.65 | 0 | 0.66 | 0.85 | 1.64 | 0 | 1.24 | 0.43 | 0.81 | 0.83 | 1.24 |
| 4.75 | 0 | 0.74 | 0.91 | 1.63 | 0.02 | 1.19 | 0.46 | 0.79 | 0.90 | 1.55 |
| 4.85 | 0 | 0.99 | 0.88 | 1.94 | 0.04 | 1.21 | 0.50 | 0.80 | 0.86 | 1.53 |
| 4.95 | 0 | 0.77 | 0.89 | 2.00 | 0.12 | 1.20 | 0.50 | 0.74 | 0.91 | 1.42 |
| 5.05 | 0 | 0.49 | 0.91 | 2.10 | 0.27 | 1.31 | 0.57 | 0.79 | 0.95 | 0.96 |
| 5.15 | 0.03 | 0.51 | 0.93 | 2.15 | 0.42 | 1.29 | 0.71 | 0.76 | 1.00 | 0.78 |
| 5.25 | 0.03 | 0.43 | 0.99 | 1.99 | 0.57 | 1.28 | 0.74 | 0.73 | 1.08 | 0.61 |
| 5.35 | 0.05 | 0.36 | 1.07 | 1.62 | 0.83 | 1.24 | 0.69 | 0.75 | 1.18 | 0.40 |
| 5.45 | 0.05 | 0.39 | 1.15 | 1.43 | 0.95 | 1.20 | 0.85 | 0.75 | 1.17 | 0.32 |
| 5.55 | 0.14 | 0.56 | 1.13 | 1.30 | 1.06 | 1.09 | 0.79 | 0.78 | 1.21 | 0.24 |
| 5.65 | 0.29 | 0.48 | 1.14 | 1.19 | 1.31 | 1.01 | 0.80 | 0.82 | 1.20 | 0.22 |
| 5.75 | 0.30 | 0.61 | 1.18 | 1.14 | 1.30 | 0.99 | 0.93 | 0.88 | 1.23 | 0.26 |
| 5.85 | 0.43 | 0.73 | 1.22 | 1.12 | 1.41 | 0.93 | 0.96 | 0.93 | 1.21 | 0.24 |
| 5.95 | 0.62 | 0.76 | 1.15 | 1.16 | 1.33 | 0.86 | 0.97 | 1.00 | 1.18 | 0.35 |

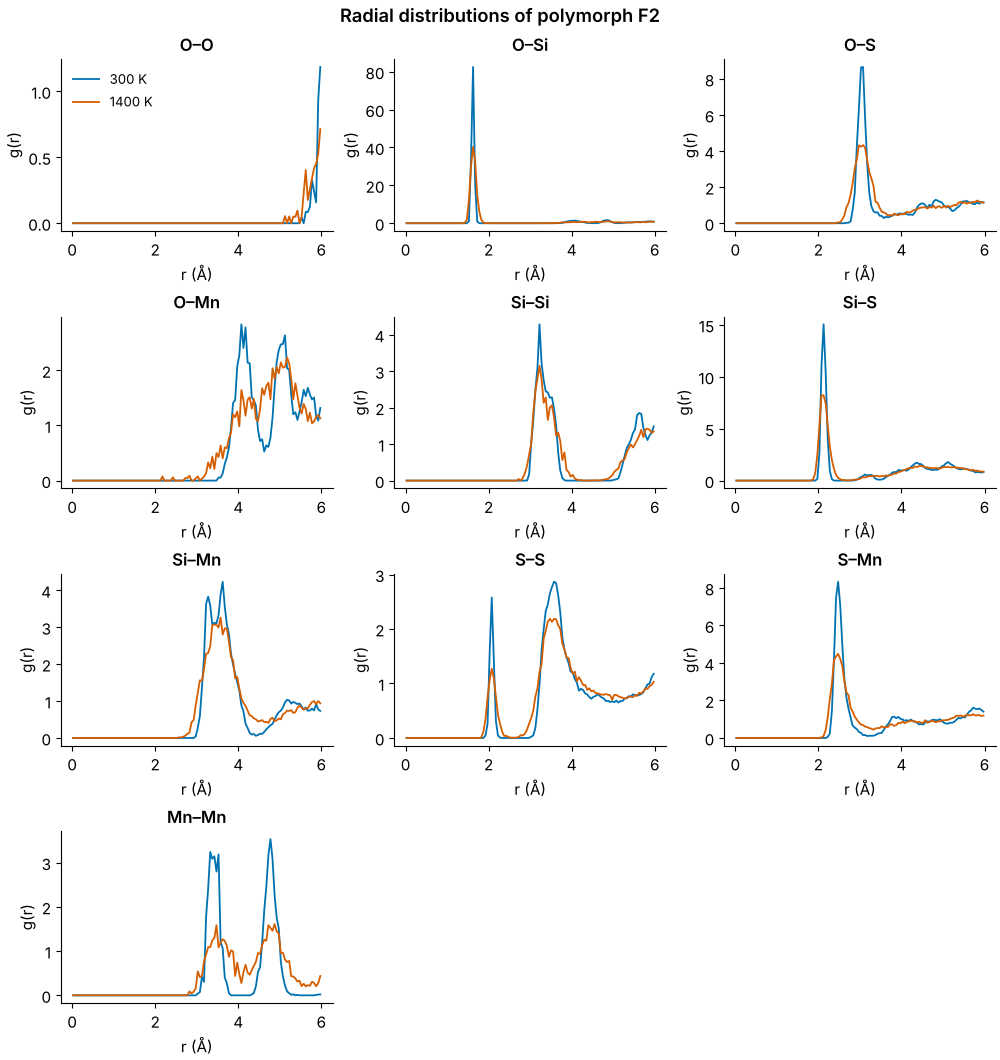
The radial distribution of each pair of elements in polymorph F2, at 300 and 1400 K.

The number of neighbours is the integral of 4πr²ρ g(r) out to the minimum after the first peak, on the finer steps. A peak under 0.8 doesn't count, and a pair is left out unless g(r), smoothed, then falls to under 1 and under 0.6 of the peak within the range gathered.

| T (K) | Pair | Peak (Å) | Height | Minimum (Å) | Of the second round the first | Of the first round the second |
| --- | --- | --- | --- | --- | --- | --- |
| 300 | O–Si | 1.62 | 82.5 | 1.90 | 2.00 | 0.67 |
| 575 | O–Si | 1.62 | 59.0 | 1.95 | 2.00 | 0.67 |
| 850 | O–Si | 1.62 | 50.8 | 2.10 | 2.00 | 0.67 |
| 1125 | O–Si | 1.62 | 47.3 | 2.00 | 2.00 | 0.67 |
| 1400 | O–Si | 1.62 | 40.3 | 2.15 | 2.00 | 0.67 |
| 300 | O–S | 3.08 | 8.7 | 3.65 | 7.11 | 0.79 |
| 575 | O–S | 3.03 | 6.7 | 3.85 | 7.48 | 0.83 |
| 850 | O–S | 3.03 | 5.7 | 3.95 | 7.70 | 0.86 |
| 1125 | O–S | 3.03 | 5.6 | 3.75 | 7.22 | 0.80 |
| 1400 | O–S | 3.08 | 4.3 | 3.80 | 7.25 | 0.81 |
| 300 | O–Mn | 4.08 | 2.8 | 4.65 | 1.85 | 0.93 |
| 575 | O–Mn | 4.17 | 2.2 | 4.70 | 1.90 | 0.95 |
| 300 | Si–Si | 3.23 | 4.3 | 4.00 | 2.00 | 2.00 |
| 575 | Si–Si | 3.18 | 3.5 | 4.15 | 2.00 | 2.00 |
| 850 | Si–Si | 3.18 | 3.6 | 4.20 | 2.00 | 2.00 |
| 1125 | Si–Si | 3.18 | 3.3 | 4.25 | 2.00 | 2.00 |
| 1400 | Si–Si | 3.23 | 3.1 | 4.40 | 2.00 | 2.00 |
| 300 | Si–S | 2.12 | 15.0 | 2.55 | 3.33 | 1.11 |
| 575 | Si–S | 2.12 | 12.4 | 2.70 | 3.33 | 1.11 |
| 850 | Si–S | 2.12 | 10.6 | 2.65 | 3.33 | 1.11 |
| 1125 | Si–S | 2.12 | 10.2 | 2.65 | 3.33 | 1.11 |
| 1400 | Si–S | 2.08 | 8.2 | 2.75 | 3.34 | 1.11 |
| 300 | Si–Mn | 3.62 | 4.2 | 4.45 | 2.67 | 4.01 |
| 575 | Si–Mn | 3.53 | 3.7 | 4.50 | 2.68 | 4.02 |
| 850 | Si–Mn | 3.62 | 3.7 | 4.55 | 2.69 | 4.03 |
| 1125 | Si–Mn | 3.68 | 3.5 | 4.65 | 2.73 | 4.09 |
| 1400 | Si–Mn | 3.58 | 3.3 | 4.70 | 2.77 | 4.15 |
| 300 | S–S | 2.08 | 2.6 | 2.45 | 0.44 | 0.44 |
| 575 | S–S | 2.08 | 2.1 | 2.55 | 0.44 | 0.44 |
| 850 | S–S | 2.08 | 1.7 | 2.55 | 0.44 | 0.44 |
| 1125 | S–S | 2.08 | 1.4 | 2.65 | 0.44 | 0.44 |
| 1400 | S–S | 2.08 | 1.3 | 2.60 | 0.44 | 0.44 |
| 300 | S–Mn | 2.48 | 8.3 | 3.25 | 1.05 | 4.75 |
| 575 | S–Mn | 2.48 | 6.5 | 3.25 | 1.05 | 4.74 |
| 850 | S–Mn | 2.48 | 5.4 | 3.30 | 1.06 | 4.79 |
| 1125 | S–Mn | 2.48 | 5.0 | 3.30 | 1.05 | 4.71 |
| 1400 | S–Mn | 2.48 | 4.5 | 3.35 | 1.09 | 4.89 |
| 300 | Mn–Mn | 3.33 | 3.2 | 3.95 | 1.00 | 1.00 |
| 575 | Mn–Mn | 3.38 | 2.7 | 4.05 | 1.00 | 1.00 |
| 850 | Mn–Mn | 3.48 | 2.2 | 4.15 | 1.00 | 1.00 |
| 1125 | Mn–Mn | 3.48 | 2.0 | 4.10 | 0.99 | 0.99 |
| 1400 | Mn–Mn | 3.48 | 1.6 | 4.10 | 0.90 | 0.90 |

### Vibrational spectra

Each element's spectrum is the power of the Fourier transform of its velocities, in overlapping windows of 4 ps, with the frequencies corrected for the time step. For comparison the 720 harmonic modes of the same box were found at 0 K by finite displacements, up to 33.9 THz, and none is imaginary beyond 0.3i THz. The difference between the two is from expansion and anharmonic motion.

The spectrum of O in 1/THz, smoothed by a Gaussian of σ = 0.45 THz, up to 38.6 THz and without the empty rows:

| THz | Harmonic | 300 K | 575 K | 850 K | 1125 K | 1400 K |
| --- | --- | --- | --- | --- | --- | --- |
| 0.38 | 0.008 | 0.008 | 0.007 | 0.009 | 0.011 | 0.010 |
| 1.12 | 0.033 | 0.031 | 0.028 | 0.032 | 0.034 | 0.032 |
| 1.88 | 0.045 | 0.045 | 0.038 | 0.041 | 0.040 | 0.039 |
| 2.62 | 0.037 | 0.041 | 0.035 | 0.034 | 0.035 | 0.035 |
| 3.38 | 0.033 | 0.031 | 0.032 | 0.034 | 0.034 | 0.034 |
| 4.12 | 0.036 | 0.034 | 0.033 | 0.037 | 0.038 | 0.037 |
| 4.88 | 0.038 | 0.040 | 0.036 | 0.043 | 0.042 | 0.042 |
| 5.62 | 0.044 | 0.043 | 0.043 | 0.047 | 0.046 | 0.046 |
| 6.38 | 0.065 | 0.061 | 0.056 | 0.058 | 0.057 | 0.051 |
| 7.12 | 0.077 | 0.066 | 0.060 | 0.061 | 0.063 | 0.059 |
| 7.88 | 0.055 | 0.056 | 0.058 | 0.061 | 0.066 | 0.065 |
| 8.62 | 0.081 | 0.085 | 0.094 | 0.096 | 0.099 | 0.105 |
| 9.38 | 0.177 | 0.170 | 0.173 | 0.150 | 0.147 | 0.150 |
| 10.12 | 0.115 | 0.115 | 0.112 | 0.105 | 0.107 | 0.097 |
| 10.88 | 0.025 | 0.031 | 0.040 | 0.042 | 0.053 | 0.049 |
| 11.62 | 0.020 | 0.021 | 0.027 | 0.026 | 0.032 | 0.030 |
| 12.38 | 0.021 | 0.018 | 0.020 | 0.019 | 0.020 | 0.019 |
| 13.12 | 0.010 | 0.009 | 0.010 | 0.010 | 0.011 | 0.012 |
| 13.88 | 0.002 | 0.004 | 0.005 | 0.006 | 0.008 | 0.009 |
| 14.62 | 0.002 | 0.004 | 0.005 | 0.007 | 0.007 | 0.008 |
| 15.38 | 0.006 | 0.008 | 0.007 | 0.007 | 0.007 | 0.007 |
| 16.12 | 0.007 | 0.006 | 0.005 | 0.005 | 0.006 | 0.006 |
| 16.88 | 0.003 | 0.003 | 0.003 | 0.004 | 0.005 | 0.005 |
| 17.62 | 0.002 | 0.003 | 0.003 | 0.004 | 0.005 | 0.005 |
| 18.38 | 0.002 | 0.003 | 0.003 | 0.003 | 0.005 | 0.005 |
| 19.12 | 0.001 | 0.002 | 0.002 | 0.004 | 0.005 | 0.006 |
| 19.88 | 0.001 | 0.004 | 0.006 | 0.008 | 0.007 | 0.007 |
| 20.62 | 0.013 | 0.014 | 0.012 | 0.010 | 0.007 | 0.006 |
| 21.38 | 0.017 | 0.008 | 0.006 | 0.005 | 0.005 | 0.004 |
| 22.12 | 0.001 | 0.002 | 0.002 | 0.003 | 0.003 | 0.003 |
| 22.88 | 0.000 | 0.001 | 0.001 | 0.002 | 0.002 | 0.002 |
| 23.62 | 0.000 | 0.000 | 0.001 | 0.001 | 0.002 | 0.002 |
| 24.38 | 0.000 | 0.000 | 0.001 | 0.001 | 0.002 | 0.003 |
| 25.12 | 0.000 | 0.000 | 0.001 | 0.001 | 0.002 | 0.003 |
| 25.88 | 0.000 | 0.000 | 0.001 | 0.001 | 0.002 | 0.004 |
| 26.62 | 0.000 | 0.000 | 0.001 | 0.002 | 0.003 | 0.005 |
| 27.38 | 0.000 | 0.001 | 0.001 | 0.002 | 0.005 | 0.008 |
| 28.12 | 0.000 | 0.001 | 0.002 | 0.004 | 0.007 | 0.013 |
| 28.88 | 0.000 | 0.001 | 0.004 | 0.008 | 0.011 | 0.022 |
| 29.62 | 0.000 | 0.003 | 0.006 | 0.017 | 0.022 | 0.042 |
| 30.38 | 0.000 | 0.006 | 0.020 | 0.043 | 0.046 | 0.060 |
| 31.12 | 0.008 | 0.031 | 0.070 | 0.079 | 0.072 | 0.063 |
| 31.88 | 0.090 | 0.095 | 0.105 | 0.086 | 0.067 | 0.048 |
| 32.62 | 0.085 | 0.107 | 0.092 | 0.058 | 0.039 | 0.025 |
| 33.38 | 0.106 | 0.090 | 0.038 | 0.025 | 0.018 | 0.012 |
| 34.12 | 0.063 | 0.019 | 0.011 | 0.010 | 0.009 | 0.007 |
| 34.88 | 0.004 | 0.004 | 0.005 | 0.005 | 0.005 | 0.005 |
| 35.62 | 0.000 | 0.002 | 0.002 | 0.003 | 0.003 | 0.003 |
| 36.38 | 0.000 | 0.001 | 0.001 | 0.002 | 0.002 | 0.002 |
| 37.12 | 0.000 | 0.001 | 0.001 | 0.001 | 0.001 | 0.001 |
| 37.88 | 0.000 | 0.000 | 0.001 | 0.001 | 0.001 | 0.001 |
| 38.62 | 0.000 | 0.000 | 0.000 | 0.001 | 0.001 | 0.001 |

The spectrum of Si in 1/THz, smoothed by a Gaussian of σ = 0.45 THz, up to 38.6 THz and without the empty rows:

| THz | Harmonic | 300 K | 575 K | 850 K | 1125 K | 1400 K |
| --- | --- | --- | --- | --- | --- | --- |
| 0.38 | 0.009 | 0.007 | 0.007 | 0.009 | 0.009 | 0.010 |
| 1.12 | 0.029 | 0.026 | 0.028 | 0.030 | 0.030 | 0.030 |
| 1.88 | 0.033 | 0.033 | 0.033 | 0.035 | 0.035 | 0.035 |
| 2.62 | 0.035 | 0.036 | 0.035 | 0.037 | 0.039 | 0.038 |
| 3.38 | 0.041 | 0.036 | 0.039 | 0.042 | 0.041 | 0.041 |
| 4.12 | 0.044 | 0.041 | 0.043 | 0.047 | 0.046 | 0.046 |
| 4.88 | 0.053 | 0.053 | 0.052 | 0.055 | 0.053 | 0.055 |
| 5.62 | 0.053 | 0.052 | 0.053 | 0.055 | 0.055 | 0.055 |
| 6.38 | 0.047 | 0.045 | 0.046 | 0.051 | 0.049 | 0.049 |
| 7.12 | 0.046 | 0.042 | 0.044 | 0.047 | 0.046 | 0.046 |
| 7.88 | 0.041 | 0.038 | 0.040 | 0.041 | 0.040 | 0.037 |
| 8.62 | 0.025 | 0.024 | 0.024 | 0.024 | 0.024 | 0.023 |
| 9.38 | 0.019 | 0.017 | 0.019 | 0.017 | 0.018 | 0.019 |
| 10.12 | 0.012 | 0.011 | 0.013 | 0.013 | 0.015 | 0.017 |
| 10.88 | 0.006 | 0.007 | 0.010 | 0.012 | 0.015 | 0.019 |
| 11.62 | 0.008 | 0.009 | 0.013 | 0.016 | 0.021 | 0.025 |
| 12.38 | 0.015 | 0.016 | 0.022 | 0.024 | 0.029 | 0.034 |
| 13.12 | 0.017 | 0.019 | 0.028 | 0.033 | 0.040 | 0.044 |
| 13.88 | 0.030 | 0.038 | 0.046 | 0.048 | 0.054 | 0.062 |
| 14.62 | 0.052 | 0.053 | 0.057 | 0.069 | 0.086 | 0.091 |
| 15.38 | 0.074 | 0.103 | 0.106 | 0.113 | 0.119 | 0.113 |
| 16.12 | 0.132 | 0.148 | 0.140 | 0.131 | 0.118 | 0.108 |
| 16.88 | 0.151 | 0.145 | 0.125 | 0.104 | 0.091 | 0.082 |
| 17.62 | 0.105 | 0.095 | 0.082 | 0.073 | 0.067 | 0.058 |
| 18.38 | 0.072 | 0.069 | 0.057 | 0.043 | 0.040 | 0.037 |
| 19.12 | 0.031 | 0.032 | 0.035 | 0.030 | 0.033 | 0.034 |
| 19.88 | 0.045 | 0.044 | 0.043 | 0.041 | 0.037 | 0.035 |
| 20.62 | 0.044 | 0.043 | 0.038 | 0.034 | 0.024 | 0.021 |
| 21.38 | 0.032 | 0.017 | 0.013 | 0.012 | 0.009 | 0.009 |
| 22.12 | 0.002 | 0.003 | 0.003 | 0.004 | 0.004 | 0.005 |
| 22.88 | 0.000 | 0.001 | 0.002 | 0.002 | 0.003 | 0.003 |
| 23.62 | 0.000 | 0.000 | 0.001 | 0.001 | 0.002 | 0.002 |
| 24.38 | 0.000 | 0.000 | 0.001 | 0.001 | 0.002 | 0.002 |
| 25.12 | 0.000 | 0.000 | 0.001 | 0.001 | 0.002 | 0.002 |
| 25.88 | 0.000 | 0.000 | 0.001 | 0.001 | 0.002 | 0.002 |
| 26.62 | 0.000 | 0.000 | 0.001 | 0.001 | 0.002 | 0.002 |
| 27.38 | 0.000 | 0.000 | 0.001 | 0.001 | 0.002 | 0.002 |
| 28.12 | 0.000 | 0.000 | 0.001 | 0.001 | 0.002 | 0.002 |
| 28.88 | 0.000 | 0.000 | 0.001 | 0.002 | 0.002 | 0.003 |
| 29.62 | 0.000 | 0.000 | 0.001 | 0.002 | 0.003 | 0.005 |
| 30.38 | 0.000 | 0.001 | 0.002 | 0.004 | 0.005 | 0.006 |
| 31.12 | 0.001 | 0.003 | 0.006 | 0.007 | 0.007 | 0.006 |
| 31.88 | 0.008 | 0.008 | 0.009 | 0.008 | 0.006 | 0.005 |
| 32.62 | 0.007 | 0.008 | 0.008 | 0.005 | 0.004 | 0.003 |
| 33.38 | 0.008 | 0.007 | 0.003 | 0.002 | 0.002 | 0.002 |
| 34.12 | 0.005 | 0.002 | 0.001 | 0.001 | 0.001 | 0.001 |
| 34.88 | 0.000 | 0.000 | 0.001 | 0.001 | 0.001 | 0.001 |
| 35.62 | 0.000 | 0.000 | 0.000 | 0.000 | 0.000 | 0.001 |

The spectrum of S in 1/THz, smoothed by a Gaussian of σ = 0.45 THz, up to 38.6 THz and without the empty rows:

| THz | Harmonic | 300 K | 575 K | 850 K | 1125 K | 1400 K |
| --- | --- | --- | --- | --- | --- | --- |
| 0.38 | 0.012 | 0.011 | 0.012 | 0.014 | 0.017 | 0.019 |
| 1.12 | 0.051 | 0.051 | 0.053 | 0.059 | 0.061 | 0.061 |
| 1.88 | 0.081 | 0.087 | 0.081 | 0.086 | 0.088 | 0.085 |
| 2.62 | 0.093 | 0.098 | 0.092 | 0.093 | 0.098 | 0.094 |
| 3.38 | 0.094 | 0.090 | 0.095 | 0.098 | 0.092 | 0.094 |
| 4.12 | 0.083 | 0.079 | 0.080 | 0.085 | 0.082 | 0.086 |
| 4.88 | 0.073 | 0.075 | 0.074 | 0.079 | 0.081 | 0.086 |
| 5.62 | 0.074 | 0.077 | 0.079 | 0.082 | 0.087 | 0.089 |
| 6.38 | 0.082 | 0.084 | 0.086 | 0.089 | 0.089 | 0.087 |
| 7.12 | 0.086 | 0.084 | 0.085 | 0.084 | 0.079 | 0.076 |
| 7.88 | 0.075 | 0.073 | 0.075 | 0.070 | 0.066 | 0.062 |
| 8.62 | 0.063 | 0.059 | 0.055 | 0.052 | 0.050 | 0.050 |
| 9.38 | 0.049 | 0.048 | 0.048 | 0.044 | 0.045 | 0.047 |
| 10.12 | 0.040 | 0.039 | 0.042 | 0.040 | 0.042 | 0.043 |
| 10.88 | 0.034 | 0.031 | 0.039 | 0.039 | 0.044 | 0.044 |
| 11.62 | 0.040 | 0.038 | 0.046 | 0.043 | 0.046 | 0.044 |
| 12.38 | 0.042 | 0.040 | 0.044 | 0.039 | 0.041 | 0.042 |
| 13.12 | 0.028 | 0.028 | 0.038 | 0.038 | 0.042 | 0.043 |
| 13.88 | 0.038 | 0.044 | 0.049 | 0.047 | 0.047 | 0.045 |
| 14.62 | 0.057 | 0.054 | 0.043 | 0.043 | 0.039 | 0.037 |
| 15.38 | 0.038 | 0.042 | 0.033 | 0.033 | 0.030 | 0.028 |
| 16.12 | 0.031 | 0.034 | 0.030 | 0.027 | 0.024 | 0.022 |
| 16.88 | 0.029 | 0.029 | 0.024 | 0.019 | 0.016 | 0.015 |
| 17.62 | 0.019 | 0.017 | 0.014 | 0.012 | 0.011 | 0.010 |
| 18.38 | 0.011 | 0.011 | 0.008 | 0.006 | 0.005 | 0.005 |
| 19.12 | 0.004 | 0.003 | 0.003 | 0.002 | 0.003 | 0.003 |
| 19.88 | 0.002 | 0.002 | 0.002 | 0.002 | 0.002 | 0.002 |
| 20.62 | 0.001 | 0.001 | 0.001 | 0.001 | 0.001 | 0.001 |
| 21.38 | 0.001 | 0.000 | 0.001 | 0.001 | 0.001 | 0.001 |
| 22.12 | 0.000 | 0.000 | 0.000 | 0.000 | 0.001 | 0.001 |
| 22.88 | 0.000 | 0.000 | 0.000 | 0.000 | 0.001 | 0.001 |
| 23.62 | 0.000 | 0.000 | 0.000 | 0.000 | 0.000 | 0.001 |
| 24.38 | 0.000 | 0.000 | 0.000 | 0.000 | 0.000 | 0.001 |
| 25.12 | 0.000 | 0.000 | 0.000 | 0.000 | 0.000 | 0.001 |
| 25.88 | 0.000 | 0.000 | 0.000 | 0.000 | 0.000 | 0.001 |
| 26.62 | 0.000 | 0.000 | 0.000 | 0.000 | 0.001 | 0.001 |
| 27.38 | 0.000 | 0.000 | 0.000 | 0.000 | 0.001 | 0.001 |
| 28.12 | 0.000 | 0.000 | 0.000 | 0.000 | 0.000 | 0.001 |

The spectrum of Mn in 1/THz, smoothed by a Gaussian of σ = 0.45 THz, up to 38.6 THz and without the empty rows:

| THz | Harmonic | 300 K | 575 K | 850 K | 1125 K | 1400 K |
| --- | --- | --- | --- | --- | --- | --- |
| 0.38 | 0.017 | 0.016 | 0.018 | 0.025 | 0.029 | 0.040 |
| 1.12 | 0.080 | 0.083 | 0.092 | 0.122 | 0.129 | 0.144 |
| 1.88 | 0.167 | 0.187 | 0.181 | 0.210 | 0.217 | 0.218 |
| 2.62 | 0.209 | 0.222 | 0.217 | 0.205 | 0.207 | 0.201 |
| 3.38 | 0.175 | 0.168 | 0.176 | 0.166 | 0.158 | 0.155 |
| 4.12 | 0.128 | 0.125 | 0.126 | 0.128 | 0.123 | 0.119 |
| 4.88 | 0.110 | 0.109 | 0.106 | 0.099 | 0.091 | 0.092 |
| 5.62 | 0.086 | 0.084 | 0.084 | 0.076 | 0.073 | 0.073 |
| 6.38 | 0.074 | 0.073 | 0.075 | 0.068 | 0.066 | 0.062 |
| 7.12 | 0.079 | 0.071 | 0.069 | 0.059 | 0.058 | 0.053 |
| 7.88 | 0.062 | 0.060 | 0.056 | 0.051 | 0.048 | 0.045 |
| 8.62 | 0.056 | 0.050 | 0.045 | 0.039 | 0.037 | 0.034 |
| 9.38 | 0.037 | 0.032 | 0.030 | 0.026 | 0.027 | 0.026 |
| 10.12 | 0.023 | 0.021 | 0.022 | 0.019 | 0.020 | 0.020 |
| 10.88 | 0.013 | 0.011 | 0.012 | 0.012 | 0.013 | 0.013 |
| 11.62 | 0.005 | 0.006 | 0.007 | 0.007 | 0.009 | 0.009 |
| 12.38 | 0.003 | 0.004 | 0.005 | 0.005 | 0.006 | 0.006 |
| 13.12 | 0.001 | 0.002 | 0.003 | 0.003 | 0.004 | 0.004 |
| 13.88 | 0.000 | 0.001 | 0.002 | 0.003 | 0.003 | 0.003 |
| 14.62 | 0.000 | 0.001 | 0.002 | 0.002 | 0.003 | 0.003 |
| 15.38 | 0.000 | 0.001 | 0.002 | 0.002 | 0.002 | 0.003 |
| 16.12 | 0.001 | 0.001 | 0.002 | 0.002 | 0.002 | 0.002 |
| 16.88 | 0.001 | 0.001 | 0.001 | 0.001 | 0.001 | 0.001 |
| 17.62 | 0.001 | 0.001 | 0.001 | 0.001 | 0.001 | 0.001 |
| 18.38 | 0.000 | 0.000 | 0.000 | 0.000 | 0.001 | 0.001 |

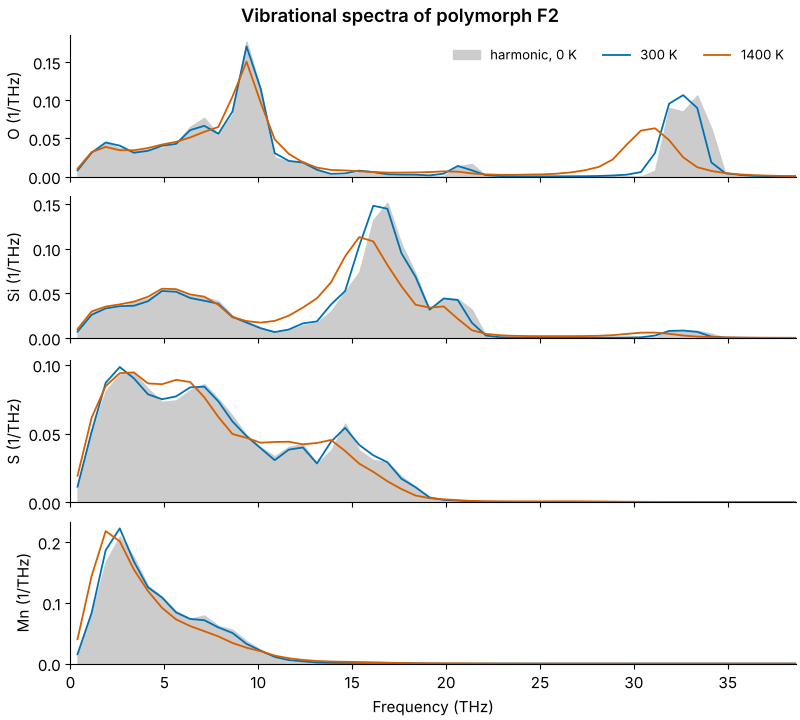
Each element's vibrational spectrum in polymorph F2, from its velocities at 300 and 1400 K, over the harmonic spectrum of the same box at 0 K (grey). Each curve has an area of 1.

Each element's mean frequency is the first moment of its spectrum before smoothing, from 0.2 THz to a quarter above the highest harmonic mode. Broad tails count in it, so it can rise while the peaks fall. The table has it in THz, with the error from the scatter between parts of the run, and its change from the harmonic one.

| Element | Harmonic | 300 K | 575 K | 850 K | 1125 K | 1400 K |
| --- | --- | --- | --- | --- | --- | --- |
| O | 14.63 | 14.71 ± 0.60 (+0.6%) | 14.76 ± 0.29 (+0.9%) | 14.36 ± 0.47 (−1.8%) | 13.72 ± 0.25 (−6.2%) | 13.91 ± 0.14 (−4.9%) |
| Si | 13.01 | 13.14 ± 0.08 (+1.0%) | 12.95 ± 0.18 (−0.4%) | 12.57 ± 0.09 (−3.4%) | 12.43 ± 0.08 (−4.5%) | 12.36 ± 0.09 (−5.0%) |
| S | 7.77 | 7.79 ± 0.08 (+0.3%) | 7.74 ± 0.10 (−0.4%) | 7.51 ± 0.04 (−3.3%) | 7.45 ± 0.04 (−4.1%) | 7.42 ± 0.04 (−4.5%) |
| Mn | 4.49 | 4.43 ± 0.06 (−1.3%) | 4.42 ± 0.05 (−1.4%) | 4.21 ± 0.05 (−6.1%) | 4.20 ± 0.03 (−6.4%) | 4.12 ± 0.04 (−8.2%) |

In the heating the potential warned, for 19% of the configurations, that its answers are less reliable.

In the runs beside the melt the potential warned, for 66% of the configurations, that its answers are less reliable.

In the runs at fixed temperatures the potential warned, for 5% of the configurations, that its answers are less reliable.

